# Simulated properties of Li2Cr2AsBr5, polymorph S634 (part 1 of 2)

The nominal charges in Li2Cr2AsBr5 are Li +1, Cr +3, As -3 and Br -1. A structure search gave the polymorphs and their orderings their names. “The learned potential” is the interatomic potential of that search. PET-MAD and PET-OMat are open learned potentials, and are named wherever they're used. Our DFT code, like VASP, is a plane-wave DFT code. These logs supplement a report on the compound, whose other calculations supply the inputs that aren't derived here.

S634, an ordered state, as relaxed in r²SCAN+rVV10 with no U, in fractional coordinates:
P1; a 6.341, b 7.992, c 10.028, α 76.5, β 71.8, γ 89.7
Li 0.243 0.488 0.555
Li 0.640 0.668 0.784
Li 0.016 0.009 0.449
Li 0.738 0.505 0.350
Cr 0.346 0.827 0.121
Cr 0.845 0.081 0.113
Cr 0.137 0.913 0.811
Cr 0.633 0.161 0.805
As 0.241 0.082 0.962
As 0.740 0.908 0.963
Br 0.236 0.648 0.967
Br 0.739 0.341 0.954
Br 0.930 0.261 0.274
Br 0.394 0.533 0.288
Br 0.583 0.457 0.629
Br 0.054 0.732 0.640
Br 0.930 0.809 0.283
Br 0.434 0.008 0.277
Br 0.550 0.977 0.644
Br 0.053 0.183 0.639
Li has 4 to 6 Br at 2.43–2.97 Å; Cr has 6 As/Br at 2.48–2.68 Å.
By those neighbours, the Li polyhedra share corners and edges with one another and form sheets; the Cr polyhedra share corners and edges with one another and form chains. All the bonds between cations and anions together form a three-dimensional network.

A calculation below may use another cell or other axes, or relax the structure again.

## Magnetism of Li2Cr2AsBr5, polymorph S634

The report has this polymorph's magnetic study, which fixed its Hubbard U as follows.

Our DFT code, linear response in r²SCAN+U, polymorph S634, in a first state, with U in = Cr 4.0 eV, cell repeated 2×1×1
Crystal: 40 atoms, lattice volume = 936.460 Å³
Cr (atom 4 and its equivalents): n₀ = 4.6380, χ₀ = -0.3028 eV⁻¹, χ = -0.1404 eV⁻¹, U = 3.805 eV
Cr (atom 5 and its equivalents): n₀ = 4.6203, χ₀ = -0.3161 eV⁻¹, χ = -0.1431 eV⁻¹, U = 3.810 eV
Cr (atom 6 and its equivalents): n₀ = 4.6584, χ₀ = -0.2990 eV⁻¹, χ = -0.1402 eV⁻¹, U = 3.770 eV
Cr (atom 7 and its equivalents): n₀ = 4.6511, χ₀ = -0.3040 eV⁻¹, χ = -0.1406 eV⁻¹, U = 3.809 eV

Our DFT code, linear response in r²SCAN+U, polymorph S634, in the lowest state of that study, with U in = Cr 3.8 eV, cell repeated 2×1×1
Crystal: 40 atoms, lattice volume = 936.460 Å³
Cr (atom 4 and its equivalents): n₀ = 4.6414, χ₀ = -0.3108 eV⁻¹, χ = -0.1419 eV⁻¹, U = 3.814 eV
Cr (atom 5 and its equivalents): n₀ = 4.6241, χ₀ = -0.3243 eV⁻¹, χ = -0.1446 eV⁻¹, U = 3.818 eV
Cr (atom 6 and its equivalents): n₀ = 4.6624, χ₀ = -0.3072 eV⁻¹, χ = -0.1418 eV⁻¹, U = 3.782 eV
Cr (atom 7 and its equivalents): n₀ = 4.6546, χ₀ = -0.3132 eV⁻¹, χ = -0.1420 eV⁻¹, U = 3.834 eV

U by element, polymorph S634. The U used comes from the state before the last search, as the mean over that element's sites, and the last column is how far it moves when recalculated in that search's lowest state
element  U used (eV)  from             change (eV)
Cr       3.8          linear response  0.01

## The Hubbard U of Li2Cr2AsBr5, polymorph S634

Semilocal functionals spread the electrons of a partly filled d or f shell too far, because each electron partly repels itself. DFT+U adds a penalty on fractional occupations of that shell, and its strength U has to come from somewhere. Here it is calculated in two ways, in VASP 6.6.1 with r²SCAN.

The structure is polymorph S634. These are its lattice vectors in Å, and its atoms with their fractional coordinates:

```
   6.3409   -0.0091    0.0149
   0.0511    7.9922   -0.0207
   3.1086    2.3489    9.2405
1 Li 0.2427 0.4884 0.5548
2 Li 0.6396 0.6681 0.7838
3 Li 0.0161 0.0089 0.4486
4 Li 0.7384 0.5045 0.3495
5 Cr 0.3462 0.8269 0.1213
6 Cr 0.8446 0.0810 0.1131
7 Cr 0.1366 0.9135 0.8109
8 Cr 0.6329 0.1613 0.8048
9 As 0.2415 0.0817 0.9618
10 As 0.7401 0.9077 0.9632
11 Br 0.2357 0.6482 0.9669
12 Br 0.7394 0.3410 0.9538
13 Br 0.9302 0.2613 0.2742
14 Br 0.3942 0.5334 0.2884
15 Br 0.5825 0.4565 0.6295
16 Br 0.0539 0.7319 0.6404
17 Br 0.9298 0.8089 0.2826
18 Br 0.4335 0.0077 0.2771
19 Br 0.5503 0.9771 0.6443
20 Br 0.0526 0.1834 0.6386
```

### The U that matches a hybrid functional

A hybrid functional removes part of the same self-interaction error as a U does, with no parameter for each element. So one way to fix U is to ask at which value r²SCAN+U leaves the same moment on the open shell as HSE06 does. That moment measures how far the shell's electrons are shared with its neighbours. All these runs have the cell of 20 atoms, a 2×2×2 k-mesh and a cutoff of 500 eV, so that they can be compared directly. The U has Dudarev's form, in which it stands for U − J. Every run starts from the orbitals at U = 4 eV, directly or through its neighbours in U, and is restarted if it doesn't settle, sometimes from free atoms. The inputs shown are excerpts, and the cycles shown are the last start's last. HSE06 has PRECFOCK = Fast. In the tables of moments, ion 5 is Cr, ion 6 is Cr, ion 7 is Cr, ion 8 is Cr.

#### r²SCAN+U at U = 0 eV

```
DAV:   9    -0.268723189300E+03   -0.28447E-04   -0.30797E-05  3048   0.744E-02    0.196E-02
DAV:  10    -0.268723198296E+03   -0.89964E-05   -0.18857E-05  2640   0.704E-02
   1 F= -.26872320E+03 E0= -.26872320E+03  d E =-.384937E-48  mag=    12.0000

 magnetization (x)
# of ion       s       p       d       f       tot
    5        0.019   0.017   2.885  -0.000   2.920
    6        0.018   0.017   2.871  -0.000   2.906
    7        0.018   0.014   2.894  -0.000   2.926
    8        0.019   0.015   2.912  -0.000   2.947
```

| Spin | Highest filled level (eV) | Lowest empty level (eV) |
| --- | --- | --- |
| 1 | 1.8451 | 2.9734 |
| 2 | 1.8176 | 4.1826 |

The gap is 2.9734 − (1.8451) = 1.1283 eV.

#### r²SCAN+U at U = 2 eV

```
DAV:  10    -0.264148274771E+03   -0.20316E-04   -0.38966E-05  3008   0.985E-02    0.140E-02
DAV:  11    -0.264148284686E+03   -0.99148E-05   -0.10452E-04  3816   0.692E-02
   1 F= -.26414828E+03 E0= -.26414828E+03  d E =-.304357E-27  mag=    12.0000

 magnetization (x)
# of ion       s       p       d       f       tot
    5        0.019   0.017   2.994  -0.000   3.029
    6        0.018   0.018   2.964  -0.000   2.999
    7        0.018   0.014   3.010  -0.000   3.042
    8        0.020   0.015   3.021  -0.000   3.056
```

| Spin | Highest filled level (eV) | Lowest empty level (eV) |
| --- | --- | --- |
| 1 | 1.7160 | 3.0820 |
| 2 | 1.9484 | 4.6853 |

The gap is 3.0820 − (1.9484) = 1.1336 eV.

#### r²SCAN+U at U = 4 eV

```
ENCUT = 500
LASPH = True
LMAXMIX = 6
EDIFF = 1.9999999999999998e-05
ISMEAR = 0
SIGMA = 0.03
ISPIN = 2
LDAU = True
LDAUTYPE = 2
LDAUL = -1 2 -1 -1
LDAUU = 0 4 0 0
LDAUJ = 0 0 0 0
METAGGA = R2SCAN
ISTART = 0
ICHARG = 2
```

```
DAV:  20    -0.259960138570E+03   -0.35839E-04   -0.59690E-05  3056   0.965E-02    0.120E-02
DAV:  21    -0.259960158140E+03   -0.19570E-04   -0.33583E-05  3000   0.735E-02
   1 F= -.25996016E+03 E0= -.25996016E+03  d E =-.107043E-47  mag=    12.0000

 magnetization (x)
# of ion       s       p       d       f       tot
    5        0.019   0.017   3.094  -0.000   3.130
    6        0.019   0.018   3.051  -0.000   3.087
    7        0.019   0.013   3.117  -0.000   3.149
    8        0.020   0.014   3.121  -0.000   3.155
```

| Spin | Highest filled level (eV) | Lowest empty level (eV) |
| --- | --- | --- |
| 1 | 1.6226 | 3.1837 |
| 2 | 2.0442 | 5.1448 |

The gap is 3.1837 − (2.0442) = 1.1395 eV.

#### r²SCAN+U at U = 6 eV

```
DAV:  13    -0.256172314990E+03   -0.33225E-04   -0.43310E-05  2824   0.123E-01    0.115E-02
DAV:  14    -0.256172331889E+03   -0.16899E-04   -0.51312E-05  2720   0.804E-02
   1 F= -.25617233E+03 E0= -.25617233E+03  d E =-.190311E-34  mag=    12.0000

 magnetization (x)
# of ion       s       p       d       f       tot
    5        0.019   0.016   3.190  -0.000   3.226
    6        0.019   0.018   3.141  -0.000   3.178
    7        0.018   0.013   3.217  -0.000   3.248
    8        0.020   0.013   3.216  -0.000   3.249
```

| Spin | Highest filled level (eV) | Lowest empty level (eV) |
| --- | --- | --- |
| 1 | 1.5939 | 3.0562 |
| 2 | 2.0736 | 5.5601 |

The gap is 3.0562 − (2.0736) = 0.9826 eV.

#### r²SCAN+U at U = 8 eV

```
DAV:  13    -0.252798133593E+03   -0.91719E-04   -0.37720E-04  3776   0.150E-01    0.217E-02
DAV:  14    -0.252798149606E+03   -0.16013E-04   -0.38598E-05  3000   0.691E-02
   1 F= -.25279815E+03 E0= -.25279815E+03  d E =-.185623E-14  mag=    12.0000

 magnetization (x)
# of ion       s       p       d       f       tot
    5        0.019   0.015   3.280  -0.000   3.314
    6        0.019   0.017   3.235  -0.000   3.271
    7        0.018   0.012   3.305  -0.000   3.334
    8        0.019   0.012   3.303  -0.000   3.334
```

| Spin | Highest filled level (eV) | Lowest empty level (eV) |
| --- | --- | --- |
| 1 | 1.6340 | 2.8267 |
| 2 | 2.0403 | 5.9183 |

The gap is 2.8267 − (2.0403) = 0.7864 eV.

#### r²SCAN+U at U = 10 eV

```
DAV:  18    -0.249813569539E+03   -0.38043E-04   -0.21552E-04  4152   0.215E-01    0.101E-02
DAV:  19    -0.249813581893E+03   -0.12354E-04   -0.77467E-05  3416   0.858E-02
   1 F= -.24981358E+03 E0= -.24981358E+03  d E =-.791098E-22  mag=    12.0000

 magnetization (x)
# of ion       s       p       d       f       tot
    5        0.019   0.015   3.358  -0.000   3.391
    6        0.019   0.016   3.323  -0.000   3.358
    7        0.018   0.011   3.376  -0.001   3.404
    8        0.019   0.011   3.375  -0.001   3.405
```

| Spin | Highest filled level (eV) | Lowest empty level (eV) |
| --- | --- | --- |
| 1 | 1.6757 | 2.6157 |
| 2 | 1.9836 | 6.2060 |

The gap is 2.6157 − (1.9836) = 0.6321 eV.

#### HSE06

```
ENCUT = 500
LASPH = True
LMAXMIX = 6
EDIFF = 7.999999999999999e-05
ISMEAR = 0
SIGMA = 0.03
ISPIN = 2
GGA = PE
LHFCALC = True
HFSCREEN = 0.20787
PRECFOCK = Fast
ISTART = 1
ICHARG = 0
```

```
DAV:   9    -0.127871547444E+03    0.16677E-03   -0.28104E-04  3376   0.193E-01    0.243E-01
DAV:  10    -0.127871468159E+03    0.79285E-04   -0.22855E-04  3024   0.183E-01
   1 F= -.12787147E+03 E0= -.12787147E+03  d E =-.153752E-16  mag=    12.0000

 magnetization (x)
# of ion       s       p       d       f       tot
    5        0.016   0.015   3.001  -0.000   3.030
    6        0.015   0.016   2.970  -0.000   3.001
    7        0.015   0.011   3.016  -0.000   3.042
    8        0.016   0.012   3.026  -0.000   3.054
```

| Spin | Highest filled level (eV) | Lowest empty level (eV) |
| --- | --- | --- |
| 1 | 1.3630 | 3.2836 |
| 2 | 1.5888 | 4.7791 |

The gap is 3.2836 − (1.5888) = 1.6948 eV.

#### Matching

HSE06's gap is 1.6948 eV, and the scan's gaps run from 0.6321 to 1.1395 eV. No two neighbouring runs with a gap and HSE06's spin state lie on either side of it, so the gap fixes no U.

Cr's mean moment is 3.0032 μB in HSE06, and 2.9973 and 3.0958 at U = 2 and 4 eV. So U = 2 + 2 × (3.0032 − 2.9973) / (3.0958 − 2.9973) = 2.12 eV. Atom by atom the same working gives 2.14, 2.14, 2.11, 2.10, and those that match have a standard deviation of 0.02 eV. The moment changes by 0.0493 μB per eV there, so its last printed digit is worth 0.02 eV. In quadrature these give ± 0.03 eV, which is numerical only.

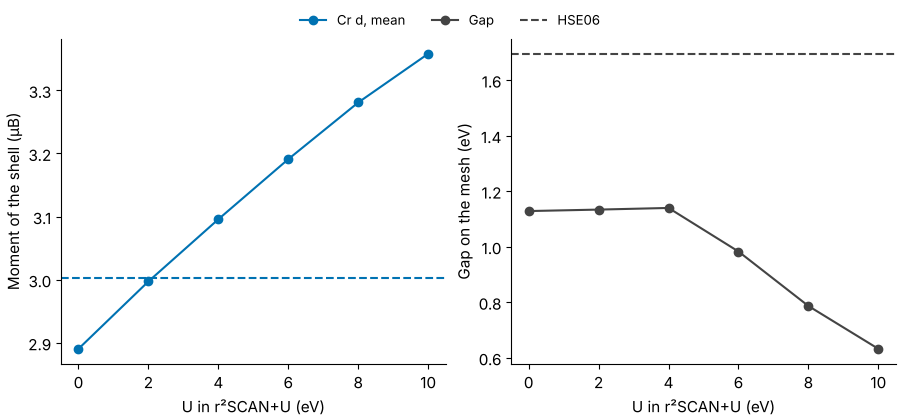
The open shell's moment (left) and the gap (right) in r²SCAN+U against U. The dashed lines are HSE06's values on the same cell and k-mesh.

### Linear response

The exact energy is straight between whole numbers of electrons, and a semilocal functional's is curved. DFT+U assumes that the same should hold for one shell. Linear response measures that curvature. The levels of one atom's shell are lowered by a small amount α, and the shell's electrons N are counted. With the density held the answer is χ₀ = dN/dα, which comes from the orbitals mixing anew, and in a metal also from their refilling. Once the density is self-consistent it is χ, which the electrons' repulsion has made smaller. Then U = 1/χ − 1/χ₀. In VASP the shift is LDAUTYPE = 3, whose LDAUU and LDAUJ lower the two spins' levels. It can't be joined with a U, so the state that answers is plain r²SCAN's. A meta-GGA's potential depends on the kinetic-energy density too, so that is held along with the density. The occupation matrices are held with them, which is why the bare count is read from the table of charges. Only the shifted atom's own answer is inverted, and not the matrix over all sites.

#### Cr (atom 8), in a cell of 20 atoms

The cell is the primitive one, which puts the shifted atom's nearest image 6.34 Å away, and the k-mesh is 3×2×2. The shifted atom is made a species of its own, so these outputs number the ions anew, with it as ion 1. Of the other Cr, ion 18 lies 3.61 Å from it, ion 19 lies 3.66 Å from it, ion 20 lies 3.7 Å from it.

The main lines of the ground state's input and its cycles, both from its last start if it needed several, the shell's occupation matrix for each spin, and the charges and moments:

```
ENCUT = 500
LASPH = True
LMAXMIX = 6
EDIFF = 4e-07
ISMEAR = 0
SIGMA = 0.03
ISPIN = 2
METAGGA = R2SCAN
LDAU = True
LDAUTYPE = 3
LDAUL = 2 -1 -1 -1 2
LDAUU = 0 0 0 0 0
LDAUJ = 0 0 0 0 0
ISTART = 0
ICHARG = 2
```

```
       N       E                     dE             d eps       ncg     rms          rms(c)
DAV:   1     0.331195804717E+04    0.33120E+04   -0.62298E+04  5350   0.362E+03
DAV:   2     0.585822682404E+03   -0.27261E+04   -0.25382E+04  5152   0.150E+03
DAV:   3    -0.179955478024E+03   -0.76578E+03   -0.71859E+03  6312   0.567E+02
DAV:   4    -0.308498985441E+03   -0.12854E+03   -0.12387E+03  6376   0.273E+02
DAV:   5    -0.322740296614E+03   -0.14241E+02   -0.13780E+02  6944   0.960E+01
DAV:   6    -0.324122465346E+03   -0.13822E+01   -0.13164E+01  6384   0.217E+01    0.392E+01
DAV:   7    -0.267233608830E+03    0.56889E+02   -0.63646E+01  6336   0.955E+01    0.160E+01
DAV:   8    -0.268413249705E+03   -0.11796E+01   -0.13900E+01  6544   0.295E+01    0.135E+01
DAV:   9    -0.268684817158E+03   -0.27157E+00   -0.16871E+00  6232   0.171E+01    0.947E+00
DAV:  10    -0.268527030916E+03    0.15779E+00   -0.20016E+00  6368   0.103E+01    0.288E+00
DAV:  11    -0.268744141306E+03   -0.21711E+00   -0.49119E-01  6504   0.521E+00    0.170E+00
DAV:  12    -0.268738018744E+03    0.61226E-02   -0.49479E-02  6656   0.347E+00    0.964E-01
DAV:  13    -0.268733883377E+03    0.41354E-02   -0.29927E-02  6808   0.177E+00    0.339E-01
DAV:  14    -0.268732621799E+03    0.12616E-02   -0.87016E-03  6440   0.681E-01    0.120E-01
DAV:  15    -0.268732876189E+03   -0.25439E-03   -0.19000E-03  6128   0.313E-01    0.689E-02
DAV:  16    -0.268732873463E+03    0.27263E-05   -0.24926E-04  6144   0.165E-01    0.423E-02
DAV:  17    -0.268732923401E+03   -0.49938E-04   -0.26602E-04  6480   0.106E-01    0.199E-02
DAV:  18    -0.268732936440E+03   -0.13039E-04   -0.68293E-05  5824   0.570E-02    0.134E-02
DAV:  19    -0.268732935129E+03    0.13113E-05   -0.70459E-06  5384   0.284E-02    0.831E-03
DAV:  20    -0.268732946259E+03   -0.11130E-04   -0.43083E-06  5160   0.174E-02    0.294E-03
DAV:  21    -0.268732948667E+03   -0.24076E-05   -0.41915E-07  2984   0.118E-02    0.191E-03
DAV:  22    -0.268732948333E+03    0.33365E-06   -0.21605E-07  2648   0.705E-03
   1 F= -.26873295E+03 E0= -.26873295E+03  d E =-.256361E-40  mag=    12.0000
```

```
spin component  1
  0.6794 -0.1983  0.0027 -0.0423  0.0494
 -0.1983  0.5788  0.0083 -0.0276  0.0360
  0.0027  0.0083  0.8380  0.0065 -0.0021
 -0.0423 -0.0276  0.0065  0.5238  0.2263
  0.0494  0.0360 -0.0021  0.2263  0.6774
spin component  2
  0.0699  0.0529 -0.0020 -0.0147  0.0015
  0.0529  0.0933 -0.0008 -0.0145  0.0027
 -0.0020 -0.0008  0.0255 -0.0031 -0.0015
 -0.0147 -0.0145 -0.0031  0.1151 -0.0593
  0.0015  0.0027 -0.0015 -0.0593  0.0645
```

```
 total charge
# of ion       s       p       d       f       tot
    1        2.076   6.044   3.641   0.006  11.766
   18        2.075   6.049   3.627   0.006  11.757
   19        2.075   6.051   3.622   0.006  11.755
   20        2.075   6.046   3.644   0.006  11.772

 magnetization (x)
# of ion       s       p       d       f       tot
    1        0.019   0.015   2.913  -0.000   2.947
   18        0.019   0.017   2.885  -0.000   2.920
   19        0.018   0.017   2.871  -0.000   2.907
   20        0.018   0.014   2.895  -0.000   2.927
```

The two traces add to 3.2974 + 0.3683 = 3.6657 d electrons. The table of charges is a slightly different projection, and has 3.641. A run with the density held has this input, and a self-consistent one ICHARG = 1 in place of 11:

```
ENCUT = 500
LASPH = True
LMAXMIX = 6
EDIFF = 4e-07
ISMEAR = 0
SIGMA = 0.03
ISPIN = 2
METAGGA = R2SCAN
LDAU = True
LDAUTYPE = 3
LDAUL = 2 -1 -1 -1 2
LDAUU = 0.2 0.0 0.0 0.0 0.0
LDAUJ = 0.2 0.0 0.0 0.0 0.0
ISTART = 1
ICHARG = 11
```

With the density held, and LDAUU = 0 and LDAUJ = 0, which should give back the ground state:

```
DAV:   5    -0.268732948613E+03   -0.70868E-08   -0.69772E-08  2384   0.417E-03
DAV:   6    -0.268732948618E+03   -0.53988E-08   -0.54796E-08  2360   0.349E-03
   1 F= -.26873295E+03 E0= -.26873295E+03  d E =-.154827E-32  mag=    12.0000

 total charge
# of ion       s       p       d       f       tot
    1        2.076   6.044   3.641   0.006  11.766
   18        2.075   6.049   3.627   0.006  11.757
   19        2.075   6.051   3.622   0.006  11.755
   20        2.075   6.046   3.644   0.006  11.772

 magnetization (x)
# of ion       s       p       d       f       tot
    1        0.019   0.015   2.913  -0.000   2.947
   18        0.019   0.017   2.885  -0.000   2.920
   19        0.018   0.017   2.871  -0.000   2.907
   20        0.018   0.014   2.895  -0.000   2.927
```

With the density held, and LDAUU = 0.2 and LDAUJ = 0.2:

```
DAV:   5    -0.269473924637E+03   -0.66950E-07   -0.67086E-07  2744   0.115E-02
DAV:   6    -0.269473924680E+03   -0.43081E-07   -0.43169E-07  2304   0.748E-03
   1 F= -.26947392E+03 E0= -.26947392E+03  d E =-.103503E-36  mag=    12.0000

 total charge
# of ion       s       p       d       f       tot
    1        2.075   6.043   3.719   0.006  11.844
   18        2.075   6.049   3.620   0.006  11.750
   19        2.075   6.051   3.616   0.006  11.748
   20        2.075   6.046   3.639   0.006  11.766

 magnetization (x)
# of ion       s       p       d       f       tot
    1        0.019   0.014   2.950  -0.000   2.983
   18        0.019   0.017   2.879  -0.000   2.914
   19        0.018   0.017   2.868  -0.000   2.903
   20        0.018   0.014   2.891  -0.000   2.923
```

With the density held, and LDAUU = -0.2 and LDAUJ = -0.2:

```
DAV:   5    -0.268007541291E+03   -0.75062E-07   -0.75066E-07  2624   0.123E-02
DAV:   6    -0.268007541339E+03   -0.47887E-07   -0.47858E-07  2376   0.773E-03
   1 F= -.26800754E+03 E0= -.26800754E+03  d E =-.743446E-25  mag=    12.0000

 total charge
# of ion       s       p       d       f       tot
    1        2.076   6.045   3.564   0.006  11.691
   18        2.075   6.049   3.634   0.006  11.764
   19        2.075   6.051   3.629   0.006  11.761
   20        2.075   6.046   3.650   0.006  11.778

 magnetization (x)
# of ion       s       p       d       f       tot
    1        0.020   0.015   2.875  -0.000   2.910
   18        0.019   0.016   2.891  -0.000   2.926
   19        0.018   0.017   2.875  -0.000   2.910
   20        0.018   0.014   2.900  -0.000   2.932
```

Self-consistent, with LDAUU = 0.2 and LDAUJ = 0.2:

```
DAV:  10    -0.269467780010E+03   -0.61845E-06   -0.23827E-07  2424   0.936E-03    0.524E-04
DAV:  11    -0.269467780258E+03   -0.24829E-06   -0.22485E-07  2344   0.468E-03
   1 F= -.26946778E+03 E0= -.26946778E+03  d E =-.262851E-31  mag=    12.0000

spin component  1
  0.6823 -0.1953  0.0026 -0.0421  0.0493
 -0.1953  0.5839  0.0081 -0.0278  0.0363
  0.0026  0.0081  0.8388  0.0064 -0.0021
 -0.0421 -0.0278  0.0064  0.5279  0.2240
  0.0493  0.0363 -0.0021  0.2240  0.6796
spin component  2
  0.0702  0.0532 -0.0020 -0.0148  0.0015
  0.0532  0.0938 -0.0008 -0.0145  0.0026
 -0.0020 -0.0008  0.0257 -0.0031 -0.0015
 -0.0148 -0.0145 -0.0031  0.1159 -0.0597
  0.0015  0.0026 -0.0015 -0.0597  0.0649
```

The traces are 3.3125 + 0.3705 = 3.6830.

Self-consistent, with LDAUU = -0.2 and LDAUJ = -0.2:

```
DAV:  10    -0.268001594589E+03    0.81512E-06   -0.25090E-07  2424   0.972E-03    0.445E-04
DAV:  11    -0.268001594342E+03    0.24673E-06   -0.22157E-07  2392   0.488E-03
   1 F= -.26800159E+03 E0= -.26800159E+03  d E =-.109578E-24  mag=    12.0000

spin component  1
  0.6764 -0.2012  0.0028 -0.0424  0.0495
 -0.2012  0.5736  0.0086 -0.0273  0.0357
  0.0028  0.0086  0.8372  0.0066 -0.0021
 -0.0424 -0.0273  0.0066  0.5197  0.2285
  0.0495  0.0357 -0.0021  0.2285  0.6751
spin component  2
  0.0695  0.0527 -0.0020 -0.0146  0.0015
  0.0527  0.0928 -0.0009 -0.0144  0.0027
 -0.0020 -0.0009  0.0254 -0.0031 -0.0015
 -0.0146 -0.0144 -0.0031  0.1144 -0.0590
  0.0015  0.0027 -0.0015 -0.0590  0.0641
```

The traces are 3.2820 + 0.3662 = 3.6482.

With the density held, and LDAUU = 0.1 and LDAUJ = 0.1:

```
DAV:   5    -0.269101463120E+03   -0.40731E-07   -0.40799E-07  2384   0.944E-03
DAV:   6    -0.269101463147E+03   -0.27085E-07   -0.27203E-07  2360   0.613E-03
   1 F= -.26910146E+03 E0= -.26910146E+03  d E =-.226036E-35  mag=    12.0000

 total charge
# of ion       s       p       d       f       tot
    1        2.075   6.044   3.680   0.006  11.805
   18        2.075   6.049   3.624   0.006  11.754
   19        2.075   6.051   3.619   0.006  11.752
   20        2.075   6.046   3.642   0.006  11.769

 magnetization (x)
# of ion       s       p       d       f       tot
    1        0.019   0.015   2.932  -0.000   2.965
   18        0.019   0.017   2.882  -0.000   2.917
   19        0.018   0.017   2.869  -0.000   2.905
   20        0.018   0.014   2.893  -0.000   2.925
```

With the density held, and LDAUU = -0.1 and LDAUJ = -0.1:

```
DAV:   5    -0.268368325859E+03   -0.42401E-07   -0.42339E-07  2360   0.948E-03
DAV:   6    -0.268368325888E+03   -0.28438E-07   -0.28474E-07  2336   0.614E-03
   1 F= -.26836833E+03 E0= -.26836833E+03  d E =-.109894E-28  mag=    12.0000

 total charge
# of ion       s       p       d       f       tot
    1        2.076   6.044   3.602   0.006  11.728
   18        2.075   6.049   3.630   0.006  11.761
   19        2.075   6.051   3.625   0.006  11.758
   20        2.075   6.046   3.647   0.006  11.775

 magnetization (x)
# of ion       s       p       d       f       tot
    1        0.019   0.015   2.894  -0.000   2.929
   18        0.019   0.016   2.888  -0.000   2.923
   19        0.018   0.017   2.873  -0.000   2.908
   20        0.018   0.014   2.897  -0.000   2.929
```

Self-consistent, with LDAUU = 0.1 and LDAUJ = 0.1:

```
DAV:   9    -0.269099929262E+03   -0.86420E-07   -0.30991E-07  2408   0.527E-03    0.975E-04
DAV:  10    -0.269099929581E+03   -0.31861E-06   -0.18287E-07  2328   0.824E-03
   1 F= -.26909993E+03 E0= -.26909993E+03  d E =-.940821E-31  mag=    12.0000

spin component  1
  0.6808 -0.1968  0.0026 -0.0422  0.0493
 -0.1968  0.5813  0.0082 -0.0277  0.0361
  0.0026  0.0082  0.8384  0.0065 -0.0021
 -0.0422 -0.0277  0.0065  0.5258  0.2251
  0.0493  0.0361 -0.0021  0.2251  0.6785
spin component  2
  0.0701  0.0530 -0.0020 -0.0148  0.0015
  0.0530  0.0935 -0.0008 -0.0145  0.0026
 -0.0020 -0.0008  0.0256 -0.0031 -0.0015
 -0.0148 -0.0145 -0.0031  0.1155 -0.0595
  0.0015  0.0026 -0.0015 -0.0595  0.0647
```

The traces are 3.3048 + 0.3694 = 3.6742.

Self-consistent, with LDAUU = -0.1 and LDAUJ = -0.1:

```
DAV:   9    -0.268366837888E+03    0.14302E-06   -0.29363E-07  2456   0.556E-03    0.951E-04
DAV:  10    -0.268366837537E+03    0.35049E-06   -0.17233E-07  2288   0.806E-03
   1 F= -.26836684E+03 E0= -.26836684E+03  d E =-.587935E-28  mag=    12.0000

spin component  1
  0.6779 -0.1997  0.0028 -0.0423  0.0494
 -0.1997  0.5762  0.0084 -0.0275  0.0359
  0.0028  0.0084  0.8376  0.0065 -0.0021
 -0.0423 -0.0275  0.0065  0.5217  0.2274
  0.0494  0.0359 -0.0021  0.2274  0.6762
spin component  2
  0.0697  0.0528 -0.0020 -0.0147  0.0015
  0.0528  0.0930 -0.0008 -0.0145  0.0027
 -0.0020 -0.0008  0.0255 -0.0031 -0.0015
 -0.0147 -0.0145 -0.0031  0.1148 -0.0591
  0.0015  0.0027 -0.0015 -0.0591  0.0643
```

The traces are 3.2896 + 0.3673 = 3.6569.

With the density held, and LDAUU = 0.2 and LDAUJ = -0.2:

```
DAV:   5    -0.269326477225E+03   -0.70806E-07   -0.70733E-07  2640   0.119E-02
DAV:   6    -0.269326477270E+03   -0.45431E-07   -0.45644E-07  2376   0.769E-03
   1 F= -.26932648E+03 E0= -.26932648E+03  d E =-.520892E-32  mag=    12.0000

 total charge
# of ion       s       p       d       f       tot
    1        2.075   6.044   3.679   0.006  11.804
   18        2.075   6.049   3.621   0.006  11.751
   19        2.075   6.051   3.619   0.006  11.751
   20        2.075   6.046   3.640   0.006  11.768

 magnetization (x)
# of ion       s       p       d       f       tot
    1        0.019   0.014   2.990  -0.000   3.023
   18        0.019   0.016   2.878  -0.000   2.913
   19        0.018   0.017   2.865  -0.000   2.900
   20        0.018   0.014   2.890  -0.000   2.922
```

With the density held, and LDAUU = -0.2 and LDAUJ = 0.2:

```
DAV:   5    -0.268154988703E+03   -0.71257E-07   -0.71420E-07  2728   0.120E-02
DAV:   6    -0.268154988748E+03   -0.45144E-07   -0.45383E-07  2304   0.752E-03
   1 F= -.26815499E+03 E0= -.26815499E+03  d E =-.203941E-24  mag=    12.0000

 total charge
# of ion       s       p       d       f       tot
    1        2.076   6.044   3.605   0.006  11.731
   18        2.075   6.049   3.633   0.006  11.763
   19        2.075   6.051   3.626   0.006  11.759
   20        2.075   6.046   3.649   0.006  11.777

 magnetization (x)
# of ion       s       p       d       f       tot
    1        0.020   0.015   2.835  -0.000   2.870
   18        0.019   0.017   2.892  -0.000   2.927
   19        0.018   0.018   2.878  -0.000   2.913
   20        0.018   0.014   2.901  -0.000   2.933
```

Self-consistent, with LDAUU = 0.2 and LDAUJ = -0.2:

```
DAV:  10    -0.269329137631E+03   -0.42437E-06   -0.40379E-07  2624   0.888E-03    0.107E-03
DAV:  11    -0.269329137974E+03   -0.34322E-06   -0.26250E-07  2384   0.786E-03
   1 F= -.26932914E+03 E0= -.26932914E+03  d E =-.566274E-30  mag=    12.0000

spin component  1
  0.6899 -0.1865  0.0022 -0.0422  0.0492
 -0.1865  0.5975  0.0074 -0.0290  0.0370
  0.0022  0.0074  0.8399  0.0060 -0.0019
 -0.0422 -0.0290  0.0060  0.5412  0.2159
  0.0492  0.0370 -0.0019  0.2159  0.6860
spin component  2
  0.0614  0.0464 -0.0019 -0.0121  0.0012
  0.0464  0.0827 -0.0010 -0.0117  0.0021
 -0.0019 -0.0010  0.0228 -0.0025 -0.0014
 -0.0121 -0.0117 -0.0025  0.1009 -0.0518
  0.0012  0.0021 -0.0014 -0.0518  0.0569
```

The traces are 3.3545 + 0.3247 = 3.6792.

Self-consistent, with LDAUU = -0.2 and LDAUJ = 0.2:

```
DAV:  10    -0.268158895547E+03    0.40565E-06   -0.53208E-07  2808   0.996E-03    0.155E-03
DAV:  11    -0.268158895255E+03    0.29242E-06   -0.34177E-07  2464   0.797E-03
   1 F= -.26815890E+03 E0= -.26815890E+03  d E =-.416418E-22  mag=    12.0000

spin component  1
  0.6670 -0.2119  0.0034 -0.0416  0.0491
 -0.2119  0.5566  0.0094 -0.0248  0.0341
  0.0034  0.0094  0.8356  0.0071 -0.0022
 -0.0416 -0.0248  0.0071  0.5036  0.2381
  0.0491  0.0341 -0.0022  0.2381  0.6674
spin component  2
  0.0805  0.0612 -0.0021 -0.0182  0.0019
  0.0612  0.1066 -0.0005 -0.0184  0.0034
 -0.0021 -0.0005  0.0289 -0.0038 -0.0016
 -0.0182 -0.0184 -0.0038  0.1330 -0.0687
  0.0019  0.0034 -0.0016 -0.0687  0.0739
```

The traces are 3.2302 + 0.4229 = 3.6531.

For shifts of ±0.2 eV, χ₀ = (3.719 − 3.564) / 0.4 = 0.38750 and χ = (3.6830 − 3.6482) / 0.4 = 0.08700 electrons per eV. So U = 1/χ − 1/χ₀ = 11.49 − 2.58 = 8.91 eV, which the rounding of the printed numbers leaves uncertain by 0.04.

The energy falls by Nα + χα²/2, so the last cycles' energies give the same quantities by another road: χ₀ = (2 × (-268.7329486) − (-269.4739247) − (-268.0075413)) / 0.2² = 0.38922, and χ = (2 × (-268.7329483) − (-269.4677803) − (-268.0015943)) / 0.2² = 0.08695. From these U = 8.93 eV.

For shifts of ±0.1 eV, χ₀ = (3.680 − 3.602) / 0.2 = 0.39000 and χ = (3.6742 − 3.6569) / 0.2 = 0.08650 electrons per eV. So U = 1/χ − 1/χ₀ = 11.56 − 2.56 = 9.00 eV, which the rounding of the printed numbers leaves uncertain by 0.09.

The energy falls by Nα + χα²/2, so the last cycles' energies give the same quantities by another road: χ₀ = (2 × (-268.7329486) − (-269.1014631) − (-268.3683259)) / 0.1² = 0.38918, and χ = (2 × (-268.7329483) − (-269.0999296) − (-268.3668375)) / 0.1² = 0.08705. From these U = 8.92 eV.

For Hund's J the two spins are counted apart. With the density held they are half the sum and half the difference of the charge and the moment.

| Run | Lowering of ↑ (eV) | Of ↓ (eV) | ↑ electrons | ↓ electrons |
| --- | --- | --- | --- | --- |
| bare | 0.2 | 0.2 | 3.3345 | 0.3845 |
| bare | -0.2 | -0.2 | 3.2195 | 0.3445 |
| bare | 0.2 | -0.2 | 3.3345 | 0.3445 |
| bare | -0.2 | 0.2 | 3.2200 | 0.3850 |
| screened | 0.2 | 0.2 | 3.3125 | 0.3705 |
| screened | -0.2 | -0.2 | 3.2820 | 0.3662 |
| screened | 0.2 | -0.2 | 3.3545 | 0.3247 |
| screened | -0.2 | 0.2 | 3.2302 | 0.4229 |

Half the sum of the two kinds of shift's slopes is the answer to ↑ alone, and half their difference that to ↓ alone. With a row for each spin that answers and a column for each that is shifted, χ₀ = [[0.2869, 0.0006], [-0.0006, 0.1006]] and χ = [[0.1935, -0.1172], [-0.1174, 0.1281]]. Then f = χ⁻¹ − χ₀⁻¹ = [[8.13, 10.65], [10.62, 7.61]] eV, and J = (f↑↓ + f↓↑ − f↑↑ − f↓↓) / 4 = 1.38 eV. With no numerical error f↑↓ and f↓↑ would be equal. That formula weighs the two spins equally. Under opposite shifts they really change by a = 0.3107 and b = -0.2455 per eV, and with those weights J = −((f↑↑ − f↓↑)a + (f↑↓ − f↓↓)b) / (2(a − b)) = 1.37 eV. The latter is the one quoted, and moving the printed numbers at random by their rounding moves it by 0.013 eV.

#### Cr (atom 8), in a cell of 40 atoms

The cell is the primitive one repeated 2×1×1, which puts the shifted atom's nearest image 7.99 Å away, and the k-mesh is 2×2×2. The shifted atom is made a species of its own, so these outputs number the ions anew, with it as ion 1. Of the other Cr, ion 34 lies 3.61 Å from it, ion 35 lies 3.66 Å from it, ion 36 lies 3.7 Å from it, ion 37 lies 6.52 Å from it, ion 38 lies 4.94 Å from it, ion 39 lies 3.76 Å from it, ion 40 lies 6.34 Å from it.

The main lines of the ground state's input and its cycles, both from its last start if it needed several, the shell's occupation matrix for each spin, and the charges and moments:

```
ENCUT = 500
LASPH = True
LMAXMIX = 6
EDIFF = 8e-07
ISMEAR = 0
SIGMA = 0.03
ISPIN = 2
METAGGA = R2SCAN
LDAU = True
LDAUTYPE = 3
LDAUL = 2 -1 -1 -1 2
LDAUU = 0 0 0 0 0
LDAUJ = 0 0 0 0 0
ISTART = 0
ICHARG = 2
```

```
       N       E                     dE             d eps       ncg     rms          rms(c)
DAV:   1     0.779160066067E+04    0.77916E+04   -0.10962E+05 12076   0.367E+03
DAV:   2     0.171848175859E+04   -0.60731E+04   -0.56173E+04  9752   0.154E+03
DAV:   3    -0.164303559692E+03   -0.18828E+04   -0.17625E+04 12632   0.657E+02
DAV:   4    -0.579082437683E+03   -0.41478E+03   -0.39019E+03 13288   0.354E+02
DAV:   5    -0.636987694440E+03   -0.57905E+02   -0.55300E+02 12128   0.183E+02
DAV:   6    -0.647346939862E+03   -0.10359E+02   -0.10011E+02 13408   0.531E+01    0.553E+01
DAV:   7    -0.534238253159E+03    0.11311E+03   -0.13366E+02 12664   0.970E+01    0.227E+01
DAV:   8    -0.536714813821E+03   -0.24766E+01   -0.31488E+01 12944   0.302E+01    0.193E+01
DAV:   9    -0.537352615820E+03   -0.63780E+00   -0.38863E+00 11512   0.195E+01    0.135E+01
DAV:  10    -0.537045153064E+03    0.30746E+00   -0.45503E+00 12760   0.111E+01    0.413E+00
DAV:  11    -0.537510005059E+03   -0.46485E+00   -0.11351E+00 12808   0.610E+00    0.257E+00
DAV:  12    -0.537488330190E+03    0.21675E-01   -0.11617E-01 12888   0.403E+00    0.140E+00
DAV:  13    -0.537476027347E+03    0.12303E-01   -0.68352E-02 12752   0.203E+00    0.499E-01
DAV:  14    -0.537473297037E+03    0.27303E-02   -0.24009E-02 12696   0.830E-01    0.171E-01
DAV:  15    -0.537473976383E+03   -0.67935E-03   -0.53563E-03 12128   0.424E-01    0.870E-02
DAV:  16    -0.537473948245E+03    0.28138E-04   -0.48659E-04 12232   0.184E-01    0.588E-02
DAV:  17    -0.537474047112E+03   -0.98868E-04   -0.58333E-04 12896   0.119E-01    0.292E-02
DAV:  18    -0.537474064640E+03   -0.17528E-04   -0.14513E-04 11376   0.555E-02    0.205E-02
DAV:  19    -0.537474054825E+03    0.98150E-05   -0.18618E-05 10128   0.293E-02    0.125E-02
DAV:  20    -0.537474083710E+03   -0.28885E-04   -0.11394E-05 10408   0.181E-02    0.385E-03
DAV:  21    -0.537474085167E+03   -0.14561E-05   -0.75324E-07  5680   0.122E-02    0.256E-03
DAV:  22    -0.537474085523E+03   -0.35629E-06   -0.36913E-07  5424   0.711E-03
   1 F= -.53747409E+03 E0= -.53747409E+03  d E =-.208896E-17  mag=    24.0000
```

```
spin component  1
  0.6794 -0.1983  0.0027 -0.0423  0.0494
 -0.1983  0.5787  0.0083 -0.0276  0.0360
  0.0027  0.0083  0.8380  0.0064 -0.0020
 -0.0423 -0.0276  0.0064  0.5238  0.2263
  0.0494  0.0360 -0.0020  0.2263  0.6774
spin component  2
  0.0699  0.0529 -0.0020 -0.0148  0.0015
  0.0529  0.0933 -0.0009 -0.0144  0.0026
 -0.0020 -0.0009  0.0255 -0.0031 -0.0016
 -0.0148 -0.0144 -0.0031  0.1151 -0.0593
  0.0015  0.0026 -0.0016 -0.0593  0.0645
```

```
 total charge
# of ion       s       p       d       f       tot
    1        2.076   6.044   3.641   0.006  11.766
   34        2.075   6.049   3.627   0.006  11.757
   35        2.075   6.051   3.622   0.006  11.755
   36        2.075   6.046   3.644   0.006  11.772
   37        2.075   6.049   3.627   0.006  11.757
   38        2.075   6.051   3.622   0.006  11.755
   39        2.075   6.046   3.644   0.006  11.772
   40        2.076   6.044   3.641   0.006  11.766

 magnetization (x)
# of ion       s       p       d       f       tot
    1        0.019   0.015   2.913  -0.000   2.947
   34        0.019   0.016   2.885  -0.000   2.920
   35        0.018   0.017   2.871  -0.000   2.907
   36        0.018   0.014   2.895  -0.000   2.927
   37        0.019   0.016   2.885  -0.000   2.920
   38        0.018   0.017   2.871  -0.000   2.907
   39        0.018   0.014   2.895  -0.000   2.927
   40        0.019   0.015   2.913  -0.000   2.947
```

The two traces add to 3.2973 + 0.3683 = 3.6656 d electrons. The table of charges is a slightly different projection, and has 3.641. A run with the density held has this input, and a self-consistent one ICHARG = 1 in place of 11:

```
ENCUT = 500
LASPH = True
LMAXMIX = 6
EDIFF = 8e-07
ISMEAR = 0
SIGMA = 0.03
ISPIN = 2
METAGGA = R2SCAN
LDAU = True
LDAUTYPE = 3
LDAUL = 2 -1 -1 -1 2
LDAUU = 0.2 0.0 0.0 0.0 0.0
LDAUJ = 0.2 0.0 0.0 0.0 0.0
ISTART = 1
ICHARG = 11
```

With the density held, and LDAUU = 0 and LDAUJ = 0, which should give back the ground state:

```
DAV:   5    -0.537474086118E+03   -0.26179E-07   -0.26362E-07  4544   0.540E-03
DAV:   6    -0.537474086138E+03   -0.20416E-07   -0.20327E-07  4544   0.526E-03
   1 F= -.53747409E+03 E0= -.53747409E+03  d E =-.600573E-13  mag=    24.0000

 total charge
# of ion       s       p       d       f       tot
    1        2.076   6.044   3.641   0.006  11.766
   34        2.075   6.049   3.627   0.006  11.757
   35        2.075   6.051   3.622   0.006  11.755
   36        2.075   6.046   3.644   0.006  11.772
   37        2.075   6.049   3.627   0.006  11.757
   38        2.075   6.051   3.622   0.006  11.755
   39        2.075   6.046   3.644   0.006  11.772
   40        2.076   6.044   3.641   0.006  11.766

 magnetization (x)
# of ion       s       p       d       f       tot
    1        0.019   0.015   2.913  -0.000   2.947
   34        0.019   0.016   2.885  -0.000   2.920
   35        0.018   0.017   2.871  -0.000   2.907
   36        0.018   0.014   2.895  -0.000   2.927
   37        0.019   0.016   2.885  -0.000   2.920
   38        0.018   0.017   2.871  -0.000   2.907
   39        0.018   0.014   2.895  -0.000   2.927
   40        0.019   0.015   2.913  -0.000   2.947
```

With the density held, and LDAUU = 0.2 and LDAUJ = 0.2:

```
DAV:   5    -0.538215066677E+03   -0.12547E-06   -0.12540E-06  5256   0.112E-02
DAV:   6    -0.538215066761E+03   -0.84183E-07   -0.84234E-07  4544   0.759E-03
   1 F= -.53821507E+03 E0= -.53821507E+03  d E =-.197133E-14  mag=    24.0000

 total charge
# of ion       s       p       d       f       tot
    1        2.075   6.043   3.719   0.006  11.844
   34        2.075   6.049   3.620   0.006  11.750
   35        2.075   6.051   3.620   0.006  11.753
   36        2.075   6.046   3.641   0.006  11.769
   37        2.075   6.049   3.627   0.006  11.757
   38        2.075   6.051   3.618   0.006  11.750
   39        2.075   6.046   3.642   0.006  11.770
   40        2.076   6.044   3.641   0.006  11.766

 magnetization (x)
# of ion       s       p       d       f       tot
    1        0.019   0.014   2.950  -0.000   2.983
   34        0.019   0.017   2.879  -0.000   2.914
   35        0.018   0.017   2.870  -0.000   2.905
   36        0.018   0.014   2.893  -0.000   2.925
   37        0.019   0.016   2.885  -0.000   2.920
   38        0.018   0.017   2.869  -0.000   2.904
   39        0.018   0.014   2.893  -0.000   2.925
   40        0.019   0.015   2.913  -0.000   2.947
```

With the density held, and LDAUU = -0.2 and LDAUJ = -0.2:

```
DAV:   5    -0.536748700703E+03   -0.13344E-06   -0.13334E-06  5144   0.118E-02
DAV:   6    -0.536748700793E+03   -0.89509E-07   -0.89549E-07  4688   0.744E-03
   1 F= -.53674870E+03 E0= -.53674870E+03  d E =-.123528E-10  mag=    24.0000

 total charge
# of ion       s       p       d       f       tot
    1        2.076   6.045   3.564   0.006  11.691
   34        2.075   6.049   3.634   0.006  11.764
   35        2.075   6.051   3.624   0.006  11.757
   36        2.075   6.046   3.647   0.006  11.775
   37        2.075   6.049   3.627   0.006  11.757
   38        2.075   6.051   3.627   0.006  11.759
   39        2.075   6.046   3.647   0.006  11.775
   40        2.076   6.044   3.641   0.006  11.766

 magnetization (x)
# of ion       s       p       d       f       tot
    1        0.020   0.015   2.875  -0.000   2.910
   34        0.019   0.016   2.891  -0.000   2.926
   35        0.018   0.017   2.873  -0.000   2.908
   36        0.018   0.014   2.897  -0.000   2.929
   37        0.019   0.016   2.885  -0.000   2.920
   38        0.018   0.017   2.874  -0.000   2.909
   39        0.018   0.014   2.897  -0.000   2.929
   40        0.019   0.015   2.913  -0.000   2.947
```

Self-consistent, with LDAUU = 0.2 and LDAUJ = 0.2:

```
DAV:   9    -0.538208910426E+03   -0.11213E-06   -0.72453E-07  5032   0.864E-03    0.158E-03
DAV:  10    -0.538208910956E+03   -0.53068E-06   -0.39530E-07  4656   0.726E-03
   1 F= -.53820891E+03 E0= -.53820891E+03  d E =-.504328E-11  mag=    24.0000

spin component  1
  0.6823 -0.1953  0.0026 -0.0421  0.0493
 -0.1953  0.5839  0.0080 -0.0278  0.0363
  0.0026  0.0080  0.8387  0.0063 -0.0020
 -0.0421 -0.0278  0.0063  0.5279  0.2240
  0.0493  0.0363 -0.0020  0.2240  0.6796
spin component  2
  0.0703  0.0532 -0.0020 -0.0148  0.0015
  0.0532  0.0937 -0.0008 -0.0145  0.0026
 -0.0020 -0.0008  0.0257 -0.0031 -0.0016
 -0.0148 -0.0145 -0.0031  0.1158 -0.0596
  0.0015  0.0026 -0.0016 -0.0596  0.0649
```

The traces are 3.3124 + 0.3704 = 3.6828.

Self-consistent, with LDAUU = -0.2 and LDAUJ = -0.2:

```
DAV:  10    -0.536742743473E+03    0.84389E-06   -0.33109E-07  4568   0.699E-03    0.653E-04
DAV:  11    -0.536742743189E+03    0.28437E-06   -0.25932E-07  4544   0.461E-03
   1 F= -.53674274E+03 E0= -.53674274E+03  d E =-.338226E-19  mag=    24.0000

spin component  1
  0.6764 -0.2013  0.0028 -0.0424  0.0494
 -0.2013  0.5735  0.0086 -0.0273  0.0357
  0.0028  0.0086  0.8372  0.0065 -0.0020
 -0.0424 -0.0273  0.0065  0.5197  0.2285
  0.0494  0.0357 -0.0020  0.2285  0.6751
spin component  2
  0.0695  0.0527 -0.0020 -0.0147  0.0015
  0.0527  0.0928 -0.0009 -0.0144  0.0027
 -0.0020 -0.0009  0.0254 -0.0030 -0.0016
 -0.0147 -0.0144 -0.0030  0.1144 -0.0589
  0.0015  0.0027 -0.0016 -0.0589  0.0641
```

The traces are 3.2819 + 0.3662 = 3.6481.

With the density held, and LDAUU = 0.2 and LDAUJ = -0.2:

```
DAV:   5    -0.538067644795E+03   -0.12825E-06   -0.12831E-06  5144   0.115E-02
DAV:   6    -0.538067644881E+03   -0.86169E-07   -0.86188E-07  4680   0.758E-03
   1 F= -.53806764E+03 E0= -.53806764E+03  d E =-.110286E-14  mag=    24.0000

 total charge
# of ion       s       p       d       f       tot
    1        2.075   6.044   3.679   0.006  11.804
   34        2.075   6.049   3.621   0.006  11.751
   35        2.075   6.051   3.621   0.006  11.754
   36        2.075   6.046   3.642   0.006  11.770
   37        2.075   6.049   3.627   0.006  11.757
   38        2.075   6.051   3.620   0.006  11.752
   39        2.075   6.046   3.642   0.006  11.770
   40        2.076   6.044   3.641   0.006  11.766

 magnetization (x)
# of ion       s       p       d       f       tot
    1        0.019   0.014   2.990  -0.000   3.023
   34        0.019   0.016   2.878  -0.000   2.913
   35        0.018   0.017   2.869  -0.000   2.904
   36        0.018   0.014   2.892  -0.000   2.924
   37        0.019   0.016   2.885  -0.000   2.920
   38        0.018   0.017   2.867  -0.000   2.902
   39        0.018   0.014   2.893  -0.000   2.925
   40        0.019   0.015   2.913  -0.000   2.947
```

With the density held, and LDAUU = -0.2 and LDAUJ = 0.2:

```
DAV:   5    -0.536896122585E+03   -0.13068E-06   -0.13043E-06  5256   0.116E-02
DAV:   6    -0.536896122673E+03   -0.87308E-07   -0.87595E-07  4552   0.745E-03
   1 F= -.53689612E+03 E0= -.53689612E+03  d E =-.533484E-78  mag=    24.0000

 total charge
# of ion       s       p       d       f       tot
    1        2.076   6.044   3.605   0.006  11.731
   34        2.075   6.049   3.633   0.006  11.763
   35        2.075   6.051   3.624   0.006  11.756
   36        2.075   6.046   3.647   0.006  11.774
   37        2.075   6.049   3.627   0.006  11.757
   38        2.075   6.051   3.625   0.006  11.757
   39        2.075   6.046   3.646   0.006  11.774
   40        2.076   6.044   3.641   0.006  11.766

 magnetization (x)
# of ion       s       p       d       f       tot
    1        0.020   0.015   2.835  -0.000   2.870
   34        0.019   0.017   2.892  -0.000   2.927
   35        0.018   0.017   2.873  -0.000   2.909
   36        0.018   0.014   2.898  -0.000   2.930
   37        0.019   0.016   2.885  -0.000   2.920
   38        0.018   0.018   2.876  -0.000   2.911
   39        0.018   0.014   2.898  -0.000   2.930
   40        0.019   0.015   2.913  -0.000   2.947
```

Self-consistent, with LDAUU = 0.2 and LDAUJ = -0.2:

```
DAV:   9    -0.538070289841E+03   -0.50160E-06   -0.13342E-06  5656   0.120E-02    0.248E-03
DAV:  10    -0.538070290454E+03   -0.61293E-06   -0.55188E-07  5072   0.740E-03
   1 F= -.53807029E+03 E0= -.53807029E+03  d E =-.803066E-12  mag=    24.0000

spin component  1
  0.6899 -0.1865  0.0021 -0.0422  0.0491
 -0.1865  0.5975  0.0074 -0.0290  0.0370
  0.0021  0.0074  0.8399  0.0059 -0.0018
 -0.0422 -0.0290  0.0059  0.5412  0.2158
  0.0491  0.0370 -0.0018  0.2158  0.6860
spin component  2
  0.0614  0.0465 -0.0019 -0.0122  0.0012
  0.0465  0.0827 -0.0010 -0.0116  0.0021
 -0.0019 -0.0010  0.0228 -0.0025 -0.0014
 -0.0122 -0.0116 -0.0025  0.1008 -0.0518
  0.0012  0.0021 -0.0014 -0.0518  0.0569
```

The traces are 3.3545 + 0.3246 = 3.6791.

Self-consistent, with LDAUU = -0.2 and LDAUJ = 0.2:

```
DAV:   9    -0.536900016324E+03   -0.39473E-06   -0.17414E-06  6336   0.125E-02    0.291E-03
DAV:  10    -0.536900015868E+03    0.45646E-06   -0.69380E-07  5104   0.766E-03
   1 F= -.53690002E+03 E0= -.53690002E+03  d E =-.519813E-20  mag=    24.0000

spin component  1
  0.6670 -0.2119  0.0034 -0.0417  0.0491
 -0.2119  0.5567  0.0094 -0.0248  0.0341
  0.0034  0.0094  0.8356  0.0070 -0.0021
 -0.0417 -0.0248  0.0070  0.5037  0.2381
  0.0491  0.0341 -0.0021  0.2381  0.6674
spin component  2
  0.0805  0.0612 -0.0021 -0.0182  0.0020
  0.0612  0.1066 -0.0006 -0.0183  0.0034
 -0.0021 -0.0006  0.0289 -0.0038 -0.0017
 -0.0182 -0.0183 -0.0038  0.1329 -0.0686
  0.0020  0.0034 -0.0017 -0.0686  0.0739
```

The traces are 3.2304 + 0.4228 = 3.6532.

For shifts of ±0.2 eV, χ₀ = (3.719 − 3.564) / 0.4 = 0.38750 and χ = (3.6828 − 3.6481) / 0.4 = 0.08675 electrons per eV. So U = 1/χ − 1/χ₀ = 11.53 − 2.58 = 8.95 eV, which the rounding of the printed numbers leaves uncertain by 0.04.

The energy falls by Nα + χα²/2, so the last cycles' energies give the same quantities by another road: χ₀ = (2 × (-537.4740861) − (-538.2150668) − (-536.7487008)) / 0.2² = 0.38988, and χ = (2 × (-537.4740855) − (-538.2089110) − (-536.7427432)) / 0.2² = 0.08708. From these U = 8.92 eV.

For Hund's J the two spins are counted apart. With the density held they are half the sum and half the difference of the charge and the moment.

| Run | Lowering of ↑ (eV) | Of ↓ (eV) | ↑ electrons | ↓ electrons |
| --- | --- | --- | --- | --- |
| bare | 0.2 | 0.2 | 3.3345 | 0.3845 |
| bare | -0.2 | -0.2 | 3.2195 | 0.3445 |
| bare | 0.2 | -0.2 | 3.3345 | 0.3445 |
| bare | -0.2 | 0.2 | 3.2200 | 0.3850 |
| screened | 0.2 | 0.2 | 3.3124 | 0.3704 |
| screened | -0.2 | -0.2 | 3.2819 | 0.3662 |
| screened | 0.2 | -0.2 | 3.3545 | 0.3246 |
| screened | -0.2 | 0.2 | 3.2304 | 0.4228 |

Half the sum of the two kinds of shift's slopes is the answer to ↑ alone, and half their difference that to ↓ alone. With a row for each spin that answers and a column for each that is shifted, χ₀ = [[0.2869, 0.0006], [-0.0006, 0.1006]] and χ = [[0.1932, -0.1170], [-0.1175, 0.1280]]. Then f = χ⁻¹ − χ₀⁻¹ = [[8.16, 10.67], [10.67, 7.65]] eV, and J = (f↑↓ + f↓↑ − f↑↑ − f↓↓) / 4 = 1.38 eV. With no numerical error f↑↓ and f↓↑ would be equal. That formula weighs the two spins equally. Under opposite shifts they really change by a = 0.3102 and b = -0.2455 per eV, and with those weights J = −((f↑↑ − f↓↑)a + (f↑↓ − f↓↓)b) / (2(a − b)) = 1.37 eV. The latter is the one quoted, and moving the printed numbers at random by their rounding moves it by 0.013 eV.

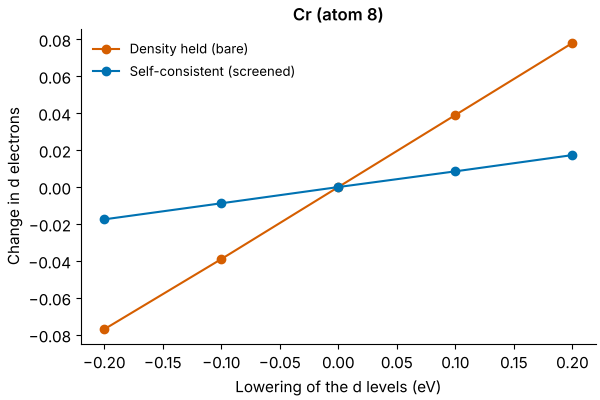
The electrons that one atom's shell gains as its levels are lowered, in the cell of 20 atoms. U is the inverse slope of the screened line less that of the bare one.

#### Results of the linear response

Cr (atom 8) has U = 8.95 eV in the cell of 40 atoms, from the counts. Its errors are 0.04 eV from the printed digits, 0.03 eV from the difference between counts and energies, 0.01 eV from halving the shift (by the energies), 0.03 eV from the change from the smaller cell, or 0.06 eV in quadrature. Its J is 1.37 ± 0.02 eV, with 0.01 from the printed digits, 0.01 from the weighting of the spins, 0.00 from the cell.

### The U that is adopted

All of this crystal's polymorphs share one U for each element, so that their results can be compared. It was fixed on polymorph S634, and is rounded to 0.1 eV. Cr takes the U that matches HSE06's moment, since a d shell's sharing of electrons with its neighbours sets bond lengths and magnetic couplings.

| Element | U (eV) | Fixed by |
| --- | --- | --- |
| Cr | 2.1 | HSE06's moment |


```
```

### Limits

The open shells' moments start parallel. That need not be the lowest spin order, so gaps in another order or on another k-mesh will differ. There is no spin–orbit coupling, and the atoms are held where r²SCAN+rVV10 put them. The runs leave out rVV10. A U belongs to the projectors on which it acts, here those of VASP's Cr_sv_GW, and doesn't carry over to another code or another PAW file. Only the atoms named were shifted. Any other kind of site may answer differently, which the errors leave out. A matched U is a fit to HSE06, and the linear response's is a curvature of r²SCAN's energy, so the two need not agree, and neither's error covers their difference.

## Charges and bonding of Li2Cr2AsBr5 in polymorph S634

It is one ordered structure, in space group P1.

Bader's analysis divides space at the surfaces across which the electron density has no gradient, so that each nucleus has a basin. The basins were found in the density of all electrons, rebuilt from the projector-augmented waves, with the weights of Yu and Trinkle in critic2. The smooth valence density was then added up in them, since a grid can't resolve the cusps at the nuclei.

The cell has 20 atoms, and these vectors in Å, which fix the axes x, y and z and all fractional coordinates: a₁ = (6.3409, -0.0091, 0.0149); a₂ = (0.0511, 7.9922, -0.0207); a₃ = (3.1086, 2.3489, 9.2405). The density is that of r²SCAN+rVV10 in VASP at 600 eV, on a 4×3×3 mesh of k-points, and is tabulated on a grid of 108×144×180 points. A Hubbard U − J of 2.1 eV on the d shell of Cr is added, as calculated in VASP for this composition, chosen within the range tried to match HSE06's moment, and the structure is kept as it was relaxed, without a U and with the relaxation's own spins. The spins are in the lowest collinear order that was found for a cell of 20 atoms, with all parallel.

```
       N       E                     dE             d eps       ncg     rms          rms(c)
DAV:   1     0.374826038903E+04    0.37483E+04   -0.67423E+04 12304   0.398E+03
DAV:   2     0.758670740399E+03   -0.29896E+04   -0.27908E+04 12336   0.166E+03
DAV:   3    -0.122093379517E+03   -0.88076E+03   -0.82995E+03 14784   0.642E+02
DAV:   4    -0.289017615337E+03   -0.16692E+03   -0.15936E+03 15016   0.322E+02
DAV:   5    -0.310152640853E+03   -0.21135E+02   -0.20390E+02 16072   0.124E+02
DAV:   6    -0.312536427742E+03   -0.23838E+01   -0.22568E+01 15312   0.295E+01    0.376E+01
DAV:   7    -0.255234624072E+03    0.57302E+02   -0.74720E+01 14384   0.127E+02    0.174E+01
DAV:   8    -0.258395444430E+03   -0.31608E+01   -0.23331E+01 15136   0.393E+01    0.146E+01
DAV:   9    -0.258985337988E+03   -0.58989E+00   -0.25332E+00 14488   0.226E+01    0.103E+01
DAV:  10    -0.258881097623E+03    0.10424E+00   -0.27159E+00 14432   0.147E+01    0.378E+00
DAV:  11    -0.259249529844E+03   -0.36843E+00   -0.69512E-01 15096   0.672E+00    0.205E+00
DAV:  12    -0.259255809424E+03   -0.62796E-02   -0.72335E-02 15160   0.542E+00    0.112E+00
DAV:  13    -0.259252023996E+03    0.37854E-02   -0.61845E-02 15800   0.353E+00    0.430E-01
DAV:  14    -0.259250339425E+03    0.16846E-02   -0.12072E-02 14592   0.135E+00    0.158E-01
DAV:  15    -0.259250592453E+03   -0.25303E-03   -0.37618E-03 14824   0.366E-01    0.861E-02
DAV:  16    -0.259250575023E+03    0.17430E-04   -0.44538E-04 13912   0.215E-01    0.570E-02
DAV:  17    -0.259250592581E+03   -0.17558E-04   -0.30562E-04 13456   0.180E-01    0.260E-02
DAV:  18    -0.259250617478E+03   -0.24897E-04   -0.65574E-05 11552   0.102E-01    0.142E-02
DAV:  19    -0.259250637942E+03   -0.20464E-04   -0.36784E-05  8160   0.503E-02    0.927E-03
DAV:  20    -0.259250640513E+03   -0.25712E-05   -0.48702E-06  6408   0.494E-02
   1 F= -.25925064E+03 E0= -.25925064E+03  d E =-.603587E-32  mag=    12.0000
```

This is critic2's table, with the atoms in order of atomic number. Volumes are in bohr³, each of 0.14818 Å³. The last column has the valence electrons in each basin, and the columns cp, ncp and mult, which label the sites, aren't used. Nor are Pop and Lap, the sums of the whole density and its Laplacian, which the cusps spoil.

```
* Integrated atomic properties
# Integrable properties 1 to 4
# Id   cp   ncp   Name  Z   mult     Volume            Pop             Lap          electrons
  1    1    1      Li   3   --   2.61727397E+01  2.10824996E+00 -3.09368351E-01  2.10811238E+00
  2    2    2      Li   3   --   2.66952319E+01  2.09317577E+00  1.70664186E-01  2.09247368E+00
  3    3    3      Li   3   --   2.57616865E+01  2.09404377E+00 -1.26606815E-02  2.09421562E+00
  4    4    4      Li   3   --   2.65287796E+01  2.10665735E+00  1.90757916E-01  2.10678188E+00
  5    5    5      Cr   24  --   7.46235139E+01  2.27595952E+01  7.13196206E-01  1.27047697E+01
  6    6    6      Cr   24  --   7.40328178E+01  2.21477881E+01 -8.87354122E-02  1.26867619E+01
  7    7    7      Cr   24  --   7.50095081E+01  2.23012515E+01 -1.02258621E-01  1.27350282E+01
  8    8    8      Cr   24  --   7.56826643E+01  2.27325113E+01  4.63704644E-01  1.27256356E+01
  9    9    9      As   33  --   1.86514190E+02  3.63075631E+01 -4.25618240E-01  1.57704786E+01
  10   10   10     As   33  --   1.87757454E+02  3.37726759E+01 -1.62396966E-02  1.58875738E+01
  11   11   11     Br   35  --   2.30922626E+02  3.43512933E+01  1.74442992E-01  7.62600208E+00
  12   12   12     Br   35  --   2.35895238E+02  3.56385914E+01 -2.59210595E-01  7.60693872E+00
  13   13   13     Br   35  --   2.53813085E+02  3.43928418E+01  3.28688556E-01  7.76566284E+00
  14   14   14     Br   35  --   2.63455221E+02  3.47871447E+01  2.07093394E+00  7.77930475E+00
  15   15   15     Br   35  --   2.60602658E+02  3.64590310E+01 -1.37870995E-01  7.81286220E+00
  16   16   16     Br   35  --   2.45579015E+02  3.48363869E+01  1.74460900E-01  7.81514899E+00
  17   17   17     Br   35  --   2.20503436E+02  3.43705096E+01  3.28470620E-01  7.68233150E+00
  18   18   18     Br   35  --   2.24331890E+02  3.83197708E+01 -5.53842577E+00  7.63057581E+00
  19   19   19     Br   35  --   2.22743018E+02  3.45554268E+01  2.88348811E+00  7.67240663E+00
  20   20   20     Br   35  --   2.23146365E+02  3.46077750E+01 -6.08419709E-01  7.69693515E+00
------------------------------------------------------------------------------------------------
  Sum                            3.15977114E+03  5.20742283E+02 -8.94206931E-12  1.68000000E+02
```

critic2 took 7.3 s, reading the grids included, with 16 threads (AMD EPYC).

The basins hold 168.000 of the cell's 168 valence electrons, and fill 468.23 of its 468.23 Å³. An atom's charge is the valence count that the calculation gives it, less the electrons N in its basin. Its radius is that of a sphere of the basin's volume.

The moments are sums of VASP's spin density in soft-edged spheres round the atoms, as large as can be without overlapping (radii Cr 1.12 Å, As 1.12 Å). They miss the spin between the spheres, so they can lie below VASP's projected moments.

| Site | Atoms | Fractional position | Valence | N | Charge (e) | Volume (Å³) | Radius (Å) | Moment in a sphere (μB) |
| --- | --- | --- | --- | --- | --- | --- | --- | --- |
| Li1 | 1 | 0.243 0.488 0.555 | 3 | 2.108 | +0.892 | 3.88 | 0.97 | 0.00 |
| Li2 | 1 | 0.640 0.668 0.784 | 3 | 2.092 | +0.908 | 3.96 | 0.98 | 0.00 |
| Li3 | 1 | 0.016 0.009 0.449 | 3 | 2.094 | +0.906 | 3.82 | 0.97 | 0.00 |
| Li4 | 1 | 0.738 0.505 0.350 | 3 | 2.107 | +0.893 | 3.93 | 0.98 | 0.00 |
| Cr1 | 1 | 0.346 0.827 0.121 | 14 | 12.705 | +1.295 | 11.06 | 1.38 | +3.09 |
| Cr2 | 1 | 0.845 0.081 0.113 | 14 | 12.687 | +1.313 | 10.97 | 1.38 | +3.06 |
| Cr3 | 1 | 0.137 0.913 0.811 | 14 | 12.735 | +1.265 | 11.12 | 1.38 | +3.10 |
| Cr4 | 1 | 0.633 0.161 0.805 | 14 | 12.726 | +1.274 | 11.22 | 1.39 | +3.12 |
| As1 | 1 | 0.241 0.082 0.962 | 15 | 15.771 | -0.771 | 27.64 | 1.88 | -0.36 |
| As2 | 1 | 0.740 0.908 0.963 | 15 | 15.888 | -0.888 | 27.82 | 1.88 | -0.32 |
| Br1 | 1 | 0.236 0.648 0.967 | 7 | 7.626 | -0.626 | 34.22 | 2.01 | -0.07 |
| Br2 | 1 | 0.739 0.341 0.954 | 7 | 7.607 | -0.607 | 34.96 | 2.03 | -0.06 |
| Br3 | 1 | 0.930 0.261 0.274 | 7 | 7.766 | -0.766 | 37.61 | 2.08 | 0.00 |
| Br4 | 1 | 0.394 0.533 0.288 | 7 | 7.779 | -0.779 | 39.04 | 2.10 | 0.00 |
| Br5 | 1 | 0.583 0.457 0.629 | 7 | 7.813 | -0.813 | 38.62 | 2.10 | 0.00 |
| Br6 | 1 | 0.054 0.732 0.640 | 7 | 7.815 | -0.815 | 36.39 | 2.06 | 0.00 |
| Br7 | 1 | 0.930 0.809 0.283 | 7 | 7.682 | -0.682 | 32.68 | 1.98 | -0.05 |
| Br8 | 1 | 0.433 0.008 0.277 | 7 | 7.631 | -0.631 | 33.24 | 1.99 | -0.05 |
| Br9 | 1 | 0.550 0.977 0.644 | 7 | 7.672 | -0.672 | 33.01 | 1.99 | -0.05 |
| Br10 | 1 | 0.053 0.183 0.639 | 7 | 7.697 | -0.697 | 33.07 | 1.99 | -0.04 |

For an error bar the charges were found again in r²SCAN+U with lighter settings: 500 eV, a 2×2×1 mesh, a grid of 90×120×144 points and no rVV10.

```
* Integrated atomic properties
# Integrable properties 1 to 4
# Id   cp   ncp   Name  Z   mult     Volume            Pop             Lap          electrons
  1    1    1      Li   3   --   2.63551064E+01  2.10830329E+00  1.25263232E-01  2.10832278E+00
  2    2    2      Li   3   --   2.69282235E+01  2.09261359E+00 -1.68836302E-01  2.09289803E+00
  3    3    3      Li   3   --   2.59560993E+01  2.09434539E+00 -2.27688571E-01  2.09483921E+00
  4    4    4      Li   3   --   2.67467777E+01  2.10618691E+00 -1.59175103E-01  2.10718637E+00
  5    5    5      Cr   24  --   7.44014870E+01  2.20503263E+01  3.82773249E-01  1.26970114E+01
  6    6    6      Cr   24  --   7.38239062E+01  2.30755549E+01  4.95710426E-01  1.26822852E+01
  7    7    7      Cr   24  --   7.47939558E+01  2.19777467E+01  3.85709988E-01  1.27296424E+01
  8    8    8      Cr   24  --   7.54794962E+01  2.33975594E+01 -5.29380237E-01  1.27182317E+01
  9    9    9      As   33  --   1.86681797E+02  3.26571715E+01 -6.48087747E-01  1.57763471E+01
  10   10   10     As   33  --   1.87876897E+02  3.25573240E+01 -3.39498438E-01  1.58916736E+01
  11   11   11     Br   35  --   2.30964167E+02  3.51178333E+01  2.27277362E-01  7.62836076E+00
  12   12   12     Br   35  --   2.36020113E+02  3.44149555E+01  3.47641437E-01  7.60966876E+00
  13   13   13     Br   35  --   2.53720983E+02  3.42199229E+01 -2.16881403E+00  7.76614999E+00
  14   14   14     Br   35  --   2.63408716E+02  3.43548231E+01  2.59901182E+00  7.78114918E+00
  15   15   15     Br   35  --   2.60487657E+02  3.43823176E+01 -1.09649604E-02  7.81401736E+00
  16   16   16     Br   35  --   2.45455062E+02  3.93851730E+01  7.46421650E-01  7.81477068E+00
  17   17   17     Br   35  --   2.20489380E+02  3.43969545E+01  9.23257486E-01  7.68365654E+00
  18   18   18     Br   35  --   2.24315841E+02  5.12095207E+01  3.64084687E+00  7.63177348E+00
  19   19   19     Br   35  --   2.22722961E+02  3.42972355E+01 -6.71876270E+00  7.67373802E+00
  20   20   20     Br   35  --   2.23142511E+02  3.76483094E+01  1.09729457E+00  7.69828145E+00
------------------------------------------------------------------------------------------------
  Sum                            3.15977114E+03  5.33544177E+02 -8.80362450E-12  1.68000004E+02
```

critic2 took 5.0 s, reading the grids included, with 16 threads (AMD EPYC).

Then they were found with those settings in the hybrid HSE06, with no U.

```
       N       E                     dE             d eps       ncg     rms          rms(c)
DAV:   1    -0.127901296798E+03   -0.12790E+03   -0.47764E+00  2472   0.168E+01    0.307E+00
DAV:   2    -0.127941238845E+03   -0.39942E-01   -0.25256E-01  2924   0.566E+00    0.236E+00
DAV:   3    -0.127932278629E+03    0.89602E-02   -0.22249E-02  2628   0.172E+00    0.173E+00
DAV:   4    -0.127925299471E+03    0.69792E-02   -0.61841E-03  2220   0.641E-01    0.123E+00
DAV:   5    -0.127922030600E+03    0.32689E-02   -0.42854E-03  1996   0.634E-01    0.874E-01
DAV:   6    -0.127920610752E+03    0.14198E-02   -0.27480E-03  1636   0.542E-01    0.620E-01
DAV:   7    -0.127919898803E+03    0.71195E-03   -0.75436E-04  1156   0.452E-01    0.455E-01
DAV:   8    -0.127919612057E+03    0.28675E-03   -0.14085E-03  1348   0.414E-01    0.333E-01
DAV:   9    -0.127919548329E+03    0.63728E-04   -0.11442E-03  1180   0.402E-01    0.220E-01
DAV:  10    -0.127919528836E+03    0.19493E-04   -0.48593E-04   984   0.344E-01    0.162E-01
DAV:  11    -0.127919534082E+03   -0.52457E-05   -0.36696E-04   960   0.303E-01    0.119E-01
DAV:  12    -0.127919547261E+03   -0.13180E-04   -0.26247E-04   952   0.299E-01    0.866E-02
DAV:  13    -0.127919565682E+03   -0.18421E-04   -0.22881E-04   928   0.245E-01    0.627E-02
DAV:  14    -0.127919583425E+03   -0.17743E-04   -0.17632E-04   928   0.249E-01
   1 F= -.12791958E+03 E0= -.12791958E+03  d E =-.635090E-40  mag=    12.0000
```

```
* Integrated atomic properties
# Integrable properties 1 to 4
# Id   cp   ncp   Name  Z   mult     Volume            Pop             Lap          electrons
  1    1    1      Li   3   --   2.66809687E+01  2.11406530E+00  1.24470344E-01  2.11396676E+00
  2    2    2      Li   3   --   2.73478091E+01  2.09976526E+00 -2.53863255E-01  2.09990719E+00
  3    3    3      Li   3   --   2.63430440E+01  2.10146786E+00 -9.95415467E-02  2.10180552E+00
  4    4    4      Li   3   --   2.71050521E+01  2.11222865E+00 -1.37139946E-01  2.11309513E+00
  5    5    5      Cr   24  --   7.59535532E+01  2.20998939E+01  1.64057306E-01  1.27464970E+01
  6    6    6      Cr   24  --   7.53811125E+01  2.31250836E+01  4.70464578E-01  1.27316905E+01
  7    7    7      Cr   24  --   7.63330339E+01  2.20268841E+01  3.61137508E-01  1.27787293E+01
  8    8    8      Cr   24  --   7.70160253E+01  2.34461326E+01 -2.61867836E-01  1.27667170E+01
  9    9    9      As   33  --   1.84357718E+02  3.25784446E+01 -3.52497759E-01  1.56976118E+01
  10   10   10     As   33  --   1.85578696E+02  3.24792935E+01  4.44547351E-02  1.58133672E+01
  11   11   11     Br   35  --   2.30763656E+02  3.51110548E+01 -6.02696888E-02  7.62175563E+00
  12   12   12     Br   35  --   2.35785997E+02  3.44081011E+01  2.76901520E-02  7.60303445E+00
  13   13   13     Br   35  --   2.53445708E+02  3.42152849E+01 -2.20173934E+00  7.76137248E+00
  14   14   14     Br   35  --   2.63239597E+02  3.43512970E+01  2.26376505E+00  7.77750379E+00
  15   15   15     Br   35  --   2.60247174E+02  3.43777256E+01 -8.65485685E-02  7.80933373E+00
  16   16   16     Br   35  --   2.45132069E+02  3.93795714E+01  8.07510643E-01  7.80899991E+00
  17   17   17     Br   35  --   2.20026442E+02  3.43883234E+01  7.06918405E-01  7.67504790E+00
  18   18   18     Br   35  --   2.23990215E+02  5.12015771E+01  4.12822896E+00  7.62396920E+00
  19   19   19     Br   35  --   2.22370838E+02  3.42892333E+01 -6.73234618E+00  7.66575610E+00
  20   20   20     Br   35  --   2.22672431E+02  3.76398627E+01  1.08711644E+00  7.68984358E+00
------------------------------------------------------------------------------------------------
  Sum                            3.15977114E+03  5.33545290E+02 -7.43849426E-14  1.68000004E+02
```

The error bar is the root of the sum of the squares of the two changes in each element's mean. It covers the settings and the choice between these two functionals, and not the choice of how to divide space.

| Element | First run (e) | Lighter settings (e) | HSE06 (e) | ± |
| --- | --- | --- | --- | --- |
| Li | +0.900 | +0.899 | +0.893 | 0.006 |
| Cr | +1.287 | +1.293 | +1.244 | 0.050 |
| As | -0.829 | -0.834 | -0.755 | 0.079 |
| Br | -0.709 | -0.710 | -0.704 | 0.007 |

Hirshfeld's rule divides space otherwise. It shares the density at each point among the atoms in proportion to their free, neutral densities, and usually gives smaller charges. Here it was applied to the smooth valence density of the first run.

```
* Integrated atomic properties
# Integrable properties 1 to 4
# Id   cp   ncp   Name  Z   mult     Volume            Pop             Lap          electrons
  1    1    1      Li   3   --   1.21858033E+02  2.90312621E+00  1.60018197E+00  2.87438230E+00
  2    2    2      Li   3   --   1.07866859E+02  2.91713282E+00  1.69187918E+00  2.89302142E+00
  3    3    3      Li   3   --   1.03678897E+02  2.92363529E+00  1.76821735E+00  2.89506183E+00
  4    4    4      Li   3   --   1.24577078E+02  2.90439827E+00  1.61431908E+00  2.87642475E+00
  5    5    5      Cr   24  --   1.28075845E+02  2.37392418E+01  1.06440445E+00  1.36731061E+01
  6    6    6      Cr   24  --   1.30101516E+02  2.31384343E+01  1.12123873E+00  1.36653223E+01
  7    7    7      Cr   24  --   1.26766346E+02  2.32580830E+01  1.02718852E+00  1.36815578E+01
  8    8    8      Cr   24  --   1.29118562E+02  2.36949910E+01  1.04717786E+00  1.36781286E+01
  9    9    9      As   33  --   1.62738098E+02  3.57960813E+01 -1.10655486E-02  1.52279027E+01
  10   10   10     As   33  --   1.55034023E+02  3.31600770E+01 -1.20619749E-01  1.52432430E+01
  11   11   11     Br   35  --   1.89848518E+02  3.37881773E+01 -9.47896842E-01  7.08322873E+00
  12   12   12     Br   35  --   1.92440467E+02  3.51077314E+01 -9.19050733E-01  7.09460730E+00
  13   13   13     Br   35  --   1.97460694E+02  3.38152368E+01 -1.01396147E+00  7.20904117E+00
  14   14   14     Br   35  --   2.00570906E+02  3.41852358E+01 -1.06910482E+00  7.19843745E+00
  15   15   15     Br   35  --   1.91365814E+02  3.57842589E+01 -1.27802341E+00  7.16114459E+00
  16   16   16     Br   35  --   1.85958140E+02  3.41716001E+01 -1.22361746E+00  7.17450487E+00
  17   17   17     Br   35  --   1.73778953E+02  3.37463076E+01 -1.13768782E+00  7.08149690E+00
  18   18   18     Br   35  --   1.84836449E+02  3.77826482E+01 -9.62093050E-01  7.11296076E+00
  19   19   19     Br   35  --   1.78848325E+02  3.39509052E+01 -1.09489276E+00  7.08876193E+00
  20   20   20     Br   35  --   1.74847619E+02  3.39749812E+01 -1.15659349E+00  7.08766548E+00
------------------------------------------------------------------------------------------------
  Sum                            3.15977114E+03  5.20742283E+02  2.55352628E-10  1.68000000E+02
```

critic2 took 17.7 s, reading the grids included, with 16 threads (AMD EPYC).

| Element | Valence | Mean N | Hirshfeld charge (e) | Bader charge (e) |
| --- | --- | --- | --- | --- |
| Li | 3 | 2.885 | +0.115 | +0.900 |
| Cr | 14 | 13.675 | +0.325 | +1.287 |
| As | 15 | 15.236 | -0.236 | -0.829 |
| Br | 7 | 7.129 | -0.129 | -0.709 |

The nominal charges are oxidation states that were assumed with the composition, and not calculated, so they need not be this structure's. Against them the mean Bader charges are Li +0.90 for +1 (90%), Cr +1.29 for +3 (43%), As -0.83 for -3 (28%) and Br -0.71 for -1 (71%).

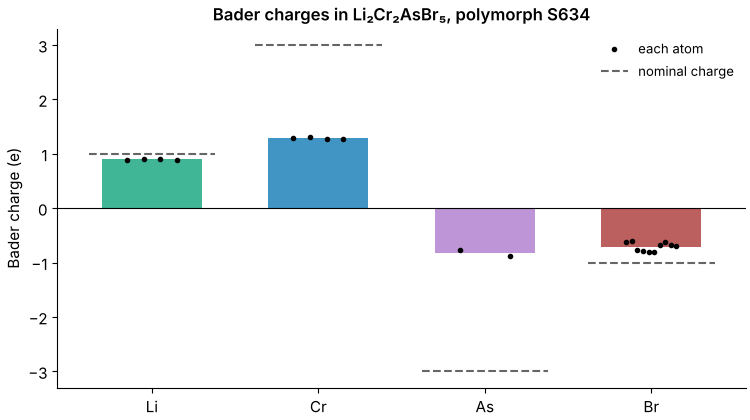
The Bader charge of each atom (dots) and each element's mean (bars), with the assumed nominal charges (dashed).

Neighbours are pairs with no third atom in the sphere that they span, and within 1.2 times either atom's nearest distance, with each distance scaled by the two covalent radii. A contact with under a fifth of the density of the densest one between the same elements is left out, as is one whose line dips twice. Along each pair's straight line the density of all electrons was interpolated, and its least value found. That lies close to the bond critical point of an unbent bond. It is low where closed shells touch, and higher where electrons are shared. Its place divides the distance into two radii.

| Pair | Distance (Å) | In the cell | Least density (e/Å³) | First radius (Å) | Second radius (Å) |
| --- | --- | --- | --- | --- | --- |
| Cr3–As1 | 2.476 | 1 | 0.478 | 1.16 | 1.31 |
| Cr4–As1 | 2.480 | 1 | 0.429 | 1.12 | 1.36 |
| Cr2–As2 | 2.495 | 1 | 0.456 | 1.15 | 1.35 |
| Cr3–As2 | 2.496 | 1 | 0.413 | 1.12 | 1.37 |
| Cr1–As2 | 2.497 | 1 | 0.410 | 1.12 | 1.37 |
| Cr4–As2 | 2.499 | 1 | 0.458 | 1.17 | 1.32 |
| Cr2–As1 | 2.500 | 1 | 0.415 | 1.12 | 1.38 |
| Cr1–As1 | 2.505 | 1 | 0.454 | 1.15 | 1.35 |
| Cr3–Br1 | 2.527 | 1 | 0.346 | 1.09 | 1.44 |
| Cr4–Br2 | 2.528 | 1 | 0.347 | 1.09 | 1.44 |
| Cr2–Br2 | 2.532 | 1 | 0.334 | 1.09 | 1.44 |
| Cr1–Br8 | 2.537 | 1 | 0.340 | 1.09 | 1.45 |
| Cr2–Br3 | 2.573 | 1 | 0.322 | 1.11 | 1.47 |
| Cr1–Br1 | 2.579 | 1 | 0.306 | 1.08 | 1.50 |
| Cr4–Br9 | 2.584 | 1 | 0.302 | 1.09 | 1.50 |
| Cr2–Br8 | 2.595 | 1 | 0.295 | 1.12 | 1.48 |
| Cr3–Br10 | 2.596 | 1 | 0.288 | 1.09 | 1.51 |
| Cr2–Br7 | 2.597 | 1 | 0.288 | 1.09 | 1.51 |
| Cr3–Br9 | 2.610 | 1 | 0.284 | 1.12 | 1.49 |
| Cr1–Br7 | 2.615 | 1 | 0.284 | 1.12 | 1.49 |
| Cr1–Br4 | 2.622 | 1 | 0.292 | 1.15 | 1.47 |
| Cr4–Br10 | 2.645 | 1 | 0.266 | 1.14 | 1.51 |
| Cr3–Br6 | 2.651 | 1 | 0.272 | 1.17 | 1.48 |
| Cr4–Br5 | 2.677 | 1 | 0.258 | 1.15 | 1.53 |
| Li4–Br3 | 2.433 | 1 | 0.134 | 0.80 | 1.63 |
| Li4–Br4 | 2.440 | 1 | 0.135 | 0.81 | 1.63 |
| Li1–Br6 | 2.464 | 1 | 0.122 | 0.81 | 1.65 |
| Li1–Br4 | 2.479 | 1 | 0.125 | 0.79 | 1.69 |
| Li1–Br5 | 2.486 | 1 | 0.119 | 0.82 | 1.67 |
| Li3–Br3 | 2.521 | 1 | 0.112 | 0.81 | 1.71 |
| Li1–Br10 | 2.558 | 1 | 0.096 | 0.84 | 1.71 |
| Li2–Br6 | 2.558 | 1 | 0.102 | 0.82 | 1.74 |
| Li4–Br7 | 2.569 | 1 | 0.093 | 0.85 | 1.72 |
| Li4–Br5 | 2.603 | 1 | 0.090 | 0.83 | 1.77 |
| Li2–Br1 | 2.625 | 1 | 0.088 | 0.84 | 1.78 |
| Li3–Br6 | 2.637 | 1 | 0.085 | 0.84 | 1.79 |
| Li2–Br5 | 2.639 | 1 | 0.083 | 0.84 | 1.79 |
| Li3–Br8 | 2.670 | 1 | 0.071 | 0.88 | 1.79 |
| Li3–Br10 | 2.674 | 1 | 0.076 | 0.86 | 1.82 |
| Li2–Br9 | 2.691 | 1 | 0.074 | 0.86 | 1.83 |
| Li3–Br7 | 2.729 | 1 | 0.067 | 0.87 | 1.86 |
| Li2–Br2 | 2.952 | 1 | 0.037 | 0.97 | 1.98 |
| Li3–Br9 | 2.967 | 1 | 0.037 | 0.98 | 1.99 |

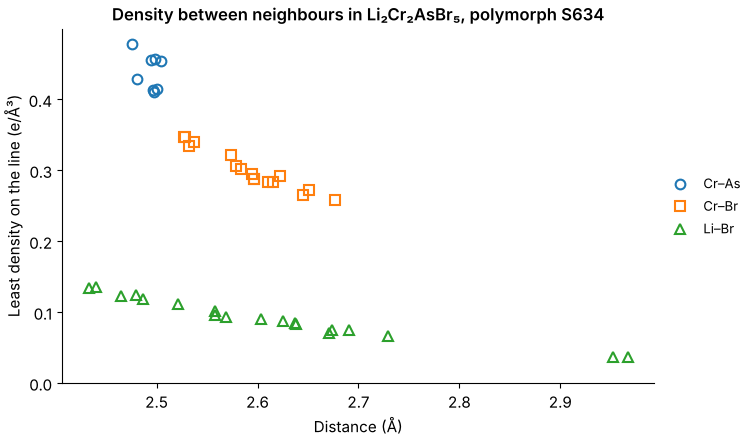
The least electron density on the straight line between each pair of neighbours, against their distance.

This is the density in e/Å³ along the densest contact of each pair of elements, against the share of the way from the first atom to the second.

| Share | Cr–As, 2.48 Å | Cr–Br, 2.53 Å | Li–Br, 2.44 Å |
| --- | --- | --- | --- |
| 0.15 | 13.1 | 12.3 | 1.96 |
| 0.20 | 6.88 | 6.14 | 0.636 |
| 0.25 | 3.09 | 2.55 | 0.245 |
| 0.30 | 1.44 | 1.06 | 0.143 |
| 0.35 | 0.787 | 0.52 | 0.141 |
| 0.40 | 0.551 | 0.362 | 0.18 |
| 0.45 | 0.482 | 0.355 | 0.25 |
| 0.50 | 0.488 | 0.419 | 0.354 |
| 0.55 | 0.54 | 0.538 | 0.507 |
| 0.60 | 0.633 | 0.725 | 0.729 |
| 0.65 | 0.787 | 0.991 | 1.03 |
| 0.70 | 1.12 | 1.36 | 1.45 |
| 0.75 | 2.17 | 2.08 | 2.32 |
| 0.80 | 6.44 | 4.87 | 5.78 |
| 0.85 | 24 | 19.9 | 23.3 |

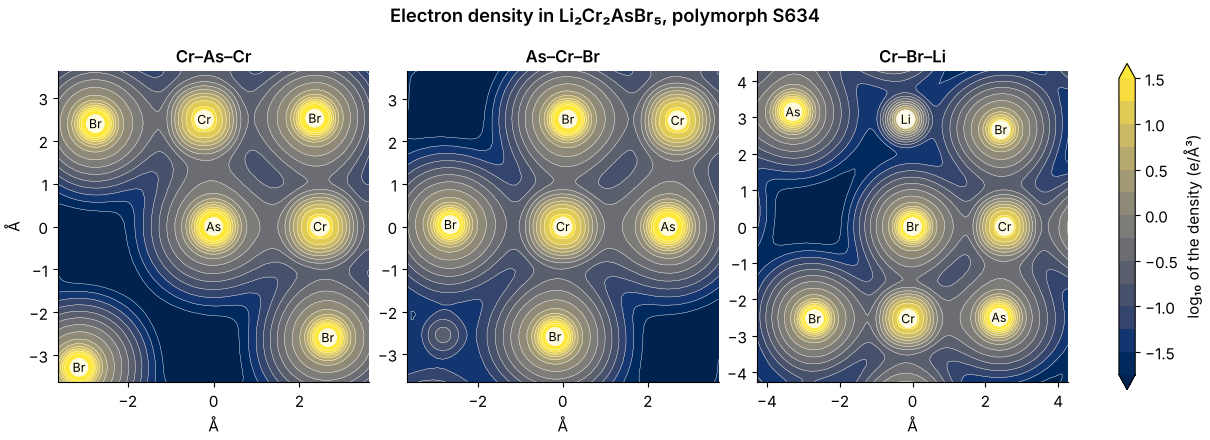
The density of all electrons in planes through Cr–As–Cr, As–Cr–Br and Cr–Br–Li, with contours a quarter of a decade apart. Atoms within 0.35 Å of a plane are labelled.

The electron localisation function, ELF, is near 1 where electrons pair, 0.5 in a uniform gas, and near 0 between closed shells. It was found from the smooth valence orbitals, as the mean of the two spins', on a grid of 40×48×60 points, so it is only qualitative near a nucleus, and means nothing inside the cores. These are its values along the same lines.

| Share | Cr–As | Cr–Br | Li–Br |
| --- | --- | --- | --- |
| 0.25 | 0.59 | 0.55 | 0.11 |
| 0.30 | 0.38 | 0.29 | 0.00 |
| 0.35 | 0.24 | 0.11 | 0.11 |
| 0.40 | 0.30 | 0.10 | 0.41 |
| 0.45 | 0.49 | 0.30 | 0.72 |
| 0.50 | 0.68 | 0.62 | 0.85 |
| 0.55 | 0.75 | 0.81 | 0.87 |
| 0.60 | 0.76 | 0.87 | 0.89 |
| 0.65 | 0.75 | 0.88 | 0.89 |
| 0.70 | 0.71 | 0.87 | 0.88 |
| 0.75 | 0.61 | 0.84 | 0.85 |

| Pair | Mean ELF where the density is least |
| --- | --- |
| Cr–As | 0.48 |
| Cr–Br | 0.16 |
| Li–Br | 0.02 |

Its maxima above 0.6 that lie over 0.45 Å from every nucleus mark bonding pairs, lone pairs, or the closed outer shell of an anion or a cation. One this close to a heavy atom can lie inside its core. In a void with almost no density the function is unreliable. Those over 0.5 Å beyond the nearest atom's covalent radius aren't listed. This is the highest beside each site.

| Nearest site | ELF | Fractional position | Distance (Å) | Next nearest | Its distance (Å) |
| --- | --- | --- | --- | --- | --- |
| Br1 | 0.92 | 0.125 0.583 0.017 | 0.82 | Cr3 | 2.93 |
| Br2 | 0.91 | 0.625 0.354 0.017 | 0.82 | Cr2 | 2.73 |
| Br10 | 0.91 | 0.050 0.146 0.567 | 0.85 | Li3 | 1.85 |
| Br8 | 0.91 | 0.450 0.938 0.350 | 0.85 | Li3 | 2.72 |
| Br9 | 0.91 | 0.550 0.042 0.567 | 0.83 | Li3 | 2.86 |
| Br7 | 0.91 | 0.925 0.854 0.350 | 0.83 | Li3 | 1.94 |
| Br4 | 0.91 | 0.375 0.458 0.250 | 0.81 | Li4 | 2.84 |
| Br3 | 0.91 | 0.050 0.312 0.217 | 0.83 | Li4 | 2.71 |
| Br5 | 0.90 | 0.600 0.542 0.667 | 0.87 | Li2 | 1.79 |
| Br6 | 0.90 | 0.050 0.812 0.567 | 0.87 | Li3 | 1.79 |
| As1 | 0.82 | 0.100 0.125 0.017 | 1.00 | Cr2 | 1.60 |
| As2 | 0.81 | 0.600 0.833 0.033 | 1.03 | Cr1 | 1.57 |
| Cr4 | 0.77 | 0.700 0.167 0.817 | 0.48 | Br2 | 2.24 |
| Cr1 | 0.77 | 0.375 0.833 0.067 | 0.51 | As2 | 2.24 |
| Cr2 | 0.77 | 0.900 0.042 0.100 | 0.48 | As1 | 2.15 |
| Cr3 | 0.77 | 0.100 0.854 0.833 | 0.50 | Br1 | 2.22 |

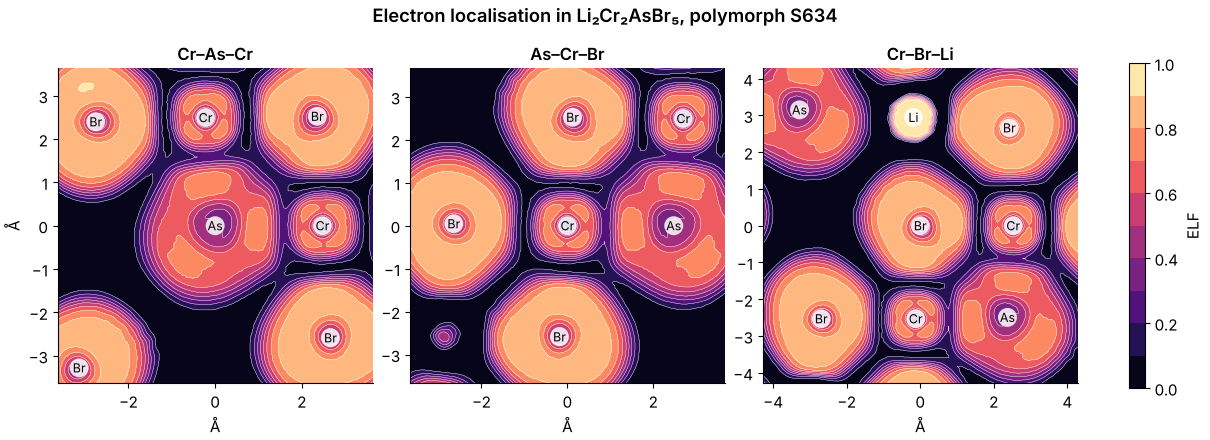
The electron localisation function of the valence electrons in planes through Cr–As–Cr, As–Cr–Br and Cr–Br–Li. Atoms within 0.35 Å of a plane are labelled, and values inside their cores mean nothing. Any specks or ragged edges where the density is low are numerical noise.

VASP averages an electron's electrostatic energy in the smooth density over a small sphere round each nucleus. Between atoms of one element, a lower energy tends to bind the core electrons more tightly. It isn't a core level, which also feels exchange and correlation, and the true shape of the atom's own shells inside its sphere. So calculated core levels can split by more or less. These are VASP's values in eV, with the atoms in order of atomic number.

```
 average (electrostatic) potential at core
       1 -43.5714       2 -44.0221       3 -43.9164       4 -43.5036       5-101.1613
       6-101.2870       7-101.1337       8-101.1334       9 -38.1341      10 -38.1463
      11 -68.5068      12 -68.3320      13 -67.6401      14 -67.6679      15 -68.1231
      16 -68.0963      17 -68.6483      18 -68.1890      19 -68.5255      20 -68.6804
```

| Site | Energy at the core (eV) | Below the element's mean (eV) | Madelung potential of the Bader charges (V) | Of the nominal charges (V) |
| --- | --- | --- | --- | --- |
| Li1 | -43.571 | -0.18 | -8.55 | -9.81 |
| Li2 | -44.022 | +0.27 | -7.58 | -9.48 |
| Li3 | -43.916 | +0.16 | -8.53 | -9.31 |
| Li4 | -43.504 | -0.25 | -8.84 | -10.37 |
| Cr1 | -101.161 | -0.02 | -10.25 | -25.17 |
| Cr2 | -101.287 | +0.11 | -10.83 | -25.82 |
| Cr3 | -101.134 | -0.05 | -9.67 | -24.46 |
| Cr4 | -101.133 | -0.05 | -9.86 | -24.64 |
| As1 | -38.134 | -0.01 | +9.75 | +28.57 |
| As2 | -38.146 | +0.01 | +11.08 | +29.23 |
| Br1 | -68.507 | +0.27 | +6.14 | +10.04 |
| Br2 | -68.332 | +0.09 | +5.57 | +9.55 |
| Br3 | -67.640 | -0.60 | +5.89 | +8.25 |
| Br4 | -67.668 | -0.57 | +6.21 | +8.58 |
| Br5 | -68.123 | -0.12 | +7.49 | +9.90 |
| Br6 | -68.096 | -0.14 | +7.70 | +10.22 |
| Br7 | -68.648 | +0.41 | +6.91 | +11.13 |
| Br8 | -68.189 | -0.05 | +5.64 | +10.25 |
| Br9 | -68.525 | +0.28 | +6.88 | +11.66 |
| Br10 | -68.680 | +0.44 | +7.16 | +11.68 |

The Madelung potentials are Ewald sums over point charges at the other nuclei. A higher one binds electrons more tightly, but it leaves out the atom's own charge and the shapes of its neighbours, so it need not follow small shifts. Their energy, E = ½ Σ qV, is -3.66 eV per atom with the Bader charges and -15.35 with the nominal ones.

## Elastic constants of Li2Cr2AsBr5, polymorph S634

The elastic tensor says how hard the crystal is to deform in each way, and so whether it is mechanically stable, how stiff a polycrystal or a film of it would be, and how fast sound travels in it. It is found here by straining the cell a little, relaxing the atoms and reading the stress.

### The set-up

The calculations are in VASP, with the projector augmented-wave method, plane waves up to 600 eV and r²SCAN+rVV10 with a Hubbard U of 2.1 eV on Cr's d shell (fitted to HSE06's moment). The cell has 20 atoms, and its k-mesh is 4×3×3, centred on Γ. There is no spin–orbit coupling. Every distorted cell keeps that mesh and the same Fourier grids, of which the finer is 160×200×256, so that the errors of the grids cancel between cells. VASP calculates one fixed geometry at a time, which is called a point, and a quasi-Newton optimiser outside it moves the atoms between points, with a first guess at the curvatures that it corrects as it goes. The U comes from a separate calculation on this compound, and is held fixed as the cell is strained. No error bar here covers its uncertainty. The spins were started parallel, and some ended opposed. The cell's moment is 12.00 μB, and the moments within the atoms' spheres are 3.14, 3.10, 3.16, 3.17 μB on Cr and -0.40, -0.35 μB on As.

The U and these settings move the minimum a little, so the cell was relaxed again, from where an earlier relaxation had ended, and then the atoms alone. The points' volumes were 468.23, 477.65, 474.44, 474.39, 474.38, 474.48, 474.46, 474.46, 474.46, 474.46, 474.46, 474.46, 474.46, 474.46, 474.46, 474.46, 474.46, 474.46 and 474.46 Å³. The second is a deliberate change, which tests the stress against the energy. A soft crystal's stress depends strongly on where its atoms sit, so the limit on forces is 3 meV/Å, or 6 after eight points. VASP's input for the last of these points was:

```
ENCUT = 600
PREC = Normal
LASPH = True
GGA_COMPAT = False
LMAXMIX = 6
LREAL = False
ISIF = 2
ALGO = Normal
EDIFF = 1e-06
NELM = 100
NELMIN = 14
NBANDS = 108
ISMEAR = 0
SIGMA = 0.03
NGXF = 160
NGYF = 200
NGZF = 256
NGX = 40
NGY = 50
NGZ = 64
AMIX = 0.2
AMIX_MAG = 0.6
BMIX_MAG = 0.3
AMIN = 0.03
ISPIN = 2
MAGMOM = 0.0 0.0 0.0 0.0 2.913 2.901 2.921 2.941 0.0 0.0 0.0 0.0 0.0 0.0 0.0 0.0 0.0 0.0 0.0 0.0
LDAU = True
LDAUTYPE = 2
LDAUL = -1 2 -1 -1
LDAUU = 0.0 2.1 0.0 0.0
LDAUJ = 0 0 0 0
METAGGA = R2SCAN
LUSE_VDW = True
IVDW_NL = 2
BPARAM = 11.95
CPARAM = 0.0093
```

At the first point the electrons settled in these cycles, whose columns are the step, the energy in eV, its change, the change of the band energy, the number of evaluations, and the residuals of the orbitals and of the density:

```
DAV:   1     0.374331235528E+04    0.37433E+04   -0.67174E+04 12336   0.396E+03
DAV:   2     0.752034426580E+03   -0.29913E+04   -0.27925E+04 12320   0.166E+03
DAV:   3    -0.124999112704E+03   -0.87703E+03   -0.82718E+03 14832   0.644E+02
DAV:   4    -0.289621582224E+03   -0.16462E+03   -0.15736E+03 15048   0.318E+02
DAV:   5    -0.310181472801E+03   -0.20560E+02   -0.19794E+02 16000   0.121E+02
DAV:   6    -0.312602852668E+03   -0.24214E+01   -0.22885E+01 15312   0.306E+01    0.374E+01
DAV:   7    -0.255186548450E+03    0.57416E+02   -0.76547E+01 14440   0.116E+02    0.176E+01
DAV:   8    -0.258363305284E+03   -0.31768E+01   -0.22026E+01 15288   0.379E+01    0.146E+01
DAV:   9    -0.258989568061E+03   -0.62626E+00   -0.24818E+00 14456   0.219E+01    0.102E+01
DAV:  10    -0.258895653648E+03    0.93914E-01   -0.26640E+00 14544   0.145E+01    0.379E+00
DAV:  11    -0.259252369861E+03   -0.35672E+00   -0.66361E-01 15176   0.651E+00    0.202E+00
DAV:  12    -0.259255394432E+03   -0.30246E-02   -0.71039E-02 15064   0.528E+00    0.110E+00
DAV:  13    -0.259251567540E+03    0.38269E-02   -0.55666E-02 15832   0.324E+00    0.411E-01
DAV:  14    -0.259250091677E+03    0.14759E-02   -0.11438E-02 14736   0.127E+00    0.155E-01
DAV:  15    -0.259250331356E+03   -0.23968E-03   -0.33453E-03 14800   0.350E-01    0.848E-02
DAV:  16    -0.259250316612E+03    0.14743E-04   -0.41533E-04 14584   0.207E-01    0.558E-02
DAV:  17    -0.259250349131E+03   -0.32518E-04   -0.30225E-04 15072   0.170E-01    0.255E-02
DAV:  18    -0.259250371447E+03   -0.22316E-04   -0.75648E-05 14032   0.924E-02    0.151E-02
DAV:  19    -0.259250386841E+03   -0.15394E-04   -0.11846E-05 12048   0.434E-02    0.899E-03
DAV:  20    -0.259250390058E+03   -0.32164E-05   -0.45735E-06  8256   0.285E-02    0.419E-03
DAV:  21    -0.259250391623E+03   -0.15650E-05   -0.16492E-06  7288   0.192E-02    0.261E-03
DAV:  22    -0.259250395526E+03   -0.39034E-05   -0.11749E-06  6520   0.166E-02    0.151E-03
DAV:  23    -0.259250396287E+03   -0.76101E-06   -0.87213E-07  6400   0.167E-02
```

For each point the next listing has VASP's last cycle, its energy in eV and its stress, and then the largest force. The stress is in kbar, in the order xx, yy, zz, xy, yz, zx, and is positive in compression. Below, stresses are multiplied by −0.1, to be in GPa and positive in tension, and are put in the order xx, yy, zz, yz, xz, xy.

```
point 1
DAV:  23    -0.259250396287E+03   -0.76101E-06   -0.87213E-07  6400   0.167E-02
   1 F= -.25925040E+03 E0= -.25925040E+03  d E =-.564499E-17  mag=    12.0000
  in kB       6.52825     5.35702     5.92085     0.04048     0.03285    -0.21424
  largest force 320.3 meV/Å
point 2
DAV:  13    -0.259253881639E+03   -0.63797E-06   -0.77827E-07  5976   0.165E-02
   1 F= -.25925388E+03 E0= -.25925388E+03  d E =-.150416E-12  mag=    12.0000
  in kB       1.34129     0.60714     0.79739    -0.00059     0.12222    -0.15980
  largest force 340.8 meV/Å
point 3
DAV:  13    -0.259293137710E+03   -0.90784E-06   -0.16613E-06  6912   0.205E-02
   1 F= -.25929314E+03 E0= -.25929314E+03  d E =-.218041E-68  mag=    12.0000
  in kB      -3.55933    -3.15544    -3.52499     0.13142     0.00248     0.42062
  largest force 53.8 meV/Å
point 4
DAV:  10    -0.259293761901E+03    0.41892E-06   -0.24266E-06  7056   0.199E-02
   1 F= -.25929376E+03 E0= -.25929376E+03  d E =-.135564E-69  mag=    12.0000
  in kB      -3.36977    -3.32699    -3.30073     0.01202     0.00320     0.02259
  largest force 26.6 meV/Å
point 5
DAV:  12    -0.259293820306E+03   -0.67412E-06   -0.54773E-07  5472   0.123E-02
   1 F= -.25929382E+03 E0= -.25929382E+03  d E =-.107849E-68  mag=    12.0000
  in kB      -3.11710    -3.26293    -3.15053    -0.00042    -0.00325    -0.13318
  largest force 34.1 meV/Å
point 6
DAV:   8    -0.259294191318E+03    0.81069E-06   -0.13385E-06  6384   0.208E-02
   1 F= -.25929419E+03 E0= -.25929419E+03  d E =-.189738E-66  mag=    12.0000
  in kB      -3.20475    -3.22830    -3.23187    -0.01711    -0.00974    -0.04028
  largest force 21.4 meV/Å
point 7
DAV:   8    -0.259294210990E+03   -0.97038E-06   -0.20569E-06  6656   0.247E-02
   1 F= -.25929421E+03 E0= -.25929421E+03  d E =-.115597E-16  mag=    12.0000
  in kB      -3.29806    -3.23634    -3.25874    -0.00360     0.04516     0.05638
  largest force 14.0 meV/Å
point 8
DAV:   5    -0.259294210990E+03    0.12773E-06   -0.51951E-07  5232   0.127E-02
   1 F= -.25929421E+03 E0= -.25929421E+03  d E =-.256254E-16  mag=    12.0000
  in kB      -3.31179    -3.25668    -3.27704    -0.00170     0.03222     0.05042
  largest force 14.5 meV/Å
point 9
DAV:   8    -0.259294060352E+03   -0.30138E-06   -0.13433E-06  6528   0.192E-02
   1 F= -.25929406E+03 E0= -.25929406E+03  d E =-.318922E-16  mag=    12.0000
  in kB      -3.17954    -3.10676    -3.10651    -0.11327     0.15005    -0.04401
  largest force 16.3 meV/Å
point 10
DAV:   7    -0.259294336727E+03   -0.90320E-06   -0.40343E-06  9152   0.252E-02
   1 F= -.25929434E+03 E0= -.25929434E+03  d E =-.159656E-15  mag=    12.0000
  in kB      -3.24672    -3.19058    -3.18468    -0.02344     0.08219     0.01786
  largest force 7.8 meV/Å
point 11
DAV:   6    -0.259294316021E+03   -0.37961E-06   -0.39676E-06  8064   0.210E-02
   1 F= -.25929432E+03 E0= -.25929432E+03  d E =-.287147E-15  mag=    12.0000
  in kB      -3.25920    -3.24949    -3.21742    -0.01621     0.08560    -0.03318
  largest force 17.5 meV/Å
point 12
DAV:  14    -0.259294362246E+03   -0.58826E-08   -0.11043E-07  4548   0.584E-03
   1 F= -.25929436E+03 E0= -.25929436E+03  d E =-.254346E-14  mag=    12.0000
  in kB      -3.25437    -3.22809    -3.21745    -0.01879     0.05271    -0.00377
  largest force 4.3 meV/Å
point 13
DAV:  14    -0.259294363490E+03   -0.87311E-08   -0.12518E-07  4536   0.607E-03
   1 F= -.25929436E+03 E0= -.25929436E+03  d E =-.138030E-13  mag=    12.0000
  in kB      -3.26525    -3.23064    -3.22269     0.00328     0.03657     0.00526
  largest force 5.6 meV/Å
point 14
DAV:  14    -0.259294377866E+03   -0.38526E-07   -0.16923E-07  4560   0.624E-03
   1 F= -.25929438E+03 E0= -.25929438E+03  d E =-.559142E-13  mag=    12.0000
  in kB      -3.27429    -3.21713    -3.24089     0.02563     0.03208     0.00924
  largest force 4.1 meV/Å
point 15
DAV:  14    -0.259294341865E+03   -0.24906E-07   -0.11784E-07  4656   0.604E-03
   1 F= -.25929434E+03 E0= -.25929434E+03  d E =-.186331E-12  mag=    12.0000
  in kB      -3.26080    -3.17647    -3.26987     0.06455    -0.00724     0.03940
  largest force 23.7 meV/Å
point 16
DAV:  14    -0.259294390959E+03   -0.17746E-07   -0.11451E-07  4560   0.568E-03
   1 F= -.25929439E+03 E0= -.25929439E+03  d E =-.330335E-12  mag=    12.0000
  in kB      -3.26710    -3.22325    -3.24125     0.02780     0.01213     0.01427
  largest force 6.3 meV/Å
point 17
DAV:  14    -0.259294366635E+03   -0.24556E-08   -0.11002E-07  4632   0.609E-03
   1 F= -.25929437E+03 E0= -.25929437E+03  d E =-.543995E-12  mag=    12.0000
  in kB      -3.26768    -3.23731    -3.22018     0.02849    -0.01022     0.01980
  largest force 7.9 meV/Å
point 18
DAV:  14    -0.259294403964E+03   -0.46050E-07   -0.16367E-07  4524   0.720E-03
   1 F= -.25929440E+03 E0= -.25929440E+03  d E =-.829900E-12  mag=    12.0000
  in kB      -3.25244    -3.22767    -3.23356     0.04423    -0.04627     0.02411
  largest force 4.1 meV/Å
point 19
DAV:  14    -0.259294404286E+03   -0.75306E-09   -0.15417E-08  4332   0.237E-03
   1 F= -.25929440E+03 E0= -.25929440E+03  d E =-.108715E-11  mag=    12.0000
  in kB      -3.24819    -3.22350    -3.23101     0.04512    -0.04716     0.02404
  largest force 2.5 meV/Å
```

The last point's cell, and its atoms' positions in Å and forces in eV/Å, follow. The atoms are in the order 4 Li, 4 Cr, 2 As and 10 Br.

```
  volume of cell :      474.46
      direct lattice vectors                 reciprocal lattice vectors
     6.401643801  0.000563562 -0.016539063     0.156074459 -0.000785875 -0.052442382
     0.040666975  7.971971111  0.001565596    -0.000092105  0.125446123 -0.031375737
     3.132993878  2.325675487  9.289292731     0.000277897 -0.000022542  0.107562739

 POSITION                                       TOTAL-FORCE (eV/Angst)
 -----------------------------------------------------------------------------------
      3.31954      5.18623      5.15402         0.002461     -0.000048      0.000056
      6.60317      7.14392      7.28553         0.000596      0.000499      0.001026
      1.52902      1.10351      4.14108        -0.000211      0.000735     -0.001040
      5.83062      4.82823      3.26103         0.000184      0.000153      0.002016
      2.62187      6.87449      1.12647         0.000268     -0.001515     -0.000322
      5.75103      0.90583      1.04352        -0.000366     -0.002179      0.000105
      3.46084      9.16910      7.51961        -0.000099     -0.001001     -0.001459
      6.58357      3.15919      7.45946         0.000820     -0.001001      0.000457
      4.55901      2.93781      8.93159        -0.000037     -0.000204      0.000090
      7.79278      9.42894      8.93641        -0.000371     -0.000359     -0.000417
      4.57904      7.40066      8.96910        -0.000637      0.000331      0.000360
      7.73714      4.95608      8.84626        -0.000431      0.000716     -0.000364
      6.82305      2.72523      2.54636        -0.000067      0.000614     -0.000427
      3.45509      4.91560      2.69227        -0.000682      0.000196      0.000064
      5.70891      5.12250      5.83536        -0.000240      0.000502      0.000232
      2.36513      7.31989      5.92715        -0.000049      0.000416     -0.000254
      6.87580      7.09042      2.60375        -0.000213      0.000473     -0.000064
      3.64896      0.72467      2.56496        -0.000637      0.000377      0.000331
      5.56774      9.28053      5.98002        -0.000464      0.000476     -0.000183
      2.32390      2.95855      5.93143         0.000176      0.000819     -0.000207
 -----------------------------------------------------------------------------------
    total drift:                                0.022202     -0.037851     -0.000628
```

This is the unstrained structure of polymorph S634. Reduced by its symmetry, with the conventional cell in Å and degrees and one atom of each site, it is:

```
P1; a 6.402, b 7.972, c 10.075, α 76.6, β 72.0, γ 89.7
Li 0.244 0.489 0.555
Li 0.643 0.667 0.785
Li 0.021 0.008 0.446
Li 0.735 0.503 0.352
Cr 0.345 0.827 0.122
Cr 0.842 0.080 0.114
Cr 0.139 0.914 0.810
Cr 0.634 0.162 0.804
As 0.241 0.088 0.962
As 0.740 0.902 0.963
Br 0.238 0.647 0.966
Br 0.740 0.343 0.954
Br 0.929 0.261 0.276
Br 0.394 0.532 0.290
Br 0.581 0.459 0.629
Br 0.053 0.732 0.638
Br 0.931 0.807 0.282
Br 0.434 0.010 0.277
Br 0.548 0.976 0.645
Br 0.049 0.185 0.639
Li has 4 to 6 As/Br at 2.43–3.06 Å; Cr has 6 As/Br at 2.51–2.69 Å.
```

Tensors and directions refer to the frame that has x along a and y in the plane of a and b. In it the conventional cell's vectors, in Å, are:

```
a = 6.4016 0.0006 -0.0165
b = 0.0407 7.9720 0.0016
c = 3.1330 2.3257 9.2893
```

### The strained cells

Hooke's law in Voigt's notation is σ = C ε, where the indices 1 to 6 stand for xx, yy, zz, yz, xz and xy, and a shear is the engineering strain, twice the tensor's entry. The symmetry of this cell leaves 21 independent constants. Each strain gives six stresses, and 6 strains fix them all. Each is taken with both signs, and half the difference of the two stresses is used, which cancels the stress at rest and the term of second order. In each run the first point has the atoms carried along by the strain, and the later ones relax them at a fixed cell. The last geometry is calculated again, from its own orbitals, since the stress settles later than the energy. The forces' change between such repeats is their noise, and can take them a little over the limit.

Strain 1 is ε₁ = 1%.

```
point 1
DAV:  24    -0.259282583145E+03   -0.33883E-06   -0.65305E-07  6392   0.130E-02
   1 F= -.25928258E+03 E0= -.25928258E+03  d E =-.872081E-11  mag=    12.0000
  in kB     -11.27008    -5.54760    -5.92881     0.05788    -0.07453     0.62421
  largest force 48.7 meV/Å
point 2
DAV:  10    -0.259284604912E+03   -0.97616E-06   -0.17504E-06  6504   0.222E-02
   1 F= -.25928460E+03 E0= -.25928460E+03  d E =-.876039E-66  mag=    12.0000
  in kB      -9.21062    -4.84651    -4.63284     0.13414     0.13140    -0.35091
  largest force 19.7 meV/Å
point 3
DAV:   8    -0.259284869382E+03   -0.76434E-06   -0.33837E-06  8128   0.248E-02
   1 F= -.25928487E+03 E0= -.25928487E+03  d E =-.901160E-15  mag=    12.0000
  in kB      -9.38050    -5.03101    -4.78364     0.16404     0.18132    -0.19750
  largest force 17.9 meV/Å
point 4
DAV:   7    -0.259284970849E+03   -0.68373E-06   -0.94538E-07  6168   0.164E-02
   1 F= -.25928497E+03 E0= -.25928497E+03  d E =-.106192E-14  mag=    12.0000
  in kB      -9.54350    -5.07051    -4.87127     0.12716     0.14847    -0.21501
  largest force 6.4 meV/Å
point 5
DAV:  14    -0.259284957643E+03   -0.66189E-07   -0.15140E-07  5064   0.725E-03
   1 F= -.25928496E+03 E0= -.25928496E+03  d E =-.969204E-15  mag=    12.0000
  in kB      -9.62083    -5.04521    -4.84431     0.14113     0.11833    -0.20699
  largest force 13.4 meV/Å
point 6
DAV:  14    -0.259285029912E+03   -0.55334E-08   -0.18480E-07  4752   0.746E-03
   1 F= -.25928503E+03 E0= -.25928503E+03  d E =-.127084E-14  mag=    12.0000
  in kB      -9.55889    -5.06038    -4.82246     0.14815     0.12916    -0.23041
  largest force 7.3 meV/Å
point 7
DAV:  14    -0.259285030295E+03   -0.18590E-07   -0.13629E-07  4632   0.628E-03
   1 F= -.25928503E+03 E0= -.25928503E+03  d E =-.939678E-15  mag=    12.0000
  in kB      -9.51473    -5.09008    -4.77184     0.17733     0.12619    -0.27360
  largest force 11.6 meV/Å
point 8
DAV:  14    -0.259285042476E+03   -0.52471E-07   -0.17874E-07  4572   0.718E-03
   1 F= -.25928504E+03 E0= -.25928504E+03  d E =-.111779E-14  mag=    12.0000
  in kB      -9.50692    -5.07697    -4.78799     0.16423     0.11904    -0.24979
  largest force 5.4 meV/Å
point 9
DAV:  14    -0.259285044789E+03    0.16225E-08   -0.16968E-07  4640   0.737E-03
   1 F= -.25928504E+03 E0= -.25928504E+03  d E =-.108423E-14  mag=    12.0000
  in kB      -9.59320    -5.05650    -4.83090     0.15322     0.10327    -0.23549
  largest force 6.4 meV/Å
point 10
DAV:  14    -0.259285062732E+03   -0.18619E-07   -0.15361E-07  4476   0.681E-03
   1 F= -.25928506E+03 E0= -.25928506E+03  d E =-.108770E-14  mag=    12.0000
  in kB      -9.55590    -5.06727    -4.81101     0.15381     0.10909    -0.24555
  largest force 3.3 meV/Å
point 11
DAV:  14    -0.259285062807E+03    0.21828E-09   -0.13919E-08  4428   0.215E-03
   1 F= -.25928506E+03 E0= -.25928506E+03  d E =-.109213E-14  mag=    12.0000
  in kB      -9.55561    -5.06959    -4.81322     0.15386     0.10924    -0.24633
  largest force 1.6 meV/Å
```

The last point's cell, positions and forces are:

```
  volume of cell :      479.20
      direct lattice vectors                 reciprocal lattice vectors
     6.465660200  0.000563600 -0.016539100     0.154529168 -0.000785876 -0.052442382
     0.041073700  7.971971100  0.001565600    -0.000091194  0.125446123 -0.031375737
     3.164323800  2.325675500  9.289292700     0.000275146 -0.000022542  0.107562740

 POSITION                                       TOTAL-FORCE (eV/Angst)
 -----------------------------------------------------------------------------------
      3.35863      5.18743      5.15742        -0.000392     -0.000003     -0.000803
      6.65762      7.15847      7.27607         0.000259     -0.000132     -0.000433
      1.56572      1.10836      4.12656         0.000548      0.000914     -0.000285
      5.87762      4.83109      3.26059        -0.000185     -0.000452      0.000214
      2.65419      6.87458      1.12275         0.000939      0.001158      0.000434
      5.81296      0.89806      1.04222         0.000715     -0.000862      0.000281
      3.49235      9.17264      7.52163         0.000895     -0.000057      0.000094
      6.64550      3.15493      7.46591        -0.000129      0.000451     -0.000320
      4.60538      2.93857      8.93376        -0.000120     -0.000182     -0.000101
      7.87200      9.42315      8.93664        -0.000164     -0.000136      0.000202
      4.63037      7.40657      8.96605        -0.000041      0.000083     -0.000009
      7.81420      4.94546      8.84988        -0.000440     -0.000039     -0.000083
      6.88624      2.72410      2.54679        -0.000265     -0.000209     -0.000342
      3.49517      4.91478      2.69192         0.000656     -0.000018     -0.000428
      5.75884      5.12291      5.84158        -0.000804     -0.000100     -0.000274
      2.37936      7.32077      5.93152         0.000049     -0.000447      0.000200
      6.95945      7.08773      2.59827         0.000160      0.000185     -0.000170
      3.69830      0.71556      2.56308        -0.000807     -0.000568      0.000066
      5.60975      9.28724      5.98491        -0.000748      0.000201      0.000949
      2.33393      2.95897      5.93784        -0.000127      0.000213      0.000808
 -----------------------------------------------------------------------------------
    total drift:                               -0.001390     -0.017775     -0.005663
```

Strain 1 reversed is ε₁ = −1%.

```
point 1
DAV:  23    -0.259281595453E+03   -0.80183E-06   -0.82215E-07  6400   0.183E-02
   1 F= -.25928160E+03 E0= -.25928160E+03  d E =-.148934E-16  mag=    12.0000
  in kB       5.34121    -0.74689    -0.29613     0.01635    -0.00927    -0.73193
  largest force 50.9 meV/Å
point 2
DAV:   8    -0.259284003352E+03   -0.77460E-06   -0.82011E-06 10456   0.452E-02
   1 F= -.25928400E+03 E0= -.25928400E+03  d E =-.378066E-14  mag=    12.0000
  in kB       3.04265    -1.46107    -1.81480    -0.15797    -0.18771     0.40914
  largest force 25.5 meV/Å
point 3
DAV:   9    -0.259284174200E+03   -0.45465E-06   -0.14471E-06  5696   0.197E-02
   1 F= -.25928417E+03 E0= -.25928417E+03  d E =-.100076E-10  mag=    12.0000
  in kB       3.33933    -1.43514    -1.69749    -0.20939    -0.20667     0.32072
  largest force 23.8 meV/Å
point 4
DAV:   8    -0.259284314371E+03   -0.14537E-06   -0.16700E-06  7088   0.195E-02
   1 F= -.25928431E+03 E0= -.25928431E+03  d E =-.411428E-63  mag=    12.0000
  in kB       3.61482    -1.37864    -1.51639    -0.22188    -0.14327     0.06167
  largest force 13.4 meV/Å
point 5
DAV:  14    -0.259284309326E+03   -0.80359E-07   -0.30862E-07  5168   0.948E-03
   1 F= -.25928431E+03 E0= -.25928431E+03  d E =-.116231E-59  mag=    12.0000
  in kB       3.39798    -1.30898    -1.61038    -0.18435    -0.20501     0.29906
  largest force 15.7 meV/Å
point 6
DAV:  14    -0.259284408487E+03    0.17622E-07   -0.12894E-07  4984   0.667E-03
   1 F= -.25928441E+03 E0= -.25928441E+03  d E =-.189593E-58  mag=    12.0000
  in kB       3.34521    -1.45469    -1.69250    -0.21678    -0.15432     0.28786
  largest force 8.9 meV/Å
point 7
DAV:  14    -0.259284414881E+03   -0.47075E-07   -0.18420E-07  4708   0.761E-03
   1 F= -.25928441E+03 E0= -.25928441E+03  d E =-.929391E-59  mag=    12.0000
  in kB       3.43060    -1.43089    -1.63128    -0.21709    -0.18558     0.18266
  largest force 11.1 meV/Å
point 8
DAV:  14    -0.259284440421E+03    0.98480E-08   -0.11176E-07  4704   0.614E-03
   1 F= -.25928444E+03 E0= -.25928444E+03  d E =-.304852E-58  mag=    12.0000
  in kB       3.46138    -1.38883    -1.59019    -0.21182    -0.17511     0.18557
  largest force 6.8 meV/Å
point 9
DAV:  14    -0.259284440719E+03   -0.12653E-07   -0.83637E-08  4572   0.498E-03
   1 F= -.25928444E+03 E0= -.25928444E+03  d E =-.354890E-57  mag=    12.0000
  in kB       3.41591    -1.39292    -1.60905    -0.23066    -0.14745     0.24313
  largest force 5.8 meV/Å
point 10
DAV:  14    -0.259284440768E+03   -0.30086E-08   -0.88888E-09  4476   0.178E-03
   1 F= -.25928444E+03 E0= -.25928444E+03  d E =-.945992E-57  mag=    12.0000
  in kB       3.41491    -1.39479    -1.61033    -0.23096    -0.14719     0.24318
  largest force 5.5 meV/Å
```

The last point's cell, positions and forces are:

```
  volume of cell :      469.71
      direct lattice vectors                 reciprocal lattice vectors
     6.337627400  0.000563600 -0.016539100     0.157650968 -0.000785875 -0.052442383
     0.040260300  7.971971100  0.001565600    -0.000093036  0.125446123 -0.031375737
     3.101664000  2.325675500  9.289292700     0.000280705 -0.000022542  0.107562740

 POSITION                                       TOTAL-FORCE (eV/Angst)
 -----------------------------------------------------------------------------------
      3.28057      5.18868      5.14911        -0.001926     -0.000153     -0.001093
      6.54966      7.14557      7.31136         0.000619      0.000839      0.001490
      1.49734      1.10389      4.15738        -0.002744     -0.000257      0.001339
      5.77539      4.82707      3.26238         0.005472      0.000608     -0.000319
      2.58915      6.87010      1.12868         0.002428      0.001172     -0.001009
      5.69004      0.91004      1.04435         0.000718     -0.000393     -0.001692
      3.43041      9.16404      7.51474        -0.000906      0.001008      0.000807
      6.52326      3.16334      7.45083        -0.001724     -0.000020      0.000126
      4.51415      2.93406      8.92829        -0.000157      0.000233     -0.000468
      7.71403      9.43256      8.93386        -0.000065     -0.000689      0.000108
      4.52480      7.39186      8.97153        -0.000200     -0.000000     -0.000033
      7.66331      4.96379      8.84153        -0.000110     -0.000368      0.000319
      6.75586      2.72551      2.54595         0.000184     -0.000034      0.000071
      3.41053      4.91124      2.69150         0.000011     -0.000213      0.000122
      5.66079      5.12615      5.83122        -0.000529     -0.000199      0.000367
      2.34915      7.31980      5.92240         0.000045     -0.000193      0.000005
      6.79298      7.09116      2.60873        -0.000146     -0.000728     -0.000340
      3.59995      0.72892      2.56540         0.000058      0.000128      0.000398
      5.52653      9.27440      5.97265        -0.000510     -0.000291      0.000019
      2.31697      2.95918      5.92350        -0.000517     -0.000449     -0.000219
 -----------------------------------------------------------------------------------
    total drift:                                0.009602     -0.014038      0.026400
```

Strain 2 is ε₂ = 1%.

```
point 1
DAV:  24    -0.259283736622E+03   -0.35657E-06   -0.58472E-07  6408   0.130E-02
   1 F= -.25928374E+03 E0= -.25928374E+03  d E =-.236240E-11  mag=    12.0000
  in kB      -5.59762   -10.47659    -6.00439     0.03016    -0.16595    -0.71054
  largest force 116.2 meV/Å
point 2
DAV:  10    -0.259289241673E+03   -0.63141E-06   -0.30410E-06  7480   0.176E-02
   1 F= -.25928924E+03 E0= -.25928924E+03  d E =-.594993E-15  mag=    12.0000
  in kB      -4.80840    -5.96631    -4.58334     0.06995     0.11876     0.49774
  largest force 15.4 meV/Å
point 3
DAV:   8    -0.259289376683E+03   -0.43892E-07   -0.24569E-06  7408   0.224E-02
   1 F= -.25928938E+03 E0= -.25928938E+03  d E =-.861581E-14  mag=    12.0000
  in kB      -4.89244    -6.32456    -4.63064     0.05244     0.02713     0.44820
  largest force 10.8 meV/Å
point 4
DAV:   8    -0.259289444429E+03    0.23622E-06   -0.57101E-07  5608   0.137E-02
   1 F= -.25928944E+03 E0= -.25928944E+03  d E =-.381595E-13  mag=    12.0000
  in kB      -4.83317    -6.47407    -4.70272     0.01451     0.04914     0.38779
  largest force 7.5 meV/Å
point 5
DAV:  14    -0.259289468312E+03    0.10594E-07   -0.16539E-07  4816   0.661E-03
   1 F= -.25928947E+03 E0= -.25928947E+03  d E =-.350142E-12  mag=    12.0000
  in kB      -4.79943    -6.43362    -4.71914    -0.00549     0.05467     0.45555
  largest force 6.9 meV/Å
point 6
DAV:  14    -0.259289463111E+03   -0.57622E-07   -0.16008E-07  4944   0.672E-03
   1 F= -.25928946E+03 E0= -.25928946E+03  d E =-.267633E-11  mag=    12.0000
  in kB      -4.75561    -6.38183    -4.71478    -0.01353     0.07204     0.49762
  largest force 14.8 meV/Å
point 7
DAV:  14    -0.259289580293E+03    0.90185E-08   -0.16072E-07  4736   0.687E-03
   1 F= -.25928958E+03 E0= -.25928958E+03  d E =-.309744E-62  mag=    12.0000
  in kB      -4.81607    -6.43098    -4.72141    -0.01137     0.08316     0.45200
  largest force 9.0 meV/Å
point 8
DAV:  14    -0.259289598822E+03   -0.10441E-08   -0.14952E-07  4856   0.614E-03
   1 F= -.25928960E+03 E0= -.25928960E+03  d E =-.982346E-60  mag=    12.0000
  in kB      -4.84374    -6.47256    -4.76129    -0.09137     0.11340     0.44916
  largest force 10.8 meV/Å
point 9
DAV:  14    -0.259289616701E+03   -0.96443E-08   -0.99417E-08  4560   0.541E-03
   1 F= -.25928962E+03 E0= -.25928962E+03  d E =-.333805E-57  mag=    12.0000
  in kB      -4.83241    -6.50505    -4.74460    -0.05709     0.08206     0.44826
  largest force 7.4 meV/Å
point 10
DAV:  14    -0.259289622197E+03    0.15796E-07   -0.18819E-07  4680   0.754E-03
   1 F= -.25928962E+03 E0= -.25928962E+03  d E =-.737508E-55  mag=    12.0000
  in kB      -4.85087    -6.49710    -4.77301    -0.02131     0.08191     0.49399
  largest force 7.8 meV/Å
point 11
DAV:  14    -0.259289659639E+03   -0.11896E-08   -0.12109E-07  4552   0.633E-03
   1 F= -.25928966E+03 E0= -.25928966E+03  d E =-.186991E-53  mag=    12.0000
  in kB      -4.86028    -6.51604    -4.77418    -0.04148     0.09957     0.45085
  largest force 7.0 meV/Å
point 12
DAV:  14    -0.259289631987E+03   -0.51379E-07   -0.18944E-07  4688   0.746E-03
   1 F= -.25928963E+03 E0= -.25928963E+03  d E =-.878649E-53  mag=    12.0000
  in kB      -4.84017    -6.47436    -4.75147    -0.04745     0.10568     0.43767
  largest force 8.3 meV/Å
point 13
DAV:  14    -0.259289670877E+03    0.48931E-08   -0.12802E-07  4608   0.654E-03
   1 F= -.25928967E+03 E0= -.25928967E+03  d E =-.722008E-52  mag=    12.0000
  in kB      -4.85966    -6.50663    -4.77617    -0.03222     0.08724     0.46635
  largest force 3.4 meV/Å
point 14
DAV:  14    -0.259289670656E+03   -0.55661E-08   -0.12343E-08  4380   0.204E-03
   1 F= -.25928967E+03 E0= -.25928967E+03  d E =-.194491E-51  mag=    12.0000
  in kB      -4.86304    -6.51109    -4.77903    -0.03228     0.08721     0.46676
  largest force 2.2 meV/Å
```

The last point's cell, positions and forces are:

```
  volume of cell :      479.20
      direct lattice vectors                 reciprocal lattice vectors
     6.401643800  0.000569200 -0.016539100     0.156074459 -0.000778094 -0.052442382
     0.040667000  8.051690800  0.001565600    -0.000092105  0.124204082 -0.031375738
     3.132993900  2.348932300  9.289292700     0.000277898 -0.000022318  0.107562740

 POSITION                                       TOTAL-FORCE (eV/Angst)
 -----------------------------------------------------------------------------------
      3.32483      5.25072      5.16698        -0.000548     -0.000206     -0.000425
      6.59284      7.21884      7.27854         0.000680      0.000257      0.001375
      1.52946      1.11626      4.14303         0.001529      0.000218      0.000784
      5.82651      4.86895      3.23220         0.000831     -0.000237      0.000277
      2.62076      6.94990      1.12807         0.001257     -0.001357      0.001106
      5.75157      0.90687      1.04511         0.000814      0.000007     -0.001237
      3.46105      9.26809      7.51963        -0.000614     -0.000901      0.000987
      6.58701      3.18369      7.45815        -0.000524     -0.000187      0.000261
      4.56048      2.95824      8.93179        -0.000675      0.000146     -0.000179
      7.79353      9.53105      8.93772        -0.000368      0.000252     -0.000208
      4.57913      7.49586      8.97091        -0.000167      0.000317     -0.000070
      7.73890      4.98131      8.84569        -0.000483      0.000075     -0.000280
      6.81413      2.73897      2.54707        -0.000539      0.000044     -0.000094
      3.44284      4.98235      2.69767         0.000319      0.000555     -0.000251
      5.72233      5.16244      5.83165        -0.000538      0.000291     -0.000416
      2.36832      7.40235      5.93583        -0.000051     -0.000125     -0.000390
      6.87239      7.16572      2.60601        -0.000266      0.000344     -0.000201
      3.64653      0.72177      2.56622        -0.000133     -0.000249     -0.000501
      5.57228      9.37715      5.98312        -0.000311      0.000566     -0.000501
      2.33133      2.98315      5.93001        -0.000212      0.000188     -0.000037
 -----------------------------------------------------------------------------------
    total drift:                                0.011038     -0.010068     -0.013475
```

Strain 2 reversed is ε₂ = −1%.

```
point 1
DAV:  24    -0.259282935967E+03   -0.68077E-06   -0.60360E-07  6360   0.146E-02
   1 F= -.25928294E+03 E0= -.25928294E+03  d E =-.733150E-18  mag=    12.0000
  in kB      -0.79848     4.49090    -0.26961     0.04249     0.08682     0.87088
  largest force 121.2 meV/Å
point 2
DAV:  10    -0.259288785433E+03   -0.20541E-06   -0.22881E-06  7280   0.198E-02
   1 F= -.25928879E+03 E0= -.25928879E+03  d E =-.561095E-12  mag=    12.0000
  in kB      -1.48631    -0.22373    -1.70664    -0.09088    -0.07734    -0.46566
  largest force 22.6 meV/Å
point 3
DAV:   9    -0.259288937256E+03   -0.83413E-06   -0.14279E-06  5872   0.202E-02
   1 F= -.25928894E+03 E0= -.25928894E+03  d E =-.229390E-73  mag=    12.0000
  in kB      -1.36077    -0.10146    -1.89737    -0.12952    -0.00846    -0.45450
  largest force 25.5 meV/Å
point 4
DAV:   8    -0.259289056462E+03    0.91115E-06   -0.66280E-07  6048   0.165E-02
   1 F= -.25928906E+03 E0= -.25928906E+03  d E =-.303399E-68  mag=    12.0000
  in kB      -1.33720     0.10335    -1.71983    -0.05704    -0.06980    -0.36951
  largest force 7.0 meV/Å
point 5
DAV:  14    -0.259289027503E+03   -0.81855E-09   -0.14791E-07  5072   0.680E-03
   1 F= -.25928903E+03 E0= -.25928903E+03  d E =-.458067E-67  mag=    12.0000
  in kB      -1.44283     0.15290    -1.75525    -0.05763    -0.06950    -0.29255
  largest force 11.8 meV/Å
point 6
DAV:  14    -0.259289105284E+03   -0.41116E-07   -0.16913E-07  4680   0.706E-03
   1 F= -.25928911E+03 E0= -.25928911E+03  d E =-.200376E-67  mag=    12.0000
  in kB      -1.42871     0.06375    -1.76890    -0.08219    -0.06325    -0.38273
  largest force 7.6 meV/Å
point 7
DAV:  14    -0.259289020926E+03   -0.67965E-07   -0.15640E-07  5048   0.713E-03
   1 F= -.25928902E+03 E0= -.25928902E+03  d E =-.569683E-68  mag=    12.0000
  in kB      -1.34466     0.01890    -1.79889    -0.10312    -0.03900    -0.48062
  largest force 18.0 meV/Å
point 8
DAV:  14    -0.259289145447E+03    0.18106E-07   -0.18060E-07  4800   0.728E-03
   1 F= -.25928915E+03 E0= -.25928915E+03  d E =-.255964E-67  mag=    12.0000
  in kB      -1.40054     0.09194    -1.78410    -0.06965    -0.05582    -0.38382
  largest force 3.6 meV/Å
point 9
DAV:  14    -0.259289112075E+03   -0.19270E-07   -0.17107E-07  4644   0.789E-03
   1 F= -.25928911E+03 E0= -.25928911E+03  d E =-.196926E-67  mag=    12.0000
  in kB      -1.41269     0.09747    -1.76442    -0.10631    -0.06172    -0.39583
  largest force 10.3 meV/Å
point 10
DAV:  14    -0.259289139337E+03   -0.10245E-07   -0.91510E-08  4548   0.531E-03
   1 F= -.25928914E+03 E0= -.25928914E+03  d E =-.287132E-67  mag=    12.0000
  in kB      -1.40076     0.10560    -1.76467    -0.09849    -0.05450    -0.38637
  largest force 3.8 meV/Å
point 11
DAV:  14    -0.259289139379E+03   -0.10004E-08   -0.94869E-09  4440   0.173E-03
   1 F= -.25928914E+03 E0= -.25928914E+03  d E =-.296291E-67  mag=    12.0000
  in kB      -1.40118     0.10489    -1.76577    -0.09881    -0.05445    -0.38677
  largest force 3.6 meV/Å
```

The last point's cell, positions and forces are:

```
  volume of cell :      469.71
      direct lattice vectors                 reciprocal lattice vectors
     6.401643800  0.000558000 -0.016539100     0.156074459 -0.000793814 -0.052442382
     0.040667000  7.892251400  0.001565600    -0.000092106  0.126713255 -0.031375736
     3.132993900  2.302418700  9.289292700     0.000277898 -0.000022769  0.107562740

 POSITION                                       TOTAL-FORCE (eV/Angst)
 -----------------------------------------------------------------------------------
      3.32710      5.13837      5.13096         0.000347      0.000178     -0.002333
      6.61586      7.07804      7.31691         0.000419     -0.002447      0.002539
      1.53137      1.09866      4.14041        -0.000102      0.000314      0.001078
      5.82318      4.78670      3.27228         0.000225      0.000609     -0.000137
      2.62097      6.79525      1.12355         0.001175      0.000311      0.000410
      5.75072      0.89971      1.04314        -0.001355     -0.000933      0.000791
      3.46046      9.07066      7.51776        -0.000630      0.000534     -0.001009
      6.58127      3.13422      7.45977         0.000715      0.000668     -0.000799
      4.55802      2.91526      8.93155        -0.000308     -0.000234     -0.000008
      7.79158      9.32442      8.93454        -0.000431      0.000169      0.000369
      4.57287      7.30309      8.96825        -0.000024      0.000566     -0.000236
      7.73535      4.92718      8.85007         0.000028     -0.000152      0.000471
      6.82885      2.70833      2.54530        -0.000150      0.000234     -0.000700
      3.45958      4.84031      2.68174         0.000538      0.000026     -0.000225
      5.70301      5.08456      5.83544         0.000020      0.000567      0.000557
      2.35824      7.24019      5.92140        -0.000005      0.000069     -0.000202
      6.88005      7.01280      2.60242        -0.000562     -0.000257      0.000068
      3.65196      0.71911      2.56655        -0.000337     -0.000323      0.000029
      5.56468      9.18207      5.97870         0.000790      0.000201     -0.000332
      2.32109      2.94013      5.93464        -0.000353     -0.000099     -0.000331
 -----------------------------------------------------------------------------------
    total drift:                                0.012009     -0.012822     -0.008044
```

Strain 3 is ε₃ = 1%.

```
point 1
DAV:  24    -0.259283335209E+03   -0.58224E-06   -0.65431E-07  6496   0.137E-02
   1 F= -.25928334E+03 E0= -.25928334E+03  d E =-.144119E-14  mag=    12.0000
  in kB      -5.98152    -5.99681   -10.62090     0.03477     0.00582    -0.09237
  largest force 82.4 meV/Å
point 2
DAV:  10    -0.259286878405E+03   -0.69568E-06   -0.11130E-06  6640   0.214E-02
   1 F= -.25928688E+03 E0= -.25928688E+03  d E =-.328244E-68  mag=    12.0000
  in kB      -4.58593    -4.58921    -7.49123     0.01343     0.14628    -0.65546
  largest force 18.7 meV/Å
point 3
DAV:  10    -0.259287095569E+03   -0.67821E-06   -0.13487E-06  6200   0.160E-02
   1 F= -.25928710E+03 E0= -.25928710E+03  d E =-.456316E-15  mag=    12.0000
  in kB      -4.79269    -4.54746    -7.81836     0.02100     0.18148    -0.39241
  largest force 17.7 meV/Å
point 4
DAV:   8    -0.259287270755E+03   -0.84723E-06   -0.84340E-07  6040   0.162E-02
   1 F= -.25928727E+03 E0= -.25928727E+03  d E =-.423652E-14  mag=    12.0000
  in kB      -4.87517    -4.65630    -8.05525     0.01845     0.22435    -0.47153
  largest force 12.0 meV/Å
point 5
DAV:  14    -0.259287095470E+03   -0.47679E-07   -0.24680E-07  5216   0.871E-03
   1 F= -.25928710E+03 E0= -.25928710E+03  d E =-.828092E-14  mag=    12.0000
  in kB      -4.79519    -4.60404    -7.98915    -0.00369     0.16907    -0.48374
  largest force 20.0 meV/Å
point 6
DAV:  14    -0.259287323614E+03    0.64680E-07   -0.14554E-07  5112   0.658E-03
   1 F= -.25928732E+03 E0= -.25928732E+03  d E =-.105947E-13  mag=    12.0000
  in kB      -4.81566    -4.61333    -7.92320     0.00199     0.21293    -0.45988
  largest force 6.0 meV/Å
point 7
DAV:  14    -0.259287298140E+03   -0.25535E-07   -0.20286E-07  4800   0.787E-03
   1 F= -.25928730E+03 E0= -.25928730E+03  d E =-.169513E-13  mag=    12.0000
  in kB      -4.77714    -4.61087    -7.87088     0.00484     0.22627    -0.46401
  largest force 9.3 meV/Å
point 8
DAV:  14    -0.259287333731E+03   -0.14068E-07   -0.10914E-07  4548   0.566E-03
   1 F= -.25928733E+03 E0= -.25928733E+03  d E =-.227003E-13  mag=    12.0000
  in kB      -4.82067    -4.62006    -7.94148     0.01065     0.20946    -0.45455
  largest force 4.6 meV/Å
point 9
DAV:  14    -0.259287337210E+03   -0.26776E-08   -0.10728E-07  4536   0.549E-03
   1 F= -.25928734E+03 E0= -.25928734E+03  d E =-.253269E-13  mag=    12.0000
  in kB      -4.81829    -4.62243    -7.92553     0.00509     0.23948    -0.45095
  largest force 3.6 meV/Å
point 10
DAV:  14    -0.259287337145E+03   -0.31796E-08   -0.10580E-08  4452   0.198E-03
   1 F= -.25928734E+03 E0= -.25928734E+03  d E =-.298859E-13  mag=    12.0000
  in kB      -4.81499    -4.61799    -7.92136     0.00469     0.24024    -0.45053
  largest force 3.3 meV/Å
```

The last point's cell, positions and forces are:

```
  volume of cell :      479.20
      direct lattice vectors                 reciprocal lattice vectors
     6.401643800  0.000563600 -0.016704500     0.156074459 -0.000785875 -0.051923151
     0.040667000  7.971971100  0.001581300    -0.000092106  0.125446123 -0.031065087
     3.132993900  2.325675500  9.382185600     0.000277898 -0.000022542  0.106497762

 POSITION                                       TOTAL-FORCE (eV/Angst)
 -----------------------------------------------------------------------------------
      3.31708      5.19537      5.20186         0.000281     -0.000277     -0.001589
      6.60220      7.14047      7.35202         0.002219      0.002116     -0.000311
      1.54046      1.11035      4.17485        -0.000312     -0.000171      0.000511
      5.83022      4.82746      3.30067         0.001420      0.002540     -0.001490
      2.62346      6.87061      1.12956        -0.000043     -0.000839      0.000806
      5.75254      0.90309      1.04730        -0.000896      0.000115      0.000311
      3.45952      9.16922      7.60249        -0.000204     -0.001611      0.000193
      6.58304      3.15775      7.54359        -0.000580      0.001117      0.000372
      4.55964      2.93432      9.02263        -0.000163     -0.000144      0.000151
      7.79347      9.42769      9.02599         0.000058     -0.000195      0.000327
      4.58266      7.40045      9.05539        -0.000122     -0.000498     -0.000251
      7.73819      4.95237      8.93421        -0.000279     -0.000509      0.000046
      6.81556      2.71900      2.57198        -0.000113     -0.000412      0.000057
      3.45155      4.92445      2.72832        -0.000135     -0.000298      0.000046
      5.70956      5.11615      5.89566        -0.000167      0.000118      0.000502
      2.36376      7.32936      5.98625         0.000143     -0.000490      0.000006
      6.87824      7.08785      2.61135        -0.000020     -0.000068     -0.000170
      3.64767      0.72361      2.56823        -0.000153     -0.000271      0.000174
      5.56550      9.28092      6.06176        -0.000620     -0.000161     -0.000049
      2.32192      2.96086      6.00882        -0.000314     -0.000062      0.000358
 -----------------------------------------------------------------------------------
    total drift:                                0.019569     -0.001406     -0.004465
```

Strain 3 reversed is ε₃ = −1%.

```
point 1
DAV:  23    -0.259282821206E+03   -0.78166E-06   -0.95826E-07  6448   0.185E-02
   1 F= -.25928282E+03 E0= -.25928282E+03  d E =-.134344E-20  mag=    12.0000
  in kB      -0.34017    -0.25790     4.53601     0.05842    -0.10800     0.15930
  largest force 84.5 meV/Å
point 2
DAV:   9    -0.259286633082E+03    0.87372E-06   -0.96343E-06  9096   0.310E-02
   1 F= -.25928663E+03 E0= -.25928663E+03  d E =-.205218E-12  mag=    12.0000
  in kB      -1.91082    -1.90776     1.33463     0.04648    -0.24211     0.70656
  largest force 14.7 meV/Å
point 3
DAV:   8    -0.259286897507E+03    0.73225E-06   -0.17025E-06  6368   0.192E-02
   1 F= -.25928690E+03 E0= -.25928690E+03  d E =-.754649E-73  mag=    12.0000
  in kB      -1.57806    -1.84526     1.56159     0.01155    -0.26174     0.62351
  largest force 16.4 meV/Å
point 4
DAV:   8    -0.259287001014E+03   -0.31303E-06   -0.76687E-07  5888   0.154E-02
   1 F= -.25928700E+03 E0= -.25928700E+03  d E =-.806577E-69  mag=    12.0000
  in kB      -1.43245    -1.79134     1.65194    -0.00342    -0.22215     0.56997
  largest force 19.8 meV/Å
point 5
DAV:  14    -0.259287041681E+03   -0.33117E-07   -0.16990E-07  4944   0.769E-03
   1 F= -.25928704E+03 E0= -.25928704E+03  d E =-.190852E-15  mag=    12.0000
  in kB      -1.52801    -1.66051     1.56475     0.00327    -0.25639     0.65556
  largest force 10.7 meV/Å
point 6
DAV:  14    -0.259287057263E+03    0.41928E-07   -0.13841E-07  4920   0.717E-03
   1 F= -.25928706E+03 E0= -.25928706E+03  d E =-.465975E-14  mag=    12.0000
  in kB      -1.60407    -1.76212     1.50087     0.00156    -0.21576     0.67509
  largest force 10.1 meV/Å
point 7
DAV:  14    -0.259287073820E+03   -0.29831E-07   -0.15336E-07  4752   0.653E-03
   1 F= -.25928707E+03 E0= -.25928707E+03  d E =-.149450E-13  mag=    12.0000
  in kB      -1.52032    -1.78018     1.53276    -0.02708    -0.21338     0.65726
  largest force 9.1 meV/Å
point 8
DAV:  14    -0.259287085792E+03    0.41146E-08   -0.12721E-07  4656   0.629E-03
   1 F= -.25928709E+03 E0= -.25928709E+03  d E =-.289239E-13  mag=    12.0000
  in kB      -1.52611    -1.73519     1.59310    -0.01106    -0.23020     0.63271
  largest force 7.4 meV/Å
point 9
DAV:  14    -0.259287088032E+03   -0.25364E-07   -0.10550E-07  4548   0.530E-03
   1 F= -.25928709E+03 E0= -.25928709E+03  d E =-.741900E-13  mag=    12.0000
  in kB      -1.56171    -1.73518     1.53143     0.00449    -0.24284     0.66582
  largest force 6.3 meV/Å
point 10
DAV:  14    -0.259287097858E+03   -0.16582E-07   -0.11726E-07  4512   0.601E-03
   1 F= -.25928710E+03 E0= -.25928710E+03  d E =-.797062E-13  mag=    12.0000
  in kB      -1.54419    -1.76673     1.53380    -0.02106    -0.20820     0.66024
  largest force 3.5 meV/Å
point 11
DAV:  14    -0.259287097885E+03   -0.20118E-08   -0.11842E-08  4476   0.202E-03
   1 F= -.25928710E+03 E0= -.25928710E+03  d E =-.935495E-13  mag=    12.0000
  in kB      -1.54452    -1.76726     1.53364    -0.02217    -0.20770     0.66005
  largest force 3.4 meV/Å
```

The last point's cell, positions and forces are:

```
  volume of cell :      469.71
      direct lattice vectors                 reciprocal lattice vectors
     6.401643800  0.000563600 -0.016373700     0.156074459 -0.000785876 -0.052972103
     0.040667000  7.971971100  0.001549900    -0.000092106  0.125446123 -0.031692664
     3.132993900  2.325675500  9.196399800     0.000277898 -0.000022541  0.108649232

 POSITION                                       TOTAL-FORCE (eV/Angst)
 -----------------------------------------------------------------------------------
      3.33419      5.18515      5.11572        -0.000806     -0.001116     -0.001293
      6.61536      7.16650      7.23048         0.001338     -0.002575      0.000096
      1.51335      1.10181      4.11434        -0.002485      0.002318      0.000468
      5.82142      4.82469      3.20679        -0.000092      0.002172     -0.001466
      2.61745      6.87380      1.12246         0.001422      0.000417      0.000092
      5.74785      0.90341      1.03886        -0.000358     -0.000045      0.000264
      3.46222      9.16799      7.43539         0.000380     -0.001093     -0.000037
      6.58486      3.16097      7.37446        -0.001359     -0.000811      0.000075
      4.55806      2.93843      8.83977         0.000116     -0.000013     -0.000045
      7.79034      9.42666      8.84501         0.000275      0.000415      0.000491
      4.57350      7.39728      8.88059         0.000099      0.000335     -0.000192
      7.73604      4.95759      8.75959         0.000132     -0.000520      0.000375
      6.82815      2.72703      2.51753        -0.000123     -0.000244      0.000279
      3.44863      4.90315      2.66153         0.000274      0.000197      0.000009
      5.71883      5.13252      5.77263         0.000040      0.000226     -0.000170
      2.36804      7.31301      5.86642         0.000411      0.000361     -0.000232
      6.87057      7.08943      2.59420         0.000397      0.000393     -0.000329
      3.64717      0.72140      2.55941         0.000042     -0.000014      0.000049
      5.57086      9.28144      5.89688         0.000159     -0.000170      0.000778
      2.32931      2.95911      5.85578         0.000139     -0.000233      0.000789
 -----------------------------------------------------------------------------------
    total drift:                                0.019981     -0.018857      0.006313
```

Strain 4 is ε₄ = 1.5%.

```
point 1
DAV:  24    -0.259283375704E+03   -0.45332E-06   -0.70130E-07  6360   0.148E-02
   1 F= -.25928338E+03 E0= -.25928338E+03  d E =-.496477E-18  mag=    12.0000
  in kB      -3.25838    -3.25690    -2.99821    -1.21626    -4.96559     0.08898
  largest force 98.7 meV/Å
point 2
DAV:  10    -0.259290554954E+03   -0.17906E-07   -0.44201E-06  8128   0.208E-02
   1 F= -.25929055E+03 E0= -.25929055E+03  d E =-.764569E-72  mag=    12.0000
  in kB      -2.90108    -2.98388    -2.73907     0.28826    -1.03971    -0.00469
  largest force 17.5 meV/Å
point 3
DAV:  10    -0.259290720179E+03    0.29153E-06   -0.97699E-07  5496   0.176E-02
   1 F= -.25929072E+03 E0= -.25929072E+03  d E =-.157803E-65  mag=    12.0000
  in kB      -3.01370    -3.21835    -2.93955     0.07445    -1.50699     0.05025
  largest force 12.5 meV/Å
point 4
DAV:   8    -0.259290788079E+03   -0.43845E-07   -0.77039E-07  6280   0.163E-02
   1 F= -.25929079E+03 E0= -.25929079E+03  d E =-.358012E-16  mag=    12.0000
  in kB      -2.90048    -3.16314    -2.91561     0.00369    -1.52415     0.00931
  largest force 8.7 meV/Å
point 5
DAV:  14    -0.259290637999E+03   -0.63224E-07   -0.24579E-07  5208   0.917E-03
   1 F= -.25929064E+03 E0= -.25929064E+03  d E =-.201032E-15  mag=    12.0000
  in kB      -2.72230    -3.04583    -2.81257     0.00556    -1.48782    -0.10080
  largest force 15.4 meV/Å
point 6
DAV:  14    -0.259290875956E+03    0.29177E-08   -0.22340E-07  5096   0.883E-03
   1 F= -.25929088E+03 E0= -.25929088E+03  d E =-.193448E-14  mag=    12.0000
  in kB      -2.88697    -3.11439    -2.87521     0.08618    -1.45073    -0.00121
  largest force 5.5 meV/Å
point 7
DAV:  14    -0.259290865789E+03   -0.58611E-07   -0.18303E-07  4608   0.779E-03
   1 F= -.25929087E+03 E0= -.25929087E+03  d E =-.865219E-14  mag=    12.0000
  in kB      -2.85084    -3.10698    -2.86418     0.08692    -1.44941    -0.01446
  largest force 10.7 meV/Å
point 8
DAV:  14    -0.259290887263E+03   -0.14476E-07   -0.18117E-07  4548   0.734E-03
   1 F= -.25929089E+03 E0= -.25929089E+03  d E =-.296531E-13  mag=    12.0000
  in kB      -2.84657    -3.14107    -2.89212     0.06323    -1.50547    -0.03427
  largest force 4.6 meV/Å
point 9
DAV:  14    -0.259290889305E+03   -0.40018E-09   -0.12244E-07  4512   0.582E-03
   1 F= -.25929089E+03 E0= -.25929089E+03  d E =-.698897E-13  mag=    12.0000
  in kB      -2.87655    -3.13331    -2.88878     0.06497    -1.50064     0.00426
  largest force 5.6 meV/Å
point 10
DAV:  14    -0.259290889289E+03   -0.74942E-09   -0.11569E-08  4464   0.197E-03
   1 F= -.25929089E+03 E0= -.25929089E+03  d E =-.138031E-12  mag=    12.0000
  in kB      -2.87339    -3.12896    -2.88362     0.06508    -1.50042     0.00517
  largest force 3.1 meV/Å
```

The last point's cell, positions and forces are:

```
  volume of cell :      474.43
      direct lattice vectors                 reciprocal lattice vectors
     6.401643800  0.000439600 -0.016534900     0.156074459 -0.000392580 -0.052439437
     0.040667000  7.971982800  0.061355400    -0.000092107  0.125688512 -0.032318401
     3.132993900  2.395345200  9.306735300     0.000277898 -0.000829309  0.107568959

 POSITION                                       TOTAL-FORCE (eV/Angst)
 -----------------------------------------------------------------------------------
      3.32367      5.25889      5.19424        -0.000969      0.000486      0.001990
      6.59225      7.20781      7.34216         0.000576      0.000925     -0.001304
      1.54185      1.14406      4.14583         0.001574     -0.001139     -0.000977
      5.82456      4.82630      3.29352        -0.000543      0.000383      0.000766
      2.62175      6.87035      1.18153        -0.000030      0.000463      0.000637
      5.75272      0.89933      1.04632        -0.000706      0.000352      0.000103
      3.46044      9.23587      7.59292         0.000860     -0.002503     -0.000305
      6.58527      3.22162      7.47903        -0.002548      0.001490      0.000799
      4.55861      3.00380      8.94803        -0.000216      0.000038     -0.001034
      7.79524      9.49145      9.01341         0.000148      0.000178      0.000579
      4.58139      7.46684      9.03674         0.000142     -0.000256      0.000255
      7.73599      5.01791      8.87032        -0.000247     -0.000456     -0.000329
      6.81616      2.73029      2.54786         0.000253      0.000574      0.000054
      3.44836      4.91038      2.74201         0.000193      0.000185     -0.000472
      5.71174      5.18817      5.86590         0.000514      0.000315     -0.000004
      2.36629      7.38154      5.99868         0.000081      0.000047     -0.000054
      6.88199      7.09182      2.66480         0.000037     -0.000561      0.000459
      3.65114      0.71635      2.56702         0.000583     -0.000314     -0.000410
      5.56601      9.34818      6.05244         0.000370     -0.000267     -0.000323
      2.32079      3.02108      5.94688        -0.000072      0.000061     -0.000432
 -----------------------------------------------------------------------------------
    total drift:                                0.001979     -0.013944     -0.009527
```

Strain 4 reversed is ε₄ = −1.5%.

```
point 1
DAV:  24    -0.259283707307E+03   -0.47879E-06   -0.67036E-07  6384   0.141E-02
   1 F= -.25928371E+03 E0= -.25928371E+03  d E =-.104263E-13  mag=    12.0000
  in kB      -3.15838    -2.87083    -3.16270     1.30582     4.86756     0.07210
  largest force 97.6 meV/Å
point 2
DAV:  10    -0.259290436415E+03   -0.39272E-06   -0.38549E-06  7704   0.211E-02
   1 F= -.25929044E+03 E0= -.25929044E+03  d E =-.569778E-70  mag=    12.0000
  in kB      -3.45057    -3.27799    -3.35540    -0.22708     0.89269     0.03066
  largest force 21.8 meV/Å
point 3
DAV:  10    -0.259290681268E+03   -0.81080E-06   -0.14160E-06  6152   0.153E-02
   1 F= -.25929068E+03 E0= -.25929068E+03  d E =-.548731E-16  mag=    12.0000
  in kB      -3.50304    -3.50540    -3.53959    -0.12072     1.31760     0.02462
  largest force 21.5 meV/Å
point 4
DAV:  10    -0.259290928707E+03    0.95764E-06   -0.86320E-07  5472   0.155E-02
   1 F= -.25929093E+03 E0= -.25929093E+03  d E =-.528150E-14  mag=    12.0000
  in kB      -3.45961    -3.43026    -3.52195    -0.08566     1.74860    -0.02325
  largest force 19.2 meV/Å
point 5
DAV:  14    -0.259290987347E+03   -0.12602E-07   -0.29416E-07  5160   0.919E-03
   1 F= -.25929099E+03 E0= -.25929099E+03  d E =-.887435E-13  mag=    12.0000
  in kB      -3.39968    -3.25088    -3.38885    -0.08248     1.63008     0.08302
  largest force 24.9 meV/Å
point 6
DAV:  14    -0.259291004156E+03   -0.21388E-07   -0.21937E-07  5128   0.813E-03
   1 F= -.25929100E+03 E0= -.25929100E+03  d E =-.668640E-12  mag=    12.0000
  in kB      -3.49031    -3.39044    -3.45826    -0.14611     1.42840     0.04626
  largest force 16.6 meV/Å
point 7
DAV:  14    -0.259291144252E+03   -0.15943E-06   -0.16163E-07  5032   0.748E-03
   1 F= -.25929114E+03 E0= -.25929114E+03  d E =-.302578E-11  mag=    12.0000
  in kB      -3.43712    -3.35550    -3.45125    -0.15806     1.57896     0.00163
  largest force 8.6 meV/Å
point 8
DAV:  14    -0.259291112297E+03   -0.28271E-07   -0.15989E-07  4672   0.688E-03
   1 F= -.25929111E+03 E0= -.25929111E+03  d E =-.852492E-11  mag=    12.0000
  in kB      -3.42252    -3.30791    -3.42824    -0.10538     1.59869     0.05146
  largest force 10.8 meV/Å
point 9
DAV:  14    -0.259291150076E+03   -0.19536E-08   -0.12417E-07  4536   0.684E-03
   1 F= -.25929115E+03 E0= -.25929115E+03  d E =-.102945E-10  mag=    12.0000
  in kB      -3.44023    -3.33415    -3.42647    -0.11922     1.55189     0.03213
  largest force 6.2 meV/Å
point 10
DAV:  14    -0.259291158720E+03   -0.22090E-07   -0.98590E-08  4524   0.580E-03
   1 F= -.25929116E+03 E0= -.25929116E+03  d E =-.100889E-10  mag=    12.0000
  in kB      -3.42769    -3.34785    -3.43999    -0.13981     1.54024     0.01938
  largest force 7.7 meV/Å
point 11
DAV:  14    -0.259291162770E+03   -0.27369E-07   -0.11279E-07  4512   0.577E-03
   1 F= -.25929116E+03 E0= -.25929116E+03  d E =-.109204E-10  mag=    12.0000
  in kB      -3.42351    -3.33927    -3.43297    -0.13788     1.57013     0.00786
  largest force 4.7 meV/Å
point 12
DAV:  14    -0.259291162820E+03   -0.18881E-08   -0.10655E-08  4404   0.191E-03
   1 F= -.25929116E+03 E0= -.25929116E+03  d E =-.114461E-10  mag=    12.0000
  in kB      -3.42331    -3.33910    -3.43329    -0.13832     1.57086     0.00760
  largest force 4.6 meV/Å
```

The last point's cell, positions and forces are:

```
  volume of cell :      474.43
      direct lattice vectors                 reciprocal lattice vectors
     6.401643800  0.000687600 -0.016543300     0.156074459 -0.001179260 -0.052451227
     0.040667000  7.971959400 -0.058224200    -0.000092105  0.125217848 -0.030436604
     3.132993900  2.256005800  9.271850100     0.000277897  0.000784223  0.107568622

 POSITION                                       TOTAL-FORCE (eV/Angst)
 -----------------------------------------------------------------------------------
      3.32249      5.13218      5.11029         0.001649      0.000143     -0.001102
      6.60436      7.09225      7.22768         0.001116     -0.004080      0.001808
      1.51995      1.07100      4.13996        -0.000879      0.001426     -0.001106
      5.82822      4.83105      3.22040        -0.000161      0.003944     -0.000777
      2.62258      6.87155      1.07065         0.000423      0.000602     -0.000544
      5.75056      0.90627      1.04185        -0.000420      0.000326      0.001245
      3.46190      9.10346      7.44577         0.000014     -0.000419     -0.000990
      6.58481      3.09580      7.44109        -0.000483     -0.000683      0.000149
      4.56216      2.86839      8.91720        -0.000542     -0.000102     -0.000612
      7.79124      9.36201      8.85895         0.000248      0.000220      0.000812
      4.57461      7.33086      8.89909         0.000119     -0.000047      0.000201
      7.73975      4.89023      8.82603        -0.000474     -0.000262     -0.000044
      6.82685      2.71712      2.54555        -0.000486     -0.000137      0.000472
      3.45603      4.91219      2.64246         0.000223      0.000372     -0.000230
      5.70978      5.05786      5.80394        -0.000239     -0.000609      0.000244
      2.35972      7.26308      5.85772        -0.000087     -0.000502     -0.000178
      6.87178      7.08425      2.54230        -0.000084      0.000407      0.000232
      3.64822      0.72298      2.56545        -0.000143      0.000059     -0.000017
      5.56955      9.21511      5.90552         0.000185     -0.000491      0.000402
      2.33166      2.90306      5.91925         0.000020     -0.000167      0.000033
 -----------------------------------------------------------------------------------
    total drift:                                0.010996      0.010037      0.000524
```

Strain 5 is ε₅ = 1.5%.

```
point 1
DAV:  24    -0.259282694595E+03   -0.40789E-06   -0.61093E-07  6400   0.128E-02
   1 F= -.25928269E+03 E0= -.25928269E+03  d E =-.234085E-21  mag=    12.0000
  in kB      -2.05695    -4.35163    -3.25363     0.01924    -0.03301    -5.34658
  largest force 74.5 meV/Å
point 2
DAV:  11    -0.259288652920E+03   -0.94005E-06   -0.30931E-06  7616   0.195E-02
   1 F= -.25928865E+03 E0= -.25928865E+03  d E =-.438419E-75  mag=    12.0000
  in kB      -3.71765    -2.31537    -4.14950     0.07148    -0.04091    -1.81567
  largest force 31.9 meV/Å
point 3
DAV:   9    -0.259289281865E+03    0.24842E-06   -0.16624E-06  6424   0.229E-02
   1 F= -.25928928E+03 E0= -.25928928E+03  d E =-.112556E-71  mag=    12.0000
  in kB      -3.51250    -2.54032    -4.02570     0.01434    -0.03315    -2.30236
  largest force 17.2 meV/Å
point 4
DAV:   7    -0.259289261590E+03   -0.78606E-06   -0.17653E-06  6632   0.190E-02
   1 F= -.25928926E+03 E0= -.25928926E+03  d E =-.144755E-67  mag=    12.0000
  in kB      -3.56742    -2.61704    -4.07456    -0.01301    -0.08022    -2.23584
  largest force 12.0 meV/Å
point 5
DAV:  14    -0.259289309715E+03   -0.27947E-07   -0.13161E-07  4896   0.632E-03
   1 F= -.25928931E+03 E0= -.25928931E+03  d E =-.859761E-15  mag=    12.0000
  in kB      -3.54890    -2.62161    -4.05279    -0.03762    -0.05387    -2.28649
  largest force 13.5 meV/Å
point 6
DAV:  14    -0.259289392264E+03   -0.21875E-07   -0.16055E-07  4664   0.671E-03
   1 F= -.25928939E+03 E0= -.25928939E+03  d E =-.127622E-13  mag=    12.0000
  in kB      -3.59807    -2.61720    -4.06992    -0.03116    -0.04567    -2.24177
  largest force 6.7 meV/Å
point 7
DAV:  14    -0.259289373285E+03   -0.12449E-07   -0.11920E-07  4680   0.617E-03
   1 F= -.25928937E+03 E0= -.25928937E+03  d E =-.148475E-13  mag=    12.0000
  in kB      -3.53946    -2.62497    -4.04871    -0.04204    -0.04367    -2.28511
  largest force 10.5 meV/Å
point 8
DAV:  14    -0.259289402971E+03   -0.12737E-07   -0.12336E-07  4544   0.584E-03
   1 F= -.25928940E+03 E0= -.25928940E+03  d E =-.190119E-13  mag=    12.0000
  in kB      -3.52055    -2.67560    -4.04485    -0.04718    -0.04289    -2.33194
  largest force 8.1 meV/Å
point 9
DAV:  14    -0.259289382685E+03   -0.20078E-07   -0.13658E-07  4596   0.695E-03
   1 F= -.25928938E+03 E0= -.25928938E+03  d E =-.308588E-13  mag=    12.0000
  in kB      -3.57229    -2.64563    -4.05035    -0.03769    -0.07039    -2.28428
  largest force 8.3 meV/Å
point 10
DAV:  14    -0.259289407589E+03   -0.21781E-07   -0.10417E-07  4548   0.585E-03
   1 F= -.25928941E+03 E0= -.25928941E+03  d E =-.461897E-13  mag=    12.0000
  in kB      -3.55292    -2.64805    -4.05589    -0.04221    -0.03966    -2.28860
  largest force 3.3 meV/Å
point 11
DAV:  14    -0.259289407526E+03   -0.10405E-08   -0.11220E-08  4452   0.202E-03
   1 F= -.25928941E+03 E0= -.25928941E+03  d E =-.537137E-13  mag=    12.0000
  in kB      -3.55399    -2.64972    -4.05750    -0.04268    -0.03954    -2.28861
  largest force 3.0 meV/Å
```

The last point's cell, positions and forces are:

```
  volume of cell :      474.43
      direct lattice vectors                 reciprocal lattice vectors
     6.401519800  0.000563600  0.031473200     0.156476577 -0.000785875 -0.053615956
     0.040678700  7.971971100  0.001870600     0.000143220  0.125446123 -0.031376811
     3.202663600  2.325675500  9.312790200    -0.000528852 -0.000022542  0.107566705

 POSITION                                       TOTAL-FORCE (eV/Angst)
 -----------------------------------------------------------------------------------
      3.37688      5.18744      5.18916        -0.001173     -0.001242      0.000433
      6.66479      7.13334      7.34008         0.000929     -0.000983      0.000087
      1.51800      1.11037      4.17608        -0.001543     -0.002478     -0.000628
      5.83672      4.82588      3.27957         0.000243      0.001673      0.001019
      2.61600      6.87943      1.15021         0.001393      0.000425     -0.000841
      5.74702      0.90804      1.08672         0.000449      0.001169     -0.001204
      3.53113      9.16559      7.54575        -0.000970      0.000430     -0.000139
      6.65886      3.15668      7.50405         0.000061     -0.000012      0.000940
      4.62791      2.93475      8.96209        -0.000224      0.000510     -0.000243
      7.86162      9.43233      8.99666         0.000104     -0.000350      0.000123
      4.64340      7.40385      9.01170         0.000117     -0.000030     -0.000066
      7.80849      4.95351      8.89617         0.000338      0.000343      0.000509
      6.82847      2.72152      2.59122         0.000060      0.000287      0.000151
      3.45811      4.92541      2.72254         0.000202      0.000063     -0.000145
      5.77351      5.11342      5.86927        -0.000146     -0.000138      0.000251
      2.43100      7.32317      5.94804         0.000245      0.000473     -0.000081
      6.86747      7.10026      2.66449         0.000091     -0.000335     -0.000300
      3.63807      0.73402      2.58886         0.000530      0.000366      0.000313
      5.64760      9.27253      6.02026        -0.000322      0.000313     -0.000003
      2.40182      2.94984      5.94097        -0.000383     -0.000482     -0.000177
 -----------------------------------------------------------------------------------
    total drift:                               -0.007624     -0.028008      0.004001
```

Strain 5 reversed is ε₅ = −1.5%.

```
point 1
DAV:  24    -0.259282531004E+03   -0.39471E-06   -0.64601E-07  6368   0.143E-02
   1 F= -.25928253E+03 E0= -.25928253E+03  d E =-.502809E-13  mag=    12.0000
  in kB      -4.11107    -1.99884    -2.89347     0.07396    -0.05319     5.31259
  largest force 69.8 meV/Å
point 2
DAV:  14    -0.259287866736E+03    0.60044E-06   -0.49544E-07  5592   0.126E-02
   1 F= -.25928787E+03 E0= -.25928787E+03  d E =-.251134E-73  mag=    12.0000
  in kB      -2.48903    -4.21117    -1.95610    -0.06042     0.02144     1.68463
  largest force 33.3 meV/Å
point 3
DAV:   9    -0.259288612902E+03    0.44418E-06   -0.65225E-06  8552   0.248E-02
   1 F= -.25928861E+03 E0= -.25928861E+03  d E =-.389126E-67  mag=    12.0000
  in kB      -2.80544    -4.19257    -2.39823     0.04112    -0.04466     2.13304
  largest force 23.8 meV/Å
point 4
DAV:  10    -0.259288800252E+03    0.25987E-06   -0.96943E-07  5472   0.188E-02
   1 F= -.25928880E+03 E0= -.25928880E+03  d E =-.333079E-16  mag=    12.0000
  in kB      -2.97063    -3.92867    -2.54629    -0.02955     0.05754     2.52962
  largest force 14.0 meV/Å
point 5
DAV:  14    -0.259288888223E+03    0.41910E-08   -0.23659E-07  4944   0.893E-03
   1 F= -.25928889E+03 E0= -.25928889E+03  d E =-.149187E-15  mag=    12.0000
  in kB      -2.77193    -3.96166    -2.39807    -0.05376     0.08972     2.32565
  largest force 17.9 meV/Å
point 6
DAV:  14    -0.259288882882E+03   -0.12915E-07   -0.15468E-07  5008   0.654E-03
   1 F= -.25928888E+03 E0= -.25928888E+03  d E =-.872064E-14  mag=    12.0000
  in kB      -2.78739    -3.96297    -2.45495    -0.06814     0.07132     2.42666
  largest force 10.6 meV/Å
point 7
DAV:  14    -0.259288929310E+03   -0.34262E-07   -0.16901E-07  4736   0.715E-03
   1 F= -.25928893E+03 E0= -.25928893E+03  d E =-.208122E-12  mag=    12.0000
  in kB      -2.83383    -3.98507    -2.49957    -0.08451     0.10593     2.42444
  largest force 13.4 meV/Å
point 8
DAV:  14    -0.259288890043E+03   -0.73524E-08   -0.16780E-07  4824   0.726E-03
   1 F= -.25928889E+03 E0= -.25928889E+03  d E =-.185038E-11  mag=    12.0000
  in kB      -2.85678    -3.93514    -2.46059    -0.06192     0.08310     2.46535
  largest force 12.4 meV/Å
point 9
DAV:  14    -0.259288950272E+03   -0.24578E-07   -0.20900E-07  4620   0.852E-03
   1 F= -.25928895E+03 E0= -.25928895E+03  d E =-.978985E-11  mag=    12.0000
  in kB      -2.83889    -3.95064    -2.46212    -0.05808     0.09191     2.43500
  largest force 6.1 meV/Å
point 10
DAV:  14    -0.259288962742E+03   -0.23545E-07   -0.10699E-07  4556   0.598E-03
   1 F= -.25928896E+03 E0= -.25928896E+03  d E =-.705908E-62  mag=    12.0000
  in kB      -2.81428    -3.97375    -2.45552    -0.08222     0.08407     2.43336
  largest force 5.0 meV/Å
point 11
DAV:  14    -0.259288962902E+03   -0.16880E-08   -0.11767E-08  4440   0.195E-03
   1 F= -.25928896E+03 E0= -.25928896E+03  d E =-.840095E-61  mag=    12.0000
  in kB      -2.81684    -3.97690    -2.45801    -0.08242     0.08381     2.43293
  largest force 4.8 meV/Å
```

The last point's cell, positions and forces are:

```
  volume of cell :      474.43
      direct lattice vectors                 reciprocal lattice vectors
     6.401767800  0.000563600 -0.064551400     0.155689900 -0.000785876 -0.051274708
     0.040655300  7.971971100  0.001260600    -0.000327442  0.125446123 -0.031378193
     3.063324200  2.325675500  9.265795200     0.001084679 -0.000022542  0.107570875

 POSITION                                       TOTAL-FORCE (eV/Angst)
 -----------------------------------------------------------------------------------
      3.27255      5.19483      5.11217        -0.002079     -0.000586     -0.000212
      6.53653      7.17276      7.24299         0.002639     -0.003892     -0.000686
      1.53626      1.10290      4.12012        -0.001586      0.001602      0.001964
      5.81071      4.82658      3.22577         0.003225     -0.001806     -0.000937
      2.62706      6.86587      1.10146         0.000435     -0.000648     -0.000105
      5.75592      0.89881      1.00147        -0.000370     -0.000368      0.000475
      3.39166      9.17267      7.49273        -0.001545      0.000859      0.000149
      6.51141      3.16330      7.41449        -0.001111      0.001823      0.000851
      4.49222      2.93909      8.90126        -0.000129     -0.000187     -0.000130
      7.72455      9.42363      8.87513        -0.000017      0.000487     -0.000262
      4.51152      7.39469      8.92591        -0.000016      0.000511      0.000051
      7.66855      4.95631      8.79871        -0.000195      0.000277      0.000031
      6.81629      2.72440      2.50190         0.000931     -0.000130     -0.000918
      3.44309      4.89685      2.65770         0.000485      0.000099      0.000249
      5.65284      5.13447      5.79686        -0.000686      0.000121      0.000077
      2.29842      7.31719      5.91036         0.000252      0.000048     -0.000448
      6.88478      7.07653      2.54254        -0.000269      0.000631      0.000044
      3.65954      0.70832      2.54217        -0.000715      0.000146      0.000391
      5.48956      9.29039      5.93896         0.000388      0.000629     -0.000109
      2.25208      2.97178      5.92418         0.000363      0.000383     -0.000473
 -----------------------------------------------------------------------------------
    total drift:                               -0.002939     -0.005524      0.000694
```

Strain 6 is ε₆ = 1.5%.

```
point 1
DAV:  23    -0.259284400554E+03   -0.85436E-06   -0.15449E-06  6848   0.169E-02
   1 F= -.25928440E+03 E0= -.25928440E+03  d E =-.287356E-33  mag=    12.0000
  in kB      -3.10325    -3.10875    -3.16836    -4.45888    -1.29777     0.03482
  largest force 79.9 meV/Å
point 2
DAV:  13    -0.259288559465E+03   -0.93222E-06   -0.28976E-06  6712   0.181E-02
   1 F= -.25928856E+03 E0= -.25928856E+03  d E =-.225513E-15  mag=    12.0000
  in kB      -2.84729    -3.03704    -3.21077    -1.91137     0.30953     0.10485
  largest force 21.0 meV/Å
point 3
DAV:   8    -0.259288713812E+03   -0.84873E-06   -0.10909E-06  6136   0.193E-02
   1 F= -.25928871E+03 E0= -.25928871E+03  d E =-.213224E-72  mag=    12.0000
  in kB      -2.84165    -3.29793    -3.19384    -2.16211     0.31092    -0.00404
  largest force 18.7 meV/Å
point 4
DAV:   8    -0.259288982567E+03    0.53683E-06   -0.27248E-06  6912   0.203E-02
   1 F= -.25928898E+03 E0= -.25928898E+03  d E =-.176136E-14  mag=    12.0000
  in kB      -2.85343    -3.19509    -3.20427    -2.46578     0.08816    -0.00050
  largest force 13.5 meV/Å
point 5
DAV:  14    -0.259289027507E+03    0.14785E-07   -0.17479E-07  4896   0.747E-03
   1 F= -.25928903E+03 E0= -.25928903E+03  d E =-.890653E-12  mag=    12.0000
  in kB      -2.86895    -3.09178    -3.20178    -2.33842     0.15596     0.04245
  largest force 12.8 meV/Å
point 6
DAV:  14    -0.259289056757E+03   -0.66102E-08   -0.11575E-07  4600   0.560E-03
   1 F= -.25928906E+03 E0= -.25928906E+03  d E =-.256332E-11  mag=    12.0000
  in kB      -2.86214    -3.09950    -3.21304    -2.34059     0.22058     0.01190
  largest force 6.9 meV/Å
point 7
DAV:  14    -0.259289064848E+03   -0.25793E-07   -0.11092E-07  4680   0.619E-03
   1 F= -.25928906E+03 E0= -.25928906E+03  d E =-.394146E-11  mag=    12.0000
  in kB      -2.83476    -3.13090    -3.21560    -2.38083     0.20600     0.01931
  largest force 6.3 meV/Å
point 8
DAV:  14    -0.259289065560E+03   -0.34321E-07   -0.15258E-07  4536   0.669E-03
   1 F= -.25928907E+03 E0= -.25928907E+03  d E =-.589500E-11  mag=    12.0000
  in kB      -2.84564    -3.13464    -3.20760    -2.37695     0.16473     0.01434
  largest force 8.2 meV/Å
point 9
DAV:  14    -0.259289044528E+03   -0.19463E-08   -0.99885E-08  4572   0.567E-03
   1 F= -.25928904E+03 E0= -.25928904E+03  d E =-.753544E-11  mag=    12.0000
  in kB      -2.83896    -3.10645    -3.18856    -2.39151     0.17001    -0.00196
  largest force 12.1 meV/Å
point 10
DAV:  14    -0.259289070831E+03   -0.19150E-07   -0.11506E-07  4536   0.571E-03
   1 F= -.25928907E+03 E0= -.25928907E+03  d E =-.104929E-10  mag=    12.0000
  in kB      -2.82135    -3.11303    -3.22645    -2.38882     0.20288     0.01148
  largest force 5.8 meV/Å
point 11
DAV:  14    -0.259289070935E+03    0.68030E-09   -0.10860E-08  4428   0.202E-03
   1 F= -.25928907E+03 E0= -.25928907E+03  d E =-.118525E-10  mag=    12.0000
  in kB      -2.82310    -3.11590    -3.22912    -2.38871     0.20264     0.01148
  largest force 5.6 meV/Å
```

The last point's cell, positions and forces are:

```
  volume of cell :      474.43
      direct lattice vectors                 reciprocal lattice vectors
     6.401648000  0.048575900 -0.016539100     0.156089134 -0.001956544 -0.052442383
     0.100456800  7.972276100  0.001565600    -0.001033009  0.125453871 -0.031375738
     3.150436500  2.349173000  9.289292700     0.000278083 -0.000024627  0.107562740

 POSITION                                       TOTAL-FORCE (eV/Angst)
 -----------------------------------------------------------------------------------
      3.36210      5.20304      5.15127        -0.002860     -0.000021     -0.001914
      6.66226      7.19267      7.28354         0.001857     -0.003998     -0.003514
      1.53590      1.11704      4.14374        -0.000446     -0.000368     -0.000274
      5.87268      4.88158      3.26005        -0.000670     -0.000545      0.002799
      2.68179      6.89141      1.12609         0.000320     -0.000608     -0.000159
      5.74801      0.94570      1.04621        -0.000764      0.000143     -0.000046
      3.53562      9.19806      7.51747        -0.000049      0.000849      0.000265
      6.59687      3.21125      7.46018        -0.000837      0.001826      0.001472
      4.57098      2.97146      8.92890         0.000259      0.000254      0.001167
      7.87051      9.48761      8.93876         0.000297      0.000403     -0.000817
      4.65622      7.43774      8.97017         0.000215      0.000090     -0.000203
      7.74246      5.01171      8.85126         0.000440     -0.000048      0.000471
      6.83344      2.77169      2.53660         0.000019      0.000635      0.000225
      3.49778      4.92762      2.69154         0.000400     -0.000131     -0.000176
      5.74768      5.17877      5.83142        -0.000315      0.000488     -0.000005
      2.43009      7.33933      5.93547         0.000762      0.000883      0.000620
      6.93821      7.14026      2.60722         0.000143     -0.000012     -0.000532
      3.64788      0.74196      2.56859         0.000735      0.000885      0.000433
      5.64282      9.33044      5.97754        -0.000155     -0.000261      0.000252
      2.33715      2.98058      5.92936         0.000649     -0.000464     -0.000064
 -----------------------------------------------------------------------------------
    total drift:                                0.007578     -0.039530     -0.001233
```

Strain 6 reversed is ε₆ = −1.5%.

```
point 1
DAV:  24    -0.259284549408E+03   -0.59829E-06   -0.62092E-07  6360   0.141E-02
   1 F= -.25928455E+03 E0= -.25928455E+03  d E =-.204942E-12  mag=    12.0000
  in kB      -3.20294    -3.13140    -3.16191     4.53178     1.22451     0.08912
  largest force 79.2 meV/Å
point 2
DAV:  10    -0.259289149847E+03    0.79777E-06   -0.28552E-06  8136   0.226E-02
   1 F= -.25928915E+03 E0= -.25928915E+03  d E =-.360073E-13  mag=    12.0000
  in kB      -3.36256    -3.27995    -3.19937     1.95206    -0.33502     0.02215
  largest force 23.6 meV/Å
point 3
DAV:  10    -0.259289478618E+03    0.30480E-06   -0.95801E-07  5576   0.165E-02
   1 F= -.25928948E+03 E0= -.25928948E+03  d E =-.333055E-12  mag=    12.0000
  in kB      -3.43269    -3.34671    -3.28952     2.23801    -0.19784     0.02991
  largest force 15.2 meV/Å
point 4
DAV:   7    -0.259289520953E+03    0.25270E-06   -0.21969E-06  7336   0.231E-02
   1 F= -.25928952E+03 E0= -.25928952E+03  d E =-.311719E-12  mag=    12.0000
  in kB      -3.40063    -3.26335    -3.26839     2.31201    -0.07793     0.02992
  largest force 12.5 meV/Å
point 5
DAV:  14    -0.259289607889E+03   -0.71344E-07   -0.18087E-07  4896   0.808E-03
   1 F= -.25928961E+03 E0= -.25928961E+03  d E =-.340251E-12  mag=    12.0000
  in kB      -3.43665    -3.25792    -3.23360     2.22539    -0.05184     0.03668
  largest force 10.4 meV/Å
point 6
DAV:  14    -0.259289609734E+03   -0.21053E-07   -0.19775E-07  4640   0.719E-03
   1 F= -.25928961E+03 E0= -.25928961E+03  d E =-.842019E-12  mag=    12.0000
  in kB      -3.44323    -3.27412    -3.24096     2.21891    -0.16845     0.11457
  largest force 9.2 meV/Å
point 7
DAV:  14    -0.259289645220E+03   -0.20555E-08   -0.12056E-07  4548   0.589E-03
   1 F= -.25928965E+03 E0= -.25928965E+03  d E =-.649666E-12  mag=    12.0000
  in kB      -3.42665    -3.27870    -3.24749     2.26599    -0.13799     0.06791
  largest force 4.8 meV/Å
point 8
DAV:  14    -0.259289650105E+03   -0.27601E-07   -0.14631E-07  4548   0.620E-03
   1 F= -.25928965E+03 E0= -.25928965E+03  d E =-.578056E-12  mag=    12.0000
  in kB      -3.45040    -3.28184    -3.25019     2.24853    -0.12346     0.07074
  largest force 4.1 meV/Å
point 9
DAV:  14    -0.259289650862E+03   -0.59881E-08   -0.11215E-07  4524   0.520E-03
   1 F= -.25928965E+03 E0= -.25928965E+03  d E =-.723908E-12  mag=    12.0000
  in kB      -3.45346    -3.28532    -3.24970     2.24883    -0.13170     0.08246
  largest force 3.1 meV/Å
point 10
DAV:  14    -0.259289650837E+03    0.11460E-08   -0.97774E-09  4500   0.191E-03
   1 F= -.25928965E+03 E0= -.25928965E+03  d E =-.728221E-12  mag=    12.0000
  in kB      -3.45005    -3.28295    -3.24677     2.24860    -0.13219     0.08299
  largest force 1.5 meV/Å
```

The last point's cell, positions and forces are:

```
  volume of cell :      474.43
      direct lattice vectors                 reciprocal lattice vectors
     6.401639600 -0.047448700 -0.016539100     0.156077344  0.000384705 -0.052442381
    -0.019122800  7.971666100  0.001565600     0.000848787  0.125452489 -0.031375737
     3.115551300  2.302178000  9.289292700     0.000277744 -0.000020459  0.107562740

 POSITION                                       TOTAL-FORCE (eV/Angst)
 -----------------------------------------------------------------------------------
      3.28487      5.18595      5.14859        -0.000926     -0.000211      0.000542
      6.52684      7.09799      7.28991        -0.001360      0.000017     -0.000624
      1.52882      1.09311      4.13816         0.000938      0.000325     -0.000744
      5.78790      4.77232      3.25553        -0.000232      0.001389     -0.000019
      2.56226      6.85489      1.12684        -0.000686      0.000355     -0.000527
      5.75526      0.86215      1.04211         0.000853     -0.000051      0.000755
      3.38493      9.14164      7.52094        -0.000076      0.000018      0.000890
      6.57219      3.10612      7.45933        -0.000196     -0.000827      0.000377
      4.54823      2.90261      8.93505        -0.000045      0.000127     -0.000445
      7.71522      9.36811      8.93439         0.000027     -0.000159      0.000396
      4.49661      7.36335      8.96989         0.000439      0.000188     -0.000270
      7.73228      4.89718      8.84425        -0.000050     -0.000011      0.000175
      6.81447      2.67583      2.55590        -0.000211     -0.000171      0.000076
      3.41273      4.89926      2.68997         0.000091     -0.000112      0.000254
      5.67255      5.06576      5.83755        -0.000045     -0.000332     -0.000076
      2.29350      7.30272      5.92361        -0.000198     -0.000097      0.000181
      6.81565      7.03851      2.60222         0.000375      0.000211     -0.000138
      3.65220      0.70155      2.56423         0.000706     -0.000669     -0.000255
      5.49180      9.23124      5.98234         0.000754     -0.000038     -0.000568
      2.31367      2.94256      5.93457        -0.000158      0.000050      0.000019
 -----------------------------------------------------------------------------------
    total drift:                                0.008234     -0.008049     -0.021527
```

### From the stresses to their changes

With a finite basis, VASP's normal stresses carry an offset, which its energies don't, and which falls as one over the volume. It can be read from any strain that changes the volume, provided that both its cells settled and stayed in the same state. Between the two signs, Simpson's rule gives the work per volume as (σ₊ + 4σ₀ + σ₋)·ε/3, and the excess of that over the rise in energy per volume, divided by the change in relative volume, is the offset.

| strain | work (MPa) | rise in energy (MPa) | change in relative volume | offset (GPa) |
| --- | --- | --- | --- | --- |
| 1 | 6.38 | -0.21 | 0.020 | 0.329 |
| 2 | 6.43 | -0.18 | 0.020 | 0.331 |
| 3 | 6.44 | -0.08 | 0.020 | 0.326 |

Their median, 0.329 GPa, times the unstrained volume over the cell's own, is taken off every normal stress from here on. The values span 0.005 GPa. That leaves the unstrained cell with a stress of -0.005 -0.007 -0.006 0.005 -0.002 -0.005 GPa.

Strain 1. Less the offset, the relaxed stress is 0.629 0.181 0.155 -0.011 0.025 -0.015 GPa, and the opposite strain's -0.674 -0.193 -0.172 0.015 -0.024 0.023. Half their difference is 0.652 0.187 0.163 -0.013 0.024 -0.019 GPa. From the first points, with the atoms clamped, it is 0.834 0.243 0.285 0.003 -0.068 -0.002 GPa. The atoms relaxed away from where the strain put them. Taking half the difference between the two signs, the root mean square and the largest shift of each element are, in mÅ: Li 17.4 and 24.5; Cr 7.9 and 9.8; As 4.3 and 5.0; Br 12.1 and 16.6.

Strain 2. Less the offset, the relaxed stress is 0.160 0.325 0.152 -0.009 -0.047 0.003 GPa, and the opposite strain's -0.193 -0.343 -0.156 0.005 0.039 0.010. Half their difference is 0.176 0.334 0.154 -0.007 -0.043 -0.003 GPa. From the first points, with the atoms clamped, it is 0.243 0.752 0.290 0.013 0.079 0.001 GPa. The atoms relaxed away from where the strain put them. Taking half the difference between the two signs, the root mean square and the largest shift of each element are, in mÅ: Li 18.1 and 22.4; Cr 7.4 and 8.9; As 8.6 and 9.2; Br 15.7 and 24.7.

Strain 3. Less the offset, the relaxed stress is 0.155 0.136 0.466 -0.024 0.045 0.000 GPa, and the opposite strain's -0.178 -0.156 -0.486 0.021 -0.066 0.002. Half their difference is 0.167 0.146 0.476 -0.022 0.056 -0.001 GPa. From the first points, with the atoms clamped, it is 0.285 0.290 0.761 -0.006 0.013 0.001 GPa. The atoms relaxed away from where the strain put them. Taking half the difference between the two signs, the root mean square and the largest shift of each element are, in mÅ: Li 16.5 and 18.9; Cr 8.5 and 10.1; As 2.6 and 3.0; Br 14.2 and 22.8.

Strain 4. Less the offset, the relaxed stress is -0.042 -0.017 -0.041 0.150 -0.001 -0.007 GPa, and the opposite strain's 0.013 0.004 0.014 -0.157 -0.001 0.014. Half their difference is -0.027 -0.011 -0.027 0.154 0.000 -0.010 GPa. From the first points, with the atoms clamped, it is 0.005 0.019 -0.008 0.492 -0.001 0.126 GPa. The atoms relaxed away from where the strain put them. Taking half the difference between the two signs, the root mean square and the largest shift of each element are, in mÅ: Li 19.9 and 26.9; Cr 10.5 and 12.2; As 7.0 and 7.2; Br 20.7 and 25.0.

Strain 5. Less the offset, the relaxed stress is 0.026 -0.064 0.076 0.004 0.229 0.004 GPa, and the opposite strain's -0.048 0.068 -0.084 -0.008 -0.243 0.008. Half their difference is 0.037 -0.066 0.080 0.006 0.236 -0.002 GPa. From the first points, with the atoms clamped, it is -0.103 0.118 0.018 -0.001 0.533 0.003 GPa. The atoms relaxed away from where the strain put them. Taking half the difference between the two signs, the root mean square and the largest shift of each element are, in mÅ: Li 28.2 and 43.6; Cr 15.6 and 18.7; As 4.8 and 5.2; Br 24.9 and 35.3.

Strain 6. Less the offset, the relaxed stress is -0.047 -0.018 -0.006 -0.020 -0.001 0.239 GPa, and the opposite strain's 0.016 -0.001 -0.005 0.013 -0.008 -0.225. Half their difference is -0.031 -0.008 -0.001 -0.017 0.004 0.232 GPa. From the first points, with the atoms clamped, it is -0.005 -0.001 0.000 0.126 0.003 0.450 GPa. The atoms relaxed away from where the strain put them. Taking half the difference between the two signs, the root mean square and the largest shift of each element are, in mÅ: Li 13.0 and 16.4; Cr 9.7 and 11.8; As 9.4 and 11.1; Br 16.9 and 32.3.

### Checks

The energies give a second estimate of each strain's stiffness, ε·Cε/|ε|², which owes nothing to the stresses. It can be much noisier, since the number of plane waves changes in steps with the cell, and so is only a check against gross errors. The sag is the work done on a cell, by the trapezoid rule, less its rise in energy, as a mean over the two signs. It is near zero if the response is linear, and large if the atoms or electrons fell into another state.

| strain | stiffness from the stresses (GPa) | from the energies (GPa) | mean sag (meV/atom) | largest shift of an atom (mÅ) | largest stress that the fit misses (GPa) |
| --- | --- | --- | --- | --- | --- |
| 1 | 65.2 | 65.2 | 0.000 | 28.7 | 0.005 |
| 2 | 33.4 | 33.8 | -0.003 | 34.3 | 0.005 |
| 3 | 47.6 | 48.5 | -0.007 | 31.2 | 0.004 |
| 4 | 10.2 | 10.1 | 0.002 | 34.3 | 0.003 |
| 5 | 15.7 | 15.7 | 0.001 | 48.7 | 0.003 |
| 6 | 15.5 | 15.1 | 0.005 | 32.4 | 0.003 |

To test the k-mesh, strain 1's relaxed cells were calculated again on a 6×5×4 mesh, without relaxing further. Less the offset, the stress came out, in GPa, as:

```
strain 1          0.6295 0.1818 0.1551 -0.0109 0.0246 -0.0155
strain 1 reversed -0.6737 -0.1918 -0.1713 0.0145 -0.0242 0.0229
```

Divided by the strain's smallest component, 1%, the change in half their difference moves a constant by at most 0.03 GPa.

To test the strain's size, strain 6 was repeated at half of it.

For ε₆ = 0.75%, the points were:

```
point 1
DAV:  24    -0.259291958940E+03   -0.51616E-06   -0.57421E-07  6384   0.132E-02
   1 F= -.25929196E+03 E0= -.25929196E+03  d E =-.103015E-25  mag=    12.0000
  in kB      -3.23356    -3.22211    -3.24156    -2.20924    -0.67580     0.02061
  largest force 40.4 meV/Å
point 2
DAV:   8    -0.259292809277E+03   -0.70496E-06   -0.21627E-06  7912   0.260E-02
   1 F= -.25929281E+03 E0= -.25929281E+03  d E =-.734827E-22  mag=    12.0000
  in kB      -3.07127    -3.13068    -3.21043    -0.93816     0.15151     0.06426
  largest force 20.4 meV/Å
point 3
DAV:  10    -0.259292939397E+03    0.23001E-06   -0.74106E-07  5440   0.149E-02
   1 F= -.25929294E+03 E0= -.25929294E+03  d E =-.638603E-15  mag=    12.0000
  in kB      -3.04140    -3.19204    -3.18075    -1.12032     0.21875     0.03382
  largest force 25.3 meV/Å
point 4
DAV:   7    -0.259293020625E+03   -0.63871E-06   -0.22158E-06  6936   0.229E-02
   1 F= -.25929302E+03 E0= -.25929302E+03  d E =-.244973E-74  mag=    12.0000
  in kB      -3.06423    -3.23069    -3.21193    -1.29090    -0.00855     0.06478
  largest force 9.5 meV/Å
point 5
DAV:  14    -0.259293030101E+03   -0.73975E-07   -0.12516E-07  4872   0.698E-03
   1 F= -.25929303E+03 E0= -.25929303E+03  d E =-.217670E-12  mag=    12.0000
  in kB      -3.07021    -3.20262    -3.18524    -1.17096     0.01021     0.01440
  largest force 15.0 meV/Å
point 6
DAV:  14    -0.259293056804E+03    0.67521E-08   -0.18031E-07  4824   0.761E-03
   1 F= -.25929306E+03 E0= -.25929306E+03  d E =-.559897E-12  mag=    12.0000
  in kB      -3.10770    -3.21303    -3.22544    -1.11700     0.13315     0.05060
  largest force 10.4 meV/Å
point 7
DAV:  14    -0.259293041218E+03   -0.58957E-07   -0.14966E-07  4992   0.767E-03
   1 F= -.25929304E+03 E0= -.25929304E+03  d E =-.103380E-11  mag=    12.0000
  in kB      -3.03372    -3.17434    -3.22476    -1.21285     0.10593     0.07461
  largest force 14.8 meV/Å
point 8
DAV:  14    -0.259293095565E+03   -0.35943E-08   -0.19897E-07  4808   0.797E-03
   1 F= -.25929310E+03 E0= -.25929310E+03  d E =-.194475E-11  mag=    12.0000
  in kB      -3.05387    -3.23576    -3.20910    -1.22157     0.05566     0.01349
  largest force 11.0 meV/Å
point 9
DAV:  14    -0.259293044270E+03   -0.14319E-07   -0.16136E-07  4824   0.745E-03
   1 F= -.25929304E+03 E0= -.25929304E+03  d E =-.212505E-11  mag=    12.0000
  in kB      -3.11649    -3.20730    -3.20635    -1.15592     0.03227     0.03424
  largest force 14.0 meV/Å
point 10
DAV:  14    -0.259293100502E+03   -0.38439E-07   -0.11078E-07  4632   0.608E-03
   1 F= -.25929310E+03 E0= -.25929310E+03  d E =-.331158E-11  mag=    12.0000
  in kB      -3.08074    -3.18717    -3.22880    -1.16074     0.09012     0.06159
  largest force 6.5 meV/Å
point 11
DAV:  14    -0.259293066954E+03   -0.31625E-07   -0.19865E-07  4728   0.719E-03
   1 F= -.25929307E+03 E0= -.25929307E+03  d E =-.303497E-11  mag=    12.0000
  in kB      -3.03806    -3.22683    -3.20333    -1.22394     0.10456    -0.02125
  largest force 14.9 meV/Å
point 12
DAV:  14    -0.259293121311E+03    0.63155E-08   -0.14760E-07  4520   0.614E-03
   1 F= -.25929312E+03 E0= -.25929312E+03  d E =-.364522E-11  mag=    12.0000
  in kB      -3.07284    -3.21842    -3.21004    -1.19376     0.05663     0.03133
  largest force 5.1 meV/Å
point 13
DAV:  14    -0.259293121271E+03   -0.23538E-08   -0.15249E-08  4404   0.218E-03
   1 F= -.25929312E+03 E0= -.25929312E+03  d E =-.390752E-11  mag=    12.0000
  in kB      -3.07212    -3.21575    -3.20854    -1.19282     0.05656     0.03238
  largest force 4.9 meV/Å
```

For ε₆ = −0.75%, the points were:

```
point 1
DAV:  24    -0.259291875191E+03   -0.50179E-06   -0.63356E-07  6376   0.145E-02
   1 F= -.25929188E+03 E0= -.25929188E+03  d E =-.289879E-12  mag=    12.0000
  in kB      -3.26862    -3.21896    -3.22761     2.29499     0.58630     0.04630
  largest force 39.2 meV/Å
point 2
DAV:  10    -0.259292918226E+03    0.62751E-07   -0.81851E-07  5992   0.185E-02
   1 F= -.25929292E+03 E0= -.25929292E+03  d E =-.132831E-13  mag=    12.0000
  in kB      -3.30644    -3.26072    -3.23270     0.98697    -0.17676     0.00430
  largest force 20.4 meV/Å
point 3
DAV:   8    -0.259292907765E+03    0.32848E-06   -0.12808E-06  6688   0.173E-02
   1 F= -.25929291E+03 E0= -.25929291E+03  d E =-.908053E-13  mag=    12.0000
  in kB      -3.42642    -3.26206    -3.25194     1.03053    -0.28626     0.04463
  largest force 19.6 meV/Å
point 4
DAV:   9    -0.259292981678E+03    0.96665E-06   -0.10987E-06  5472   0.172E-02
   1 F= -.25929298E+03 E0= -.25929298E+03  d E =-.227541E-12  mag=    12.0000
  in kB      -3.42656    -3.19968    -3.25270     1.16400     0.03142     0.08759
  largest force 22.2 meV/Å
point 5
DAV:  14    -0.259293043673E+03   -0.35761E-08   -0.14927E-07  4824   0.670E-03
   1 F= -.25929304E+03 E0= -.25929304E+03  d E =-.361685E-12  mag=    12.0000
  in kB      -3.40474    -3.27327    -3.22217     1.13163    -0.00681     0.06768
  largest force 6.2 meV/Å
point 6
DAV:  14    -0.259293086925E+03   -0.30406E-07   -0.21376E-07  4680   0.796E-03
   1 F= -.25929309E+03 E0= -.25929309E+03  d E =-.503726E-12  mag=    12.0000
  in kB      -3.37093    -3.27109    -3.22052     1.12262    -0.03282     0.03916
  largest force 5.1 meV/Å
point 7
DAV:  14    -0.259293098825E+03   -0.25495E-07   -0.10782E-07  4604   0.583E-03
   1 F= -.25929310E+03 E0= -.25929310E+03  d E =-.505134E-12  mag=    12.0000
  in kB      -3.35866    -3.26338    -3.20840     1.13807    -0.03141     0.01347
  largest force 4.9 meV/Å
point 8
DAV:  14    -0.259293107954E+03   -0.39690E-08   -0.12373E-07  4548   0.582E-03
   1 F= -.25929311E+03 E0= -.25929311E+03  d E =-.773698E-12  mag=    12.0000
  in kB      -3.36863    -3.25511    -3.21970     1.13361    -0.00111     0.03693
  largest force 3.4 meV/Å
point 9
DAV:  14    -0.259293121737E+03   -0.16080E-08   -0.79901E-08  4560   0.448E-03
   1 F= -.25929312E+03 E0= -.25929312E+03  d E =-.934365E-12  mag=    12.0000
  in kB      -3.36260    -3.24005    -3.21028     1.15643     0.01849     0.03484
  largest force 5.1 meV/Å
point 10
DAV:  14    -0.259293121790E+03   -0.59990E-08   -0.10362E-08  4476   0.178E-03
   1 F= -.25929312E+03 E0= -.25929312E+03  d E =-.104514E-11  mag=    12.0000
  in kB      -3.36339    -3.24097    -3.21062     1.15661     0.01871     0.03483
  largest force 4.6 meV/Å
```

Less the offset, the relaxed stress is -0.022 -0.008 -0.009 -0.006 -0.003 0.119 GPa, and the opposite strain's 0.007 -0.005 -0.008 -0.002 -0.003 -0.116. Half their difference is -0.015 -0.001 0.000 -0.002 0.000 0.117 GPa. Doubled, that is -0.029 -0.003 0.000 -0.004 0.000 0.235 GPa, against the whole strain's -0.031 -0.008 -0.001 -0.017 0.004 0.232. The difference has a part of 0.0029 GPa that is common to the three normal stresses, and at most 0.0130 GPa besides. The first is read as noise in the pressure, which any strain would have, and over a normal strain of 1% it is 0.29 GPa in a constant. The second holds noise as well as any curvature, and over the whole strain's smallest component, 1.5%, it is 0.86 GPa.

### The tensor

A least-squares fit of a tensor with the crystal's symmetry to all these stresses has 15 to spare. It leaves at most 0.53 GPa unexplained in a constant, and a standard deviation of 0.32 GPa. With the atoms relaxed it is, in GPa:

```
    65.2     18.2     16.5     -1.7      2.5     -2.0
    18.2     33.4     15.0     -0.7     -4.4     -0.5
    16.5     15.0     47.6     -2.0      5.4     -0.1
    -1.7     -0.7     -2.0     10.2      0.2     -0.9
     2.5     -4.4      5.4      0.2     15.7      0.1
    -2.0     -0.5     -0.1     -0.9      0.1     15.5
```

With the atoms clamped it is:

```
    83.4     24.3     28.5      0.3     -6.8     -0.3
    24.3     75.2     29.0      1.3      7.9      0.0
    28.5     29.0     76.1     -0.6      1.2      0.1
     0.3      1.3     -0.6     32.8     -0.1      8.4
    -6.8      7.9      1.2     -0.1     35.5      0.2
    -0.3      0.0      0.1      8.4      0.2     30.0
```

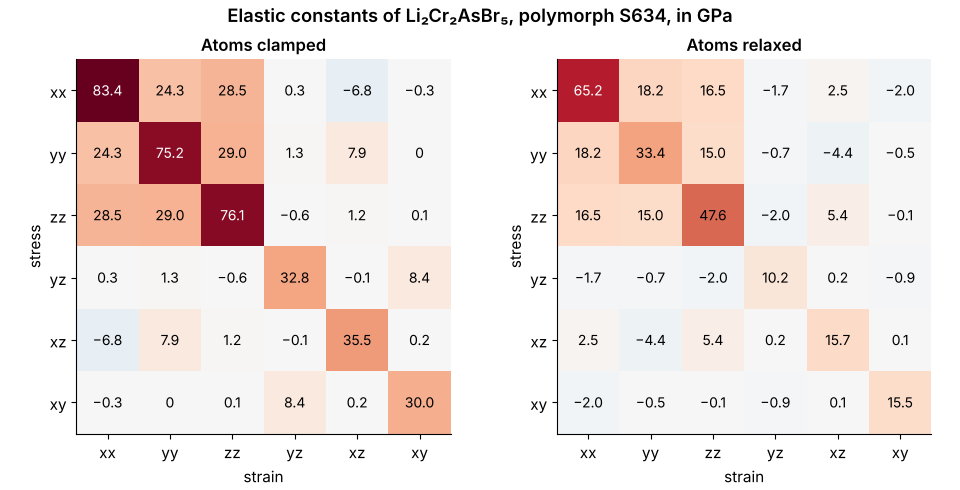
The elastic constants of polymorph S634 in GPa, with the atoms carried along by the strain (left) and after they relax (right). The atoms' own relaxation lowers the six diagonal constants by 22 to 69%.

The error bar of a constant is taken as the root of the summed squares of the fit's scatter, the change with the mesh and the change with the size of the strain, which is √(0.32² + 0.03² + 0.86²) = 0.92 GPa. A constant with an index of 1, 2 or 3 also has the noise in the pressure, which makes √(0.92² + 0.29²) = 0.97 GPa. It covers those alone, as far as the runs here test them. It leaves out the cutoff, the Fourier grids, the limit on forces, the stress left in the unstrained cell, the functional's error and the effect of temperature.

A crystal is mechanically stable if every strain costs energy, which needs all six eigenvalues to be positive in Kelvin's form, where each shear's row and column is multiplied by √2. They are 16.2, 20.2, 30.8, 35.4, 40.4 and 86.1 GPa. It is mechanically stable, since the tensor's least eigenvalue is 16.2 GPa, for a strain in the proportions ε₁ = −0.26, ε₂ = 1, ε₃ = −0.56, ε₄ = −0.51, ε₅ = 1.06, ε₆ = −0.08. This tests uniform strains only. The atoms relax within each strained cell's own size and symmetry, so an unstable vibration need not show.

### A polycrystal's moduli

The compliance is the tensor's inverse. In 1/TPa it is:

```
   19.07    -9.56    -2.98     2.17    -4.64     2.34
   -9.56    42.91   -12.25    -1.32    17.64    -0.11
   -2.98   -12.25    27.48     4.15   -12.42    -0.35
    2.17    -1.32     4.15    99.34    -3.47     6.04
   -4.64    17.64   -12.42    -3.47    73.48    -0.58
    2.34    -0.11    -0.35     6.04    -0.58    65.35
```

Voigt's bound gives every grain the same strain. With A = C₁₁ + C₂₂ + C₃₃ = 146.2, B = C₁₂ + C₁₃ + C₂₃ = 49.7 and D = C₄₄ + C₅₅ + C₆₆ = 41.4 GPa, the bulk modulus is (A + 2B)/9 = 27.3 GPa and the shear modulus (A − B + 3D)/15 = 14.7 GPa. Reuss's bound gives every grain the same stress. The same sums of the compliance are A′ = 89.45, B′ = -24.79 and D′ = 238.16 per TPa, so the bulk modulus is 1/(A′ + 2B′) = 25.1 GPa and the shear modulus 15/(4A′ − 4B′ + 3D′) = 12.8 GPa.

Hill's means of the two bounds are K = 26.2 GPa and G = 13.8 GPa. Young's modulus is then 9KG/(3K + G) = 35.1 GPa, and Poisson's ratio (3K − 2G)/(6K + 2G) = 0.276. The universal index of anisotropy comes from the ratios of the bounds, as 5 × 14.722/12.804 + 27.282/25.084 − 6 = 0.84, where an isotropic solid has 0.

Pugh's ratio K/G is 1.90. The larger it is, the more easily the crystal shears for its resistance to compression.

### How it depends on direction

Written with four indices, C_ijkl is the entry of Voigt's matrix, and S_ijkl is that of the compliance above, halved for each of its two pairs of indices that is a shear. Along a unit vector n, Young's modulus is 1/(S_ijkl n_i n_j n_k n_l), and the linear compressibility, by which a pressure shortens that direction, is S_ijkk n_i n_j. The shear modulus and Poisson's ratio also depend on a second direction at right angles, so the table has their ranges. The squares of the three sound speeds are the eigenvalues of C_ijkl n_j n_l over the density. The directions are those of the conventional cell.

| direction | Young's modulus (GPa) | linear compressibility (1/TPa) | shear modulus (GPa) | Poisson's ratio | sound speeds (km/s) |
| --- | --- | --- | --- | --- | --- |
| [1 0 0] | 52.4 | 6.52 | 13.6 to 15.3 | 0.15 to 0.51 | 1.92, 1.94, 3.97 |
| [0 1 0] | 23.3 | 21.11 | 10.0 to 15.5 | 0.05 to 0.46 | 1.56, 1.94, 2.84 |
| [0 0 1] | 40.2 | 13.53 | 10.7 to 13.8 | 0.11 to 0.35 | 1.61, 1.92, 3.53 |
| [1 1 0] | 32.7 | 16.25 | 10.6 to 13.7 | 0.14 to 0.33 | 1.62, 1.92, 3.31 |
| [1 −1 0] | 34.4 | 14.52 | 9.7 to 14.4 | 0.15 to 0.35 | 1.58, 1.93, 3.47 |
| [1 0 1] | 46.0 | 10.75 | 11.9 to 18.6 | 0.12 to 0.39 | 1.72, 2.16, 3.76 |
| [1 0 −1] | 27.0 | 12.86 | 10.5 to 18.6 | 0.15 to 0.50 | 1.62, 2.15, 3.11 |
| [0 1 1] | 25.8 | 19.35 | 11.0 to 17.1 | 0.16 to 0.34 | 1.74, 2.02, 2.96 |
| [0 1 −1] | 33.9 | 11.84 | 10.5 to 16.6 | 0.25 to 0.35 | 1.69, 2.01, 3.44 |
| [1 1 1] | 29.4 | 16.22 | 14.9 to 15.5 | 0.15 to 0.38 | 1.89, 2.01, 3.29 |
| [1 1 −1] | 32.5 | 12.05 | 8.2 to 18.0 | 0.16 to 0.45 | 1.42, 2.10, 3.23 |
| [1 −1 1] | 39.4 | 9.62 | 12.5 to 18.8 | 0.13 to 0.49 | 1.77, 2.17, 3.71 |
| [1 −1 −1] | 28.0 | 18.54 | 8.5 to 16.7 | 0.13 to 0.36 | 1.46, 2.05, 2.99 |

Over all directions, given as Cartesian unit vectors, Young's modulus runs from 23.0 GPa along (-0.13, 0.96, -0.24) to 55.7 GPa along (0.98, -0.12, 0.16), and the linear compressibility runs from 6.46 per TPa along (1.00, -0.06, -0.02) to 21.82 per TPa along (0.06, 0.97, 0.25). The shear modulus runs from 8.1 to 20.3 GPa, and Poisson's ratio from 0.04 to 0.62.

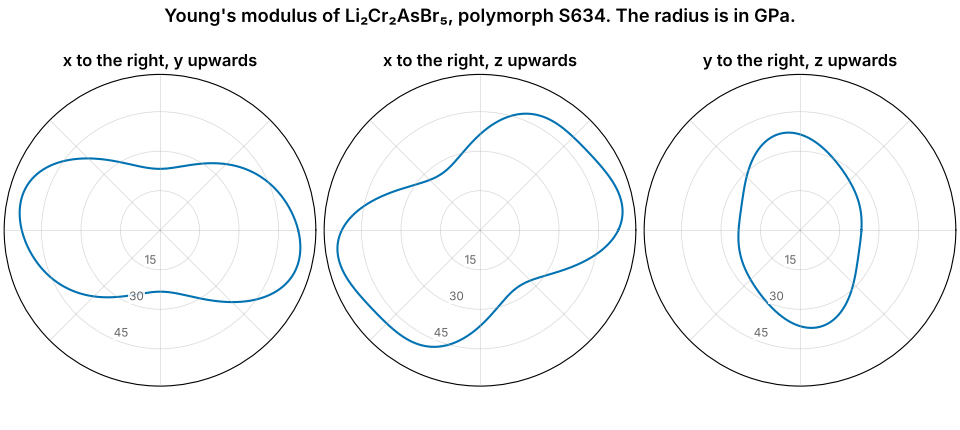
Young's modulus of polymorph S634 along each direction in the three Cartesian planes. An isotropic solid would give three equal circles. Over all directions, in these planes or not, it runs from 23.0 to 55.7 GPa.

### Sound and the Debye temperature

With the standard atomic masses, the cell's 1184.63 u in 474.46 Å³ make a density ρ of 4.146 g/cm³. In a polycrystal the longitudinal speed is √((K + 4G/3)/ρ) = 3.277 km/s and the transverse √(G/ρ) = 1.822 km/s. With these as v_l and v_t, Debye's mean speed is v = [(2/v_t³ + 1/v_l³)/3]^(−1/3) = 2.029 km/s. Averaging the single crystal's own 1/v³ over directions gives 1.996 km/s instead. With 20 atoms in the cell, Debye's wave number is k_D = (6π² N/V)^(1/3) = 1.3565 per Å, and the Debye temperature is ħ k_D v/k_B = 210 K. It governs the lattice's heat capacity at low temperatures, and ignores the optical branches.

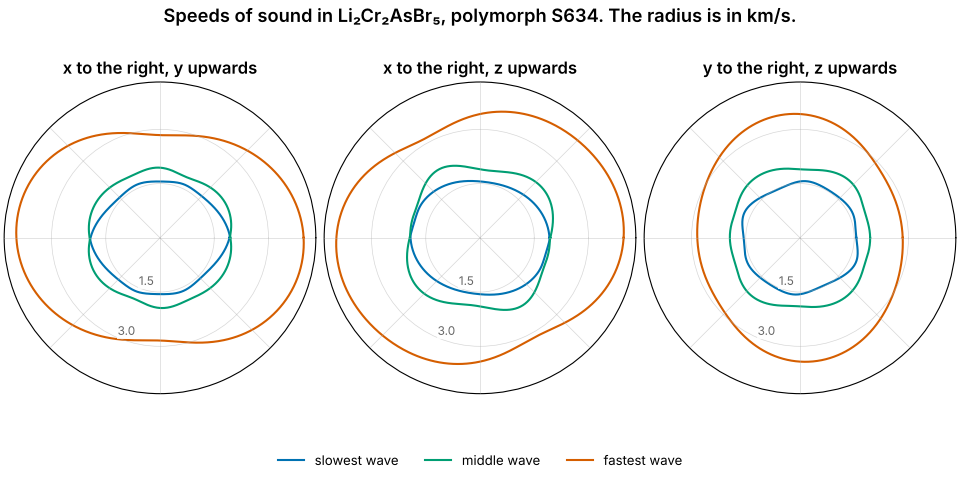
The phase speeds of the three sound waves of polymorph S634 along each direction in the three Cartesian planes. In these planes the slowest falls to 1.47 km/s, and the fastest reaches 3.99 km/s.

For error bars, the working above was repeated on 1,000 tensors. In each, every independent constant was shifted by a Gaussian draw with a standard deviation of 0.92 GPa. The noise in the pressure, 0.29 GPa, was drawn once for all the constants whose indices are both at most 3, and separately for each that has one such index. Half the range that holds the middle 68% of the results gives K = 26.2 ± 0.5 GPa, G = 13.8 ± 0.4 GPa, a Young's modulus of 35.1 ± 0.9 GPa, a Poisson's ratio of 0.276 ± 0.007, a longitudinal speed of 3.28 ± 0.03 km/s, a transverse speed of 1.82 ± 0.03 km/s and a Debye temperature of 210 ± 3 K. These leave out the uncertainty of Hill's mean itself, which the bounds put within ±1.1 GPa for K and ±1.0 GPa for G.

### Films

A film that is held to a substrate has an equal strain e in its plane and no stress on its faces. Its energy per volume is M e², where M is the plane's biaxial modulus, and its strain along the normal is proportional to e. The tensor gives these for the low-index planes:

| plane | biaxial modulus (GPa) | normal strain over e | energy at a misfit of 2% (meV/atom) |
| --- | --- | --- | --- |
| (1 0 0) | 44.3 | -0.66 | 2.6 |
| (0 1 0) | 51.3 | -1.01 | 3.0 |
| (0 0 1) | 56.1 | -0.70 | 3.3 |
| (1 1 0) | 50.1 | -0.66 | 3.0 |
| (1 0 1) | 46.3 | -0.53 | 2.7 |
| (1 0 −1) | 39.3 | -0.95 | 2.3 |
| (1 −1 0) | 51.4 | -0.57 | 3.0 |
| (0 1 1) | 57.0 | -0.99 | 3.4 |
| (0 1 −1) | 48.9 | -0.90 | 2.9 |
| (1 1 1) | 49.8 | -0.69 | 2.9 |
| (1 1 −1) | 45.5 | -0.83 | 2.7 |
| (1 −1 1) | 43.3 | -0.76 | 2.6 |
| (1 −1 −1) | 48.5 | -0.75 | 2.9 |

### How far to trust it

These are the constants of a perfect crystal at 0 K without vibrations. Warming usually softens a crystal, and pores soften a polycrystal much more. No error bar here covers the functional's own error. The cell has no centre of inversion, so a strain may polarise it. These constants are at zero electric field, and the sound speeds leave out the stiffening that such a polarisation would bring.

## Compression and biaxial strain of Li2Cr2AsBr5, polymorph S634

The elastic constants hold for small strains. These calculations go further, to see how the crystal stiffens under pressure, which of its bonds give way, and what it would cost to hold it to a substrate. They also follow its gap.

### The set-up

The settings and the unstrained structure are those of the elastic constants: VASP with plane waves up to 600 eV and r²SCAN+rVV10 with a Hubbard U of 2.1 eV on Cr's d shell (fitted to HSE06's moment), in a cell of 20 atoms with a 4×3×3 k-mesh. There is no spin–orbit coupling. The spins were started parallel, and some ended opposed. Normal stresses first have the finite basis's offset taken off, which the strained cells put at 0.329 GPa, with tension positive, times the unstrained volume over the cell's own. The unstrained cell keeps a stress of -0.005 -0.007 -0.006 0.005 -0.002 -0.005 GPa, with tension positive and in the order xx, yy, zz, yz, xz, xy. All pressures, stresses and energies here are counted from the unstrained cell's. A gap is the least over the k-mesh and the two k-points at which an earlier k-mesh had its band edges, so an edge that moved elsewhere, or to another k-point that was equivalent before the strain, would be missed. That earlier run had no U, so the true gap may be smaller even at rest. The k-points are in the calculated cell's reciprocal vectors. A relaxation starts from a guess in the open learned potential PET-OMat, as far as that stays near the start, and DFT takes it to forces under 10 meV/Å, or 20 after eight points. One that doesn't get there may end by repeating its best geometry. For each point the listings have VASP's last cycle, its energy in eV and its stress, and then the largest force. The stress is in kbar, in the order xx, yy, zz, xy, yz, zx, and is positive in compression, so a tenth of the mean of the first three is a pressure in GPa. The unstrained cell's last point was:

```
DAV:  14    -0.259294404286E+03   -0.75306E-09   -0.15417E-08  4332   0.237E-03
   1 F= -.25929440E+03 E0= -.25929440E+03  d E =-.108715E-11  mag=    12.0000
  in kB      -3.24819    -3.22350    -3.23101     0.04512    -0.04716     0.02404
```

The levels, in eV, are:

```
on the mesh  k = 0.0000 0.0000 0.0000  spin 2  highest filled 1.8097  lowest empty 4.8595
on the mesh  k = 0.0000 0.0000 0.0000  spin 1  highest filled 1.5680  lowest empty 2.8920
at an edge   k = -0.5000 0.0000 -0.5000  spin 1  highest filled 1.5483  lowest empty 3.0108
at an edge   k = 0.0000 0.2500 0.0000  spin 1  highest filled 1.4747  lowest empty 2.9112
at an edge   k = -0.5000 0.0000 -0.5000  spin 2  highest filled 1.4984  lowest empty 4.5890
at an edge   k = 0.0000 0.2500 0.0000  spin 2  highest filled 1.7936  lowest empty 4.9132
```

The gap is 2.8920 − 1.8097 = 1.0823 eV.

### Under pressure

At each pressure the cell and the atoms relax to the least enthalpy, E + PV. The cell keeps its atoms and whatever symmetry it has, so a transition that needs a larger or less symmetric one would not show. Space groups are those found within 0.01 Å.

At a target of -0.75 GPa the points were:

```
point 1
DAV:  24    -0.259256385298E+03   -0.44661E-06   -0.60273E-07  6432   0.121E-02
   1 F= -.25925639E+03 E0= -.25925639E+03  d E =-.254175E-15  mag=    12.0000
  in kB     -10.55769   -10.23406   -10.52626    -0.05463     0.03426     0.37042
  largest force 28.6 meV/Å
point 2
DAV:  12    -0.259255644128E+03   -0.81527E-06   -0.11024E-06  5600   0.181E-02
   1 F= -.25925564E+03 E0= -.25925564E+03  d E =-.130600E-68  mag=    12.0000
  in kB     -10.54416   -10.60716   -10.54453     0.08198    -0.04393    -0.05001
  largest force 17.5 meV/Å
point 3
DAV:   9    -0.259255801593E+03    0.81913E-07   -0.62559E-06  8432   0.208E-02
   1 F= -.25925580E+03 E0= -.25925580E+03  d E =-.315347E-12  mag=    12.0000
  in kB     -10.61193   -10.62466   -10.60639     0.05833    -0.07565    -0.06064
  largest force 19.9 meV/Å
point 4
DAV:  10    -0.259254536776E+03   -0.33275E-06   -0.13512E-06  6632   0.202E-02
   1 F= -.25925454E+03 E0= -.25925454E+03  d E =-.433711E-57  mag=    12.0000
  in kB     -10.68396   -10.60870   -10.69367     0.00112    -0.07352     0.03970
  largest force 32.1 meV/Å
point 5
DAV:  10    -0.259255702067E+03   -0.51550E-06   -0.95875E-07  5904   0.191E-02
   1 F= -.25925570E+03 E0= -.25925570E+03  d E =-.522400E-53  mag=    12.0000
  in kB     -10.73243   -10.63856   -10.72120     0.06048    -0.07780     0.07608
  largest force 10.8 meV/Å
point 6
DAV:  10    -0.259257200797E+03    0.51702E-06   -0.99728E-07  5688   0.203E-02
   1 F= -.25925720E+03 E0= -.25925720E+03  d E =-.300557E-50  mag=    12.0000
  in kB     -10.68674   -10.62307   -10.64948     0.04882    -0.04857     0.07419
  largest force 14.4 meV/Å
point 7
DAV:   8    -0.259256461482E+03    0.22828E-06   -0.83567E-06  9864   0.355E-02
   1 F= -.25925646E+03 E0= -.25925646E+03  d E =-.365999E-49  mag=    12.0000
  in kB     -10.56966   -10.55043   -10.59721     0.05715    -0.07750     0.04244
  largest force 6.0 meV/Å
point 8
DAV:   9    -0.259256828745E+03   -0.54017E-06   -0.10024E-06  5896   0.153E-02
   1 F= -.25925683E+03 E0= -.25925683E+03  d E =-.125847E-47  mag=    12.0000
  in kB     -10.58853   -10.62175   -10.62225     0.05668    -0.09779     0.00730
  largest force 10.1 meV/Å
point 9
DAV:   7    -0.259256431633E+03    0.44331E-06   -0.17729E-06  6336   0.178E-02
   1 F= -.25925643E+03 E0= -.25925643E+03  d E =-.540141E-47  mag=    12.0000
  in kB     -10.71501   -10.69390   -10.69857     0.03284    -0.07315     0.01496
  largest force 4.7 meV/Å
```

The last point's cell, positions and forces are:

```
  volume of cell :      490.23
      direct lattice vectors                 reciprocal lattice vectors
     6.434758105  0.003347937 -0.014722975     0.155287441 -0.000706512 -0.051976148
     0.044318415  8.114819058  0.022103920    -0.000135965  0.123317562 -0.031382548
     3.153055807  2.392526566  9.387760248     0.000243860 -0.000291465  0.106514057

 POSITION                                       TOTAL-FORCE (eV/Angst)
 -----------------------------------------------------------------------------------
      3.32932      5.32312      5.24420        -0.000399     -0.000746      0.000773
      6.60966      7.28889      7.33241         0.000065     -0.003739      0.000426
      1.55434      1.13732      4.17471        -0.000536     -0.000148      0.000680
      5.86569      4.90715      3.28669         0.003516      0.003045     -0.000620
      2.64564      7.01151      1.15048         0.000063      0.000919      0.000445
      5.78744      0.90772      1.05100        -0.000888      0.000704     -0.001495
      3.48447      9.37325      7.63028         0.000290     -0.000126      0.000504
      6.62497      3.22307      7.55195        -0.000757     -0.001356     -0.000973
      4.59052      2.99939      9.02885        -0.000387     -0.000028     -0.000393
      7.84655      9.63659      9.05672        -0.000116      0.000157     -0.000234
      4.62445      7.60312      9.07974        -0.000738      0.000946     -0.000249
      7.78641      5.01857      8.93904         0.000787     -0.001071      0.000554
      6.83542      2.75069      2.57772         0.000662     -0.001110     -0.000571
      3.46639      5.05437      2.75592         0.000089     -0.000108      0.000888
      5.74997      5.21069      5.90882        -0.000507      0.000317      0.000854
      2.38366      7.49719      6.02782        -0.000360      0.001114     -0.000584
      6.92275      7.22843      2.63370         0.000413      0.000119     -0.000044
      3.66996      0.72191      2.56809        -0.000242     -0.000430     -0.000497
      5.60085      9.48370      6.09338        -0.000417      0.001067      0.000685
      2.33761      3.02051      6.01120        -0.000536      0.000474     -0.000149
 -----------------------------------------------------------------------------------
    total drift:                               -0.008592      0.003374      0.008661
```

The levels, in eV, are:

```
on the mesh  k = 0.0000 0.0000 0.0000  spin 2  highest filled 1.5684  lowest empty 4.6533
on the mesh  k = 0.0000 0.0000 0.0000  spin 1  highest filled 1.3135  lowest empty 2.6369
at an edge   k = -0.5000 0.0000 -0.5000  spin 1  highest filled 1.2862  lowest empty 2.7652
at an edge   k = 0.0000 0.2500 0.0000  spin 1  highest filled 1.2220  lowest empty 2.6549
at an edge   k = -0.5000 0.0000 -0.5000  spin 2  highest filled 1.2494  lowest empty 4.3944
at an edge   k = 0.0000 0.2500 0.0000  spin 2  highest filled 1.5542  lowest empty 4.6988
```

The gap is 2.6369 − 1.5684 = 1.0685 eV.

At a target of 0.75 GPa the points were:

```
point 1
DAV:  23    -0.259263401374E+03   -0.95548E-06   -0.16092E-06  6880   0.170E-02
   1 F= -.25926340E+03 E0= -.25926340E+03  d E =-.690673E-27  mag=    12.0000
  in kB       4.36062     4.16478     4.28818     0.06259    -0.11009    -0.18466
  largest force 22.7 meV/Å
point 2
DAV:  10    -0.259265120701E+03   -0.97869E-07   -0.15505E-06  6000   0.213E-02
   1 F= -.25926512E+03 E0= -.25926512E+03  d E =-.323434E-17  mag=    12.0000
  in kB       4.10343     4.14246     4.13854     0.04081    -0.05573     0.10179
  largest force 12.2 meV/Å
point 3
DAV:   9    -0.259264814220E+03   -0.66825E-06   -0.16517E-06  5912   0.185E-02
   1 F= -.25926481E+03 E0= -.25926481E+03  d E =-.771057E-16  mag=    12.0000
  in kB       4.00460     4.10549     4.02169     0.04881    -0.00444     0.10524
  largest force 23.8 meV/Å
point 4
DAV:  10    -0.259264781854E+03   -0.67099E-07   -0.56223E-07  5472   0.149E-02
   1 F= -.25926478E+03 E0= -.25926478E+03  d E =-.915703E-15  mag=    12.0000
  in kB       4.13611     4.10228     4.15594     0.02622    -0.06221     0.01887
  largest force 7.7 meV/Å
point 5
DAV:  10    -0.259264078849E+03   -0.15640E-06   -0.44194E-07  5416   0.138E-02
   1 F= -.25926408E+03 E0= -.25926408E+03  d E =-.471709E-14  mag=    12.0000
  in kB       4.17283     4.10621     4.18645     0.01219    -0.05209    -0.01147
  largest force 6.3 meV/Å
```

The last point's cell, positions and forces are:

```
  volume of cell :      461.52
      direct lattice vectors                 reciprocal lattice vectors
     6.373432477 -0.003599758 -0.016156637     0.156766785 -0.000775334 -0.052900412
     0.035266654  7.855989312 -0.010630847    -0.000007852  0.127248893 -0.031449065
     3.117989274  2.275567012  9.206598077     0.000275101  0.000145573  0.108488604

 POSITION                                       TOTAL-FORCE (eV/Angst)
 -----------------------------------------------------------------------------------
      3.31005      5.09206      5.07942         0.002672      0.000049      0.002823
      6.58668      7.05057      7.23980         0.005931      0.002058      0.000796
      1.50665      1.08781      4.12042        -0.000259     -0.004431      0.000608
      5.78075      4.76191      3.23562         0.002666     -0.000376     -0.004184
      2.60190      6.75619      1.11035        -0.004341      0.004261      0.001191
      5.72391      0.89615      1.04118        -0.003172      0.000321      0.002019
      3.44410      9.00749      7.43244        -0.001717      0.001289     -0.001871
      6.55584      3.10871      7.38558        -0.000878     -0.001184     -0.005268
      4.53958      2.88879      8.85270        -0.000745     -0.002759      0.001660
      7.75128      9.25866      8.84275         0.001139     -0.000030      0.000218
      4.54312      7.23644      8.87707         0.000106      0.000579      0.000949
      7.70415      4.90120      8.77282        -0.000939      0.000580     -0.001600
      6.80715      2.70027      2.52510        -0.000722      0.000241     -0.000044
      3.43501      4.79352      2.64240        -0.000829      0.000323      0.001033
      5.67597      5.05462      5.77713         0.001256     -0.000866     -0.000418
      2.34653      7.18407      5.84964         0.000309     -0.001845      0.000613
      6.83753      6.97161      2.58455         0.000050      0.000147     -0.000270
      3.63333      0.71536      2.56513         0.000216      0.000474      0.000323
      5.54103      9.12231      5.88760        -0.000779      0.001089      0.000477
      2.31971      2.91511      5.86869         0.000035      0.000079      0.000946
 -----------------------------------------------------------------------------------
    total drift:                               -0.018940      0.012923     -0.012647
```

The levels, in eV, are:

```
on the mesh  k = 0.0000 0.0000 0.0000  spin 2  highest filled 2.0191  lowest empty 5.0334
on the mesh  k = 0.0000 0.0000 0.0000  spin 1  highest filled 1.7933  lowest empty 3.1189
at an edge   k = -0.5000 0.0000 -0.5000  spin 1  highest filled 1.7795  lowest empty 3.2306
at an edge   k = 0.0000 0.2500 0.0000  spin 1  highest filled 1.7011  lowest empty 3.1389
at an edge   k = -0.5000 0.0000 -0.5000  spin 2  highest filled 1.7178  lowest empty 4.7603
at an edge   k = 0.0000 0.2500 0.0000  spin 2  highest filled 2.0013  lowest empty 5.1018
```

The gap is 3.1189 − 2.0191 = 1.0998 eV.

At a target of 1.50 GPa the points were:

```
point 1
DAV:  21    -0.259184693037E+03   -0.98260E-06   -0.17542E-06  7608   0.189E-02
   1 F= -.25918469E+03 E0= -.25918469E+03  d E =-.394428E-11  mag=    12.0000
  in kB      12.13049    11.71377    11.89299     0.10127    -0.13045    -0.30340
  largest force 44.3 meV/Å
point 2
DAV:  10    -0.259189777046E+03   -0.73124E-06   -0.24766E-06  7024   0.272E-02
   1 F= -.25918978E+03 E0= -.25918978E+03  d E =-.377463E-39  mag=    12.0000
  in kB      11.40174    11.49879    11.53612     0.03631    -0.04278     0.16868
  largest force 29.0 meV/Å
point 3
DAV:   8    -0.259189671595E+03   -0.44785E-06   -0.64051E-06  9632   0.350E-02
   1 F= -.25918967E+03 E0= -.25918967E+03  d E =-.215933E-37  mag=    12.0000
  in kB      11.32283    11.49574    11.29446     0.05576    -0.02928     0.13351
  largest force 17.3 meV/Å
point 4
DAV:  10    -0.259187610595E+03    0.56939E-06   -0.73661E-07  5488   0.181E-02
   1 F= -.25918761E+03 E0= -.25918761E+03  d E =-.109930E-34  mag=    12.0000
  in kB      11.63008    11.55317    11.61086     0.04996    -0.06786    -0.07853
  largest force 14.2 meV/Å
point 5
DAV:  10    -0.259186370000E+03   -0.67571E-06   -0.90310E-07  5448   0.201E-02
   1 F= -.25918637E+03 E0= -.25918637E+03  d E =-.100040E-31  mag=    12.0000
  in kB      11.66044    11.61635    11.63149     0.05114    -0.05596    -0.02780
  largest force 16.9 meV/Å
point 6
DAV:  10    -0.259187766635E+03    0.49003E-06   -0.68781E-07  5384   0.176E-02
   1 F= -.25918777E+03 E0= -.25918777E+03  d E =-.194995E-29  mag=    12.0000
  in kB      11.62629    11.62884    11.63295     0.04153    -0.04768     0.02988
  largest force 8.0 meV/Å
point 7
DAV:   7    -0.259188101010E+03    0.55668E-06   -0.22665E-06  6424   0.201E-02
   1 F= -.25918810E+03 E0= -.25918810E+03  d E =-.950192E-28  mag=    12.0000
  in kB      11.45005    11.50451    11.46743     0.04311    -0.01190     0.07141
  largest force 9.7 meV/Å
```

The last point's cell, positions and forces are:

```
  volume of cell :      450.74
      direct lattice vectors                 reciprocal lattice vectors
     6.347113589 -0.006728430 -0.017551851     0.157403945 -0.000760086 -0.053223237
     0.031152768  7.756835799 -0.018643942     0.000049395  0.128842567 -0.031528947
     3.101731981  2.235751257  9.141223114     0.000302328  0.000261321  0.109228054

 POSITION                                       TOTAL-FORCE (eV/Angst)
 -----------------------------------------------------------------------------------
      3.30926      5.02026      5.00990        -0.001975     -0.006767      0.006656
      6.56796      6.96432      7.21662        -0.001303      0.001961     -0.001948
      1.47671      1.05393      4.10241        -0.001774      0.001128     -0.006102
      5.75391      4.70256      3.23116         0.002257     -0.000546     -0.001014
      2.58251      6.65943      1.09634         0.000691     -0.000202     -0.000596
      5.69578      0.88976      1.03803         0.003480      0.002691     -0.001077
      3.42404      8.87629      7.36187        -0.002571     -0.001970      0.002406
      6.52686      3.06886      7.32353        -0.002914      0.000261      0.002561
      4.51593      2.85255      8.78786         0.001681      0.003075     -0.000164
      7.70976      9.11998      8.76762         0.000634     -0.002185     -0.000642
      4.50581      7.10366      8.80569        -0.000393     -0.000002     -0.001031
      7.66979      4.85719      8.71220         0.000756     -0.000475      0.001386
      6.79268      2.67590      2.50922        -0.000517      0.001234     -0.000772
      3.43022      4.69730      2.59819         0.000339     -0.000619     -0.001239
      5.64429      5.00238      5.73489        -0.000184      0.000380      0.000605
      2.32424      7.06724      5.79365         0.000458      0.001928      0.000190
      6.80071      6.86886      2.56555         0.000701     -0.000464     -0.000070
      3.61540      0.71151      2.56316        -0.000576     -0.000277      0.000838
      5.51244      8.99010      5.81557         0.000251      0.000512     -0.000133
      2.30991      2.88191      5.81457         0.000957      0.000337      0.000148
 -----------------------------------------------------------------------------------
    total drift:                                0.001601      0.013752      0.000185
```

The levels, in eV, are:

```
on the mesh  k = 0.0000 0.0000 0.0000  spin 2  highest filled 2.2082  lowest empty 5.1846
on the mesh  k = 0.0000 0.0000 0.0000  spin 1  highest filled 1.9934  lowest empty 3.3214
at an edge   k = -0.5000 0.0000 -0.5000  spin 1  highest filled 1.9832  lowest empty 3.4265
at an edge   k = 0.0000 0.2500 0.0000  spin 1  highest filled 1.8956  lowest empty 3.3417
at an edge   k = -0.5000 0.0000 -0.5000  spin 2  highest filled 1.9145  lowest empty 4.9085
at an edge   k = 0.0000 0.2500 0.0000  spin 2  highest filled 2.1883  lowest empty 5.2668
```

The gap is 3.3214 − 2.2082 = 1.1132 eV.

At a target of 3.00 GPa the points were:

```
point 1
DAV:  22    -0.258926968160E+03   -0.20797E-06   -0.98774E-07  6544   0.175E-02
   1 F= -.25892697E+03 E0= -.25892697E+03  d E =-.133404E-15  mag=    12.0000
  in kB      28.11983    26.86687    27.68633     0.08053    -0.12508    -0.72358
  largest force 74.8 meV/Å
point 2
DAV:  13    -0.258948673994E+03   -0.50782E-06   -0.53459E-07  5472   0.144E-02
   1 F= -.25894867E+03 E0= -.25894867E+03  d E =-.355859E-53  mag=    12.0000
  in kB      25.89448    26.41507    26.01365     0.02949    -0.04205     0.32317
  largest force 26.5 meV/Å
point 3
DAV:  10    -0.258946014670E+03   -0.67943E-07   -0.96077E-07  5472   0.202E-02
   1 F= -.25894601E+03 E0= -.25894601E+03  d E =-.518099E-42  mag=    12.0000
  in kB      26.24969    26.41174    26.29746     0.05841    -0.04812     0.07260
  largest force 16.7 meV/Å
point 4
DAV:  10    -0.258942132257E+03    0.68239E-06   -0.86161E-07  5472   0.175E-02
   1 F= -.25894213E+03 E0= -.25894213E+03  d E =-.915132E-40  mag=    12.0000
  in kB      26.56305    26.44535    26.49872     0.04886    -0.04884    -0.08721
  largest force 9.0 meV/Å
```

The last point's cell, positions and forces are:

```
  volume of cell :      433.25
      direct lattice vectors                 reciprocal lattice vectors
     6.297810476 -0.008697611 -0.017365767     0.158635634 -0.000809771 -0.053887575
     0.028312285  7.608072274 -0.030980343     0.000093919  0.131309883 -0.031705952
     3.076807092  2.176935629  9.024871181     0.000305571  0.000449199  0.110592375

 POSITION                                       TOTAL-FORCE (eV/Angst)
 -----------------------------------------------------------------------------------
      3.29385      4.89608      4.91000        -0.001100      0.002092      0.000459
      6.52426      6.83721      7.14072        -0.000617      0.006015      0.000897
      1.45078      1.02107      4.06334         0.006689      0.002031     -0.001837
      5.69777      4.61625      3.19793        -0.001713     -0.002509     -0.002067
      2.55441      6.51753      1.07878        -0.006264      0.001626      0.000120
      5.64769      0.88483      1.03380        -0.003683     -0.004682      0.002639
      3.39786      8.67720      7.24720         0.006822      0.004240     -0.004094
      6.47636      3.01022      7.22060         0.005224     -0.003584     -0.004087
      4.47975      2.80297      8.67615        -0.001818     -0.007863      0.001095
      7.64467      8.91302      8.64377         0.001892      0.006707      0.002183
      4.45597      6.90565      8.68388        -0.001373      0.000991      0.000383
      7.61352      4.79281      8.60480        -0.001203     -0.001497     -0.001955
      6.76264      2.64397      2.48277         0.002212      0.000970      0.000439
      3.41172      4.55510      2.53324         0.000931     -0.000625      0.001752
      5.59039      4.92067      5.65617        -0.001583      0.000251      0.002497
      2.29641      6.89421      5.69660        -0.002551     -0.002070     -0.000836
      6.73948      6.72431      2.53949         0.001624     -0.001152      0.000108
      3.58613      0.70739      2.56225        -0.000238     -0.001723      0.000235
      5.46772      8.79627      5.69432        -0.004696     -0.000489      0.003479
      2.29534      2.82484      5.72674         0.001447      0.001271     -0.001408
 -----------------------------------------------------------------------------------
    total drift:                                0.025836      0.010590     -0.012376
```

The levels, in eV, are:

```
on the mesh  k = 0.0000 0.0000 0.0000  spin 2  highest filled 2.5344  lowest empty 5.4496
on the mesh  k = 0.0000 0.0000 0.0000  spin 1  highest filled 2.3454  lowest empty 3.6848
at an edge   k = -0.5000 0.0000 -0.5000  spin 1  highest filled 2.3417  lowest empty 3.7784
at an edge   k = 0.0000 0.2500 0.0000  spin 1  highest filled 2.2481  lowest empty 3.7041
at an edge   k = -0.5000 0.0000 -0.5000  spin 2  highest filled 2.2546  lowest empty 5.1685
at an edge   k = 0.0000 0.2500 0.0000  spin 2  highest filled 2.5117  lowest empty 5.5525
```

The gap is 3.6848 − 2.5344 = 1.1504 eV.

At a target of 5.00 GPa the points were:

```
point 1
DAV:  22    -0.258468396561E+03    0.81049E-06   -0.88582E-07  6480   0.155E-02
   1 F= -.25846840E+03 E0= -.25846840E+03  d E =-.396884E-26  mag=    12.0000
  in kB      49.41095    46.15766    48.81803     0.15626    -0.08397    -1.15203
  largest force 113.7 meV/Å
point 2
DAV:  10    -0.258509621253E+03   -0.68439E-06   -0.43520E-06  8248   0.331E-02
   1 F= -.25850962E+03 E0= -.25850962E+03  d E =-.111639E-20  mag=    12.0000
  in kB      46.03039    46.17991    46.00007     0.06561    -0.04098     0.34001
  largest force 37.1 meV/Å
point 3
DAV:  10    -0.258506785898E+03    0.16415E-06   -0.92618E-07  5664   0.186E-02
   1 F= -.25850679E+03 E0= -.25850679E+03  d E =-.602422E-19  mag=    12.0000
  in kB      45.89610    45.92170    45.98954     0.07359    -0.03416     0.05438
  largest force 20.0 meV/Å
point 4
DAV:  10    -0.258499616793E+03    0.21211E-06   -0.10555E-06  5472   0.204E-02
   1 F= -.25849962E+03 E0= -.25849962E+03  d E =-.717914E-17  mag=    12.0000
  in kB      46.27310    46.13307    46.28753     0.03571    -0.05660    -0.07303
  largest force 13.2 meV/Å
point 5
DAV:  10    -0.258496711132E+03    0.55355E-07   -0.46921E-07  5432   0.139E-02
   1 F= -.25849671E+03 E0= -.25849671E+03  d E =-.355452E-13  mag=    12.0000
  in kB      46.33914    46.31047    46.37145     0.05155    -0.05635     0.01193
  largest force 5.2 meV/Å
```

The last point's cell, positions and forces are:

```
  volume of cell :      415.40
      direct lattice vectors                 reciprocal lattice vectors
     6.244137889 -0.010186069 -0.020644115     0.159968706 -0.000805339 -0.054501795
     0.025966519  7.453134977 -0.033915708     0.000112633  0.134025436 -0.032062125
     3.045068552  2.128010610  8.906163588     0.000371230  0.000508518  0.112033362

 POSITION                                       TOTAL-FORCE (eV/Angst)
 -----------------------------------------------------------------------------------
      3.26867      4.79061      4.80916         0.002064     -0.001058      0.001144
      6.45632      6.71888      7.04818         0.000173     -0.002339      0.000026
      1.43036      0.99023      4.02116        -0.003252     -0.000179      0.003500
      5.63059      4.51255      3.17746         0.001390      0.003477     -0.000862
      2.52536      6.37047      1.06670         0.004689      0.001594      0.000631
      5.59706      0.87564      1.02921         0.002414      0.000358     -0.002760
      3.36848      8.48788      7.13883        -0.003573     -0.000889      0.003724
      6.42153      2.95858      7.11593        -0.002958     -0.001541     -0.001316
      4.43831      2.76427      8.56309        -0.000731     -0.001589     -0.000057
      7.57415      8.70921      8.52589         0.000991     -0.000469     -0.000407
      4.40297      6.71603      8.56377         0.001732     -0.000590      0.000457
      7.55240      4.73230      8.49242        -0.002103      0.002600     -0.001904
      6.73114      2.60873      2.45280        -0.001631      0.000141      0.000339
      3.39260      4.41123      2.47439         0.000072      0.001223     -0.000348
      5.52109      4.84617      5.58366         0.000573     -0.000862     -0.000282
      2.25777      6.72829      5.61284        -0.000108     -0.000250      0.000133
      6.67658      6.56836      2.51693        -0.000256      0.001100     -0.000300
      3.55677      0.69732      2.55987         0.000324      0.001741     -0.000354
      5.41345      8.61249      5.57703         0.000243     -0.001552     -0.000986
      2.27451      2.77915      5.63795        -0.000053     -0.000919     -0.000380
 -----------------------------------------------------------------------------------
    total drift:                                0.010154     -0.023548     -0.012424
```

The levels, in eV, are:

```
on the mesh  k = 0.0000 0.0000 0.0000  spin 2  highest filled 2.9021  lowest empty 5.7499
on the mesh  k = 0.0000 0.0000 0.0000  spin 1  highest filled 2.7454  lowest empty 4.0998
at an edge   k = -0.5000 0.0000 -0.5000  spin 1  highest filled 2.7452  lowest empty 4.1798
at an edge   k = 0.0000 0.2500 0.0000  spin 1  highest filled 2.6413  lowest empty 4.1161
at an edge   k = -0.5000 0.0000 -0.5000  spin 2  highest filled 2.6405  lowest empty 5.4568
at an edge   k = 0.0000 0.2500 0.0000  spin 2  highest filled 2.8764  lowest empty 5.8723
```

The gap is 4.0998 − 2.9021 = 1.1977 eV.

Together, the points are:

| pressure (GPa) | volume (Å³/atom) | energy (meV/atom) | a, b, c (Å) | space group | gap (eV) | cell's moment (μB) | largest atom's moment (μB) | Cr–As (Å) | Cr–Br (Å) | Li–As (Å) | Li–Br (Å) |
| --- | --- | --- | --- | --- | --- | --- | --- | --- | --- | --- | --- |
| -0.757 | 24.512 | 1.90 | 6.4348, 8.1150, 10.1880 | P1 | 1.069 | 12.00 | 3.19 | 2.5370 | 2.6175 | 3.1646 | 2.6328 |
| 0.000 | 23.723 | 0.00 | 6.4017, 7.9721, 10.0755 | P1 | 1.082 | 12.00 | 3.17 | 2.5280 | 2.6058 | 3.0597 | 2.5981 |
| 0.748 | 23.076 | 1.52 | 6.3735, 7.8561, 9.9831 | P1 | 1.100 | 12.00 | 3.15 | 2.5201 | 2.5954 | 2.9667 | 2.5720 |
| 1.488 | 22.537 | 5.32 | 6.3471, 7.7569, 9.9086 | P1 | 1.113 | 12.00 | 3.14 | 2.5130 | 2.5861 | 2.8907 | 2.5498 |
| 3.005 | 21.663 | 17.61 | 6.2978, 7.6082, 9.7803 | P1 | 1.150 | 12.00 | 3.10 | 2.4993 | 2.5695 | 2.7970 | 2.5131 |
| 5.004 | 20.770 | 39.88 | 6.2442, 7.4533, 9.6499 | P1 | 1.198 | 12.00 | 3.07 | 2.4839 | 2.5506 | 2.7193 | 2.4748 |

By 5.00 GPa the crystal's lengths have changed by -4.33% on average, and its mean bond lengths by -1.75% for Cr–As, -2.12% for Cr–Br, -11.13% for Li–As and -4.75% for Li–Br. The columns of bonds follow the same pairs of atoms at every pressure, those that at rest are within 1.2 times an atom's nearest distance and under 1 Å longer than the sum of the covalent radii, or else under 1.1 times that sum, counting only a cation's distances to anions.

The Birch–Murnaghan equation of third order is P = (3K/2)(x⁷ − x⁵)[1 + (3/4)(K′ − 4)(x² − 1)], with x = (V₀/V)^(1/3). With V₀ held at 23.723 Å³/atom, a fit to 6 points gives K = 25.0 ± 0.2 GPa and K′ = 6.19 ± 0.16, where the error bars are the standard errors of the fit. It returns the pressures -0.740 0.000 0.753 1.503 3.006 5.001 GPa, and misses none by more than 0.018. The same equation fitted to the energies, with V₀ free, gives V₀ = 23.727 Å³/atom, K = 25.3 GPa and K′ = 6.10. A single crystal under pressure has the same stress everywhere, so K should equal Reuss's bound from the elastic tensor, which is 25.1 GPa.

The parabola through the three points nearest to zero pressure gives the gap a slope of +20.8 ± 1.0 meV/GPa. Against the logarithm of the volume the slope, which is the gap's deformation potential, is -0.54 ± 0.04 eV. The error bar is the largest change as further points join the fit.

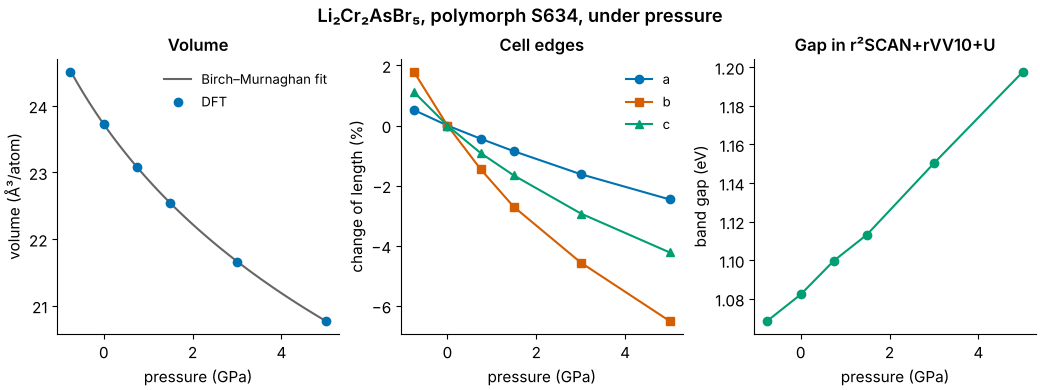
The volume of polymorph S634 against pressure (left), and the change in its cell's edges (middle) and its gap in DFT (right). That is the conventional P1 cell of these runs, whose a, b and c at rest are 6.40, 7.97 and 10.08 Å. At 5.00 GPa the volume is 12.4% smaller than at rest.

### As a strained film

The (0 0 1) planes are the lattice's most widely spaced, with the normal (0.00, 0.00, 1.00), and are the one orientation tried for a film. That plane is stretched or squeezed equally in all directions, as a substrate would hold it, with a positive misfit for a stretch, while the atoms, the thickness and the tilt of the cell's third axis relax. The cell is bulk crystal, with no surface or interface.

At a misfit of -3.0% the points were:

```
point 1
DAV:  23    -0.259128385315E+03   -0.76815E-06   -0.15545E-06  6960   0.159E-02
   1 F= -.25912839E+03 E0= -.25912839E+03  d E =-.150793E-22  mag=    12.0000
  in kB      21.08298    10.23475    -4.20180    -0.76726    -0.03557    -0.36100
  largest force 35.6 meV/Å
point 2
DAV:  10    -0.259129135398E+03   -0.39655E-06   -0.25640E-06  7376   0.287E-02
   1 F= -.25912914E+03 E0= -.25912914E+03  d E =-.313427E-15  mag=    12.0000
  in kB      21.05882    10.23506    -3.60280    -0.80958    -0.02322     0.02572
  largest force 29.2 meV/Å
point 3
DAV:  10    -0.259129383429E+03    0.77010E-06   -0.79950E-07  5912   0.167E-02
   1 F= -.25912938E+03 E0= -.25912938E+03  d E =-.288073E-52  mag=    12.0000
  in kB      21.18447    10.58505    -3.18703    -0.74384    -0.01506     0.05842
  largest force 10.8 meV/Å
point 4
DAV:  10    -0.259129390812E+03   -0.12828E-06   -0.76150E-07  5472   0.180E-02
   1 F= -.25912939E+03 E0= -.25912939E+03  d E =-.133308E-47  mag=    12.0000
  in kB      21.40448    10.76390    -3.21993    -0.72756    -0.04883    -0.06157
  largest force 13.6 meV/Å
point 5
DAV:  10    -0.259129475233E+03   -0.15337E-06   -0.47793E-07  5472   0.139E-02
   1 F= -.25912948E+03 E0= -.25912948E+03  d E =-.222288E-45  mag=    12.0000
  in kB      21.32269    10.62023    -3.35049    -0.73653    -0.04973    -0.06319
  largest force 7.0 meV/Å
```

The last point's cell, positions and forces are:

```
  volume of cell :      456.16
      direct lattice vectors                 reciprocal lattice vectors
     6.209485858  0.000519633 -0.054498002     0.160601957 -0.000867578 -0.050366444
     0.039420003  7.732799916 -0.007502531    -0.000279052  0.129291035 -0.030562273
     2.982558687  2.245395359  9.471717061     0.000923844  0.000097419  0.105263473

 POSITION                                       TOTAL-FORCE (eV/Angst)
 -----------------------------------------------------------------------------------
      3.15694      5.01039      5.12214         0.004165     -0.004053      0.002409
      6.38762      6.94537      7.44918         0.000409     -0.000966     -0.001155
      1.46047      1.06140      4.23722         0.006640     -0.000066     -0.002144
      5.65865      4.68995      3.40097        -0.000105      0.000298      0.002151
      2.53763      6.62547      1.11049        -0.002338      0.000156      0.000688
      5.57510      0.90332      1.02703        -0.004500      0.001413      0.000958
      3.30655      8.85871      7.65771        -0.000834     -0.000208     -0.001031
      6.33152      3.09447      7.59233         0.002983      0.003448      0.002732
      4.36725      2.85487      9.10267         0.000221     -0.001674      0.000606
      7.50130      9.12205      9.06822        -0.001259      0.002732      0.000163
      4.37080      7.08407      9.11757        -0.001143     -0.000912     -0.000796
      7.45712      4.88139      9.00106        -0.000730      0.000158     -0.000089
      6.63182      2.66540      2.57350        -0.002721     -0.001027     -0.002070
      3.35493      4.70088      2.69603        -0.000774     -0.000007      0.000038
      5.47459      4.99771      5.93115         0.000085      0.000367     -0.000604
      2.24998      7.07195      6.00557         0.000551      0.000124      0.001785
      6.65359      6.84328      2.57925        -0.002008     -0.001830     -0.000683
      3.52135      0.72225      2.57141         0.000685      0.000234     -0.002932
      5.35892      8.98187      6.08546         0.000827      0.000786     -0.000824
      2.21517      2.89831      6.07884        -0.000154      0.001027      0.000800
 -----------------------------------------------------------------------------------
    total drift:                                0.013089     -0.016727     -0.015287
```

The levels, in eV, are:

```
on the mesh  k = 0.0000 0.0000 0.0000  spin 2  highest filled 2.2826  lowest empty 5.0652
on the mesh  k = 0.0000 0.0000 0.0000  spin 1  highest filled 1.8645  lowest empty 3.2571
at an edge   k = -0.5000 0.0000 -0.5000  spin 1  highest filled 1.8285  lowest empty 3.3678
at an edge   k = 0.0000 0.2500 0.0000  spin 1  highest filled 1.7284  lowest empty 3.2785
at an edge   k = -0.5000 0.0000 -0.5000  spin 2  highest filled 1.8768  lowest empty 4.8081
at an edge   k = 0.0000 0.2500 0.0000  spin 2  highest filled 2.2524  lowest empty 5.1711
```

The gap is 3.2571 − 2.2826 = 0.9745 eV.

At a misfit of -1.5% the points were:

```
point 1
DAV:  23    -0.259253928088E+03   -0.47134E-06   -0.12166E-06  6608   0.159E-02
   1 F= -.25925393E+03 E0= -.25925393E+03  d E =-.640280E-17  mag=    12.0000
  in kB       8.23672     2.96271    -3.68588    -0.39203     0.01172    -0.13828
  largest force 18.5 meV/Å
point 2
DAV:  10    -0.259253980579E+03   -0.40138E-07   -0.13357E-06  6896   0.237E-02
   1 F= -.25925398E+03 E0= -.25925398E+03  d E =-.511430E-15  mag=    12.0000
  in kB       8.03531     2.83016    -3.45849    -0.41160    -0.07965     0.05362
  largest force 17.5 meV/Å
point 3
DAV:  10    -0.259254154939E+03    0.32524E-08   -0.99407E-07  5472   0.192E-02
   1 F= -.25925415E+03 E0= -.25925415E+03  d E =-.105857E-12  mag=    12.0000
  in kB       8.32635     3.14834    -3.23726    -0.40331    -0.04766     0.02931
  largest force 20.4 meV/Å
point 4
DAV:  10    -0.259254104227E+03   -0.32745E-06   -0.66815E-07  5472   0.170E-02
   1 F= -.25925410E+03 E0= -.25925410E+03  d E =-.222431E-12  mag=    12.0000
  in kB       8.46459     3.24372    -3.10377    -0.40808    -0.01499    -0.05861
  largest force 18.4 meV/Å
point 5
DAV:  10    -0.259254257657E+03    0.28738E-06   -0.10827E-06  5464   0.207E-02
   1 F= -.25925426E+03 E0= -.25925426E+03  d E =-.517214E-12  mag=    12.0000
  in kB       8.25401     3.11222    -3.29138    -0.40869    -0.04284    -0.00608
  largest force 8.1 meV/Å
point 6
DAV:  10    -0.259254290455E+03   -0.60201E-07   -0.45675E-07  5232   0.151E-02
   1 F= -.25925429E+03 E0= -.25925429E+03  d E =-.538152E-12  mag=    12.0000
  in kB       8.31564     3.13505    -3.24464    -0.41197    -0.05528    -0.06346
  largest force 9.9 meV/Å
```

The last point's cell, positions and forces are:

```
  volume of cell :      465.17
      direct lattice vectors                 reciprocal lattice vectors
     6.305568489  0.000544955 -0.032646125     0.158323422 -0.000820539 -0.051499773
     0.040043788  7.852385781 -0.002006260    -0.000171471  0.127342786 -0.030993691
     3.062488706  2.286721485  9.378436395     0.000551084  0.000024385  0.106441683

 POSITION                                       TOTAL-FORCE (eV/Angst)
 -----------------------------------------------------------------------------------
      3.24835      5.10637      5.13783         0.000214      0.001890     -0.001330
      6.50246      7.04246      7.37560        -0.000519     -0.000330      0.000717
      1.48472      1.07920      4.19368         0.000991      0.000695      0.001188
      5.74699      4.75833      3.33262        -0.008449      0.001150     -0.005025
      2.57878      6.74983      1.11963         0.000343     -0.001746      0.002415
      5.66211      0.90428      1.03710        -0.004002      0.002187      0.003747
      3.38824      9.01568      7.58693         0.001209     -0.002651     -0.001151
      6.46296      3.12794      7.52492         0.007263      0.000168     -0.004331
      4.46743      2.89744      9.01467        -0.000139     -0.001144      0.000879
      7.65130      9.27635      9.00236        -0.000559      0.000470      0.000704
      4.47726      7.24316      9.04265         0.001020     -0.002612      0.001546
      7.60105      4.92063      8.92381        -0.000565      0.002720     -0.002332
      6.72953      2.69456      2.56117        -0.003289     -0.000675     -0.001156
      3.40460      4.80656      2.69487         0.000827      0.001414     -0.000269
      5.59914      5.06265      5.88328         0.001488     -0.001090      0.000470
      2.31189      7.19803      5.96559         0.000427     -0.000169      0.003213
      6.76360      6.96680      2.59462        -0.001861     -0.000908      0.000942
      3.58306      0.72415      2.56844         0.001699     -0.000622     -0.000769
      5.46918      9.13088      6.03295         0.002633      0.000545     -0.000211
      2.27537      2.93064      6.00154         0.001270      0.000710      0.000751
 -----------------------------------------------------------------------------------
    total drift:                                0.010700     -0.011973     -0.009904
```

The levels, in eV, are:

```
on the mesh  k = 0.0000 0.0000 0.0000  spin 2  highest filled 2.0412  lowest empty 4.9620
on the mesh  k = 0.0000 0.0000 0.0000  spin 1  highest filled 1.7120  lowest empty 3.0731
at an edge   k = -0.5000 0.0000 -0.5000  spin 1  highest filled 1.6851  lowest empty 3.1879
at an edge   k = 0.0000 0.2500 0.0000  spin 1  highest filled 1.5936  lowest empty 3.0935
at an edge   k = -0.5000 0.0000 -0.5000  spin 2  highest filled 1.6822  lowest empty 4.6966
at an edge   k = 0.0000 0.2500 0.0000  spin 2  highest filled 2.0185  lowest empty 5.0467
```

The gap is 3.0731 − 2.0412 = 1.0319 eV.

At a misfit of +1.5% the points were:

```
point 1
DAV:  24    -0.259258226683E+03   -0.41658E-06   -0.68699E-07  6464   0.147E-02
   1 F= -.25925823E+03 E0= -.25925823E+03  d E =-.868787E-27  mag=    12.0000
  in kB     -13.36658    -8.39674    -2.69505     0.40190     0.03551     0.28188
  largest force 22.4 meV/Å
point 2
DAV:  10    -0.259258309294E+03    0.89436E-07   -0.85780E-07  5824   0.192E-02
   1 F= -.25925831E+03 E0= -.25925831E+03  d E =-.962746E-15  mag=    12.0000
  in kB     -13.39913    -8.49880    -2.98790     0.31169    -0.04093     0.00566
  largest force 23.8 meV/Å
point 3
DAV:   9    -0.259258878151E+03    0.11233E-06   -0.38450E-06  6792   0.191E-02
   1 F= -.25925888E+03 E0= -.25925888E+03  d E =-.862928E-11  mag=    12.0000
  in kB     -13.52276    -8.74477    -3.29136     0.32593    -0.06660     0.03477
  largest force 9.2 meV/Å
point 4
DAV:  10    -0.259258837946E+03   -0.31509E-06   -0.91550E-07  5400   0.187E-02
   1 F= -.25925884E+03 E0= -.25925884E+03  d E =-.161727E-15  mag=    12.0000
  in kB     -13.45773    -8.77883    -3.23323     0.32784    -0.04497     0.04809
  largest force 12.8 meV/Å
point 5
DAV:  10    -0.259258916527E+03   -0.96436E-07   -0.62356E-07  5312   0.155E-02
   1 F= -.25925892E+03 E0= -.25925892E+03  d E =-.568742E-14  mag=    12.0000
  in kB     -13.48231    -8.69216    -3.21472     0.32829    -0.05823     0.04853
  largest force 7.3 meV/Å
point 6
DAV:  10    -0.259258872468E+03   -0.23059E-06   -0.51945E-07  5000   0.149E-02
   1 F= -.25925887E+03 E0= -.25925887E+03  d E =-.352443E-13  mag=    12.0000
  in kB     -13.47015    -8.70068    -3.21821     0.33676    -0.05603     0.04239
  largest force 7.7 meV/Å
```

The last point's cell, positions and forces are:

```
  volume of cell :      483.79
      direct lattice vectors                 reciprocal lattice vectors
     6.497714898  0.000577814  0.000047694     0.153900715 -0.000734291 -0.053377172
     0.041293196  8.091550187  0.007746744    -0.000010759  0.123616207 -0.031793985
     3.203453676  2.367500825  9.203847953    -0.000000788 -0.000104042  0.108677246

 POSITION                                       TOTAL-FORCE (eV/Angst)
 -----------------------------------------------------------------------------------
      3.39845      5.27886      5.15910        -0.001246      0.002720      0.002867
      6.69747      7.26146      7.20270         0.001335     -0.000319      0.001953
      1.56216      1.12642      4.09966        -0.001304     -0.006396     -0.001136
      5.90957      4.89364      3.19845        -0.002539      0.000703      0.001016
      2.66648      6.99608      1.13417         0.000076      0.004678      0.001486
      5.84112      0.90200      1.05334         0.002203      0.001473     -0.003348
      3.53339      9.32841      7.45529         0.000945     -0.005251      0.000349
      6.70634      3.19441      7.39806        -0.001263     -0.006825     -0.003233
      4.65229      2.98000      8.85270         0.000562      0.003517      0.001809
      7.93578      9.58334      8.87574         0.000182     -0.001033     -0.002024
      4.67927      7.56232      8.89865        -0.000926     -0.000480      0.001166
      7.87718      4.98868      8.77632        -0.000515      0.003030     -0.000204
      6.91510      2.75274      2.53394         0.001327     -0.000335     -0.000112
      3.50911      5.01993      2.68520        -0.001138     -0.000513     -0.000553
      5.81844      5.18917      5.79393         0.001802      0.000974      0.000037
      2.41529      7.44421      5.89758         0.000542      0.000150      0.000348
      6.99043      7.20838      2.61609        -0.000620      0.001350      0.000557
      3.71488      0.71857      2.56453         0.000302      0.000400      0.000944
      5.66635      9.43698      5.92992         0.000472      0.001005     -0.000690
      2.37481      2.99415      5.86328        -0.000197      0.001153     -0.001231
 -----------------------------------------------------------------------------------
    total drift:                                0.002887     -0.043019      0.004691
```

The levels, in eV, are:

```
on the mesh  k = 0.0000 0.0000 0.0000  spin 2  highest filled 1.5893  lowest empty 4.7401
on the mesh  k = 0.0000 0.0000 0.0000  spin 1  highest filled 1.4379  lowest empty 2.7178
at an edge   k = -0.5000 0.0000 -0.5000  spin 1  highest filled 1.4212  lowest empty 2.8406
at an edge   k = 0.0000 0.2500 0.0000  spin 1  highest filled 1.3730  lowest empty 2.7355
at an edge   k = -0.5000 0.0000 -0.5000  spin 2  highest filled 1.3285  lowest empty 4.4857
at an edge   k = 0.0000 0.2500 0.0000  spin 2  highest filled 1.5778  lowest empty 4.7781
```

The gap is 2.7178 − 1.5893 = 1.1285 eV.

At a misfit of +3.0% the points were:

```
point 1
DAV:  23    -0.259155747636E+03   -0.87633E-06   -0.84931E-07  6416   0.160E-02
   1 F= -.25915575E+03 E0= -.25915575E+03  d E =-.329473E-24  mag=    12.0000
  in kB     -22.40118   -12.59302    -2.16332     0.71749     0.14619     0.51988
  largest force 46.2 meV/Å
point 2
DAV:   9    -0.259157089694E+03   -0.26426E-07   -0.38646E-06  8320   0.289E-02
   1 F= -.25915709E+03 E0= -.25915709E+03  d E =-.127402E-16  mag=    12.0000
  in kB     -22.07181   -12.66415    -2.74374     0.63028    -0.03471     0.02261
  largest force 22.9 meV/Å
point 3
DAV:  10    -0.259157094821E+03   -0.61865E-06   -0.85521E-07  5536   0.177E-02
   1 F= -.25915709E+03 E0= -.25915709E+03  d E =-.964155E-13  mag=    12.0000
  in kB     -22.56065   -13.24672    -3.63275     0.74940    -0.06439    -0.02315
  largest force 16.3 meV/Å
point 4
DAV:  10    -0.259157368593E+03    0.33130E-06   -0.95420E-07  5448   0.194E-02
   1 F= -.25915737E+03 E0= -.25915737E+03  d E =-.900343E-77  mag=    12.0000
  in kB     -22.66605   -13.29082    -3.41479     0.71070    -0.04167     0.07521
  largest force 10.6 meV/Å
point 5
DAV:  10    -0.259157366980E+03    0.30047E-06   -0.11201E-06  5480   0.186E-02
   1 F= -.25915737E+03 E0= -.25915737E+03  d E =-.937026E-11  mag=    12.0000
  in kB     -22.52799   -13.15318    -2.92001     0.71211    -0.04246     0.08384
  largest force 12.7 meV/Å
point 6
DAV:  10    -0.259157408035E+03   -0.23534E-06   -0.47798E-07  5208   0.141E-02
   1 F= -.25915741E+03 E0= -.25915741E+03  d E =-.104181E-76  mag=    12.0000
  in kB     -22.38766   -13.09144    -2.88898     0.70337    -0.04670     0.07469
  largest force 8.8 meV/Å
```

The last point's cell, positions and forces are:

```
  volume of cell :      493.25
      direct lattice vectors                 reciprocal lattice vectors
     6.593763919  0.000595451  0.011209930     0.151750583 -0.000690648 -0.054157760
     0.041915335  8.211131690  0.012734578     0.000043712  0.121835582 -0.032183337
     3.265591779  2.407783389  9.119515346    -0.000186597 -0.000169283  0.109766463

 POSITION                                       TOTAL-FORCE (eV/Angst)
 -----------------------------------------------------------------------------------
      3.45712      5.37352      5.16191         0.000699      0.001891     -0.003508
      6.77748      7.37345      7.08868        -0.001589     -0.002009      0.002143
      1.61630      1.16711      4.04328        -0.003339      0.007546      0.003200
      5.99740      4.97019      3.14572         0.001504     -0.006426      0.001747
      2.71292      7.11429      1.14092        -0.001236     -0.001890     -0.000756
      5.93274      0.89691      1.05846        -0.004681     -0.001485      0.003166
      3.59717      9.48302      7.39376        -0.000265     -0.000147     -0.002218
      6.81774      3.22270      7.33635         0.002673      0.001445     -0.002142
      4.73805      3.01872      8.77706         0.000754     -0.000686     -0.000436
      8.07057      9.73240      8.81286         0.000284      0.000083      0.001585
      4.77418      7.71985      8.82743        -0.000178      0.000135     -0.001341
      8.00772      5.01468      8.70362        -0.000050     -0.000023      0.001003
      7.00056      2.78418      2.51731         0.001669     -0.000407     -0.001579
      3.56857      5.12464      2.67814         0.002327      0.000353     -0.000496
      5.91137      5.25020      5.75386         0.000370      0.000390     -0.000258
      2.45415      7.56927      5.86642        -0.000312      0.001345     -0.000172
      7.10877      7.32895      2.62461         0.000658      0.000534      0.000475
      3.78568      0.70759      2.56360        -0.000352     -0.001660      0.000856
      5.75172      9.59071      5.87777         0.000821      0.000966     -0.000904
      2.41532      3.02803      5.80011         0.000243      0.000046     -0.000365
 -----------------------------------------------------------------------------------
    total drift:                                0.010417     -0.003934     -0.006319
```

The levels, in eV, are:

```
on the mesh  k = 0.0000 0.0000 0.0000  spin 2  highest filled 1.3790  lowest empty 4.6147
on the mesh  k = 0.0000 0.0000 0.0000  spin 1  highest filled 1.3254  lowest empty 2.5507
at an edge   k = -0.5000 0.0000 -0.5000  spin 1  highest filled 1.3011  lowest empty 2.6758
at an edge   k = 0.0000 0.2500 0.0000  spin 1  highest filled 1.2828  lowest empty 2.5668
at an edge   k = -0.5000 0.0000 -0.5000  spin 2  highest filled 1.1690  lowest empty 4.3872
at an edge   k = 0.0000 0.2500 0.0000  spin 2  highest filled 1.3713  lowest empty 4.6452
```

The gap is 2.5507 − 1.3790 = 1.1717 eV.

The stress that the unstrained cell keeps does work on any strain, which would favour one sign. So the strain energy is the energy less V₀ σ₀:ε, where ε is the whole strain of the relaxed cell. Together, the points are:

| misfit (%) | energy (meV/atom) | strain energy (meV/atom) | from the elastic tensor (meV/atom) | mean tension in the plane (GPa) | strain along the normal (%) | space group | gap (eV) | cell's moment (μB) | largest atom's moment (μB) |
| --- | --- | --- | --- | --- | --- | --- | --- | --- | --- |
| -3.0 | 8.25 | 8.21 | 7.47 | -1.934 | 2.18 | P1 | 0.975 | 12.00 | 3.13 |
| -1.5 | 2.01 | 1.99 | 1.87 | -0.903 | 1.05 | P1 | 1.032 | 12.00 | 3.15 |
| 0.0 | 0.00 | 0.00 | 0.00 | 0.000 | 0.00 | P1 | 1.082 | 12.00 | 3.17 |
| 1.5 | 1.78 | 1.79 | 1.87 | 0.791 | -1.02 | P1 | 1.129 | 12.00 | 3.19 |
| 3.0 | 6.85 | 6.88 | 7.47 | 1.463 | -2.01 | P1 | 1.172 | 12.00 | 3.21 |

The elastic tensor gives this plane a biaxial modulus M of 56.1 GPa, an energy of M e² per volume, and a strain along the normal of -0.70 e. The strain energies depart from that as the response stops being linear.

A strain can split a band edge or change which band it is, so the gap's slope is given for each side, from the unstrained point and the nearest other. For each 1% by which the misfit rises it is +34 ± 2 meV when squeezed and +31 ± 1 meV when stretched. The error bar is the change when the further point is used instead.

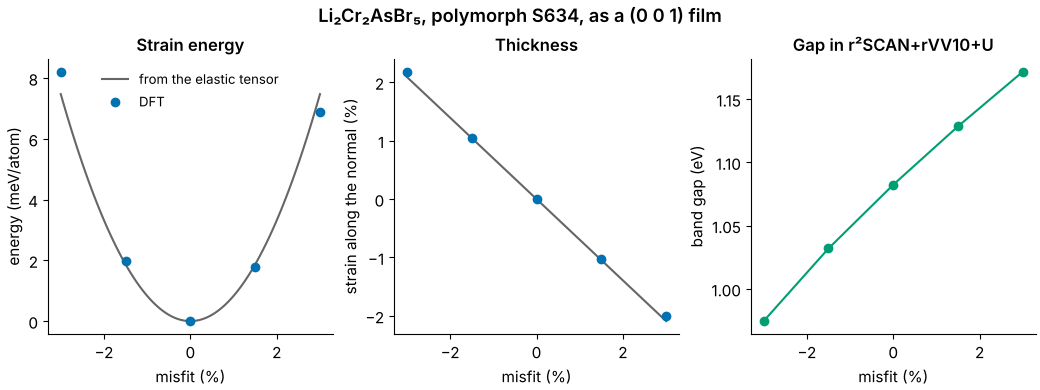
The strain energy of polymorph S634 when its (0 0 1) plane is stretched or squeezed equally in all directions (left), and its strain along the normal (middle) and its gap in DFT (right). The grey lines are what the elastic tensor predicts.

### How far to trust it

The error bars are those of the fits, and leave out the functional's error and the effect of temperature. These runs follow this polymorph alone, in its own cell and symmetry, so they would miss most transitions. These gaps are those of r²SCAN+rVV10+U, which are usually too small, so their changes mean more than their sizes.

Further known sources of error: the PAW files or their frozen cores.

## Ideal strength of Li2Cr2AsBr5, polymorph S634

The ideal strength is the highest stress that a perfect crystal bears before it gives way. A real one fails at its flaws far sooner, but the ideal strength sets the limit, and shows which bonds go first and whether shear or tension is the easier way to fail.

The settings and the unstrained structure are those of the elastic constants: VASP with plane waves up to 600 eV and r²SCAN+rVV10 with a Hubbard U of 2.1 eV on Cr's d shell (fitted to HSE06's moment), in a cell of 20 atoms with a 4×3×3 k-mesh. There is no spin–orbit coupling. The spins were started parallel, and some ended opposed. A load is applied in steps, each to the last one's relaxed cell. One strain is imposed, and the other five and the atoms relax until those stresses match the unstrained cell's, to forces under 10 meV/Å, or 20 after eight points. A relaxation starts from a guess in the open learned potential PET-OMat, where that stays near the start. That guess could break a bond too soon, so where the stress falls by over 3% straight after its highest, the step is done again without it. A load ends once its stress has fallen by about 2% from its highest, or after twelve steps, or at a step that doesn't settle. So only the first peak is found, which may be a slip or a change of structure rather than a fracture. The first pull is across the most widely spaced planes. The shear slides the most widely spaced planes along their shortest repeat, in one sense only. The cell keeps whatever symmetry the load leaves it, so a weaker way of failing that breaks that symmetry, or needs a larger cell, would be missed. The numbers of k-points and of points in the Fourier grids stay as they were, so along a stretch the k-mesh gets finer and the grids coarser.

For each point the listings have VASP's last cycle, its energy in eV and its stress, and then the largest force. The stress is in kbar, in the order xx, yy, zz, xy, yz, zx, and is positive in compression. In the tables it is multiplied by −0.1 and resolved on the load. It is the true stress, and the strain is the engineering one. Normal stresses first have the finite basis's offset taken off, which is 0.329 GPa, with tension positive, times the unstrained volume over the cell's own. The unstrained cell keeps a stress of -0.005 -0.007 -0.006 0.005 -0.002 -0.005 GPa, with tension positive and in the order xx, yy, zz, yz, xz, xy. Indices are the conventional cell's, and Cartesian directions refer to the frame that has x along a and y in the plane of a and b. The unstrained cell's last point was:

```
DAV:  14    -0.259294404286E+03   -0.75306E-09   -0.15417E-08  4332   0.237E-03
   1 F= -.25929440E+03 E0= -.25929440E+03  d E =-.108715E-11  mag=    12.0000
  in kB      -3.24819    -3.22350    -3.23101     0.04512    -0.04716     0.02404
```

Gaps are followed on the k-mesh alone, whose points are in the calculated cell's reciprocal vectors, so the true one may be smaller.

The levels, in eV, are:

```
on the mesh  k = 0.0000 0.0000 0.0000  spin 2  highest filled 1.8097  lowest empty 4.8595
on the mesh  k = 0.0000 0.0000 0.0000  spin 1  highest filled 1.5680  lowest empty 2.8920
```

The gap is 2.8920 − 1.8097 = 1.0823 eV.

### The pull across (0 0 1)

In Cartesian axes the pull is along (0.00, 0.00, 1.00). Each step adds a strain of 3% to the last cell.

Step 1:

```
point 1
DAV:  23    -0.259245575440E+03   -0.85826E-06   -0.15421E-06  6824   0.181E-02
   1 F= -.25924558E+03 E0= -.25924558E+03  d E =-.115314E-73  mag=    12.0000
  in kB      -2.72205    -2.32157   -13.63112     0.12869     0.07644     0.46472
  largest force 28.5 meV/Å
point 2
DAV:  12    -0.259246127542E+03   -0.31308E-06   -0.81925E-07  5880   0.171E-02
   1 F= -.25924613E+03 E0= -.25924613E+03  d E =-.912837E-12  mag=    12.0000
  in kB      -3.18124    -3.29510   -13.87153     0.00076    -0.07183    -0.14947
  largest force 23.4 meV/Å
point 3
DAV:  10    -0.259246848740E+03    0.96690E-07   -0.11075E-06  5960   0.180E-02
   1 F= -.25924685E+03 E0= -.25924685E+03  d E =-.410910E-61  mag=    12.0000
  in kB      -3.31685    -3.34020   -13.89061     0.03686    -0.07235    -0.09371
  largest force 12.9 meV/Å
point 4
DAV:   9    -0.259246497466E+03   -0.53231E-06   -0.46114E-06  8264   0.237E-02
   1 F= -.25924650E+03 E0= -.25924650E+03  d E =-.397000E-60  mag=    12.0000
  in kB      -3.42380    -3.34588   -13.88149     0.04880    -0.03889     0.10032
  largest force 23.2 meV/Å
point 5
DAV:  10    -0.259246914263E+03   -0.14486E-06   -0.59921E-07  5516   0.167E-02
   1 F= -.25924691E+03 E0= -.25924691E+03  d E =-.208127E-58  mag=    12.0000
  in kB      -2.94987    -2.93963   -13.59002     0.06302    -0.07106     0.00051
  largest force 10.9 meV/Å
point 6
DAV:  10    -0.259246970570E+03    0.86111E-07   -0.73497E-07  5408   0.182E-02
   1 F= -.25924697E+03 E0= -.25924697E+03  d E =-.682587E-57  mag=    12.0000
  in kB      -3.16917    -3.08244   -13.72991     0.04900    -0.05888     0.08300
  largest force 9.4 meV/Å
```

The last point's cell, positions and forces are:

```
  volume of cell :      481.20
      direct lattice vectors                 reciprocal lattice vectors
     6.382021764 -0.002213495 -0.056124627     0.156250619 -0.000588269 -0.049957479
     0.037221002  7.874158687  0.023693827    -0.000226971  0.127091512 -0.030821634
     3.063934936  2.322858591  9.555631676     0.000918295 -0.000318587  0.104433330

 POSITION                                       TOTAL-FORCE (eV/Angst)
 -----------------------------------------------------------------------------------
      3.26162      5.15387      5.24711         0.002148     -0.000132     -0.000242
      6.53425      7.07049      7.49656        -0.000941      0.008842     -0.003073
      1.56633      1.10582      4.23191        -0.002472      0.008777     -0.000993
      5.79818      4.76871      3.39343        -0.004371     -0.001150     -0.000704
      2.61579      6.76823      1.13372         0.005476     -0.006202     -0.000877
      5.73950      0.89329      1.02162         0.002654      0.003021     -0.000576
      3.38238      9.07721      7.77319        -0.003999     -0.005270      0.000830
      6.49681      3.15546      7.68204        -0.000155      0.003996      0.004526
      4.48461      2.93275      9.18411         0.002040      0.002550      0.001235
      7.70713      9.32511      9.18284        -0.000624     -0.003432      0.000881
      4.50953      7.30570      9.22024         0.000087     -0.004372      0.000488
      7.65514      4.94358      9.08102         0.001019     -0.001964     -0.001022
      6.78705      2.68721      2.59378        -0.001986      0.001203     -0.001458
      3.43541      4.84577      2.77564        -0.001354     -0.001075     -0.000278
      5.63148      5.08709      5.99620         0.000302      0.000080      0.000353
      2.29647      7.25809      6.10841        -0.000333      0.001241      0.002844
      6.86453      6.97893      2.59647        -0.000957     -0.003448     -0.000103
      3.63978      0.71750      2.55391         0.003843     -0.001260     -0.002582
      5.47344      9.19122      6.22195         0.000253     -0.002004     -0.001343
      2.24299      2.96844      6.16308        -0.000633      0.000601      0.002094
 -----------------------------------------------------------------------------------
    total drift:                                0.031406     -0.012413     -0.004082
```

The levels, in eV, are:

```
on the mesh  k = 0.0000 0.0000 0.0000  spin 2  highest filled 1.7463  lowest empty 4.7469
on the mesh  k = 0.0000 0.0000 0.0000  spin 1  highest filled 1.4486  lowest empty 2.7760
```

The gap is 2.7760 − 1.7463 = 1.0297 eV.

Step 2:

```
point 1
DAV:  20    -0.259107567739E+03   -0.72519E-06   -0.31610E-06  8320   0.283E-02
   1 F= -.25910757E+03 E0= -.25910757E+03  d E =-.752774E-12  mag=    12.0000
  in kB      -2.75500    -2.17231   -23.11035     0.05391    -0.04040     0.47488
  largest force 35.9 meV/Å
point 2
DAV:  12    -0.259108511338E+03   -0.76861E-06   -0.72754E-07  5608   0.165E-02
   1 F= -.25910851E+03 E0= -.25910851E+03  d E =-.989322E-47  mag=    12.0000
  in kB      -3.02281    -3.29638   -23.09693     0.05191    -0.01181    -0.16957
  largest force 18.3 meV/Å
point 3
DAV:  10    -0.259108879283E+03    0.28194E-08   -0.73491E-07  5544   0.178E-02
   1 F= -.25910888E+03 E0= -.25910888E+03  d E =-.100599E-39  mag=    12.0000
  in kB      -3.21049    -3.22456   -23.15254     0.03436    -0.04118    -0.11506
  largest force 17.6 meV/Å
point 4
DAV:  10    -0.259108719116E+03    0.34083E-06   -0.77633E-07  5472   0.188E-02
   1 F= -.25910872E+03 E0= -.25910872E+03  d E =-.558374E-36  mag=    12.0000
  in kB      -3.35402    -3.06323   -23.17052     0.04405    -0.08494     0.05242
  largest force 18.6 meV/Å
point 5
DAV:   8    -0.259108894853E+03   -0.23037E-06   -0.14609E-06  6304   0.215E-02
   1 F= -.25910889E+03 E0= -.25910889E+03  d E =-.221718E-33  mag=    12.0000
  in kB      -3.01999    -2.99233   -23.05677     0.04264    -0.05623     0.00697
  largest force 10.0 meV/Å
```

The last point's cell, positions and forces are:

```
  volume of cell :      489.08
      direct lattice vectors                 reciprocal lattice vectors
     6.364072271 -0.005297294 -0.092007186     0.156442776 -0.000322013 -0.047661076
     0.033509800  7.792603487  0.057343411    -0.000333480  0.128552455 -0.030467972
     3.001389271  2.338988283  9.835961017     0.001465335 -0.000752470  0.101399545

 POSITION                                       TOTAL-FORCE (eV/Angst)
 -----------------------------------------------------------------------------------
      3.19735      5.13845      5.38544        -0.000465     -0.002066      0.001597
      6.45479      7.02697      7.69605         0.009419     -0.000833      0.003229
      1.61368      1.10638      4.30864        -0.000936      0.000700      0.004390
      5.76341      4.71116      3.54253        -0.001805      0.002019     -0.000560
      2.61248      6.67453      1.15294         0.001391     -0.002911     -0.002731
      5.73415      0.88302      1.00057        -0.001119      0.002420      0.002197
      3.31006      9.01823      8.05572        -0.002134     -0.000206     -0.004636
      6.42163      3.17197      7.92563        -0.000569      0.002414     -0.003930
      4.42080      2.94597      9.45167         0.001164      0.000832      0.000374
      7.63193      9.25486      9.45932        -0.000913     -0.001930      0.000568
      4.45214      7.24154      9.49411        -0.000872     -0.002294      0.000343
      7.58796      4.95275      9.32967        -0.000633      0.003244     -0.001252
      6.75426      2.65478      2.64599        -0.001928     -0.001046     -0.000494
      3.41171      4.79899      2.89486        -0.000455      0.000213     -0.002984
      5.55858      5.07030      6.17596         0.000159      0.000919      0.000182
      2.23379      7.23065      6.30824         0.001018      0.001178      0.001324
      6.84999      6.87668      2.59486        -0.000033     -0.001769     -0.000047
      3.63080      0.71644      2.53155        -0.001009     -0.002590      0.000394
      5.38682      9.13947      6.49480        -0.000470      0.000778      0.001131
      2.17056      2.99547      6.41717         0.000189      0.000927      0.000905
 -----------------------------------------------------------------------------------
    total drift:                               -0.009221     -0.018136      0.009652
```

The levels, in eV, are:

```
on the mesh  k = 0.0000 0.0000 0.0000  spin 2  highest filled 1.6729  lowest empty 4.6332
on the mesh  k = 0.0000 0.0000 0.0000  spin 1  highest filled 1.3168  lowest empty 2.6573
```

The gap is 2.6573 − 1.6729 = 0.9844 eV.

Step 3:

```
point 1
DAV:  24    -0.258888195443E+03   -0.60434E-06   -0.70874E-07  6448   0.153E-02
   1 F= -.25888820E+03 E0= -.25888820E+03  d E =-.697374E-28  mag=    12.0000
  in kB      -2.53651    -2.85058   -30.09903    -0.03453    -0.04804     0.11189
  largest force 47.7 meV/Å
point 2
DAV:  10    -0.258889784404E+03   -0.99013E-06   -0.49146E-06  8184   0.246E-02
   1 F= -.25888978E+03 E0= -.25888978E+03  d E =-.112655E-22  mag=    12.0000
  in kB      -3.17403    -3.32321   -30.27083     0.05892    -0.04495    -0.06796
  largest force 19.3 meV/Å
point 3
DAV:  10    -0.258890087355E+03    0.96676E-07   -0.57718E-07  5688   0.150E-02
   1 F= -.25889009E+03 E0= -.25889009E+03  d E =-.203375E-18  mag=    12.0000
  in kB      -3.18144    -3.15251   -30.38839     0.05187    -0.02446    -0.07912
  largest force 25.9 meV/Å
point 4
DAV:  10    -0.258890113947E+03    0.11340E-06   -0.76615E-07  5480   0.184E-02
   1 F= -.25889011E+03 E0= -.25889011E+03  d E =-.407288E-16  mag=    12.0000
  in kB      -2.96756    -2.96385   -30.15941     0.06348    -0.02959    -0.02880
  largest force 26.2 meV/Å
point 5
DAV:   9    -0.258890144526E+03    0.87299E-06   -0.15672E-06  5704   0.177E-02
   1 F= -.25889014E+03 E0= -.25889014E+03  d E =-.531883E-15  mag=    12.0000
  in kB      -2.95558    -2.94763   -30.17481     0.03516    -0.04443    -0.01448
  largest force 18.8 meV/Å
point 6
DAV:   8    -0.258890238088E+03    0.66512E-06   -0.36736E-06  7816   0.231E-02
   1 F= -.25889024E+03 E0= -.25889024E+03  d E =-.161107E-14  mag=    12.0000
  in kB      -3.07206    -3.04869   -30.23026     0.03326    -0.00687    -0.01905
  largest force 19.2 meV/Å
point 7
DAV:   7    -0.258890257644E+03   -0.97730E-06   -0.50325E-06  8392   0.271E-02
   1 F= -.25889026E+03 E0= -.25889026E+03  d E =-.628385E-14  mag=    12.0000
  in kB      -3.30581    -3.26788   -30.41890     0.04552    -0.01503    -0.07829
  largest force 13.2 meV/Å
point 8
DAV:   7    -0.258890251160E+03   -0.30868E-06   -0.39416E-06  8800   0.274E-02
   1 F= -.25889025E+03 E0= -.25889025E+03  d E =-.319959E-14  mag=    12.0000
  in kB      -2.65597    -2.68338   -29.89629     0.04942    -0.00716    -0.06066
  largest force 14.5 meV/Å
point 9
DAV:   7    -0.258890315559E+03    0.15182E-06   -0.31458E-06  8080   0.233E-02
   1 F= -.25889032E+03 E0= -.25889032E+03  d E =-.878870E-14  mag=    12.0000
  in kB      -3.29848    -3.23843   -30.45691     0.05405    -0.00660    -0.03406
  largest force 7.0 meV/Å
```

The last point's cell, positions and forces are:

```
  volume of cell :      498.36
      direct lattice vectors                 reciprocal lattice vectors
     6.347113080 -0.005516953 -0.117360142     0.156706643  0.000001736 -0.045715940
     0.033643068  7.731089555  0.115616491    -0.000451531  0.129806287 -0.030521908
     2.957374651  2.393956222 10.137479666     0.001819320 -0.001480402  0.098462699

 POSITION                                       TOTAL-FORCE (eV/Angst)
 -----------------------------------------------------------------------------------
      3.15475      5.16930      5.57037        -0.000161      0.000846     -0.004485
      6.42051      7.03406      7.93583         0.001824      0.001487      0.004749
      1.61605      1.02376      4.32843        -0.003236      0.000338     -0.000867
      5.74121      4.65459      3.71057         0.001594     -0.000552      0.006849
      2.61133      6.60122      1.19645         0.000663      0.001354     -0.000556
      5.72465      0.87820      0.98676         0.000509     -0.001022     -0.000617
      3.26283      9.02487      8.38527        -0.000717      0.000302     -0.001416
      6.37028      3.23919      8.20193        -0.000027     -0.001427     -0.000959
      4.37419      3.00364      9.74502        -0.001004     -0.000097      0.000215
      7.57811      9.24777      9.78849         0.001477      0.001590     -0.000007
      4.41818      7.23787      9.81077        -0.000335      0.000139      0.000010
      7.53465      5.01394      9.62010         0.000076     -0.001053     -0.000618
      6.72176      2.62341      2.70952         0.000241      0.000473     -0.000206
      3.39019      4.77981      3.06155         0.000865     -0.000287     -0.000669
      5.51332      5.10636      6.38891        -0.000837     -0.001156     -0.000239
      2.20197      7.26679      6.53464        -0.000955      0.000362     -0.000940
      6.82730      6.78944      2.62081         0.000896      0.000291     -0.000352
      3.61251      0.72007      2.50801         0.000527     -0.000008      0.000030
      5.33222      9.15590      6.82519        -0.000688     -0.001235      0.000330
      2.12489      3.07885      6.72538        -0.000711     -0.000347     -0.000252
 -----------------------------------------------------------------------------------
    total drift:                                0.005448     -0.002179      0.002184
```

The levels, in eV, are:

```
on the mesh  k = 0.0000 0.0000 0.0000  spin 2  highest filled 1.5835  lowest empty 4.5081
on the mesh  k = 0.0000 0.0000 0.0000  spin 1  highest filled 1.1592  lowest empty 2.5318
```

The gap is 2.5318 − 1.5835 = 0.9483 eV.

Step 4:

```
point 1
DAV:  23    -0.258615458838E+03   -0.77009E-06   -0.66979E-07  6536   0.125E-02
   1 F= -.25861546E+03 E0= -.25861546E+03  d E =-.408733E-18  mag=    12.0000
  in kB      -2.42506    -2.49812   -34.63365     0.06539     0.00885    -0.06607
  largest force 43.9 meV/Å
point 2
DAV:  10    -0.258617053996E+03   -0.50352E-06   -0.29971E-06  7760   0.224E-02
   1 F= -.25861705E+03 E0= -.25861705E+03  d E =-.157396E-12  mag=    12.0000
  in kB      -2.84373    -2.88470   -34.45771     0.05475    -0.06408    -0.09692
  largest force 15.5 meV/Å
point 3
DAV:   8    -0.258617319015E+03    0.32634E-06   -0.76646E-06  9688   0.282E-02
   1 F= -.25861732E+03 E0= -.25861732E+03  d E =-.106730E-11  mag=    12.0000
  in kB      -3.31550    -3.25470   -34.52455     0.04186    -0.06896    -0.05396
  largest force 18.5 meV/Å
point 4
DAV:  11    -0.258616032924E+03   -0.59778E-06   -0.19416E-06  6856   0.173E-02
   1 F= -.25861603E+03 E0= -.25861603E+03  d E =-.147734E-11  mag=    12.0000
  in kB      -3.41606    -3.26732   -33.62138     0.03616    -0.06097     0.01844
  largest force 28.6 meV/Å
point 5
DAV:  10    -0.258617367036E+03    0.33522E-06   -0.18596E-06  6944   0.243E-02
   1 F= -.25861737E+03 E0= -.25861737E+03  d E =-.199187E-11  mag=    12.0000
  in kB      -3.22526    -3.20440   -34.34026     0.03157    -0.03064    -0.04666
  largest force 14.9 meV/Å
point 6
DAV:  10    -0.258617245753E+03   -0.16254E-07   -0.93961E-07  5816   0.185E-02
   1 F= -.25861725E+03 E0= -.25861725E+03  d E =-.961226E-12  mag=    12.0000
  in kB      -2.96108    -2.88907   -34.17408     0.04431    -0.11116    -0.05612
  largest force 16.1 meV/Å
point 7
DAV:  10    -0.258617472017E+03    0.48480E-07   -0.10502E-06  5756   0.172E-02
   1 F= -.25861747E+03 E0= -.25861747E+03  d E =-.177518E-11  mag=    12.0000
  in kB      -2.86936    -2.88697   -34.13083     0.05738    -0.06428    -0.05739
  largest force 10.0 meV/Å
point 8
DAV:   6    -0.258617541234E+03    0.67404E-06   -0.75313E-06 10800   0.343E-02
   1 F= -.25861754E+03 E0= -.25861754E+03  d E =-.214225E-11  mag=    12.0000
  in kB      -3.07839    -3.06759   -34.33457     0.08926    -0.08435    -0.02922
  largest force 8.7 meV/Å
```

The last point's cell, positions and forces are:

```
  volume of cell :      508.94
      direct lattice vectors                 reciprocal lattice vectors
     6.334808579 -0.007199597 -0.128092489     0.156964580  0.000533639 -0.044212389
     0.033142523  7.682431174  0.210390014    -0.000481636  0.131023196 -0.031183615
     2.939715255  2.501934097 10.466891980     0.001930594 -0.002627104  0.095625086

 POSITION                                       TOTAL-FORCE (eV/Angst)
 -----------------------------------------------------------------------------------
      3.15514      5.26711      5.84128        -0.005959      0.000726      0.000880
      6.42037      7.08898      8.22468        -0.000137      0.002145     -0.000974
      1.62761      8.58240      4.49289         0.003703     -0.007823     -0.000566
      5.72408      4.58260      3.88932        -0.003665     -0.005357      0.003715
      2.60746      6.53663      1.27843         0.002639      0.003908     -0.000242
      5.71401      0.86837      0.98128         0.000642      0.002479     -0.000309
      3.24488      9.09791      8.78302         0.001706      0.001714      0.001222
      6.35056      3.36073      8.52507         0.000678     -0.001196     -0.000239
      4.35307      3.11476     10.07237        -0.002040     -0.001993     -0.000469
      7.55157      9.30138     10.19216        -0.000237     -0.000548     -0.000450
      4.40818      7.29772     10.19255        -0.000081     -0.001274     -0.001325
      7.50653      5.13124      9.96137        -0.000451     -0.000566      0.000037
      6.69300      2.59155      2.76610        -0.002507      0.003178     -0.002483
      3.36067      4.78250      3.31345         0.002636     -0.000421      0.001629
      5.50794      5.19808      6.65921         0.001620      0.001822      0.000273
      2.19411      7.38897      6.78298         0.000659      0.001752      0.000358
      6.79642      6.70462      2.68815         0.000186      0.001014      0.000551
      3.59108      0.72084      2.48670         0.000378     -0.000768     -0.001520
      5.31398      9.24046      7.23306         0.000091      0.000372     -0.000037
      2.11871      3.23456      7.09832         0.000140      0.000837     -0.000053
 -----------------------------------------------------------------------------------
    total drift:                                0.006640     -0.024687     -0.003384
```

The levels, in eV, are:

```
on the mesh  k = 0.0000 0.0000 0.0000  spin 2  highest filled 1.4616  lowest empty 4.3638
on the mesh  k = 0.0000 0.0000 0.0000  spin 1  highest filled 0.9696  lowest empty 2.3955
```

The gap is 2.3955 − 1.4616 = 0.9339 eV.

Step 5:

```
point 1
DAV:  24    -0.258236306577E+03    0.63545E-07   -0.83826E-07  6760   0.134E-02
   1 F= -.25823631E+03 E0= -.25823631E+03  d E =-.469873E-50  mag=    12.0000
  in kB      -9.01874    -8.82012   -50.61620     0.11263     0.04537     0.30213
  largest force 290.8 meV/Å
point 2
DAV:  14    -0.258297695826E+03   -0.67460E-06   -0.10115E-06  6512   0.198E-02
   1 F= -.25829770E+03 E0= -.25829770E+03  d E =-.874210E-17  mag=    12.0000
  in kB      -0.21765    -1.66730   -32.73276    -0.07784     0.11017    -1.43235
  largest force 109.4 meV/Å
point 3
DAV:  11    -0.258306875168E+03   -0.69162E-06   -0.60278E-06  8440   0.295E-02
   1 F= -.25830688E+03 E0= -.25830688E+03  d E =-.285739E-60  mag=    12.0000
  in kB      -3.28486    -2.38129   -35.17247     0.02358    -0.15409     0.50547
  largest force 49.4 meV/Å
point 4
DAV:  11    -0.258308257920E+03   -0.58675E-06   -0.25993E-06  6952   0.190E-02
   1 F= -.25830826E+03 E0= -.25830826E+03  d E =-.727398E-60  mag=    12.0000
  in kB      -3.36154    -3.26516   -35.42956     0.06517    -0.09116     0.05227
  largest force 27.2 meV/Å
point 5
DAV:  13    -0.258311892783E+03    0.87697E-06   -0.72335E-07  6048   0.203E-02
   1 F= -.25831189E+03 E0= -.25831189E+03  d E =-.831166E-62  mag=    12.0000
  in kB      -3.28265    -4.21613   -33.88388     0.06838    -0.26885    -0.68813
  largest force 50.7 meV/Å
point 6
DAV:  10    -0.258316869545E+03   -0.11473E-06   -0.50745E-06  8840   0.280E-02
   1 F= -.25831687E+03 E0= -.25831687E+03  d E =-.105646E-60  mag=    12.0000
  in kB      -2.61359    -3.39194   -31.89219     0.08315    -0.33570    -0.60167
  largest force 44.7 meV/Å
point 7
DAV:  13    -0.258320826941E+03   -0.76638E-06   -0.72432E-07  5808   0.159E-02
   1 F= -.25832083E+03 E0= -.25832083E+03  d E =-.170910E-56  mag=    12.0000
  in kB      -2.66781    -2.12552   -29.89686     0.12191    -0.22214     0.10325
  largest force 46.0 meV/Å
point 8
DAV:  12    -0.258324261055E+03   -0.74926E-06   -0.26967E-06  7080   0.201E-02
   1 F= -.25832426E+03 E0= -.25832426E+03  d E =-.303154E-58  mag=    12.0000
  in kB      -3.07639    -2.34183   -29.32691     0.00081    -0.22866     0.24327
  largest force 31.5 meV/Å
point 9
DAV:  11    -0.258328080967E+03   -0.76645E-06   -0.17464E-06  6584   0.188E-02
   1 F= -.25832808E+03 E0= -.25832808E+03  d E =-.147338E-11  mag=    12.0000
  in kB      -3.31698    -3.28476   -30.26781     0.17402    -0.28624    -0.01842
  largest force 46.9 meV/Å
point 10
DAV:  12    -0.258332071382E+03   -0.22242E-06   -0.22752E-06  6624   0.197E-02
   1 F= -.25833207E+03 E0= -.25833207E+03  d E =-.977163E-11  mag=    12.0000
  in kB      -3.45902    -3.45600   -30.41357     0.04295    -0.36329    -0.02982
  largest force 49.8 meV/Å
point 11
DAV:  11    -0.258335803091E+03   -0.28702E-06   -0.41758E-06  8608   0.240E-02
   1 F= -.25833580E+03 E0= -.25833580E+03  d E =-.617449E-56  mag=    12.0000
  in kB      -2.47163    -3.21740   -30.79772    -0.26848    -0.25648    -0.36537
  largest force 99.9 meV/Å
point 12
DAV:  12    -0.258342291707E+03   -0.58580E-06   -0.11918E-06  6312   0.179E-02
   1 F= -.25834229E+03 E0= -.25834229E+03  d E =-.142563E-59  mag=    12.0000
  in kB      -3.10830    -2.89840   -29.93484    -0.00824    -0.31220     0.33136
  largest force 102.8 meV/Å
point 13
DAV:  11    -0.258350064873E+03   -0.46896E-06   -0.45779E-06  8632   0.220E-02
   1 F= -.25835006E+03 E0= -.25835006E+03  d E =-.103997E-11  mag=    12.0000
  in kB      -3.54268    -2.64911   -29.69732     0.18522    -0.36604     0.64102
  largest force 126.4 meV/Å
point 14
DAV:  11    -0.258361553952E+03   -0.80036E-08   -0.82286E-06  9728   0.297E-02
   1 F= -.25836155E+03 E0= -.25836155E+03  d E =-.127873E-15  mag=    12.0000
  in kB      -3.50243    -2.27759   -29.67558     0.46149    -0.22852     0.66529
  largest force 103.5 meV/Å
point 15
DAV:  12    -0.258374794744E+03    0.65324E-07   -0.10916E-06  6064   0.154E-02
   1 F= -.25837479E+03 E0= -.25837479E+03  d E =-.428667E-15  mag=    12.0000
  in kB      -3.96779    -3.71887   -30.86745     0.49147    -0.20820     0.11642
  largest force 95.5 meV/Å
point 16
DAV:  12    -0.258390638930E+03   -0.74786E-07   -0.36465E-06  7928   0.189E-02
   1 F= -.25839064E+03 E0= -.25839064E+03  d E =-.670307E-14  mag=    12.0000
  in kB      -3.47522    -4.37783   -32.26739    -0.05255    -0.36523    -0.69198
  largest force 96.2 meV/Å
point 17
DAV:  16    -0.258403958783E+03   -0.47643E-07   -0.46391E-07  5432   0.120E-02
   1 F= -.25840396E+03 E0= -.25840396E+03  d E =-.552593E-14  mag=    12.0000
  in kB      -3.46249    -4.16805   -32.37413    -0.08048    -0.31144    -0.33958
  largest force 51.2 meV/Å
point 18
DAV:  15    -0.258412570938E+03   -0.91891E-06   -0.67738E-07  5616   0.132E-02
   1 F= -.25841257E+03 E0= -.25841257E+03  d E =-.553091E-11  mag=    12.0000
  in kB      -1.74959    -1.92138   -30.28570    -0.03861    -0.23139     0.29185
  largest force 72.6 meV/Å
```

The last point's cell, positions and forces are:

```
  volume of cell :      519.53
      direct lattice vectors                 reciprocal lattice vectors
     6.320287692 -0.002601043 -0.089233412     0.157599505  0.001660342 -0.044043018
     0.044875128  7.644393859  0.448756817    -0.000429344  0.132829813 -0.034281687
     3.009772984  2.816706730 10.876080932     0.001310749 -0.005467054  0.092998024

 POSITION                                       TOTAL-FORCE (eV/Angst)
 -----------------------------------------------------------------------------------
      3.35347      5.50295      6.14490         0.044350      0.001855      0.009952
      6.65975      7.40951      8.76567        -0.012121      0.031511     -0.010426
      1.75653      1.21828      4.48640         0.025699     -0.013013      0.043560
      5.43983      4.59513      2.08215         0.004843      0.001411     -0.027766
      2.55760      6.45312      1.65297         0.049194     -0.008199      0.042955
      5.70409      0.78216      1.14882         0.026549      0.005035     -0.003118
      3.32602      9.37728      9.51257        -0.057839      0.006545      0.030156
      6.40740      3.66580      9.10796        -0.047520      0.030976      0.045245
      4.41657      3.38027     10.63420         0.006376      0.057693     -0.011455
      7.60051      9.51990     10.97307         0.013607     -0.024150     -0.035942
      4.43919      7.56138     10.94310        -0.017442     -0.043662     -0.005425
      7.58551      5.41039     10.59807        -0.015497      0.022512     -0.006204
      6.61688      2.53627      2.85281         0.010934     -0.027388      0.005492
      3.42681      4.68319      3.55312        -0.024330      0.014275     -0.001727
      5.47333      5.55865      7.57848        -0.031890     -0.002841     -0.004535
      2.31606      7.67776      7.18682         0.011199      0.009253     -0.032926
      6.77244      6.59797      3.08233        -0.018150     -0.014576      0.023043
      3.60563      8.28740      3.09470        -0.010352      0.000511      0.011888
      5.39477      9.56157      8.01116         0.020704     -0.044335     -0.045321
      2.17976      3.57540      7.65496         0.021686     -0.003414     -0.027445
 -----------------------------------------------------------------------------------
    total drift:                                0.009455     -0.002843     -0.022128
```

The levels, in eV, are:

```
on the mesh  k = 0.0000 0.0000 0.0000  spin 2  highest filled 1.2906  lowest empty 4.1111
on the mesh  k = 0.0000 0.0000 0.0000  spin 1  highest filled 0.8748  lowest empty 2.2680
```

The gap is 2.2680 − 1.2906 = 0.9774 eV.

The table follows the longest of each kind of bond that the unstrained crystal has, which are the contacts within 1.2 times an atom's nearest distance and under 1 Å longer than the sum of the covalent radii, or else under 1.1 times that sum, counting only a cation's distances to anions. Together, the steps are:

| strain (%) | stress (GPa) | energy (meV/atom) | volume (Å³/atom) | space group | gap on the mesh (eV) | cell's moment (μB) | largest atom's moment (μB) | longest Cr–As (Å) | longest Cr–Br (Å) | longest Li–As (Å) | longest Li–Br (Å) |
| --- | --- | --- | --- | --- | --- | --- | --- | --- | --- | --- | --- |
| 0.00 | -0.006 | 0.00 | 23.723 | P1 | 1.082 | 12.00 | 3.17 | 2.541 | 2.694 | 3.060 | 2.917 |
| 3.00 | 1.048 | 2.37 | 24.060 | P1 | 1.030 | 12.00 | 3.18 | 2.546 | 2.706 | 3.050 | 2.879 |
| 6.09 | 1.986 | 9.28 | 24.454 | P1 | 0.984 | 12.00 | 3.19 | 2.552 | 2.722 | 3.075 | 2.885 |
| 9.29 | 2.732 | 20.20 | 24.918 | P1 | 0.948 | 12.00 | 3.19 | 2.558 | 2.764 | 3.110 | 3.198 |
| 12.59 | 3.126 | 33.84 | 25.447 | P1 | 0.934 | 12.00 | 3.23 | 2.565 | 2.833 | 3.169 | 3.695 |
| 16.04 | 2.728 | 44.09 | 25.976 | P1 | 0.977 | 12.00 | 3.24 | 2.572 | 3.052 | 3.196 | 5.580 |

At step 5 the atoms were still moving when the relaxation stopped, with a force of 73 meV/Å, so that row is no relaxed state. In the relaxed steps the other five stresses stay within 0.021 GPa of the unstrained cell's. The first step's rise in stress over its strain is 35.2 GPa, where the elastic tensor, calculated separately, gives 36.5 for a very small one. The work of a step is the mean of stress times volume at its two ends, times its logarithmic strain, summed over the components. Up to step 4 that comes to 33.6 meV per atom, against a rise in energy of 33.8.

The stress was at its highest in the last relaxed step, and the next step did not settle, so that stress, 3.13 GPa at a strain of 12.6%, is only a lower bound on this path's strength.

### The pull along [0 1 0]

In Cartesian axes the pull is along (0.01, 1.00, 0.00). Each step adds a strain of 3% to the last cell. Step 7, where the stress falls, started without a guess.

Step 1:

```
point 1
DAV:  24    -0.259264712427E+03   -0.43187E-06   -0.65782E-07  6408   0.143E-02
   1 F= -.25926471E+03 E0= -.25926471E+03  d E =-.916106E-17  mag=    12.0000
  in kB      -2.39041    -9.76741    -2.88583    -0.18028    -0.03146    -0.22146
  largest force 23.6 meV/Å
point 2
DAV:  10    -0.259265272264E+03   -0.64856E-06   -0.27440E-06  7496   0.248E-02
   1 F= -.25926527E+03 E0= -.25926527E+03  d E =-.665851E-11  mag=    12.0000
  in kB      -3.19523    -9.31065    -3.04248     0.06837    -0.02075     0.10107
  largest force 18.3 meV/Å
point 3
DAV:  10    -0.259265537003E+03   -0.36068E-06   -0.70329E-07  5472   0.178E-02
   1 F= -.25926554E+03 E0= -.25926554E+03  d E =-.185793E-56  mag=    12.0000
  in kB      -3.31755    -9.47634    -3.19882     0.03083    -0.07018     0.08274
  largest force 16.3 meV/Å
point 4
DAV:   8    -0.259265483146E+03    0.69766E-06   -0.26068E-06  7136   0.233E-02
   1 F= -.25926548E+03 E0= -.25926548E+03  d E =-.174894E-52  mag=    12.0000
  in kB      -3.28952    -9.70096    -3.35265     0.00805    -0.06967    -0.01687
  largest force 24.2 meV/Å
point 5
DAV:  10    -0.259265675283E+03    0.16077E-06   -0.10411E-06  5448   0.208E-02
   1 F= -.25926568E+03 E0= -.25926568E+03  d E =-.442320E-50  mag=    12.0000
  in kB      -3.30959    -9.63515    -3.27487    -0.00527    -0.05219     0.00975
  largest force 13.6 meV/Å
point 6
DAV:  10    -0.259265666073E+03    0.29791E-07   -0.52943E-07  5128   0.145E-02
   1 F= -.25926567E+03 E0= -.25926567E+03  d E =-.174482E-47  mag=    12.0000
  in kB      -3.13212    -9.60394    -3.13995    -0.02350    -0.02408    -0.02443
  largest force 11.9 meV/Å
point 7
DAV:   7    -0.259265638727E+03   -0.11336E-06   -0.20861E-06  6920   0.204E-02
   1 F= -.25926564E+03 E0= -.25926564E+03  d E =-.732406E-46  mag=    12.0000
  in kB      -3.17742    -9.57037    -3.16904     0.02682    -0.05722     0.00996
  largest force 7.9 meV/Å
```

The last point's cell, positions and forces are:

```
  volume of cell :      481.65
      direct lattice vectors                 reciprocal lattice vectors
     6.359848882 -0.001300075  0.017627724     0.157385152 -0.000694194 -0.053704365
     0.037887343  8.211145679  0.004892984     0.000112685  0.121804038 -0.031672168
     3.161266470  2.397985374  9.233360051    -0.000300529 -0.000063222  0.108422248

 POSITION                                       TOTAL-FORCE (eV/Angst)
 -----------------------------------------------------------------------------------
      3.31185      5.36596      5.18395         0.003754     -0.006620      0.002132
      6.55671      7.31387      7.22218         0.000498      0.002391     -0.002172
      1.48935      1.15487      4.14447        -0.001698     -0.000189     -0.000213
      5.82494      4.96018      3.19795         0.001751      0.001320      0.002903
      2.59751      7.10899      1.15428        -0.000762      0.000144     -0.001164
      5.71255      0.92227      1.07515        -0.000477      0.000023     -0.000590
      3.48846      9.45970      7.47838        -0.000655     -0.000282     -0.001283
      6.60612      3.22859      7.41855        -0.000992     -0.000532     -0.000259
      4.58348      2.99963      8.88204         0.000611      0.000193     -0.000205
      7.79300      9.74448      8.91935        -0.000726      0.000302      0.000378
      4.59329      7.68841      8.94384        -0.000656      0.001130      0.000403
      7.74446      5.03961      8.80033         0.000277     -0.000234      0.000076
      6.76904      2.78281      2.55389         0.000136      0.000058     -0.000665
      3.42146      5.12873      2.70871        -0.000682      0.000809     -0.000679
      5.73432      5.23023      5.80632         0.000529     -0.000341      0.001026
      2.40145      7.56382      5.92037         0.000073      0.001066      0.000291
      6.80799      7.33322      2.65588        -0.000121      0.000448     -0.000734
      3.60778      0.73780      2.58130        -0.000397     -0.000164     -0.000003
      5.60471      9.55660      5.95376        -0.000291      0.000860      0.000313
      2.39019      3.02008      5.86689        -0.000173     -0.000381      0.000446
 -----------------------------------------------------------------------------------
    total drift:                               -0.009747     -0.004896     -0.003801
```

The levels, in eV, are:

```
on the mesh  k = 0.0000 0.0000 0.0000  spin 2  highest filled 1.7583  lowest empty 4.7866
on the mesh  k = 0.0000 0.0000 0.0000  spin 1  highest filled 1.4439  lowest empty 2.8143
```

The gap is 2.8143 − 1.7583 = 1.0560 eV.

Step 2:

```
point 1
DAV:  24    -0.259181487235E+03   -0.39368E-06   -0.55252E-07  6360   0.138E-02
   1 F= -.25918149E+03 E0= -.25918149E+03  d E =-.274789E-47  mag=    12.0000
  in kB      -2.25272   -15.34001    -2.67211    -0.12182     0.00278    -0.22832
  largest force 29.4 meV/Å
point 2
DAV:  13    -0.259182205837E+03   -0.29729E-06   -0.65666E-07  5616   0.152E-02
   1 F= -.25918221E+03 E0= -.25918221E+03  d E =-.202798E-40  mag=    12.0000
  in kB      -3.37892   -14.74818    -3.17230    -0.00453    -0.06799     0.14641
  largest force 17.9 meV/Å
point 3
DAV:   8    -0.259182568773E+03   -0.58125E-06   -0.25501E-06  7328   0.232E-02
   1 F= -.25918257E+03 E0= -.25918257E+03  d E =-.223660E-38  mag=    12.0000
  in kB      -3.27988   -14.81336    -3.24530     0.01193    -0.07752     0.08290
  largest force 16.8 meV/Å
point 4
DAV:  10    -0.259182759224E+03   -0.54863E-06   -0.72101E-07  5472   0.165E-02
   1 F= -.25918276E+03 E0= -.25918276E+03  d E =-.332194E-36  mag=    12.0000
  in kB      -3.02327   -15.09492    -3.09821    -0.03468    -0.05971    -0.04920
  largest force 24.5 meV/Å
point 5
DAV:  10    -0.259182842694E+03    0.57668E-06   -0.92687E-07  5536   0.187E-02
   1 F= -.25918284E+03 E0= -.25918284E+03  d E =-.461418E-35  mag=    12.0000
  in kB      -2.92316   -15.16897    -2.99013    -0.01667    -0.03821    -0.03494
  largest force 16.1 meV/Å
point 6
DAV:  10    -0.259182665018E+03    0.28843E-06   -0.98116E-07  5560   0.191E-02
   1 F= -.25918267E+03 E0= -.25918267E+03  d E =-.305320E-35  mag=    12.0000
  in kB      -3.15630   -15.08513    -3.12169     0.00089    -0.02627     0.03061
  largest force 23.8 meV/Å
point 7
DAV:   9    -0.259183065808E+03   -0.90659E-06   -0.33418E-06  6776   0.202E-02
   1 F= -.25918307E+03 E0= -.25918307E+03  d E =-.608973E-34  mag=    12.0000
  in kB      -3.05849   -15.15739    -3.07286     0.00161    -0.05747     0.03697
  largest force 10.2 meV/Å
point 8
DAV:   8    -0.259183101198E+03    0.72051E-06   -0.10944E-06  5560   0.177E-02
   1 F= -.25918310E+03 E0= -.25918310E+03  d E =-.709041E-34  mag=    12.0000
  in kB      -3.27814   -15.19033    -3.25701     0.01422    -0.04362     0.07098
  largest force 12.1 meV/Å
point 9
DAV:   8    -0.259183097883E+03   -0.88024E-06   -0.61452E-07  5200   0.135E-02
   1 F= -.25918310E+03 E0= -.25918310E+03  d E =-.491884E-34  mag=    12.0000
  in kB      -3.10544   -15.11877    -3.08134    -0.00301    -0.04638     0.01538
  largest force 3.0 meV/Å
```

The last point's cell, positions and forces are:

```
  volume of cell :      489.63
      direct lattice vectors                 reciprocal lattice vectors
     6.323599894 -0.003222690  0.044394875     0.158522044 -0.000584485 -0.054778044
     0.035106520  8.457503042  0.011352569     0.000284916  0.118279975 -0.031997252
     3.181542695  2.475894943  9.180640470    -0.000766918 -0.000143436  0.109229320

 POSITION                                       TOTAL-FORCE (eV/Angst)
 -----------------------------------------------------------------------------------
      3.29288      5.53747      5.23990         0.000380      0.000536     -0.000052
      6.50892      7.52987      7.13544        -0.000670     -0.000713      0.000662
      1.48052      1.19566      4.11852         0.000798      0.002869      0.000028
      5.81431      5.09041      3.15728        -0.001406     -0.001923      0.000091
      2.57554      7.34916      1.18185        -0.001472      0.001413      0.001840
      5.68275      0.93715      1.09826        -0.002214      0.000170     -0.001059
      3.50574      9.76245      7.44170         0.001588     -0.001621     -0.000988
      6.62067      3.30205      7.37646         0.001174     -0.001053     -0.001735
      4.60061      3.06602      8.83311         0.000265     -0.000355      0.000251
      7.78860     10.07150      8.90354        -0.000016      0.000244     -0.000157
      4.60776      7.99073      8.91850         0.000042      0.000101     -0.001169
      7.75403      5.12174      8.74894         0.000332      0.000321      0.002054
      6.71525      2.84246      2.55492         0.000981     -0.000047      0.001345
      3.38628      5.35699      2.74264         0.000998     -0.000850     -0.000746
      5.75187      5.35293      5.78657        -0.000677      0.001127     -0.000763
      2.43148      7.81401      5.91891        -0.000704      0.001089     -0.000910
      6.74688      7.57947      2.69893         0.000752     -0.001203      0.000497
      3.57355      0.75044      2.58960         0.000058     -0.000801      0.000530
      5.62597      9.85112      5.92768         0.000135      0.000494      0.000498
      2.43801      3.07949      5.80388        -0.000342      0.000204     -0.000217
 -----------------------------------------------------------------------------------
    total drift:                                0.001092      0.010579     -0.002482
```

The levels, in eV, are:

```
on the mesh  k = 0.0000 0.0000 0.0000  spin 2  highest filled 1.6941  lowest empty 4.7051
on the mesh  k = 0.0000 0.0000 0.0000  spin 1  highest filled 1.3163  lowest empty 2.7249
```

The gap is 2.7249 − 1.6941 = 1.0308 eV.

Step 3:

```
point 1
DAV:  23    -0.259050067772E+03   -0.44093E-06   -0.77574E-07  6384   0.171E-02
   1 F= -.25905007E+03 E0= -.25905007E+03  d E =-.222505E-33  mag=    12.0000
  in kB      -2.27410   -20.26466    -2.69838    -0.13949     0.13080    -0.22706
  largest force 30.5 meV/Å
point 2
DAV:  12    -0.259050202825E+03   -0.44953E-06   -0.10980E-06  5848   0.177E-02
   1 F= -.25905020E+03 E0= -.25905020E+03  d E =-.689829E-24  mag=    12.0000
  in kB      -3.24286   -19.88232    -3.03069    -0.02979    -0.08521     0.07425
  largest force 26.1 meV/Å
point 3
DAV:  11    -0.259050998197E+03   -0.59539E-07   -0.79419E-07  5480   0.148E-02
   1 F= -.25905100E+03 E0= -.25905100E+03  d E =-.909017E-24  mag=    12.0000
  in kB      -3.29077   -19.75547    -3.15359    -0.01085    -0.09225     0.11678
  largest force 16.0 meV/Å
point 4
DAV:  10    -0.259050534213E+03   -0.71800E-06   -0.18818E-06  7168   0.201E-02
   1 F= -.25905053E+03 E0= -.25905053E+03  d E =-.893542E-24  mag=    12.0000
  in kB      -2.87350   -19.64030    -2.97973    -0.04981    -0.05348    -0.02636
  largest force 21.4 meV/Å
point 5
DAV:  10    -0.259051299478E+03   -0.29492E-06   -0.20110E-06  6568   0.225E-02
   1 F= -.25905130E+03 E0= -.25905130E+03  d E =-.333906E-24  mag=    12.0000
  in kB      -3.16149   -19.88186    -3.15653    -0.06314    -0.07761    -0.01811
  largest force 15.1 meV/Å
point 6
DAV:   9    -0.259051063582E+03   -0.93638E-06   -0.47912E-06  8328   0.218E-02
   1 F= -.25905106E+03 E0= -.25905106E+03  d E =-.364216E-25  mag=    12.0000
  in kB      -2.85175   -19.89345    -2.96061    -0.06234    -0.04686    -0.06513
  largest force 19.2 meV/Å
point 7
DAV:  10    -0.259051387766E+03    0.21224E-06   -0.81765E-07  5448   0.164E-02
   1 F= -.25905139E+03 E0= -.25905139E+03  d E =-.143361E-24  mag=    12.0000
  in kB      -3.00707   -19.82682    -3.02392    -0.07014    -0.07260    -0.00701
  largest force 6.5 meV/Å
point 8
DAV:   8    -0.259051301810E+03   -0.50577E-06   -0.42006E-06  7872   0.214E-02
   1 F= -.25905130E+03 E0= -.25905130E+03  d E =-.883165E-25  mag=    12.0000
  in kB      -3.08822   -19.86464    -3.05002    -0.00532    -0.06338     0.06552
  largest force 13.6 meV/Å
point 9
DAV:   8    -0.259051455594E+03    0.23132E-06   -0.18440E-06  6736   0.188E-02
   1 F= -.25905146E+03 E0= -.25905146E+03  d E =-.117236E-24  mag=    12.0000
  in kB      -3.05880   -19.84418    -3.03628    -0.06972    -0.06324    -0.00054
  largest force 6.2 meV/Å
```

The last point's cell, positions and forces are:

```
  volume of cell :      497.73
      direct lattice vectors                 reciprocal lattice vectors
     6.289000818 -0.009442046  0.069989980     0.159628912 -0.000327819 -0.055857311
     0.026323459  8.711302627  0.024101622     0.000533186  0.114881457 -0.032411693
     3.199210375  2.560356529  9.127670691    -0.001225425 -0.000300831  0.110070867

 POSITION                                       TOTAL-FORCE (eV/Angst)
 -----------------------------------------------------------------------------------
      3.26958      5.72682      5.29516         0.000186     -0.000176      0.003071
      6.43200      7.72668      7.04609         0.002581     -0.000255     -0.005582
      1.46212      1.25673      4.09055         0.000271     -0.000129      0.000643
      5.80539      5.21196      3.12151         0.000063     -0.002186      0.000316
      2.55169      7.59826      1.21621         0.000372      0.000516      0.003335
      5.65886      0.94817      1.12090        -0.002259      0.000504     -0.000135
      3.51368     10.07836      7.41067         0.000811      0.000806      0.000268
      6.63626      3.37554      7.33376        -0.001951     -0.000406     -0.002663
      4.61805      3.13833      8.78300         0.000078      0.000157      0.001119
      7.77978     10.40952      8.89551         0.000087     -0.000404     -0.000165
      4.61432      8.30945      8.90103         0.000392     -0.000543     -0.001513
      7.76784      5.20406      8.69352         0.002311      0.000742     -0.000165
      6.67024      2.90592      2.54561        -0.000443     -0.001294      0.000532
      3.35627      5.59419      2.78033        -0.001832     -0.000802      0.001963
      5.76092      5.47698      5.76339         0.000440     -0.000330      0.001901
      2.44202      8.07120      5.93545        -0.000164      0.002332     -0.001759
      6.68827      7.83434      2.74785        -0.001097     -0.001619     -0.000647
      3.54524      0.76246      2.60006        -0.000153     -0.001277     -0.000435
      5.63753     10.15370      5.91040        -0.000241      0.002975     -0.000822
      2.48260      3.14577      5.74103         0.000549      0.001389      0.000738
 -----------------------------------------------------------------------------------
    total drift:                                0.007945      0.003584      0.006213
```

The levels, in eV, are:

```
on the mesh  k = 0.0000 0.0000 0.0000  spin 2  highest filled 1.6315  lowest empty 4.6271
on the mesh  k = 0.0000 0.0000 0.0000  spin 1  highest filled 1.1997  lowest empty 2.6424
```

The gap is 2.6424 − 1.6315 = 1.0109 eV.

Step 4:

```
point 1
DAV:  23    -0.258874790504E+03   -0.16766E-06   -0.95741E-07  6520   0.153E-02
   1 F= -.25887479E+03 E0= -.25887479E+03  d E =-.214721E-45  mag=    12.0000
  in kB      -2.47336   -23.84556    -2.57441    -0.06466     0.06192    -0.07688
  largest force 34.2 meV/Å
point 2
DAV:  10    -0.258875229455E+03    0.55016E-06   -0.14859E-06  6688   0.192E-02
   1 F= -.25887523E+03 E0= -.25887523E+03  d E =-.416011E-29  mag=    12.0000
  in kB      -3.00503   -23.55926    -2.94813    -0.08714    -0.11800     0.06351
  largest force 18.2 meV/Å
point 3
DAV:  10    -0.258875293911E+03   -0.46322E-06   -0.11161E-06  5456   0.213E-02
   1 F= -.25887529E+03 E0= -.25887529E+03  d E =-.442646E-20  mag=    12.0000
  in kB      -3.17202   -23.65975    -3.12315    -0.06621    -0.07995     0.04692
  largest force 16.9 meV/Å
point 4
DAV:  10    -0.258875307446E+03   -0.41538E-07   -0.60032E-07  5472   0.170E-02
   1 F= -.25887531E+03 E0= -.25887531E+03  d E =-.100760E-16  mag=    12.0000
  in kB      -3.23813   -23.77473    -3.17388    -0.04621    -0.03919    -0.00728
  largest force 11.8 meV/Å
point 5
DAV:  10    -0.258875490816E+03   -0.39563E-06   -0.12070E-06  5456   0.211E-02
   1 F= -.25887549E+03 E0= -.25887549E+03  d E =-.419810E-16  mag=    12.0000
  in kB      -2.96130   -23.74158    -3.00960    -0.05768    -0.04883     0.01762
  largest force 10.2 meV/Å
point 6
DAV:  10    -0.258875387944E+03   -0.69209E-07   -0.59736E-07  5520   0.150E-02
   1 F= -.25887539E+03 E0= -.25887539E+03  d E =-.177076E-15  mag=    12.0000
  in kB      -3.03162   -23.78894    -2.98743    -0.08556    -0.09131     0.02799
  largest force 23.8 meV/Å
point 7
DAV:   9    -0.258875498470E+03   -0.97823E-06   -0.37261E-06  7360   0.219E-02
   1 F= -.25887550E+03 E0= -.25887550E+03  d E =-.379537E-15  mag=    12.0000
  in kB      -2.89166   -23.59065    -2.90745    -0.06005    -0.03644     0.03415
  largest force 5.0 meV/Å
```

The last point's cell, positions and forces are:

```
  volume of cell :      506.25
      direct lattice vectors                 reciprocal lattice vectors
     6.258394661 -0.020433280  0.090422045     0.160606545  0.000033890 -0.056827448
     0.010789200  8.972790479  0.035843669     0.000838361  0.111578114 -0.032811543
     3.209429555  2.643702554  9.072112260    -0.001604083 -0.000441180  0.110923951

 POSITION                                       TOTAL-FORCE (eV/Angst)
 -----------------------------------------------------------------------------------
      3.23417      5.93137      5.34271        -0.000495     -0.000771      0.002066
      6.35005      7.95943      6.95983         0.000905     -0.002040      0.000060
      1.45510      1.31649      4.04999         0.001817     -0.003025      0.003604
      5.76433      5.29762      3.10168        -0.001885     -0.002470     -0.002081
      2.52395      7.85482      1.24870         0.002803      0.000599      0.000547
      5.64280      0.95305      1.13477         0.000652      0.002395      0.000139
      3.50868     10.39812      7.37566        -0.001457      0.003285      0.000051
      6.64657      3.44100      7.28114         0.001429      0.001111     -0.001332
      4.63198      3.20771      8.72711         0.000450     -0.000143     -0.000776
      7.76051     10.74659      8.87923        -0.001017      0.001731     -0.000784
      4.60877      8.63549      8.88166        -0.000855      0.000469      0.001427
      7.78367      5.27700      8.62401         0.001592     -0.000838     -0.002580
      6.63388      2.96383      2.52456         0.000230     -0.001801      0.000812
      3.31851      5.83540      2.81749        -0.001579      0.003529      0.000154
      5.75838      5.60703      5.74011         0.000120     -0.001320      0.000012
      2.43896      8.33001      5.95432        -0.002889      0.001593     -0.000940
      6.63206      8.09958      2.78836        -0.000288     -0.000484      0.001286
      3.52655      0.77308      2.60621         0.000724      0.000461     -0.000703
      5.63424     10.45832      5.88559        -0.000595     -0.000672     -0.001218
      2.51797      3.20544      5.67589         0.000340     -0.001611      0.000257
 -----------------------------------------------------------------------------------
    total drift:                               -0.011315      0.018349      0.005825
```

The levels, in eV, are:

```
on the mesh  k = 0.0000 0.0000 0.0000  spin 2  highest filled 1.5611  lowest empty 4.5412
on the mesh  k = 0.0000 0.0000 0.0000  spin 1  highest filled 1.0819  lowest empty 2.5541
```

The gap is 2.5541 − 1.5611 = 0.9930 eV.

Step 5:

```
point 1
DAV:  20    -0.258665468972E+03   -0.13130E-06   -0.37814E-06  8424   0.248E-02
   1 F= -.25866547E+03 E0= -.25866547E+03  d E =-.110698E-14  mag=    12.0000
  in kB      -2.37630   -25.94214    -2.56608    -0.00624     0.15190     0.02557
  largest force 28.9 meV/Å
point 2
DAV:  10    -0.258665729724E+03   -0.21033E-06   -0.38405E-06  8336   0.259E-02
   1 F= -.25866573E+03 E0= -.25866573E+03  d E =-.224389E-69  mag=    12.0000
  in kB      -2.97009   -25.78895    -2.88672    -0.13401    -0.16439     0.04754
  largest force 25.0 meV/Å
point 3
DAV:   9    -0.258666110529E+03    0.54206E-06   -0.48405E-06  8272   0.250E-02
   1 F= -.25866611E+03 E0= -.25866611E+03  d E =-.654589E-16  mag=    12.0000
  in kB      -3.12376   -25.61110    -3.08884    -0.06036    -0.09247     0.03539
  largest force 16.0 meV/Å
point 4
DAV:  10    -0.258666202763E+03   -0.63994E-06   -0.96321E-07  6200   0.181E-02
   1 F= -.25866620E+03 E0= -.25866620E+03  d E =-.762325E-16  mag=    12.0000
  in kB      -2.95455   -25.79735    -3.00546    -0.06930    -0.05312     0.02556
  largest force 17.7 meV/Å
point 5
DAV:  10    -0.258666223554E+03    0.51659E-07   -0.72827E-07  5320   0.173E-02
   1 F= -.25866622E+03 E0= -.25866622E+03  d E =-.641471E-16  mag=    12.0000
  in kB      -2.98348   -25.91448    -2.95475    -0.09168    -0.06633     0.00628
  largest force 25.0 meV/Å
point 6
DAV:   7    -0.258666281165E+03   -0.42918E-06   -0.38941E-06  7912   0.223E-02
   1 F= -.25866628E+03 E0= -.25866628E+03  d E =-.158432E-15  mag=    12.0000
  in kB      -3.02954   -25.87287    -3.05990    -0.06184    -0.03560     0.02649
  largest force 7.7 meV/Å
point 7
DAV:   7    -0.258666314946E+03    0.90484E-06   -0.26971E-06  7216   0.218E-02
   1 F= -.25866631E+03 E0= -.25866631E+03  d E =-.896106E-16  mag=    12.0000
  in kB      -2.68799   -25.61851    -2.69704    -0.06220    -0.01347     0.02928
  largest force 9.9 meV/Å
```

The last point's cell, positions and forces are:

```
  volume of cell :      515.92
      direct lattice vectors                 reciprocal lattice vectors
     6.238110454 -0.030908846  0.107890570     0.161305105  0.000377548 -0.057719524
    -0.003949751  9.242125605  0.049415418     0.001111540  0.108378309 -0.033219420
     3.220890399  2.731437992  9.019085323    -0.001935698 -0.000598319  0.111748465

 POSITION                                       TOTAL-FORCE (eV/Angst)
 -----------------------------------------------------------------------------------
      3.21143      6.16121      5.39385        -0.000621     -0.003796      0.001023
      6.31074      8.22549      6.89400        -0.004278      0.002049      0.002874
      1.44878      1.38121      3.99262        -0.008801      0.000400     -0.004547
      5.66109      5.28463      3.14326         0.000054      0.000304      0.000035
      2.50203      8.12659      1.27902        -0.002248      0.000666     -0.000763
      5.63895      0.95898      1.13718         0.001362      0.001447      0.000093
      3.50752     10.73118      7.34163         0.000074      0.000209     -0.001433
      6.66481      3.50756      7.22585         0.002868     -0.002110      0.000906
      4.64979      3.28560      8.66463         0.001374     -0.001382      0.003145
      7.75260     11.09383      8.86275         0.000729      0.002069     -0.002390
      4.61088      8.98279      8.86498         0.000775     -0.001088      0.000411
      7.81139      5.35536      8.54321         0.001284      0.001080     -0.000404
      6.62026      3.02124      2.48425         0.001013      0.001298      0.000581
      3.28044      6.08929      2.86308         0.001923     -0.000549      0.002552
      5.75295      5.74740      5.72423         0.000488      0.000932     -0.002231
      2.44407      8.60097      5.97387         0.001032     -0.000678     -0.000986
      6.59629      8.40183      2.82480         0.000896     -0.000411      0.000789
      3.51997      0.79412      2.60192         0.000954      0.000486      0.001252
      5.63715     10.77585      5.86135         0.000580     -0.000595     -0.001191
      2.54818      3.25988      5.60815         0.000542     -0.000331      0.000283
 -----------------------------------------------------------------------------------
    total drift:                                0.011798     -0.006233      0.014706
```

The levels, in eV, are:

```
on the mesh  k = 0.0000 0.0000 0.0000  spin 2  highest filled 1.4646  lowest empty 4.4389
on the mesh  k = 0.0000 0.0000 0.0000  spin 1  highest filled 0.9518  lowest empty 2.4502
```

The gap is 2.4502 − 1.4646 = 0.9856 eV.

Step 6:

```
point 1
DAV:  23    -0.258365553123E+03   -0.39970E-06   -0.56719E-07  6504   0.144E-02
   1 F= -.25836555E+03 E0= -.25836555E+03  d E =-.125789E-73  mag=    12.0000
  in kB      -8.52899   -40.62023    -9.31807    -0.19541    -0.71548    -1.31727
  largest force 358.8 meV/Å
point 2
DAV:  14    -0.258431871200E+03    0.61317E-06   -0.87088E-07  6488   0.180E-02
   1 F= -.25843187E+03 E0= -.25843187E+03  d E =-.249134E-61  mag=    12.0000
  in kB      -2.68370   -26.27243    -2.64440    -0.04320     0.31184     0.39703
  largest force 67.2 meV/Å
point 3
DAV:  10    -0.258434357799E+03   -0.57303E-06   -0.40444E-06  8896   0.354E-02
   1 F= -.25843436E+03 E0= -.25843436E+03  d E =-.719811E-54  mag=    12.0000
  in kB      -3.07806   -26.60203    -2.74055     0.07352     0.12885    -0.04768
  largest force 50.0 meV/Å
point 4
DAV:  12    -0.258435801049E+03   -0.13325E-06   -0.17871E-06  6696   0.168E-02
   1 F= -.25843580E+03 E0= -.25843580E+03  d E =-.140756E-49  mag=    12.0000
  in kB      -2.87382   -26.62900    -3.02900    -0.25588    -0.14364    -0.07871
  largest force 21.6 meV/Å
point 5
DAV:  13    -0.258435260344E+03    0.60511E-07   -0.78402E-07  5520   0.151E-02
   1 F= -.25843526E+03 E0= -.25843526E+03  d E =-.199160E-45  mag=    12.0000
  in kB      -2.95131   -26.52228    -2.99229    -0.14228    -0.19509     0.11760
  largest force 27.6 meV/Å
point 6
DAV:  12    -0.258435723798E+03    0.20646E-06   -0.84779E-07  5992   0.196E-02
   1 F= -.25843572E+03 E0= -.25843572E+03  d E =-.793826E-40  mag=    12.0000
  in kB      -2.97845   -26.38463    -2.84790     0.06644    -0.02299     0.13640
  largest force 24.8 meV/Å
point 7
DAV:  13    -0.258435988995E+03    0.96833E-06   -0.51628E-07  5320   0.129E-02
   1 F= -.25843599E+03 E0= -.25843599E+03  d E =-.408998E-39  mag=    12.0000
  in kB      -2.87256   -26.33467    -2.81506    -0.03202    -0.02835     0.00056
  largest force 26.0 meV/Å
point 8
DAV:  10    -0.258435680263E+03    0.49061E-06   -0.98442E-07  6056   0.186E-02
   1 F= -.25843568E+03 E0= -.25843568E+03  d E =-.374641E-40  mag=    12.0000
  in kB      -2.76399   -26.17868    -2.81664    -0.15556    -0.09286    -0.09234
  largest force 25.4 meV/Å
point 9
DAV:  11    -0.258436330124E+03    0.60222E-06   -0.86674E-07  5472   0.162E-02
   1 F= -.25843633E+03 E0= -.25843633E+03  d E =-.220356E-39  mag=    12.0000
  in kB      -2.95039   -26.46860    -2.94959    -0.04737    -0.06468     0.00797
  largest force 9.4 meV/Å
point 10
DAV:   9    -0.258436221013E+03   -0.91883E-06   -0.17174E-06  6080   0.179E-02
   1 F= -.25843622E+03 E0= -.25843622E+03  d E =-.560925E-40  mag=    12.0000
  in kB      -2.85438   -26.39144    -2.83189    -0.10211    -0.08597     0.00251
  largest force 25.0 meV/Å
point 11
DAV:   8    -0.258436386206E+03    0.16604E-06   -0.10970E-06  6128   0.170E-02
   1 F= -.25843639E+03 E0= -.25843639E+03  d E =-.200845E-39  mag=    12.0000
  in kB      -2.83778   -26.38598    -2.85986    -0.06012    -0.07073     0.00139
  largest force 6.6 meV/Å
```

The last point's cell, positions and forces are:

```
  volume of cell :      526.41
      direct lattice vectors                 reciprocal lattice vectors
     6.226576099 -0.040502351  0.130789619     0.161841522  0.000764337 -0.058778350
    -0.017483069  9.519668323  0.075652791     0.001394436  0.105316621 -0.033771709
     3.245039606  2.834010526  8.971811707    -0.002371058 -0.000899201  0.112601842

 POSITION                                       TOTAL-FORCE (eV/Angst)
 -----------------------------------------------------------------------------------
      3.23373      6.44211      5.44623         0.005424      0.002262      0.002922
      6.29890      8.55104      6.91794        -0.000845      0.002323      0.003896
      1.43483      1.48062      3.90617         0.001428     -0.002207     -0.000019
      5.51715      5.25205      3.19556         0.000988      0.000369     -0.001380
      2.48736      8.41484      1.32609        -0.000690      0.001333      0.000096
      5.64330      0.96897      1.13541        -0.000739      0.002091     -0.001596
      3.52184     11.07740      7.32733        -0.002445     -0.001331     -0.001819
      6.70033      3.58018      7.16983        -0.000863     -0.003381     -0.001497
      4.68375      3.37480      8.60440        -0.000082     -0.000070     -0.000781
      7.76506     11.46461      8.86632        -0.000519     -0.000156      0.000293
      4.62315      9.35647      8.88681        -0.001936     -0.000962      0.002524
      7.85932      5.44281      8.45519        -0.001611     -0.000039     -0.001142
      6.60498      3.09266      2.43148         0.001489     -0.001661     -0.000737
      3.26103      6.36319      2.92033         0.003099      0.002719     -0.001097
      5.75861      5.85286      5.70133        -0.000410      0.002902     -0.000256
      2.46329      8.87430      6.03275        -0.000876     -0.000338     -0.000360
      6.57909      8.73359      2.88556         0.000169      0.001307      0.000430
      3.52274      0.82317      2.59985        -0.000153      0.001582     -0.000831
      5.66099     11.09376      5.86312        -0.001338     -0.004011      0.001096
      2.58858      3.29705      5.53766        -0.000092     -0.002733      0.000260
 -----------------------------------------------------------------------------------
    total drift:                                0.002503     -0.013613     -0.001156
```

The levels, in eV, are:

```
on the mesh  k = 0.0000 0.0000 0.0000  spin 2  highest filled 1.3493  lowest empty 4.3197
on the mesh  k = 0.0000 0.0000 0.0000  spin 1  highest filled 0.8134  lowest empty 2.3268
```

The gap is 2.3268 − 1.3493 = 0.9775 eV.

Step 7:

```
point 1
DAV:  21    -0.258128241277E+03   -0.68875E-06   -0.27736E-06  7720   0.176E-02
   1 F= -.25812824E+03 E0= -.25812824E+03  d E =-.310556E-11  mag=    12.0000
  in kB      -8.24511   -40.32342    -8.91761    -0.08915    -0.65816    -1.25265
  largest force 359.3 meV/Å
point 2
DAV:  13    -0.258198382082E+03   -0.52650E-06   -0.14519E-06  7032   0.190E-02
   1 F= -.25819838E+03 E0= -.25819838E+03  d E =-.200478E-26  mag=    12.0000
  in kB      -2.73151   -26.22734    -2.51943     0.14520     0.28223     0.36454
  largest force 64.7 meV/Å
point 3
DAV:  11    -0.258216610179E+03    0.77300E-07   -0.61515E-06  9400   0.271E-02
   1 F= -.25821661E+03 E0= -.25821661E+03  d E =-.515147E-28  mag=    12.0000
  in kB      -2.32787   -24.19492    -1.95770    -0.13331     0.22428     0.00935
  largest force 102.6 meV/Å
point 4
DAV:  12    -0.258234783463E+03   -0.39721E-06   -0.42421E-06  8504   0.176E-02
   1 F= -.25823478E+03 E0= -.25823478E+03  d E =-.919384E-33  mag=    12.0000
  in kB      -2.35807   -23.28443    -2.10463    -0.39048     0.05286    -0.41345
  largest force 114.4 meV/Å
point 5
DAV:  12    -0.258250543640E+03    0.57943E-06   -0.10902E-06  6392   0.187E-02
   1 F= -.25825054E+03 E0= -.25825054E+03  d E =-.247729E-36  mag=    12.0000
  in kB      -2.66401   -24.25423    -3.44413    -0.43364     0.11674    -0.93262
  largest force 138.7 meV/Å
point 6
DAV:  12    -0.258271146455E+03    0.13594E-06   -0.21441E-06  7080   0.185E-02
   1 F= -.25827115E+03 E0= -.25827115E+03  d E =-.164965E-44  mag=    12.0000
  in kB      -3.08465   -23.58020    -3.79835    -0.52322    -0.06591    -0.76920
  largest force 151.6 meV/Å
point 7
DAV:  10    -0.258300735146E+03    0.16978E-06   -0.61644E-06 10224   0.320E-02
   1 F= -.25830074E+03 E0= -.25830074E+03  d E =-.135687E-39  mag=    12.0000
  in kB      -3.21484   -20.38623    -2.65901     0.11269     0.18028     0.54380
  largest force 192.0 meV/Å
point 8
DAV:  12    -0.258329197314E+03    0.62816E-06   -0.20389E-06  6624   0.159E-02
   1 F= -.25832920E+03 E0= -.25832920E+03  d E =-.815496E-50  mag=    12.0000
  in kB      -3.38739   -20.16705    -3.03594    -0.09619    -0.15940     0.45400
  largest force 173.5 meV/Å
point 9
DAV:  13    -0.258347190825E+03   -0.64736E-06   -0.12874E-06  6440   0.147E-02
   1 F= -.25834719E+03 E0= -.25834719E+03  d E =-.228221E-11  mag=    12.0000
  in kB      -2.87062   -21.97582    -3.53246    -0.74480    -0.01929    -0.89670
  largest force 157.2 meV/Å
point 10
DAV:  13    -0.258368566785E+03    0.92628E-06   -0.79156E-07  6112   0.151E-02
   1 F= -.25836857E+03 E0= -.25836857E+03  d E =-.374945E-12  mag=    12.0000
  in kB      -3.39542   -20.07863    -3.24312     0.11483     0.45876     0.24692
  largest force 89.9 meV/Å
point 11
DAV:  13    -0.258373137718E+03    0.84910E-06   -0.10312E-06  6048   0.191E-02
   1 F= -.25837314E+03 E0= -.25837314E+03  d E =-.259905E-14  mag=    12.0000
  in kB      -3.09516   -17.42380    -2.87722    -0.02175     0.05001     0.28531
  largest force 88.1 meV/Å
point 12
DAV:  13    -0.258360650726E+03   -0.83733E-06   -0.12207E-06  6704   0.200E-02
   1 F= -.25836065E+03 E0= -.25836065E+03  d E =-.117943E-10  mag=    12.0000
  in kB      -1.80600   -15.68267    -2.01207    -0.26764    -0.63232     0.25369
  largest force 335.2 meV/Å
point 13
DAV:  15    -0.258376860391E+03   -0.48581E-06   -0.84600E-07  5664   0.149E-02
   1 F= -.25837686E+03 E0= -.25837686E+03  d E =-.380019E-15  mag=    12.0000
  in kB      -2.97203   -17.81682    -2.91876    -0.09202     0.03091     0.10371
  largest force 37.2 meV/Å
point 14
DAV:  12    -0.258377511058E+03    0.72944E-06   -0.81929E-07  5544   0.170E-02
   1 F= -.25837751E+03 E0= -.25837751E+03  d E =-.339051E-14  mag=    12.0000
  in kB      -2.67337   -17.47573    -2.59285    -0.18056    -0.29319     0.07003
  largest force 57.9 meV/Å
point 15
DAV:  10    -0.258376782646E+03    0.30426E-06   -0.82797E-06  8664   0.286E-02
   1 F= -.25837678E+03 E0= -.25837678E+03  d E =-.753626E-67  mag=    12.0000
  in kB      -2.89595   -18.34007    -3.29057    -0.00681    -0.20030    -0.05853
  largest force 58.2 meV/Å
point 16
DAV:  10    -0.258378753558E+03    0.55010E-06   -0.12022E-06  6496   0.199E-02
   1 F= -.25837875E+03 E0= -.25837875E+03  d E =-.210310E-68  mag=    12.0000
  in kB      -2.92265   -18.18941    -3.02894    -0.10819    -0.16340    -0.00218
  largest force 23.6 meV/Å
point 17
DAV:  10    -0.258377444818E+03   -0.85717E-06   -0.38942E-06  7728   0.228E-02
   1 F= -.25837744E+03 E0= -.25837744E+03  d E =-.811932E-74  mag=    12.0000
  in kB      -2.98277   -17.98612    -2.69365    -0.02439    -0.08000     0.16028
  largest force 23.2 meV/Å
point 18
DAV:  10    -0.258378794027E+03   -0.77432E-06   -0.13413E-06  6352   0.207E-02
   1 F= -.25837879E+03 E0= -.25837879E+03  d E =-.173051E-70  mag=    12.0000
  in kB      -2.52953   -17.83922    -2.55397    -0.14704    -0.14672     0.06399
  largest force 16.1 meV/Å
```

The last point's cell, positions and forces are:

```
  volume of cell :      543.41
      direct lattice vectors                 reciprocal lattice vectors
     6.257936139 -0.003363079  0.131363838     0.161035501  0.000776659 -0.058975653
     0.039416924  9.805772056  0.236763131     0.000801524  0.102835905 -0.035550451
     3.280706645  3.085300148  8.998738146    -0.002371890 -0.002717023  0.112922977

 POSITION                                       TOTAL-FORCE (eV/Angst)
 -----------------------------------------------------------------------------------
      3.49456      6.94989      5.58211        -0.000921      0.000918      0.000293
      6.84721      9.92566      7.71878        -0.003308     -0.001054      0.004172
      1.44229      1.49621      3.90067         0.000586     -0.001981      0.001091
      5.20216      5.01671      3.25813         0.002997     -0.006947     -0.014161
      2.52193      8.74159      1.48737         0.000568      0.005310      0.004539
      5.65854      1.00263      1.07370         0.003884      0.002950      0.001388
      3.60573     11.55275      7.49024        -0.003859     -0.000533     -0.007569
      6.72923      3.78709      7.12949         0.003809      0.004219     -0.004278
      4.70222      3.59915      8.57388         0.002706      0.000381      0.001305
      7.86145     12.01842      9.03326        -0.001715     -0.001187      0.001522
      4.68554      9.90310      9.13342         0.000806     -0.001898      0.002423
      7.90051      5.67099      8.37572         0.000629      0.002639     -0.003237
      6.60088      3.11367      2.33768        -0.001876     -0.003011     -0.001172
      3.32600      6.72474      3.08711        -0.001612      0.000591      0.002529
      5.79067      5.71773      5.57248         0.001078      0.000595      0.003643
      2.57458      9.33122      6.21127        -0.000756      0.000127      0.003738
      6.66290      9.13012      3.04036        -0.002592      0.002486      0.003473
      3.52598      0.89552      2.54023        -0.001526      0.000022     -0.000339
      5.74457     11.56535      6.02629        -0.000676     -0.000949      0.000602
      2.58461      3.38196      5.49777         0.001779     -0.002679      0.000038
 -----------------------------------------------------------------------------------
    total drift:                                0.003567      0.006244     -0.028680
```

The levels, in eV, are:

```
on the mesh  k = 0.0000 0.0000 0.0000  spin 2  highest filled 1.0671  lowest empty 4.0481
on the mesh  k = 0.0000 0.0000 0.0000  spin 1  highest filled 0.6282  lowest empty 2.0491
```

The gap is 2.0491 − 1.0671 = 0.9820 eV.

The table follows the longest of each kind of bond that the unstrained crystal has, which are the contacts within 1.2 times an atom's nearest distance and under 1 Å longer than the sum of the covalent radii, or else under 1.1 times that sum, counting only a cation's distances to anions. Together, the steps are:

| strain (%) | stress (GPa) | energy (meV/atom) | volume (Å³/atom) | space group | gap on the mesh (eV) | cell's moment (μB) | largest atom's moment (μB) | longest Cr–As (Å) | longest Cr–Br (Å) | longest Li–As (Å) | longest Li–Br (Å) |
| --- | --- | --- | --- | --- | --- | --- | --- | --- | --- | --- | --- |
| 0.00 | -0.007 | 0.00 | 23.723 | P1 | 1.082 | 12.00 | 3.17 | 2.541 | 2.694 | 3.060 | 2.917 |
| 3.00 | 0.633 | 1.44 | 24.083 | P1 | 1.056 | 12.00 | 3.17 | 2.539 | 2.714 | 3.212 | 3.012 |
| 6.09 | 1.193 | 5.57 | 24.482 | P1 | 1.031 | 12.00 | 3.17 | 2.539 | 2.737 | 3.350 | 3.155 |
| 9.27 | 1.670 | 12.15 | 24.887 | P1 | 1.011 | 12.00 | 3.17 | 2.539 | 2.766 | 3.526 | 3.296 |
| 12.55 | 2.050 | 20.95 | 25.313 | P1 | 0.993 | 12.00 | 3.17 | 2.539 | 2.803 | 3.666 | 3.467 |
| 15.93 | 2.259 | 31.40 | 25.796 | P1 | 0.986 | 12.00 | 3.18 | 2.541 | 2.847 | 3.766 | 3.634 |
| 19.41 | 2.342 | 42.90 | 26.320 | P1 | 0.978 | 12.00 | 3.18 | 2.544 | 2.865 | 3.799 | 3.803 |
| 23.00 | 1.496 | 45.78 | 27.171 | P1 | 0.982 | 12.00 | 3.16 | 2.542 | 2.763 | 2.671 | 4.840 |

In the relaxed steps the other five stresses stay within 0.030 GPa of the unstrained cell's. The first step's rise in stress over its strain is 21.3 GPa, where the elastic tensor, calculated separately, gives 23.3 for a very small one. The work of a step is the mean of stress times volume at its two ends, times its logarithmic strain, summed over the components. Up to step 6 that comes to 42.0 meV per atom, against a rise in energy of 42.9.

The highest stress is 2.34 GPa, at step 6, so the peak lies at a strain between 15.9 and 23.0%. If the curve bends downwards, no step rises by more than the one before it, so the peak is at most 2 × 2.259 − 2.050 = 2.47 GPa. The strength is then 2.34 to 2.47 GPa. At step 7 the bond that has stretched most in proportion, which need not be the longest, is Li–Br, from 2.64 Å at rest to 4.84.

### The pull along [1 0 0]

In Cartesian axes the pull is along (1.00, 0.00, 0.00). Each step adds a strain of 3% to the last cell. At step 6 the stress fell when the relaxation started from the guess, so that run is set aside, and from that step on the listings are of runs without one.

Step 1:

```
point 1
DAV:  24    -0.259225874850E+03   -0.23744E-06   -0.71130E-07  6496   0.137E-02
   1 F= -.25922587E+03 E0= -.25922587E+03  d E =-.229911E-14  mag=    12.0000
  in kB     -18.50898    -2.21304    -2.99403     0.13944     0.10105     0.78037
  largest force 39.4 meV/Å
point 2
DAV:  12    -0.259226972888E+03   -0.33650E-06   -0.80546E-07  5496   0.181E-02
   1 F= -.25922697E+03 E0= -.25922697E+03  d E =-.172405E-39  mag=    12.0000
  in kB     -18.32615    -3.20778    -3.04148     0.01021    -0.02281    -0.11635
  largest force 20.9 meV/Å
point 3
DAV:  12    -0.259226726645E+03   -0.71682E-06   -0.72679E-07  5472   0.155E-02
   1 F= -.25922673E+03 E0= -.25922673E+03  d E =-.391190E-23  mag=    12.0000
  in kB     -18.18545    -3.36733    -3.19647     0.01257    -0.08010    -0.16388
  largest force 25.1 meV/Å
point 4
DAV:   8    -0.259227315983E+03    0.54315E-08   -0.61265E-06  9032   0.265E-02
   1 F= -.25922732E+03 E0= -.25922732E+03  d E =-.880225E-19  mag=    12.0000
  in kB     -18.35214    -3.26467    -3.24873     0.04147    -0.02915     0.11142
  largest force 17.4 meV/Å
point 5
DAV:  10    -0.259226859652E+03    0.58773E-06   -0.77309E-07  5808   0.195E-02
   1 F= -.25922686E+03 E0= -.25922686E+03  d E =-.603849E-17  mag=    12.0000
  in kB     -18.45252    -3.17967    -3.44722     0.09244    -0.06550     0.26436
  largest force 15.2 meV/Å
point 6
DAV:   8    -0.259227416320E+03    0.84781E-06   -0.82602E-06  9864   0.335E-02
   1 F= -.25922742E+03 E0= -.25922742E+03  d E =-.692229E-17  mag=    12.0000
  in kB     -18.30042    -3.21579    -3.13155     0.04742    -0.04016     0.04761
  largest force 12.4 meV/Å
point 7
DAV:  10    -0.259227339240E+03   -0.56596E-07   -0.58530E-07  5424   0.136E-02
   1 F= -.25922734E+03 E0= -.25922734E+03  d E =-.107831E-16  mag=    12.0000
  in kB     -18.33825    -3.16559    -3.20649     0.03053    -0.05194     0.04361
  largest force 17.3 meV/Å
point 8
DAV:   9    -0.259227459195E+03    0.64205E-06   -0.68365E-07  5416   0.141E-02
   1 F= -.25922746E+03 E0= -.25922746E+03  d E =-.245774E-16  mag=    12.0000
  in kB     -18.26354    -3.13106    -3.11106     0.04075    -0.04367     0.06592
  largest force 3.6 meV/Å
```

The last point's cell, positions and forces are:

```
  volume of cell :      479.25
      direct lattice vectors                 reciprocal lattice vectors
     6.593627737  0.009790112 -0.041801810     0.151332508 -0.000859680 -0.052107630
     0.053114377  7.856159653  0.024644206    -0.000391408  0.127391381 -0.031903466
     3.194466023  2.323630449  9.239126282     0.000685738 -0.000343690  0.108084684

 POSITION                                       TOTAL-FORCE (eV/Angst)
 -----------------------------------------------------------------------------------
      3.43370      5.13831      5.13471         0.000881     -0.000684     -0.002196
      6.77184      7.12212      7.23634        -0.000202      0.000977      0.000385
      1.66208      1.11923      4.07453        -0.000027     -0.000443      0.000428
      5.95028      4.78799      3.23760        -0.000046      0.001587      0.000511
      2.72749      6.76302      1.12005        -0.000450     -0.002176     -0.000037
      5.93565      0.88293      1.01600        -0.000243      0.002563     -0.002456
      3.53471      9.07067      7.50105        -0.000738     -0.001300      0.002614
      6.73028      3.14864      7.42268         0.000759      0.001839      0.000837
      4.66204      2.94636      8.88389        -0.001249      0.000244     -0.000394
      8.00669      9.29606      8.89165        -0.000246     -0.000482     -0.000651
      4.71151      7.30825      8.91794        -0.000013     -0.000507     -0.000417
      7.92604      4.92521      8.80306         0.000201     -0.000465      0.000450
      7.01399      2.70903      2.51697        -0.000326      0.000387      0.000964
      3.56848      4.79957      2.67837         0.001286      0.000337     -0.001016
      5.83619      5.11071      5.80625        -0.000281      0.000510     -0.000471
      2.39011      7.22818      5.91892        -0.000035     -0.000215      0.000619
      7.14351      6.97750      2.57215        -0.000037     -0.000439      0.000530
      3.80329      0.68899      2.54610        -0.000563      0.000004     -0.000617
      5.66193      9.19981      5.96085         0.000686     -0.001185      0.000668
      2.31336      2.96193      5.92082         0.000644     -0.000554      0.000249
 -----------------------------------------------------------------------------------
    total drift:                               -0.010674      0.011747      0.013505
```

The levels, in eV, are:

```
on the mesh  k = 0.0000 0.0000 0.0000  spin 2  highest filled 1.5540  lowest empty 4.7726
on the mesh  k = 0.0000 0.0000 0.0000  spin 1  highest filled 1.5379  lowest empty 2.7338
```

The gap is 2.7338 − 1.5540 = 1.1798 eV.

Step 2:

```
point 1
DAV:  24    -0.259025013934E+03   -0.33659E-07   -0.49326E-07  6360   0.120E-02
   1 F= -.25902501E+03 E0= -.25902501E+03  d E =-.971895E-38  mag=    12.0000
  in kB     -33.15575    -2.01768    -3.00193     0.28983     0.13548     1.02305
  largest force 47.2 meV/Å
point 2
DAV:  13    -0.259026721241E+03   -0.46120E-06   -0.72270E-07  5824   0.148E-02
   1 F= -.25902672E+03 E0= -.25902672E+03  d E =-.523944E-11  mag=    12.0000
  in kB     -32.83704    -3.20528    -2.94993    -0.01335    -0.03590    -0.15745
  largest force 28.0 meV/Å
point 3
DAV:  10    -0.259027136059E+03   -0.75055E-06   -0.11075E-06  5592   0.221E-02
   1 F= -.25902714E+03 E0= -.25902714E+03  d E =-.931555E-17  mag=    12.0000
  in kB     -32.83003    -3.17625    -3.13343    -0.00150    -0.10532     0.03137
  largest force 19.0 meV/Å
point 4
DAV:   7    -0.259027352960E+03    0.80849E-06   -0.95863E-06  9032   0.347E-02
   1 F= -.25902735E+03 E0= -.25902735E+03  d E =-.353591E-16  mag=    12.0000
  in kB     -33.12818    -3.31354    -3.42653     0.03694    -0.02971     0.23149
  largest force 17.8 meV/Å
point 5
DAV:  10    -0.259027202236E+03   -0.37879E-06   -0.10577E-06  5472   0.207E-02
   1 F= -.25902720E+03 E0= -.25902720E+03  d E =-.490486E-16  mag=    12.0000
  in kB     -32.96711    -3.08044    -3.15290    -0.00275    -0.02384     0.13043
  largest force 25.4 meV/Å
point 6
DAV:   7    -0.259027413088E+03   -0.61448E-06   -0.89660E-06  8936   0.288E-02
   1 F= -.25902741E+03 E0= -.25902741E+03  d E =-.749260E-16  mag=    12.0000
  in kB     -33.05768    -3.25461    -3.27061     0.03797    -0.04637     0.14597
  largest force 7.0 meV/Å
```

The last point's cell, positions and forces are:

```
  volume of cell :      485.10
      direct lattice vectors                 reciprocal lattice vectors
     6.791478044  0.024405498 -0.067650266     0.146730463 -0.000967680 -0.051838671
     0.071760005  7.766010400  0.058148988    -0.000788886  0.129018025 -0.032652542
     3.259732858  2.344009198  9.182987272     0.001085946 -0.000824103  0.108721899

 POSITION                                       TOTAL-FORCE (eV/Angst)
 -----------------------------------------------------------------------------------
      3.55114      5.11640      5.12614         0.001779     -0.006702     -0.000676
      6.96625      7.11561      7.17652         0.003283      0.000691      0.000775
      1.78230      1.15481      3.99975        -0.001412      0.002279     -0.000480
      6.09504      4.76470      3.21131         0.002445      0.004039      0.002003
      2.83880      6.68126      1.12794        -0.001181      0.000340      0.000273
      6.12014      0.86637      0.98931         0.000203     -0.001403      0.000575
      3.61902      9.01866      7.48885        -0.000611     -0.000535     -0.001759
      6.88341      3.16314      7.37986        -0.000551      0.001085      0.000122
      4.76762      2.97995      8.83059         0.001554      0.002098      0.000596
      8.23139      9.21482      8.85294         0.000638      0.001424      0.001052
      4.85994      7.26603      8.87184        -0.001350     -0.001008     -0.000324
      8.11638      4.92184      8.75535        -0.000934      0.000210      0.000159
      7.20198      2.70583      2.48296        -0.001666      0.000511     -0.000714
      3.69160      4.71110      2.67651        -0.000219     -0.000379     -0.000705
      5.97759      5.12925      5.77163        -0.000458     -0.000270      0.000723
      2.43536      7.17663      5.91331         0.001906     -0.001407     -0.001228
      7.41769      6.89746      2.55291        -0.001303     -0.000539      0.000955
      4.02759      8.42441      2.58758        -0.001464      0.000089     -0.000215
      5.76911      9.16664      5.94959         0.000082     -0.000123     -0.000429
      2.30826      2.98401      5.90348        -0.000739     -0.000397     -0.000703
 -----------------------------------------------------------------------------------
    total drift:                                0.015820      0.012999      0.001389
```

The levels, in eV, are:

```
on the mesh  k = 0.0000 0.0000 0.0000  spin 1  highest filled 1.5131  lowest empty 2.5562
```

The gap is 2.5562 − 1.5131 = 1.0431 eV.

Step 3:

```
point 1
DAV:  24    -0.258694910939E+03   -0.38555E-06   -0.72587E-07  6432   0.142E-02
   1 F= -.25869491E+03 E0= -.25869491E+03  d E =-.244660E-13  mag=    12.0000
  in kB     -46.65204    -2.78321    -3.07472     0.14867     0.22239     1.28280
  largest force 103.9 meV/Å
point 2
DAV:  14    -0.258698246501E+03   -0.53979E-06   -0.96282E-07  5712   0.137E-02
   1 F= -.25869825E+03 E0= -.25869825E+03  d E =-.286878E-60  mag=    12.0000
  in kB     -46.02687    -3.13671    -2.78726     0.01922     0.00687    -0.24333
  largest force 28.2 meV/Å
point 3
DAV:  10    -0.258698510532E+03   -0.45598E-07   -0.13738E-06  7040   0.205E-02
   1 F= -.25869851E+03 E0= -.25869851E+03  d E =-.420054E-58  mag=    12.0000
  in kB     -46.16580    -3.33788    -3.23833    -0.00730    -0.10996    -0.04205
  largest force 19.5 meV/Å
point 4
DAV:  10    -0.258698837389E+03   -0.15471E-06   -0.59955E-07  5472   0.160E-02
   1 F= -.25869884E+03 E0= -.25869884E+03  d E =-.236517E-58  mag=    12.0000
  in kB     -46.04436    -3.04408    -3.09045     0.01644    -0.05116     0.22705
  largest force 17.9 meV/Å
point 5
DAV:  10    -0.258698658831E+03   -0.54834E-06   -0.10113E-06  5584   0.192E-02
   1 F= -.25869866E+03 E0= -.25869866E+03  d E =-.141491E-56  mag=    12.0000
  in kB     -45.94479    -2.89483    -3.05492     0.03759    -0.00145     0.37820
  largest force 26.6 meV/Å
point 6
DAV:  10    -0.258699039819E+03    0.29655E-06   -0.84050E-07  5504   0.191E-02
   1 F= -.25869904E+03 E0= -.25869904E+03  d E =-.392632E-51  mag=    12.0000
  in kB     -46.07796    -3.09354    -3.15590     0.04803    -0.04736     0.18986
  largest force 14.6 meV/Å
point 7
DAV:   7    -0.258699080203E+03   -0.29335E-06   -0.60855E-06  8080   0.242E-02
   1 F= -.25869908E+03 E0= -.25869908E+03  d E =-.850460E-45  mag=    12.0000
  in kB     -46.04752    -3.14964    -3.15333     0.04336    -0.06567     0.11835
  largest force 15.7 meV/Å
point 8
DAV:   9    -0.258699107206E+03   -0.55026E-06   -0.74432E-07  5304   0.136E-02
   1 F= -.25869911E+03 E0= -.25869911E+03  d E =-.806511E-36  mag=    12.0000
  in kB     -46.01875    -3.07034    -3.09274     0.01892    -0.05244     0.14063
  largest force 6.6 meV/Å
```

The last point's cell, positions and forces are:

```
  volume of cell :      490.99
      direct lattice vectors                 reciprocal lattice vectors
     6.995457538  0.045215972 -0.097417909     0.142238734 -0.001098283 -0.051578173
     0.097596249  7.686943703  0.105461869    -0.001313266  0.130569750 -0.033700793
     3.324795245  2.386865329  9.118066444     0.001534876 -0.001521937  0.109511103

 POSITION                                       TOTAL-FORCE (eV/Angst)
 -----------------------------------------------------------------------------------
      3.68277      5.10425      5.14173         0.001169      0.002630     -0.001943
      7.18031      7.13835      7.11466        -0.001201      0.001054     -0.006410
      1.91681      1.21021      3.91914         0.000205     -0.002949     -0.000320
      6.23683      4.76522      3.15984        -0.001789     -0.001728      0.004130
      2.95327      6.61168      1.14906         0.000508     -0.001569     -0.001691
      6.30469      0.85440      0.96080        -0.000067      0.000049      0.000823
      3.71491      8.99879      7.48082         0.000295      0.002073      0.000607
      7.04015      3.20432      7.32502         0.000911      0.000729      0.001813
      4.87295      3.04037      8.76737         0.000705     -0.000247     -0.001047
      8.46386      9.16879      8.81657        -0.001298     -0.000047      0.000139
      5.01691      7.25668      8.82893        -0.000200      0.000230      0.000389
      8.30548      4.94529      8.69856         0.000582     -0.000163      0.001091
      7.37889      2.70860      2.45114         0.000216      0.000521      0.000707
      3.80606      4.63104      2.69109        -0.000033     -0.000367      0.000317
      6.14030      5.17972      5.72390        -0.000115      0.000627      0.000138
      2.50440      7.15105      5.91179        -0.000247     -0.000852     -0.000084
      7.69918      6.83640      2.54229         0.000165     -0.000601      0.000703
      4.20525      8.31249      2.61675         0.000005      0.000192      0.000304
      5.88688      9.17159      5.94174         0.000121      0.000081      0.000356
      2.30697      3.02271      5.87898         0.000067      0.000337     -0.000023
 -----------------------------------------------------------------------------------
    total drift:                                0.035566     -0.003797     -0.006418
```

The levels, in eV, are:

```
on the mesh  k = 0.0000 0.0000 0.0000  spin 1  highest filled 1.5135  lowest empty 2.3730
```

The gap is 2.3730 − 1.5135 = 0.8595 eV.

Step 4:

```
point 1
DAV:  24    -0.258248405256E+03   -0.30499E-06   -0.11503E-06  6608   0.160E-02
   1 F= -.25824841E+03 E0= -.25824841E+03  d E =-.219230E-38  mag=    12.0000
  in kB     -56.66470    -1.70113    -3.49822     0.33409     0.04736     1.74211
  largest force 54.6 meV/Å
point 2
DAV:  13    -0.258251855891E+03   -0.87528E-06   -0.13430E-06  7064   0.173E-02
   1 F= -.25825186E+03 E0= -.25825186E+03  d E =-.189803E-27  mag=    12.0000
  in kB     -57.71814    -3.20315    -2.27050    -0.08687     0.14317    -0.73192
  largest force 67.1 meV/Å
point 3
DAV:  11    -0.258254784071E+03   -0.88247E-06   -0.54264E-06  8520   0.289E-02
   1 F= -.25825478E+03 E0= -.25825478E+03  d E =-.114469E-14  mag=    12.0000
  in kB     -57.14609    -3.15949    -3.04814     0.05553    -0.04584    -0.00210
  largest force 17.8 meV/Å
point 4
DAV:  10    -0.258254709477E+03   -0.10348E-06   -0.12512E-06  6424   0.199E-02
   1 F= -.25825471E+03 E0= -.25825471E+03  d E =-.321400E-15  mag=    12.0000
  in kB     -57.12512    -2.90427    -3.19405     0.02858    -0.04926     0.32499
  largest force 13.2 meV/Å
point 5
DAV:   9    -0.258254926767E+03   -0.99543E-06   -0.66429E-06  8456   0.237E-02
   1 F= -.25825493E+03 E0= -.25825493E+03  d E =-.758389E-15  mag=    12.0000
  in kB     -57.12598    -2.96052    -3.04176     0.02783    -0.04496     0.14720
  largest force 9.4 meV/Å
point 6
DAV:   7    -0.258255030403E+03   -0.51948E-06   -0.88266E-06  9368   0.327E-02
   1 F= -.25825503E+03 E0= -.25825503E+03  d E =-.539705E-15  mag=    12.0000
  in kB     -57.35660    -3.34015    -3.26570    -0.01017    -0.06462     0.02524
  largest force 13.6 meV/Å
point 7
DAV:  10    -0.258255071754E+03    0.51921E-07   -0.73319E-07  5472   0.171E-02
   1 F= -.25825507E+03 E0= -.25825507E+03  d E =-.970308E-15  mag=    12.0000
  in kB     -57.18400    -3.15080    -3.02260    -0.01127    -0.04658     0.03116
  largest force 16.6 meV/Å
point 8
DAV:  10    -0.258255042634E+03    0.57411E-07   -0.12806E-06  5672   0.198E-02
   1 F= -.25825504E+03 E0= -.25825504E+03  d E =-.824531E-15  mag=    12.0000
  in kB     -57.18253    -2.97821    -3.02797     0.03461    -0.03240     0.17359
  largest force 19.5 meV/Å
point 9
DAV:   7    -0.258255122027E+03    0.13267E-06   -0.54995E-06  8328   0.284E-02
   1 F= -.25825512E+03 E0= -.25825512E+03  d E =-.958631E-15  mag=    12.0000
  in kB     -57.21414    -3.11931    -3.07500    -0.01127    -0.04428     0.07230
  largest force 6.5 meV/Å
```

The last point's cell, positions and forces are:

```
  volume of cell :      496.67
      direct lattice vectors                 reciprocal lattice vectors
     7.205688895  0.070073172 -0.131659927     0.137854108 -0.001256960 -0.051300837
     0.127744641  7.612258671  0.156758055    -0.001922422  0.132117931 -0.034896363
     3.388085710  2.438259377  9.044623124     0.002040021 -0.002308116  0.110420966

 POSITION                                       TOTAL-FORCE (eV/Angst)
 -----------------------------------------------------------------------------------
      3.81148      5.11075      5.13034         0.000687     -0.001172     -0.001910
      7.40197      7.16495      7.04131         0.002419      0.000104     -0.002810
      2.02625      1.27448      3.85876        -0.001201      0.000781      0.000485
      6.36702      4.77102      3.10991         0.004808     -0.002458      0.003610
      3.07312      6.54884      1.17186         0.000849      0.000723     -0.000285
      6.49062      0.84209      0.93235        -0.001533     -0.001792     -0.000489
      3.82952      8.99700      7.46741        -0.000703      0.002418      0.000486
      7.20772      3.25719      7.25806        -0.001191     -0.000458      0.001075
      4.98816      3.11609      8.69682        -0.000234     -0.000549     -0.000133
      8.70208      9.13570      8.77061        -0.000374     -0.000055      0.000665
      5.18111      7.26148      8.77924        -0.000615      0.000158      0.000043
      8.50130      4.97955      8.63045        -0.001333      0.000196      0.000459
      7.55325      2.71497      2.41940         0.001105      0.000415     -0.000593
      3.91979      4.54881      2.69559         0.001157      0.000237      0.000152
      6.30485      5.24125      5.66672        -0.000792      0.000330      0.000019
      2.58826      7.13727      5.91226        -0.001361      0.000453     -0.001632
      7.98105      6.77729      2.52981        -0.000306      0.000010     -0.000052
      4.38534      8.20355      2.64852        -0.000058      0.000002     -0.000522
      6.02126      9.19221      5.92716        -0.001060      0.000219      0.000834
      2.32351      3.07353      5.84710        -0.000265      0.000438      0.000597
 -----------------------------------------------------------------------------------
    total drift:                                0.003121     -0.015954      0.007705
```

The levels, in eV, are:

```
on the mesh  k = 0.0000 0.0000 0.0000  spin 1  highest filled 1.5353  lowest empty 2.1927
on the mesh  k = -0.2500 0.0000 0.3333  spin 1  highest filled 1.3662  lowest empty 2.1810
```

The gap is 2.1810 − 1.5353 = 0.6457 eV.

Step 5:

```
point 1
DAV:  24    -0.257711198461E+03   -0.47118E-06   -0.16634E-06  6864   0.148E-02
   1 F= -.25771120E+03 E0= -.25771120E+03  d E =-.411707E-11  mag=    12.0000
  in kB     -61.96138    -1.91202    -3.72322     0.95036    -0.18217     1.25387
  largest force 86.0 meV/Å
point 2
DAV:  16    -0.257706018409E+03   -0.30142E-06   -0.16318E-06  6600   0.165E-02
   1 F= -.25770602E+03 E0= -.25770602E+03  d E =-.313205E-17  mag=    12.0000
  in kB     -64.98725    -2.97477    -2.12590    -0.18789     0.83358    -0.93636
  largest force 189.2 meV/Å
point 3
DAV:  15    -0.257719794555E+03   -0.89349E-06   -0.88960E-06  9040   0.199E-02
   1 F= -.25771979E+03 E0= -.25771979E+03  d E =-.912416E-14  mag=    12.0000
  in kB     -62.49910    -2.36427    -3.33173     0.77004    -0.11623     0.69793
  largest force 64.0 meV/Å
point 4
DAV:  14    -0.257726663120E+03   -0.77875E-06   -0.16500E-06  6200   0.183E-02
   1 F= -.25772666E+03 E0= -.25772666E+03  d E =-.500213E-16  mag=    12.0000
  in kB     -61.94311    -2.92837    -3.24366     0.27940    -0.03674    -0.09457
  largest force 30.1 meV/Å
point 5
DAV:  14    -0.257727883963E+03   -0.94216E-07   -0.16064E-06  7176   0.173E-02
   1 F= -.25772788E+03 E0= -.25772788E+03  d E =-.356769E-13  mag=    12.0000
  in kB     -60.39523    -3.43639    -2.84387    -0.22509     0.13373    -0.51897
  largest force 39.8 meV/Å
point 6
DAV:  10    -0.257729399630E+03    0.39846E-06   -0.25043E-06  6832   0.243E-02
   1 F= -.25772940E+03 E0= -.25772940E+03  d E =-.712376E-11  mag=    12.0000
  in kB     -60.65848    -3.27427    -3.02084    -0.08773     0.01611     0.01989
  largest force 19.1 meV/Å
point 7
DAV:  11    -0.257728838864E+03   -0.17086E-06   -0.40476E-06  6584   0.278E-02
   1 F= -.25772884E+03 E0= -.25772884E+03  d E =-.133267E-15  mag=    12.0000
  in kB     -60.04468    -2.99056    -2.95927    -0.03242    -0.02528     0.21778
  largest force 29.0 meV/Å
point 8
DAV:  10    -0.257729989957E+03   -0.80030E-06   -0.23393E-06  7064   0.213E-02
   1 F= -.25772999E+03 E0= -.25772999E+03  d E =-.115760E-10  mag=    12.0000
  in kB     -59.99512    -2.95145    -2.84275    -0.08556    -0.05573     0.05687
  largest force 19.1 meV/Å
point 9
DAV:   7    -0.257730147669E+03   -0.67510E-06   -0.72671E-06  8992   0.297E-02
   1 F= -.25773015E+03 E0= -.25773015E+03  d E =-.631951E-11  mag=    12.0000
  in kB     -60.07829    -3.17243    -3.20010    -0.10061    -0.03416     0.15165
  largest force 16.2 meV/Å
```

The last point's cell, positions and forces are:

```
  volume of cell :      502.99
      direct lattice vectors                 reciprocal lattice vectors
     7.423017534  0.117682080 -0.189533685     0.133452660 -0.002047763 -0.050753791
     0.179353286  7.565511858  0.166348133    -0.003015446  0.133030803 -0.035499573
     3.432657226  2.459898571  8.926622717     0.002889714 -0.002522516  0.111608361

 POSITION                                       TOTAL-FORCE (eV/Angst)
 -----------------------------------------------------------------------------------
      3.95457      5.10613      5.09427        -0.003371      0.000151      0.002396
      7.63720      7.19379      6.85631        -0.000583     -0.000637      0.004819
      2.11166      1.34978      3.77503         0.003954      0.000484      0.006112
      6.52025      4.80746      2.98537         0.008625      0.005416     -0.012548
      3.20245      6.49309      1.16421         0.000303     -0.001502      0.000037
      6.62965      0.84402      0.87647         0.003532      0.000394     -0.002308
      3.98710      9.00987      7.37907        -0.004309     -0.001924      0.000951
      7.34887      3.31540      7.13506        -0.003176      0.000085      0.002007
      5.16128      3.15617      8.60324        -0.003859     -0.001665      0.002111
      8.85912      9.12923      8.61279         0.001275      0.002282     -0.001445
      5.33499      7.25337      8.65151        -0.000561     -0.000412     -0.001373
      8.68037      5.02009      8.49187        -0.000108     -0.001475     -0.000945
      7.72908      2.74023      2.33539         0.000234     -0.001631     -0.000216
      4.04564      4.50178      2.65863        -0.001041      0.000437      0.000230
      6.48149      5.28322      5.55060         0.000504     -0.000668     -0.000476
      2.68811      7.13726      5.85332        -0.000731      0.001932      0.000269
      8.21901      6.76369      2.45715        -0.002583      0.000660      0.000831
      4.59702      8.11984      2.61202         0.000497     -0.002345      0.000901
      5.99212      1.65589      5.66293         0.001606      0.001117     -0.001230
      2.41832      3.10747      5.76707        -0.000209     -0.000700     -0.000123
 -----------------------------------------------------------------------------------
    total drift:                                0.004369     -0.015299     -0.016586
```

The levels, in eV, are:

```
on the mesh  k = 0.0000 0.0000 0.0000  spin 1  highest filled 1.4439  lowest empty 2.0444
on the mesh  k = 0.5000 0.3333 0.0000  spin 1  highest filled 1.3438  lowest empty 1.8448
```

The gap is 1.8448 − 1.4439 = 0.4009 eV.

Step 6:

```
point 1
DAV:  24    -0.257152819356E+03    0.66739E-06   -0.92746E-06  9176   0.351E-02
   1 F= -.25715282E+03 E0= -.25715282E+03  d E =-.252170E-07  mag=    12.0000
  in kB     -67.29495    -8.58142    -9.48117     1.44857    -0.53378    -3.84450
  largest force 214.1 meV/Å
point 2
DAV:  22    -0.257197993048E+03   -0.60397E-06   -0.14925E-06  6448   0.154E-02
   1 F= -.25719799E+03 E0= -.25719799E+03  d E =-.473702E-06  mag=    12.0000
  in kB     -49.77496    -4.19088    -0.90307    -0.14673    -0.14467    -2.82729
  largest force 419.1 meV/Å
point 3
DAV:  19    -0.257185605213E+03   -0.57273E-06   -0.24592E-06  6624   0.219E-02
   1 F= -.25718561E+03 E0= -.25718561E+03  d E =-.453496E-12  mag=    12.0000
  in kB     -42.98028     4.51638     3.78223    -1.94477    -1.67334     7.03114
  largest force 355.5 meV/Å
point 4
DAV:  17    -0.257294930509E+03   -0.87806E-07   -0.50881E-07  6208   0.130E-02
   1 F= -.25729493E+03 E0= -.25729493E+03  d E =-.166301E-30  mag=    12.0000
  in kB     -46.72682    -1.49054    -1.25797    -1.40647     0.16343     0.21830
  largest force 341.7 meV/Å
point 5
DAV:  16    -0.257371271856E+03   -0.50450E-06   -0.44394E-06  8240   0.208E-02
   1 F= -.25737127E+03 E0= -.25737127E+03  d E =-.245865E-23  mag=    12.0000
  in kB     -47.16182    -7.24085    -6.17510     0.34082     0.44227    -2.56752
  largest force 294.2 meV/Å
point 6
DAV:  16    -0.257423288367E+03   -0.41399E-06   -0.12616E-06  6400   0.147E-02
   1 F= -.25742329E+03 E0= -.25742329E+03  d E =-.106133E-41  mag=    12.0000
  in kB     -41.39271    -5.72078    -4.59425    -0.51248     0.68760    -2.57011
  largest force 146.9 meV/Å
point 7
DAV:  16    -0.257435983905E+03   -0.55743E-06   -0.96857E-07  6056   0.185E-02
   1 F= -.25743598E+03 E0= -.25743598E+03  d E =-.251035E-50  mag=    12.0000
  in kB     -37.74908    -1.98860    -2.68460    -0.56520    -0.05602     0.48454
  largest force 317.2 meV/Å
point 8
DAV:  17    -0.257411439601E+03   -0.21205E-06   -0.30343E-06  7216   0.158E-02
   1 F= -.25741144E+03 E0= -.25741144E+03  d E =-.566659E-42  mag=    12.0000
  in kB     -33.26520    -1.54401     0.46902    -0.87952     0.17227     0.34339
  largest force 470.5 meV/Å
point 9
DAV:  17    -0.257459699303E+03   -0.42509E-06   -0.14308E-06  6864   0.142E-02
   1 F= -.25745970E+03 E0= -.25745970E+03  d E =-.579113E-48  mag=    12.0000
  in kB     -38.41219    -3.28763    -3.62526    -0.14680     0.00275     0.54727
  largest force 88.6 meV/Å
point 10
DAV:  14    -0.257466634134E+03   -0.62325E-06   -0.15138E-06  7040   0.159E-02
   1 F= -.25746663E+03 E0= -.25746663E+03  d E =-.279978E-42  mag=    12.0000
  in kB     -36.19704    -3.25444    -2.71821    -0.43299    -0.14932     0.02627
  largest force 75.5 meV/Å
point 11
DAV:  16    -0.257459369615E+03   -0.29590E-06   -0.97977E-07  6120   0.125E-02
   1 F= -.25745937E+03 E0= -.25745937E+03  d E =-.265954E-35  mag=    12.0000
  in kB     -32.90198    -3.86641    -2.12532     0.05710    -0.54554    -0.39140
  largest force 278.3 meV/Å
point 12
DAV:  13    -0.257471174307E+03   -0.62415E-06   -0.29032E-06  7776   0.238E-02
   1 F= -.25747117E+03 E0= -.25747117E+03  d E =-.127497E-41  mag=    12.0000
  in kB     -35.76602    -2.89286    -2.87185    -0.19137    -0.01332     0.82526
  largest force 46.9 meV/Å
point 13
DAV:  11    -0.257472687878E+03   -0.97455E-06   -0.53412E-06  8912   0.300E-02
   1 F= -.25747269E+03 E0= -.25747269E+03  d E =-.177868E-39  mag=    12.0000
  in kB     -34.84409    -2.84160    -2.85837    -0.07646    -0.12449     0.60043
  largest force 25.5 meV/Å
point 14
DAV:  10    -0.257472882934E+03   -0.68685E-08   -0.86020E-06  9384   0.387E-02
   1 F= -.25747288E+03 E0= -.25747288E+03  d E =-.153405E-37  mag=    12.0000
  in kB     -34.09235    -3.03704    -2.73031    -0.12890    -0.09484     0.48161
  largest force 40.7 meV/Å
point 15
DAV:  13    -0.257473340526E+03   -0.23534E-06   -0.12839E-06  6264   0.172E-02
   1 F= -.25747334E+03 E0= -.25747334E+03  d E =-.110605E-41  mag=    12.0000
  in kB     -34.25717    -3.77155    -3.28108    -0.29324    -0.05633     0.35777
  largest force 36.4 meV/Å
point 16
DAV:  11    -0.257475147674E+03    0.34617E-06   -0.10131E-06  6168   0.172E-02
   1 F= -.25747515E+03 E0= -.25747515E+03  d E =-.132449E-43  mag=    12.0000
  in kB     -34.50640    -2.99130    -3.12896    -0.10913    -0.02134     0.73327
  largest force 19.8 meV/Å
```

The last point's cell, positions and forces are:

```
  volume of cell :      508.95
      direct lattice vectors                 reciprocal lattice vectors
     7.651724399  0.209130047 -0.423372573     0.128195692 -0.003807562 -0.046951949
     0.271129552  7.460228660  0.135294905    -0.005640205  0.134889436 -0.035306637
     3.291746797  2.438355638  8.789913498     0.006261453 -0.002259621  0.112048730

 POSITION                                       TOTAL-FORCE (eV/Angst)
 -----------------------------------------------------------------------------------
      3.98948      5.16839      4.90713         0.010396     -0.003442     -0.006217
      7.74229      7.11207      6.66040         0.007620      0.003774     -0.001645
      1.92769      1.23300      3.83169        -0.005222     -0.001452     -0.005850
      6.56317      4.84442      2.61081         0.006828     -0.011385     -0.003917
      3.26242      6.42015      1.12177         0.011630     -0.000073     -0.007499
      7.09313      0.92144      0.43862        -0.006810     -0.003125     -0.002527
      4.30326      8.88533      6.91946        -0.004209      0.012075     -0.015147
      7.34219      3.37735      6.90208         0.001857      0.002500      0.011664
      5.15346      3.14785      8.33214         0.004896      0.004476     -0.002006
      8.73369      9.26130      8.60795        -0.014030      0.003399      0.000534
      5.48876      7.13545      8.31932        -0.004273     -0.000680      0.008427
      8.69915      5.07310      8.22453        -0.002262     -0.005105      0.003604
      7.90313      2.76807      1.99618         0.002137      0.007911      0.005299
      4.10670      4.40174      2.52328        -0.003361      0.001025      0.000312
      6.59175      5.29061      5.22940        -0.002794      0.003616     -0.004596
      2.60225      7.04584      6.03358        -0.005977     -0.003835      0.001530
      8.54526      6.66934      2.08161         0.002048     -0.003752      0.002933
      4.27454      8.05695      2.72705         0.006109      0.005853      0.001813
      6.19909      1.68736      5.33816        -0.009192     -0.008407      0.006018
      2.50395      3.09729      5.62910         0.004610     -0.003374      0.007268
 -----------------------------------------------------------------------------------
    total drift:                                0.017847     -0.017705      0.004800
```

The levels, in eV, are:

```
on the mesh  k = 0.5000 0.0000 0.0000  spin 1  highest filled 1.2005  lowest empty 1.8620
on the mesh  k = 0.5000 0.3333 0.0000  spin 1  highest filled 1.1218  lowest empty 1.8080
```

The gap is 1.8080 − 1.2005 = 0.6075 eV.

The table follows the longest of each kind of bond that the unstrained crystal has, which are the contacts within 1.2 times an atom's nearest distance and under 1 Å longer than the sum of the covalent radii, or else under 1.1 times that sum, counting only a cation's distances to anions. Together, the steps are:

| strain (%) | stress (GPa) | energy (meV/atom) | volume (Å³/atom) | space group | gap on the mesh (eV) | cell's moment (μB) | largest atom's moment (μB) | longest Cr–As (Å) | longest Cr–Br (Å) | longest Li–As (Å) | longest Li–Br (Å) |
| --- | --- | --- | --- | --- | --- | --- | --- | --- | --- | --- | --- |
| 0.00 | -0.005 | 0.00 | 23.723 | P1 | 1.082 | 12.00 | 3.17 | 2.541 | 2.694 | 3.060 | 2.917 |
| 3.00 | 1.500 | 3.35 | 23.963 | P1 | 1.180 | 12.00 | 3.19 | 2.569 | 2.695 | 2.998 | 2.935 |
| 6.09 | 2.984 | 13.35 | 24.255 | P1 | 1.043 | 12.00 | 3.22 | 2.613 | 2.706 | 2.969 | 2.937 |
| 9.28 | 4.284 | 29.76 | 24.550 | P1 | 0.860 | 12.00 | 3.26 | 2.668 | 2.742 | 2.944 | 2.930 |
| 12.56 | 5.407 | 51.96 | 24.833 | P1 | 0.646 | 12.00 | 3.29 | 2.740 | 2.790 | 2.927 | 2.917 |
| 15.96 | 5.697 | 78.21 | 25.149 | P1 | 0.401 | 12.00 | 3.34 | 2.921 | 2.940 | 2.885 | 3.010 |
| 19.54 | 3.144 | 90.96 | 25.447 | P1 | 0.608 | 12.00 | 3.39 | 3.855 | 3.780 | 3.065 | 2.971 |

In the relaxed steps the other five stresses stay within 0.063 GPa of the unstrained cell's. The first step's rise in stress over its strain is 50.2 GPa, where the elastic tensor, calculated separately, gives 52.4 for a very small one. The work of a step is the mean of stress times volume at its two ends, times its logarithmic strain, summed over the components. Up to step 5 that comes to 77.4 meV per atom, against a rise in energy of 78.2.

The highest stress is 5.70 GPa, at step 5, so the peak lies at a strain between 12.6 and 19.5%. If the curve bends downwards, no step rises by more than the one before it, so the peak is at most 2 × 5.407 − 4.284 = 6.53 GPa. The strength is then 5.70 to 6.53 GPa. At step 6 the bond that has stretched most in proportion, which need not be the longest, is Cr–As, from 2.53 Å at rest to 3.86.

### The shear on (0 0 −1) along [1 0 0]

In Cartesian axes the plane's normal is (0.00, 0.00, -1.00), and the side that it faces slides along (1.00, 0.00, 0.00). Each step adds a strain of 4% to the last cell. At step 3 the stress fell when the relaxation started from the guess, so that run is set aside, and from that step on the listings are of runs without one.

Step 1:

```
point 1
DAV:  21    -0.259261344592E+03   -0.92768E-06   -0.17560E-06  7616   0.203E-02
   1 F= -.25926134E+03 E0= -.25926134E+03  d E =-.114677E-17  mag=    12.0000
  in kB      -3.71765    -3.03888    -3.59102     0.18998     0.06233     5.42167
  largest force 30.7 meV/Å
point 2
DAV:  12    -0.259261853067E+03   -0.97792E-06   -0.12661E-06  6032   0.178E-02
   1 F= -.25926185E+03 E0= -.25926185E+03  d E =-.346096E-76  mag=    12.0000
  in kB      -3.08508    -3.23681    -3.24527     0.02018     0.01948     5.17163
  largest force 14.9 meV/Å
point 3
DAV:   8    -0.259262315961E+03   -0.80156E-06   -0.11648E-06  6160   0.186E-02
   1 F= -.25926232E+03 E0= -.25926232E+03  d E =-.633212E-68  mag=    12.0000
  in kB      -3.07023    -3.21974    -3.16818     0.04440    -0.00672     5.19372
  largest force 14.0 meV/Å
point 4
DAV:  10    -0.259261541101E+03   -0.31778E-06   -0.19591E-06  7208   0.213E-02
   1 F= -.25926154E+03 E0= -.25926154E+03  d E =-.792413E-14  mag=    12.0000
  in kB      -3.44467    -3.43039    -3.30644     0.07250    -0.14264     5.47571
  largest force 36.8 meV/Å
point 5
DAV:   8    -0.259262473118E+03   -0.12098E-06   -0.64111E-06  9472   0.357E-02
   1 F= -.25926247E+03 E0= -.25926247E+03  d E =-.210835E-11  mag=    12.0000
  in kB      -3.28516    -3.23567    -3.32047     0.06110    -0.08223     5.27119
  largest force 11.1 meV/Å
point 6
DAV:  10    -0.259262341391E+03    0.47738E-07   -0.10627E-06  5472   0.203E-02
   1 F= -.25926234E+03 E0= -.25926234E+03  d E =-.172665E-60  mag=    12.0000
  in kB      -3.41228    -3.21332    -3.35583     0.06483    -0.13741     5.43850
  largest force 25.8 meV/Å
point 7
DAV:   8    -0.259262545833E+03    0.16552E-06   -0.84423E-07  6120   0.205E-02
   1 F= -.25926255E+03 E0= -.25926255E+03  d E =-.394059E-60  mag=    12.0000
  in kB      -3.21996    -3.20727    -3.25553     0.05730    -0.07426     5.29287
  largest force 11.2 meV/Å
point 8
DAV:  10    -0.259262569462E+03    0.10358E-06   -0.44220E-07  5296   0.141E-02
   1 F= -.25926257E+03 E0= -.25926257E+03  d E =-.259402E-59  mag=    12.0000
  in kB      -3.18321    -3.21690    -3.24715     0.05179    -0.05602     5.34652
  largest force 9.2 meV/Å
```

The last point's cell, positions and forces are:

```
  volume of cell :      474.60
      direct lattice vectors                 reciprocal lattice vectors
     6.417324238 -0.000087754 -0.016594857     0.155709559 -0.000650831 -0.045870592
     0.039943447  7.899342492  0.023510505    -0.000079745  0.126686993 -0.031507805
     2.767753437  2.330173851  9.362188308     0.000276202 -0.000319292  0.106810450

 POSITION                                       TOTAL-FORCE (eV/Angst)
 -----------------------------------------------------------------------------------
      3.07993      5.16422      5.15976         0.001380     -0.002367      0.000717
      6.31033      7.16703      7.36419         0.005354     -0.007468     -0.000097
      1.50435      1.10621      4.12466         0.006117      0.003856     -0.002716
      5.72317      4.78712      3.35397         0.002826      0.000080      0.000575
      2.62200      6.78118      1.13427        -0.005258     -0.001733     -0.001993
      5.75920      0.88464      1.04807         0.000017     -0.002398      0.001702
      3.12876      9.11374      7.60590        -0.002133      0.001409     -0.000716
      6.24967      3.17102      7.54189        -0.007355      0.001841      0.003273
      4.20933      2.94631      9.01406         0.001404      0.000028     -0.000863
      7.44864      9.34637      9.02186         0.000959      0.001306     -0.000362
      4.23903      7.32656      9.02912        -0.003535     -0.000924      0.000202
      7.39282      4.95467      8.94489        -0.001068      0.002403     -0.000007
      6.76778      2.70947      2.58348         0.001836      0.000809      0.000914
      3.38274      4.81543      2.71736        -0.001831     -0.000379     -0.001500
      5.43567      5.13660      5.90708         0.000710      0.001860      0.000623
      2.07291      7.26649      5.98588         0.000689      0.002050     -0.000368
      6.87157      6.98503      2.60288         0.000650     -0.001573     -0.002848
      3.63960      0.68304      2.57737         0.000969     -0.001475     -0.000482
      5.23839      9.24681      6.06801        -0.003386      0.000478      0.003087
      1.99902      2.98840      6.01951         0.001652      0.002195      0.000859
 -----------------------------------------------------------------------------------
    total drift:                               -0.008214     -0.000231      0.005621
```

The levels, in eV, are:

```
on the mesh  k = 0.0000 0.0000 0.0000  spin 2  highest filled 1.8165  lowest empty 4.8481
on the mesh  k = 0.0000 0.0000 0.0000  spin 1  highest filled 1.5634  lowest empty 2.8716
```

The gap is 2.8716 − 1.8165 = 1.0551 eV.

Step 2:

```
point 1
DAV:  24    -0.259170738714E+03   -0.37488E-06   -0.75387E-07  6744   0.133E-02
   1 F= -.25917074E+03 E0= -.25917074E+03  d E =-.691810E-13  mag=    12.0000
  in kB      -3.61828    -2.96241    -3.61441     0.10743     0.04175    10.53343
  largest force 31.4 meV/Å
point 2
DAV:  10    -0.259171712426E+03   -0.26790E-07   -0.30905E-06  7696   0.303E-02
   1 F= -.25917171E+03 E0= -.25917171E+03  d E =-.128293E-55  mag=    12.0000
  in kB      -2.88784    -3.25425    -3.02234     0.01097     0.02178     9.86841
  largest force 36.2 meV/Å
point 3
DAV:   9    -0.259172249765E+03    0.81493E-06   -0.51020E-06  7824   0.232E-02
   1 F= -.25917225E+03 E0= -.25917225E+03  d E =-.102422E-47  mag=    12.0000
  in kB      -2.96214    -3.24265    -3.07466     0.05181    -0.02336     9.87384
  largest force 19.4 meV/Å
point 4
DAV:  10    -0.259172432654E+03    0.53093E-06   -0.10887E-06  5448   0.200E-02
   1 F= -.25917243E+03 E0= -.25917243E+03  d E =-.287112E-44  mag=    12.0000
  in kB      -3.37900    -3.27020    -3.43020     0.07844    -0.06002    10.02151
  largest force 12.7 meV/Å
point 5
DAV:  10    -0.259172457532E+03   -0.25830E-07   -0.10559E-06  5472   0.211E-02
   1 F= -.25917246E+03 E0= -.25917246E+03  d E =-.638669E-44  mag=    12.0000
  in kB      -3.35401    -3.29674    -3.41974     0.05533    -0.02166     9.95586
  largest force 8.3 meV/Å
```

The last point's cell, positions and forces are:

```
  volume of cell :      475.10
      direct lattice vectors                 reciprocal lattice vectors
     6.426480785  0.000243651 -0.016629167     0.155504420 -0.000451228 -0.039325212
     0.039607895  7.834514395  0.066727020    -0.000087541  0.127912949 -0.031956648
     2.396722595  2.362619157  9.450295573     0.000274251 -0.000903967  0.105973238

 POSITION                                       TOTAL-FORCE (eV/Angst)
 -----------------------------------------------------------------------------------
      2.83057      5.16935      5.16390         0.000321      0.002166      0.006039
      5.99354      7.17862      7.47267         0.004404      0.005047     -0.001308
      1.50080      1.14497      4.12476        -0.000002     -0.006054     -0.001050
      5.63782      4.74553      3.47593        -0.001603      0.001154     -0.000828
      2.61815      6.69331      1.16208         0.001464      0.007885      0.002162
      5.76219      0.86496      1.05537        -0.003471      0.001133      0.000776
      2.78035      9.09451      7.72511         0.001813     -0.000254      0.001314
      5.90066      3.21438      7.64107         0.000566     -0.001896     -0.001899
      3.84782      2.98051      9.11087        -0.000579     -0.000959      0.000620
      7.09125      9.30471      9.14288        -0.000458     -0.001253     -0.001111
      3.88363      7.28888      9.12326         0.001363      0.001463      0.001510
      7.03164      4.98476      9.06322        -0.001566     -0.002169     -0.001368
      6.71125      2.69657      2.62040         0.000857     -0.000789     -0.000572
      3.32589      4.72108      2.75673         0.000857      0.000702      0.000975
      5.14502      5.17959      5.99490        -0.000721     -0.002989     -0.001317
      1.77098      7.25023      6.06953        -0.001763     -0.001611      0.000577
      6.86607      6.88694      2.62380        -0.001617     -0.000437      0.000522
      3.66914      8.47167      2.65735         0.000370      0.002525     -0.001244
      4.89645      9.24685      6.19537         0.001263     -0.002016     -0.002535
      1.66524      3.05215      6.11980        -0.001496     -0.001649     -0.001261
 -----------------------------------------------------------------------------------
    total drift:                                0.004160      0.015459      0.001106
```

The levels, in eV, are:

```
on the mesh  k = 0.0000 0.0000 0.0000  spin 2  highest filled 1.8252  lowest empty 4.8362
on the mesh  k = 0.0000 0.0000 0.0000  spin 1  highest filled 1.5604  lowest empty 2.8553
```

The gap is 2.8553 − 1.8252 = 1.0301 eV.

Step 3:

```
point 1
DAV:  21    -0.258975654422E+03   -0.56290E-06   -0.17313E-06  7688   0.203E-02
   1 F= -.25897565E+03 E0= -.25897565E+03  d E =-.112570E-39  mag=    12.0000
  in kB      -4.83460     0.73311     0.09695     0.09750     0.06715    23.01627
  largest force 184.0 meV/Å
point 2
DAV:  14    -0.259020633606E+03   -0.95248E-06   -0.29021E-06  6600   0.213E-02
   1 F= -.25902063E+03 E0= -.25902063E+03  d E =-.370608E-40  mag=    12.0000
  in kB      -0.60188    -3.00179    -1.65869     0.11306     0.32245    12.28478
  largest force 114.5 meV/Å
point 3
DAV:  13    -0.259028178157E+03   -0.14024E-06   -0.80586E-07  5904   0.189E-02
   1 F= -.25902818E+03 E0= -.25902818E+03  d E =-.145287E-29  mag=    12.0000
  in kB      -3.57839    -3.39851    -3.96446     0.08779     0.13414    14.12707
  largest force 39.3 meV/Å
point 4
DAV:  10    -0.259029231394E+03   -0.58275E-06   -0.80066E-06  8512   0.310E-02
   1 F= -.25902923E+03 E0= -.25902923E+03  d E =-.174752E-31  mag=    12.0000
  in kB      -3.73531    -3.48662    -3.88721     0.13974     0.11942    14.47037
  largest force 27.4 meV/Å
point 5
DAV:  14    -0.259029940305E+03   -0.42577E-06   -0.73516E-07  5568   0.142E-02
   1 F= -.25902994E+03 E0= -.25902994E+03  d E =-.151503E-38  mag=    12.0000
  in kB      -3.02913    -3.07542    -3.07387     0.20216     0.09174    14.08136
  largest force 42.6 meV/Å
point 6
DAV:  13    -0.259033076863E+03   -0.73368E-06   -0.95858E-07  5936   0.193E-02
   1 F= -.25903308E+03 E0= -.25903308E+03  d E =-.299106E-43  mag=    12.0000
  in kB      -2.64673    -2.92867    -2.70040     0.28722    -0.03955    13.22817
  largest force 37.9 meV/Å
point 7
DAV:  15    -0.259040121558E+03   -0.30914E-06   -0.79695E-07  5792   0.140E-02
   1 F= -.25904012E+03 E0= -.25904012E+03  d E =-.228975E-50  mag=    12.0000
  in kB      -2.54613    -3.31908    -3.01496     0.38566    -0.01641    11.49858
  largest force 85.8 meV/Å
point 8
DAV:  12    -0.259049941845E+03   -0.51983E-06   -0.45281E-06  7908   0.204E-02
   1 F= -.25904994E+03 E0= -.25904994E+03  d E =-.211771E-51  mag=    12.0000
  in kB      -3.11676    -3.70238    -3.77555     0.34279     0.25614    10.53729
  largest force 82.0 meV/Å
point 9
DAV:  15    -0.259064962459E+03   -0.62916E-06   -0.12327E-06  5840   0.167E-02
   1 F= -.25906496E+03 E0= -.25906496E+03  d E =-.131886E-51  mag=    12.0000
  in kB      -3.62672    -4.17681    -4.52038     0.24564     0.34299     9.88291
  largest force 115.6 meV/Å
point 10
DAV:  15    -0.259090156667E+03   -0.53975E-06   -0.75332E-07  5520   0.149E-02
   1 F= -.25909016E+03 E0= -.25909016E+03  d E =-.122749E-51  mag=    12.0000
  in kB      -4.42191    -4.45603    -5.15591    -0.02879     0.46663     9.72621
  largest force 110.5 meV/Å
point 11
DAV:  15    -0.259123396752E+03   -0.48217E-06   -0.52015E-07  5472   0.133E-02
   1 F= -.25912340E+03 E0= -.25912340E+03  d E =-.548219E-62  mag=    12.0000
  in kB      -4.20175    -3.74952    -4.38627    -0.06999     0.69312    10.29928
  largest force 102.1 meV/Å
point 12
DAV:  15    -0.259150918918E+03   -0.46824E-06   -0.66697E-07  5520   0.150E-02
   1 F= -.25915092E+03 E0= -.25915092E+03  d E =-.431102E-13  mag=    12.0000
  in kB      -4.10119    -3.27967    -3.88044    -0.02545     0.48055     9.79057
  largest force 91.5 meV/Å
point 13
DAV:  15    -0.259173211027E+03   -0.67261E-06   -0.99863E-07  5848   0.159E-02
   1 F= -.25917321E+03 E0= -.25917321E+03  d E =-.496787E-13  mag=    12.0000
  in kB      -2.96567    -2.57420    -2.85694     0.44698     0.57931     9.18836
  largest force 91.7 meV/Å
point 14
DAV:  16    -0.259183485000E+03    0.15730E-06   -0.10347E-06  6080   0.150E-02
   1 F= -.25918349E+03 E0= -.25918349E+03  d E =-.935796E-14  mag=    12.0000
  in kB      -4.00988    -3.72910    -3.58821     0.14209    -0.77131     7.68944
  largest force 141.1 meV/Å
point 15
DAV:  12    -0.259192847094E+03   -0.57487E-06   -0.68146E-06  8872   0.206E-02
   1 F= -.25919285E+03 E0= -.25919285E+03  d E =-.742192E-16  mag=    12.0000
  in kB      -3.10621    -4.50731    -3.28533     0.35016     0.23050     7.54664
  largest force 119.1 meV/Å
point 16
DAV:  21    -0.259192843557E+03   -0.81463E-06   -0.22668E-06  7816   0.212E-02
   1 F= -.25919284E+03 E0= -.25919284E+03  d E =-.137487E-21  mag=    12.0000
  in kB      -3.04383    -4.43183    -3.20865     0.34387     0.23589     7.53870
  largest force 123.0 meV/Å
point 17
DAV:  13    -0.259201602450E+03   -0.50306E-06   -0.86782E-07  5840   0.177E-02
   1 F= -.25920160E+03 E0= -.25920160E+03  d E =-.172273E-14  mag=    12.0000
  in kB      -3.41562    -2.74656    -3.41327    -0.04897    -0.04885     7.41224
  largest force 55.9 meV/Å
point 18
DAV:  10    -0.259202730137E+03   -0.22212E-06   -0.49236E-06  7992   0.280E-02
   1 F= -.25920273E+03 E0= -.25920273E+03  d E =-.646552E-75  mag=    12.0000
  in kB      -3.06838    -3.24394    -3.18825     0.02102    -0.05419     7.35706
  largest force 13.6 meV/Å
```

The last point's cell, positions and forces are:

```
  volume of cell :      458.93
      direct lattice vectors                 reciprocal lattice vectors
     6.403696627 -0.005352676 -0.016601742     0.156074322  0.002060798 -0.033636493
     0.031451683  7.728801347  0.619455088     0.000002599  0.132735884 -0.041793770
     2.009498317  2.993542876  9.507536146     0.000272362 -0.008644690  0.107844022

 POSITION                                       TOTAL-FORCE (eV/Angst)
 -----------------------------------------------------------------------------------
      2.49015      6.04964      5.06946        -0.003126     -0.001544      0.008322
      5.63232      7.72974      7.82231         0.009956      0.004565     -0.003665
      2.25064      2.13280      4.06684         0.008683      0.001118      0.008948
      5.57154      4.30904      4.21904         0.006643      0.011458     -0.002947
      2.54438      6.38218      1.59967        -0.010623      0.005577     -0.003132
      5.72992      0.65081      1.16580        -0.002970      0.000094      0.003940
      2.31888      9.65145      8.23849        -0.000691     -0.002312     -0.005691
      5.45755      3.87925      7.80750         0.002180     -0.002664     -0.005503
      3.39463      3.51349      9.21467         0.003395      0.000060      0.001540
      6.64890      9.75350      9.70097        -0.000117     -0.004870     -0.002169
      3.45978      7.75165      9.48217        -0.003732     -0.005569     -0.000235
      6.56916      5.50369      9.37820        -0.002704      0.006394     -0.002748
      6.58475      2.45443      2.79347        -0.000231     -0.002237      0.001053
      3.33929      4.36737      3.14714        -0.000694     -0.007509      0.003308
      4.66332      5.87520      6.31014        -0.000623      0.000591     -0.002937
      1.38649      7.98701      6.42008         0.001537     -0.001688      0.000743
      6.81636      6.41058      3.09757        -0.001783     -0.000796     -0.001764
      3.60738      8.04921      3.27586        -0.003472     -0.003277     -0.001915
      4.44031      2.16892      6.10827        -0.001045      0.001275      0.002900
      7.63654      3.90315      6.25849        -0.000583      0.001334      0.001954
 -----------------------------------------------------------------------------------
    total drift:                                0.011843      0.012568      0.005205
```

The levels, in eV, are:

```
on the mesh  k = 0.0000 0.0000 0.0000  spin 2  highest filled 2.0615  lowest empty 5.0262
on the mesh  k = 0.0000 0.0000 0.3333  spin 1  highest filled 1.7891  lowest empty 3.0977
```

The gap is 3.0977 − 2.0615 = 1.0362 eV.

The table follows the longest of each kind of bond that the unstrained crystal has, which are the contacts within 1.2 times an atom's nearest distance and under 1 Å longer than the sum of the covalent radii, or else under 1.1 times that sum, counting only a cation's distances to anions. Together, the steps are:

| strain (%) | stress (GPa) | energy (meV/atom) | volume (Å³/atom) | space group | gap on the mesh (eV) | cell's moment (μB) | largest atom's moment (μB) | longest Cr–As (Å) | longest Cr–Br (Å) | longest Li–As (Å) | longest Li–Br (Å) |
| --- | --- | --- | --- | --- | --- | --- | --- | --- | --- | --- | --- |
| 0.00 | 0.002 | 0.00 | 23.723 | P1 | 1.082 | 12.00 | 3.17 | 2.541 | 2.694 | 3.060 | 2.917 |
| 4.01 | 0.535 | 1.59 | 23.730 | P1 | 1.055 | 12.00 | 3.17 | 2.551 | 2.683 | 2.965 | 2.927 |
| 8.05 | 0.996 | 6.10 | 23.755 | P1 | 1.030 | 12.00 | 3.16 | 2.565 | 2.682 | 2.918 | 2.902 |
| 12.07 | 0.736 | 4.58 | 22.947 | P1 | 1.036 | 12.00 | 3.16 | 2.551 | 2.674 | 2.943 | 4.224 |

In the relaxed steps the other five stresses stay within 0.025 GPa of the unstrained cell's. The first step's rise in stress over its strain is 13.3 GPa, where the elastic tensor, calculated separately, gives 13.6 for a very small one. The work of a step is the mean of stress times volume at its two ends, times its logarithmic strain, summed over the components. Up to step 2 that comes to 6.1 meV per atom, against a rise in energy of 6.1.

The highest stress is 1.00 GPa, at step 2, so the peak lies at a strain between 4.0 and 12.1%. If the curve bends downwards, no step rises by more than the one before it, so the peak is at most 2 × 0.996 − 0.535 = 1.46 GPa. The strength is then 1.00 to 1.46 GPa. At step 3 the bond that has stretched most in proportion, which need not be the longest, is Li–Br, from 2.73 Å at rest to 4.22. By the last relaxed step a new bond has formed, Li–Br, from 4.51 Å at rest to 2.65, so the structure is rearranging and not only stretching. A contact that was no bond at rest counts as a new one once it comes from beyond 1.25 to within 1.15 times its atom's nearest distance at rest, or from beyond 1.5 to within 1.2, if it is then under 1 Å longer than the sum of the covalent radii.

### All the loads

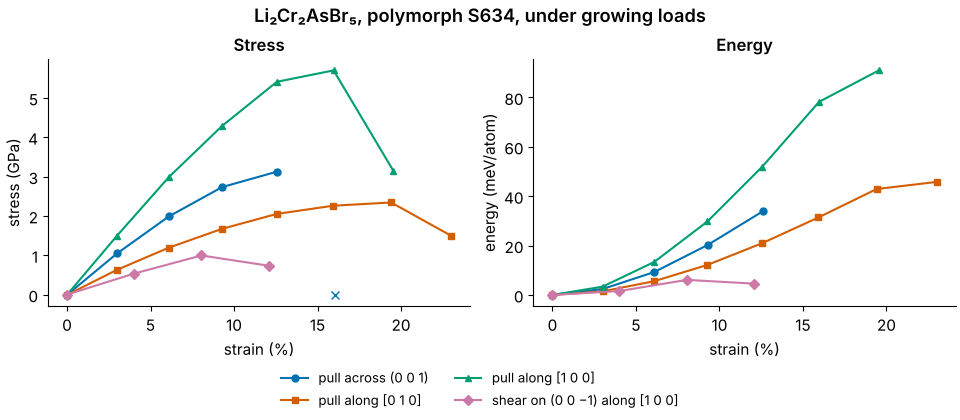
The stress (left) and the energy (right) of polymorph S634 along each load, with the other strains and the atoms relaxed at every step. A curve's peak, which lies near its highest point, is its ideal strength. A curve that ends without a peak gives only a lower bound on its strength. A cross at zero stress marks the strain of a further step, which isn't drawn since its atoms didn't settle.

In the pull across (0 0 1), the atoms were still moving when the last step stopped, with a force of 73 meV/Å. These strengths are for a perfect crystal at 0 K, with its symmetry kept, and along these loads alone. The weakest direction may be another, and vibrations and flaws would lower them all. Their ranges come from the steps' size alone, and leave out the k-mesh and the functional's error.

## Vibrations at the zone centre, in DFT: polymorph S634 of Li2Cr2AsBr5

### The relaxed cell

A calculation with spin can converge on a state that isn't the lowest. With a U, here 3.8 eV on Cr, several fillings of a partly filled shell can each be self-consistent too. So a single point in r²SCAN+rVV10+U came before the relaxation, on a coarse k-mesh and with scf.lower_state_search set to standard. At that setting our DFT code can try other magnetic orders of the same cell and keep a lower one. It doesn't always try any, and no setting proves that a state is the lowest.

That run ended at an energy of -52004.2899 eV, with a net moment of 12.00 μB in its cell. The magnetic atoms kept the relative signs that they started with. The relaxed cell has a net moment of 12.00 μB, with opposed moments (4 Cr up, 2 As down). The sizes of its atoms' moments differ from the single point's by up to 0.16 μB. The table has each atom that was given a starting moment or ended either run with at least 0.3 μB. These moments needn't add up to the cell's.

| Atom | Start (μB) | After the single point (μB) | Relaxed (μB) |
|---|---:|---:|---:|
| Cr1 | 2.92 | 3.31 | 3.44 |
| Cr2 | 2.92 | 3.28 | 3.42 |
| Cr3 | 2.92 | 3.30 | 3.46 |
| Cr4 | 2.92 | 3.32 | 3.46 |
| As1 | -0.38 | -0.55 | -0.69 |
| As2 | -0.38 | -0.52 | -0.65 |

Frequencies are curvatures of the energy at its minimum, and a low one moves a lot with a small error in the structure. So the cell and the atoms were relaxed again with the settings that give the forces: r²SCAN+rVV10 with a Hubbard U of 3.8 eV on Cr in our DFT code, with projector-augmented waves up to 500 eV and a mesh of 5×4×3 k-points through Γ. All the runs here are without spin–orbit coupling. Our DFT code's steps follow, between which the energy can also shift slightly as the basis follows the cell. The aim was forces under 0.004 eV/Å and stresses under 0.01 GPa.

| Step | Energy above the lowest (meV/atom) | Largest force component (eV/Å) | Pressure (GPa) |
| --- | --- | --- | --- |
| 1 | 16.535 | 0.8689 | 2.168 |
| 2 | 4.100 | 0.2273 | -0.025 |
| 3 | 1.865 | 0.2100 | 0.064 |
| 4 | 0.030 | 0.0152 | -0.036 |
| 5 | 0.001 | 0.0052 | 0.002 |
| 6 | 0.000 | 0.0007 | 0.001 |

The volume went from 23.411 to 24.393 Å³ per atom. The total energy at rest is -2600.2314 eV per atom, which compares only with runs of the same build and settings and the same U. The space group is P1 and the point group 1. The gap on this mesh is 0.88 eV. The primitive cell that it returned, averaged over that symmetry, has these vectors, as rows in Å. They fix the Cartesian axes x, y and z of every tensor below:

```
6.5152  0.0264  0.0114
0.0740  7.9873  0.0224
3.2392  2.3667  9.3873
```

| Atom | Fractional coordinates in the primitive cell | Moment (μB) |
| --- | --- | --- |
| Li1 | 0.24345 0.49143 0.55198 | 0.00 |
| Li2 | 0.63677 0.66543 0.77211 | 0.00 |
| Li3 | 0.02374 0.01013 0.44658 | 0.00 |
| Li4 | 0.73225 0.50370 0.35276 | 0.00 |
| Cr1 | 0.34754 0.82335 0.12588 | 3.44 |
| Cr2 | 0.84053 0.07998 0.11929 | 3.42 |
| Cr3 | 0.14030 0.91528 0.80695 | 3.46 |
| Cr4 | 0.63432 0.16344 0.80157 | 3.46 |
| As1 | 0.24061 0.10217 0.96317 | -0.69 |
| As2 | 0.74405 0.88921 0.96700 | -0.65 |
| Br1 | 0.24677 0.65017 0.96508 | -0.12 |
| Br2 | 0.73813 0.34035 0.95381 | -0.12 |
| Br3 | 0.93129 0.26313 0.28117 | -0.02 |
| Br4 | 0.39810 0.52115 0.29261 | -0.02 |
| Br5 | 0.57472 0.46551 0.62515 | -0.01 |
| Br6 | 0.04441 0.72996 0.63702 | -0.01 |
| Br7 | 0.93457 0.80551 0.28258 | -0.09 |
| Br8 | 0.43486 0.00784 0.27916 | -0.10 |
| Br9 | 0.54762 0.97743 0.64470 | -0.09 |
| Br10 | 0.04682 0.18634 0.63900 | -0.08 |

The spins are collinear and not all parallel, with 12.0 μB in the cell: opposed moments (4 Cr up, 2 As down), sizes up to 0.54 μB from the start's; the lowest order of the magnetic calculations needs a larger cell.

The U is the same as in the magnetic calculations, where it is calculated by linear response. A U belongs to its program's projectors, so this one is our DFT code's alone.

The tensors are averaged over the crystal's symmetry without its spins, which this order may break slightly.

### Displaced cells and force constants

Each atom that symmetry doesn't relate to an earlier one was moved by 0.015 Å, in as many directions as its site's symmetry needs, and in both senses unless symmetry turns one into the other. That takes 120 cells, where there would be 120 without symmetry. Our DFT code returned these energies in eV (at zero smearing) and forces along x, y and z in eV/Å, with the shifts in Å:

```
at rest; energy -52004.627304
Li1 -0.00045 0.00040 0.00010
Li2 0.00018 -0.00025 0.00017
Li3 -0.00008 0.00012 0.00025
Li4 0.00041 0.00005 -0.00009
Cr1 -0.00001 -0.00040 0.00050
Cr2 -0.00012 -0.00057 0.00008
Cr3 0.00002 -0.00019 -0.00058
Cr4 0.00030 0.00054 -0.00062
As1 -0.00037 0.00034 0.00018
As2 0.00066 0.00005 0.00067
Br1 -0.00003 -0.00036 0.00008
Br2 -0.00018 0.00035 0.00018
Br3 0.00037 -0.00072 -0.00022
Br4 -0.00053 0.00056 -0.00027
Br5 0.00013 -0.00054 0.00052
Br6 -0.00002 0.00012 -0.00006
Br7 0.00008 0.00001 -0.00058
Br8 0.00010 0.00041 -0.00033
Br9 -0.00045 0.00039 -0.00024
Br10 0.00000 -0.00031 0.00024

Li1 moved by 0.01500 0.00006 0.00003; energy -52004.627014
Li1 -0.03846 0.00633 0.00242
Li2 0.00205 0.00130 0.00102
Li3 0.00056 0.00002 0.00132
Li4 0.00368 -0.00050 -0.00386
Cr1 0.00021 0.00016 0.00038
Cr2 -0.00019 -0.00088 0.00022
Cr3 -0.00257 -0.00002 -0.00275
Cr4 0.00298 -0.00196 0.00088
As1 -0.00094 0.00017 -0.00021
As2 0.00096 -0.00021 0.00123
Br1 0.00036 -0.00084 0.00021
Br2 -0.00060 0.00066 -0.00018
Br3 0.00014 -0.00032 0.00000
Br4 0.00167 -0.00031 -0.00053
Br5 0.02220 0.00058 0.00480
Br6 0.00514 -0.01023 -0.00306
Br7 -0.00011 -0.00010 -0.00054
Br8 0.00024 0.00027 -0.00039
Br9 -0.00037 0.00044 -0.00048
Br10 0.00305 0.00542 -0.00047

Li1 moved by -0.01500 -0.00006 -0.00003; energy -52004.627037
Li1 0.03568 -0.00560 -0.00307
Li2 -0.00167 -0.00178 -0.00067
Li3 -0.00072 0.00023 -0.00080
Li4 -0.00283 0.00059 0.00359
Cr1 -0.00022 -0.00097 0.00064
Cr2 -0.00005 -0.00026 -0.00006
Cr3 0.00258 -0.00037 0.00160
Cr4 -0.00235 0.00299 -0.00209
As1 0.00020 0.00050 0.00058
As2 0.00036 0.00030 0.00012
Br1 -0.00042 0.00011 -0.00005
Br2 0.00023 0.00004 0.00055
Br3 0.00060 -0.00111 -0.00042
Br4 -0.00273 0.00147 0.00019
Br5 -0.02022 -0.00167 -0.00324
Br6 -0.00512 0.01068 0.00303
Br7 0.00027 0.00011 -0.00061
Br8 -0.00002 0.00054 -0.00028
Br9 -0.00054 0.00035 0.00000
Br10 -0.00303 -0.00616 0.00102

Li1 moved by 0.00014 0.01500 0.00004; energy -52004.627026
Li1 0.00603 -0.03751 -0.00914
Li2 -0.00144 -0.00062 0.00125
Li3 -0.00025 0.00304 -0.00008
Li4 -0.00006 -0.00116 0.00018
Cr1 0.00075 -0.00098 -0.00019
Cr2 0.00094 -0.00038 -0.00054
Cr3 -0.00016 0.00436 -0.00033
Cr4 0.00326 -0.00070 -0.00223
As1 -0.00120 0.00078 0.00081
As2 0.00071 -0.00021 0.00086
Br1 -0.00001 -0.00090 -0.00008
Br2 -0.00020 0.00075 0.00042
Br3 0.00019 -0.00133 -0.00086
Br4 -0.00160 0.00359 0.00434
Br5 0.00008 0.00180 0.00039
Br6 -0.01036 0.01933 0.00676
Br7 -0.00010 -0.00005 -0.00014
Br8 -0.00058 0.00050 0.00044
Br9 -0.00032 -0.00055 -0.00051
Br10 0.00432 0.01023 -0.00134

Li1 moved by -0.00014 -0.01500 -0.00004; energy -52004.627017
Li1 -0.00557 0.03781 0.00830
Li2 0.00179 0.00011 -0.00091
Li3 0.00008 -0.00279 0.00059
Li4 0.00087 0.00127 -0.00035
Cr1 -0.00078 0.00016 0.00120
Cr2 -0.00117 -0.00077 0.00071
Cr3 0.00017 -0.00476 -0.00082
Cr4 -0.00269 0.00181 0.00101
As1 0.00047 -0.00010 -0.00044
As2 0.00061 0.00030 0.00048
Br1 -0.00005 0.00018 0.00024
Br2 -0.00017 -0.00006 -0.00005
Br3 0.00054 -0.00012 0.00043
Br4 0.00052 -0.00238 -0.00476
Br5 0.00001 -0.00287 0.00062
Br6 0.00961 -0.01789 -0.00631
Br7 0.00027 0.00007 -0.00102
Br8 0.00079 0.00032 -0.00109
Br9 -0.00058 0.00133 0.00002
Br10 -0.00472 -0.01163 0.00215

Li1 moved by 0.00476 0.00348 0.01379; energy -52004.627013
Li1 -0.00853 -0.01431 -0.03529
Li2 0.00002 0.00063 0.00190
Li3 -0.00025 0.00089 -0.00188
Li4 -0.00210 -0.00005 -0.00206
Cr1 0.00152 -0.00308 0.00369
Cr2 0.00011 -0.00095 0.00155
Cr3 -0.00046 0.00076 0.00131
Cr4 0.00110 -0.00121 0.00138
As1 0.00027 -0.00009 0.00094
As2 0.00113 -0.00018 0.00119
Br1 -0.00023 -0.00068 -0.00050
Br2 -0.00039 0.00106 -0.00040
Br3 0.00045 -0.00182 -0.00042
Br4 -0.00225 0.00789 0.02352
Br5 0.01327 0.00108 0.00484
Br6 -0.00445 0.00823 0.00326
Br7 0.00022 0.00069 -0.00094
Br8 0.00004 0.00052 -0.00074
Br9 0.00001 -0.00005 -0.00112
Br10 0.00052 0.00067 -0.00020

Li1 moved by -0.00476 -0.00348 -0.01379; energy -52004.627005
Li1 0.00691 0.01517 0.03739
Li2 0.00036 -0.00113 -0.00157
Li3 0.00010 -0.00065 0.00241
Li4 0.00291 0.00016 0.00189
Cr1 -0.00153 0.00229 -0.00271
Cr2 -0.00035 -0.00020 -0.00139
Cr3 0.00048 -0.00114 -0.00249
Cr4 -0.00049 0.00228 -0.00263
As1 -0.00101 0.00077 -0.00057
As2 0.00018 0.00027 0.00016
Br1 0.00017 -0.00005 0.00066
Br2 0.00004 -0.00035 0.00076
Br3 0.00028 0.00040 -0.00001
Br4 0.00142 -0.00701 -0.02587
Br5 -0.01250 -0.00219 -0.00377
Br6 0.00431 -0.00789 -0.00344
Br7 -0.00005 -0.00068 -0.00021
Br8 0.00017 0.00029 0.00007
Br9 -0.00092 0.00084 0.00065
Br10 -0.00047 -0.00117 0.00067

Li2 moved by 0.01500 0.00006 0.00003; energy -52004.627104
Li1 0.00143 -0.00123 -0.00033
Li2 -0.02688 -0.00323 0.00831
Li3 -0.00118 0.00145 -0.00089
Li4 0.00039 -0.00012 0.00083
Cr1 -0.00231 -0.00222 -0.00090
Cr2 0.00198 -0.00130 0.00079
Cr3 0.00576 -0.00090 0.00151
Cr4 -0.00169 0.00032 -0.00322
As1 -0.00062 0.00022 0.00070
As2 0.00038 0.00057 0.00108
Br1 0.00605 0.00194 -0.00476
Br2 -0.00068 0.00153 0.00036
Br3 0.00025 -0.00179 -0.00105
Br4 -0.00077 0.00074 0.00004
Br5 0.00318 0.00410 0.00408
Br6 0.01332 0.00008 -0.00896
Br7 -0.00012 0.00089 -0.00043
Br8 0.00004 0.00079 0.00022
Br9 0.00158 -0.00139 0.00260
Br10 -0.00012 -0.00046 0.00002

Li2 moved by -0.01500 -0.00006 -0.00003; energy -52004.627102
Li1 -0.00232 0.00203 0.00051
Li2 0.02662 0.00257 -0.00764
Li3 0.00101 -0.00120 0.00139
Li4 0.00043 0.00021 -0.00100
Cr1 0.00230 0.00143 0.00191
Cr2 -0.00220 0.00015 -0.00063
Cr3 -0.00573 0.00057 -0.00266
Cr4 0.00227 0.00076 0.00198
As1 -0.00012 0.00045 -0.00033
As2 0.00093 -0.00048 0.00026
Br1 -0.00646 -0.00261 0.00529
Br2 0.00032 -0.00083 0.00002
Br3 0.00049 0.00034 0.00062
Br4 -0.00031 0.00038 -0.00059
Br5 -0.00288 -0.00525 -0.00309
Br6 -0.01244 0.00023 0.00821
Br7 0.00030 -0.00088 -0.00073
Br8 0.00017 0.00002 -0.00089
Br9 -0.00248 0.00223 -0.00309
Br10 0.00011 -0.00015 0.00046

Li2 moved by 0.00014 0.01500 0.00004; energy -52004.627131
Li1 0.00110 0.00002 0.00062
Li2 -0.00253 -0.02273 -0.00433
Li3 0.00078 0.00014 -0.00039
Li4 -0.00005 0.00025 0.00196
Cr1 -0.00101 -0.00069 0.00184
Cr2 -0.00154 0.00116 -0.00175
Cr3 -0.00266 0.00007 0.00036
Cr4 0.00147 0.00770 -0.00016
As1 -0.00076 0.00048 0.00037
As2 0.00190 0.00159 0.00119
Br1 -0.00047 0.00026 0.00039
Br2 0.00085 -0.00318 0.00133
Br3 0.00013 -0.00207 -0.00092
Br4 -0.00112 0.00076 -0.00105
Br5 0.00497 0.00906 0.00817
Br6 0.00108 0.00197 -0.00086
Br7 0.00041 0.00042 -0.00075
Br8 0.00016 0.00043 -0.00022
Br9 -0.00271 0.00551 -0.00624
Br10 0.00000 -0.00115 0.00042

Li2 moved by -0.00014 -0.01500 -0.00004; energy -52004.627137
Li1 -0.00201 0.00080 -0.00043
Li2 0.00352 0.02243 0.00548
Li3 -0.00094 0.00009 0.00089
Li4 0.00087 -0.00015 -0.00215
Cr1 0.00097 -0.00013 -0.00084
Cr2 0.00131 -0.00233 0.00193
Cr3 0.00269 -0.00049 -0.00151
Cr4 -0.00089 -0.00664 -0.00109
As1 0.00002 0.00019 -0.00001
As2 -0.00057 -0.00147 0.00018
Br1 0.00047 -0.00097 -0.00029
Br2 -0.00120 0.00386 -0.00094
Br3 0.00060 0.00063 0.00048
Br4 0.00006 0.00036 0.00050
Br5 -0.00505 -0.01072 -0.00767
Br6 -0.00125 -0.00175 0.00080
Br7 -0.00025 -0.00040 -0.00041
Br8 0.00006 0.00039 -0.00045
Br9 0.00157 -0.00423 0.00545
Br10 -0.00001 0.00054 0.00007

Li2 moved by 0.00476 0.00348 0.01379; energy -52004.627164
Li1 0.00126 0.00079 0.00131
Li2 -0.00132 -0.01054 -0.01725
Li3 -0.00058 -0.00049 0.00166
Li4 0.00015 0.00023 0.00254
Cr1 -0.00085 0.00039 0.00282
Cr2 0.00095 -0.00160 0.00191
Cr3 0.00193 0.00000 -0.00533
Cr4 -0.00173 0.00177 -0.00630
As1 -0.00137 0.00008 0.00048
As2 0.00080 0.00150 0.00102
Br1 -0.00356 -0.00112 0.00483
Br2 0.00000 0.00145 0.00032
Br3 -0.00003 -0.00199 -0.00189
Br4 -0.00101 0.00060 -0.00152
Br5 0.00580 0.00832 0.00971
Br6 -0.00151 0.00115 0.00206
Br7 0.00020 0.00090 -0.00170
Br8 0.00047 0.00040 -0.00081
Br9 0.00088 -0.00104 0.00476
Br10 -0.00046 -0.00078 0.00138

Li2 moved by -0.00476 -0.00348 -0.01379; energy -52004.627156
Li1 -0.00217 0.00003 -0.00111
Li2 0.00220 0.01074 0.01788
Li3 0.00043 0.00074 -0.00115
Li4 0.00067 -0.00014 -0.00273
Cr1 0.00081 -0.00120 -0.00181
Cr2 -0.00119 0.00046 -0.00175
Cr3 -0.00186 -0.00041 0.00416
Cr4 0.00234 -0.00069 0.00506
As1 0.00063 0.00059 -0.00012
As2 0.00054 -0.00134 0.00036
Br1 0.00336 0.00041 -0.00460
Br2 -0.00034 -0.00078 0.00007
Br3 0.00075 0.00054 0.00144
Br4 -0.00006 0.00052 0.00097
Br5 -0.00586 -0.01015 -0.00911
Br6 0.00139 -0.00093 -0.00212
Br7 -0.00004 -0.00087 0.00054
Br8 -0.00025 0.00042 0.00014
Br9 -0.00182 0.00190 -0.00523
Br10 0.00045 0.00018 -0.00089

Li3 moved by 0.01500 0.00006 0.00003; energy -52004.627190
Li1 0.00019 0.00024 -0.00027
Li2 -0.00091 0.00062 -0.00023
Li3 -0.01516 0.00773 -0.00787
Li4 0.00154 -0.00040 -0.00086
Cr1 -0.00302 -0.00229 -0.00042
Cr2 0.00560 0.00055 0.00109
Cr3 0.00386 0.00000 0.00004
Cr4 -0.00166 -0.00058 -0.00149
As1 -0.00123 0.00018 0.00063
As2 0.00052 -0.00010 0.00116
Br1 0.00020 -0.00014 0.00017
Br2 -0.00008 0.00047 -0.00005
Br3 0.00386 -0.00818 0.00539
Br4 -0.00065 0.00074 0.00011
Br5 0.00019 -0.00050 0.00094
Br6 0.00160 -0.00238 0.00146
Br7 0.00144 0.00154 -0.00092
Br8 0.00416 0.00005 -0.00183
Br9 -0.00208 0.00081 0.00197
Br10 0.00163 0.00166 0.00097

Li3 moved by -0.01500 -0.00006 -0.00003; energy -52004.627194
Li1 -0.00110 0.00057 0.00048
Li2 0.00128 -0.00113 0.00056
Li3 0.01470 -0.00755 0.00890
Li4 -0.00071 0.00050 0.00066
Cr1 0.00297 0.00147 0.00144
Cr2 -0.00582 -0.00170 -0.00093
Cr3 -0.00387 -0.00039 -0.00119
Cr4 0.00228 0.00168 0.00026
As1 0.00049 0.00050 -0.00027
As2 0.00080 0.00020 0.00019
Br1 -0.00026 -0.00058 0.00000
Br2 -0.00029 0.00023 0.00041
Br3 -0.00314 0.00692 -0.00600
Br4 -0.00042 0.00038 -0.00066
Br5 0.00007 -0.00057 0.00010
Br6 -0.00167 0.00261 -0.00158
Br7 -0.00129 -0.00157 -0.00028
Br8 -0.00355 0.00071 0.00083
Br9 0.00115 -0.00003 -0.00245
Br10 -0.00163 -0.00225 -0.00046

Li3 moved by 0.00014 0.01500 0.00004; energy -52004.627125
Li1 -0.00056 0.00332 0.00024
Li2 0.00149 -0.00022 -0.00096
Li3 0.00761 -0.02403 0.00809
Li4 0.00043 0.00288 -0.00014
Cr1 -0.00282 0.00028 0.00248
Cr2 -0.00157 -0.00454 0.00067
Cr3 -0.00060 -0.00395 -0.00038
Cr4 -0.00265 0.00059 0.00115
As1 0.00040 -0.00003 -0.00038
As2 0.00101 -0.00008 0.00043
Br1 0.00016 0.00006 -0.00017
Br2 -0.00001 0.00045 -0.00015
Br3 -0.00533 0.01143 -0.00810
Br4 -0.00021 -0.00061 -0.00014
Br5 0.00018 -0.00166 0.00042
Br6 -0.00188 0.00734 -0.00391
Br7 0.00193 0.00305 -0.00087
Br8 0.00016 0.00011 0.00018
Br9 -0.00021 0.00074 -0.00015
Br10 0.00250 0.00487 0.00168

Li3 moved by -0.00014 -0.01500 -0.00004; energy -52004.627122
Li1 -0.00035 -0.00251 -0.00002
Li2 -0.00113 -0.00027 0.00130
Li3 -0.00752 0.02417 -0.00760
Li4 0.00040 -0.00279 -0.00006
Cr1 0.00282 -0.00106 -0.00149
Cr2 0.00132 0.00340 -0.00049
Cr3 0.00065 0.00356 -0.00079
Cr4 0.00324 0.00048 -0.00237
As1 -0.00113 0.00071 0.00075
As2 0.00030 0.00017 0.00091
Br1 -0.00022 -0.00079 0.00033
Br2 -0.00035 0.00025 0.00052
Br3 0.00572 -0.01251 0.00721
Br4 -0.00086 0.00172 -0.00040
Br5 0.00009 0.00059 0.00061
Br6 0.00198 -0.00741 0.00413
Br7 -0.00188 -0.00325 -0.00044
Br8 0.00001 0.00074 -0.00082
Br9 -0.00069 0.00005 -0.00032
Br10 -0.00239 -0.00524 -0.00096

Li3 moved by 0.00476 0.00348 0.01379; energy -52004.627103
Li1 0.00070 0.00072 -0.00239
Li2 -0.00091 -0.00055 0.00169
Li3 -0.01070 0.00416 -0.02674
Li4 0.00152 0.00023 -0.00234
Cr1 -0.00296 0.00096 0.00411
Cr2 0.00125 -0.00146 0.00619
Cr3 0.00136 -0.00107 0.00507
Cr4 -0.00314 0.00121 0.00292
As1 0.00129 0.00058 0.00060
As2 0.00206 0.00010 0.00086
Br1 -0.00027 -0.00046 -0.00084
Br2 -0.00056 0.00071 -0.00094
Br3 0.00543 -0.00947 0.00750
Br4 -0.00106 0.00061 0.00040
Br5 -0.00012 -0.00029 0.00099
Br6 0.00181 -0.00463 0.00424
Br7 0.00236 0.00260 -0.00073
Br8 -0.00156 0.00082 -0.00105
Br9 0.00015 0.00019 -0.00203
Br10 0.00335 0.00504 0.00248

Li3 moved by -0.00476 -0.00348 -0.01379; energy -52004.627097
Li1 -0.00160 0.00010 0.00258
Li2 0.00127 0.00005 -0.00136
Li3 0.01061 -0.00422 0.02709
Li4 -0.00070 -0.00014 0.00215
Cr1 0.00297 -0.00177 -0.00312
Cr2 -0.00154 0.00032 -0.00605
Cr3 -0.00129 0.00067 -0.00619
Cr4 0.00371 -0.00013 -0.00413
As1 -0.00201 0.00010 -0.00024
As2 -0.00075 -0.00001 0.00048
Br1 0.00021 -0.00026 0.00101
Br2 0.00020 -0.00001 0.00130
Br3 -0.00488 0.00839 -0.00811
Br4 -0.00001 0.00051 -0.00094
Br5 0.00038 -0.00079 0.00004
Br6 -0.00180 0.00465 -0.00421
Br7 -0.00232 -0.00282 -0.00060
Br8 0.00181 0.00000 0.00039
Br9 -0.00106 0.00060 0.00155
Br10 -0.00318 -0.00525 -0.00165

Li4 moved by 0.01500 0.00006 0.00003; energy -52004.626968
Li1 0.00279 -0.00008 -0.00359
Li2 0.00016 -0.00071 0.00000
Li3 0.00103 0.00013 0.00106
Li4 -0.04482 0.00739 0.00114
Cr1 0.00299 -0.00307 0.00225
Cr2 -0.00297 -0.00027 -0.00225
Cr3 -0.00009 -0.00040 -0.00057
Cr4 0.00045 0.00099 -0.00077
As1 0.00010 -0.00009 0.00056
As2 -0.00004 -0.00013 0.00041
Br1 -0.00026 -0.00015 -0.00013
Br2 0.00011 -0.00007 0.00059
Br3 0.00773 -0.01394 -0.00321
Br4 0.02775 0.00394 0.00504
Br5 0.00217 -0.00070 0.00073
Br6 -0.00026 0.00052 0.00019
Br7 0.00352 0.00618 -0.00096
Br8 0.00019 0.00065 -0.00057
Br9 -0.00037 0.00026 -0.00027
Br10 -0.00019 -0.00046 0.00034

Li4 moved by -0.01500 -0.00006 -0.00003; energy -52004.626944
Li1 -0.00372 0.00090 0.00386
Li2 0.00019 0.00020 0.00033
Li3 -0.00120 0.00011 -0.00057
Li4 0.04800 -0.00716 -0.00052
Cr1 -0.00305 0.00231 -0.00126
Cr2 0.00276 -0.00087 0.00242
Cr3 0.00013 0.00001 -0.00058
Cr4 0.00013 0.00010 -0.00046
As1 -0.00084 0.00077 -0.00020
As2 0.00136 0.00022 0.00093
Br1 0.00020 -0.00057 0.00030
Br2 -0.00048 0.00078 -0.00022
Br3 -0.00708 0.01218 0.00268
Br4 -0.03103 -0.00284 -0.00615
Br5 -0.00192 -0.00039 0.00018
Br6 0.00022 -0.00030 -0.00032
Br7 -0.00335 -0.00599 -0.00026
Br8 0.00002 0.00016 -0.00009
Br9 -0.00054 0.00053 -0.00021
Br10 0.00020 -0.00015 0.00014

Li4 moved by 0.00014 0.01500 0.00004; energy -52004.627005
Li1 -0.00097 -0.00081 0.00043
Li2 0.00001 -0.00005 0.00038
Li3 -0.00053 0.00296 -0.00011
Li4 0.00664 -0.03986 -0.00652
Cr1 0.00275 -0.00178 -0.00118
Cr2 -0.00005 0.00453 0.00045
Cr3 0.00082 -0.00003 -0.00106
Cr4 0.00105 0.00014 -0.00104
As1 -0.00034 0.00042 0.00063
As2 -0.00011 0.00055 0.00118
Br1 -0.00007 -0.00030 0.00049
Br2 -0.00013 -0.00018 0.00027
Br3 -0.01291 0.01938 0.00645
Br4 0.00038 0.00230 -0.00070
Br5 -0.00039 0.00196 0.00234
Br6 -0.00013 -0.00036 -0.00065
Br7 0.00507 0.01128 -0.00162
Br8 -0.00003 -0.00016 -0.00052
Br9 -0.00090 0.00040 0.00015
Br10 -0.00016 -0.00039 0.00063

Li4 moved by -0.00014 -0.01500 -0.00004; energy -52004.627000
Li1 0.00007 0.00161 -0.00025
Li2 0.00034 -0.00046 -0.00004
Li3 0.00038 -0.00272 0.00061
Li4 -0.00742 0.04061 0.00723
Cr1 -0.00275 0.00095 0.00217
Cr2 -0.00015 -0.00568 -0.00030
Cr3 -0.00079 -0.00036 -0.00009
Cr4 -0.00046 0.00096 -0.00019
As1 -0.00040 0.00025 -0.00027
As2 0.00142 -0.00046 0.00016
Br1 0.00001 -0.00042 -0.00032
Br2 -0.00023 0.00087 0.00010
Br3 0.01449 -0.02222 -0.00745
Br4 -0.00121 -0.00115 0.00020
Br5 0.00066 -0.00306 -0.00137
Br6 0.00009 0.00060 0.00052
Br7 -0.00447 -0.01047 0.00020
Br8 0.00024 0.00098 -0.00013
Br9 0.00000 0.00038 -0.00064
Br10 0.00016 -0.00023 -0.00015

Li4 moved by 0.00476 0.00348 0.01379; energy -52004.627084
Li1 -0.00296 0.00024 -0.00187
Li2 0.00097 0.00153 0.00204
Li3 -0.00053 0.00076 -0.00158
Li4 -0.01143 -0.01321 -0.02487
Cr1 0.00122 -0.00213 0.00224
Cr2 -0.00078 0.00054 0.00179
Cr3 0.00010 -0.00043 0.00076
Cr4 0.00170 -0.00196 0.00226
As1 0.00018 0.00024 0.00070
As2 0.00111 -0.00041 0.00144
Br1 0.00008 -0.00043 -0.00049
Br2 -0.00074 0.00056 -0.00041
Br3 -0.00409 0.00715 0.00304
Br4 0.01566 0.00269 0.00486
Br5 -0.00147 0.00305 0.01324
Br6 -0.00020 -0.00089 -0.00021
Br7 0.00117 0.00192 -0.00102
Br8 0.00045 0.00024 -0.00099
Br9 -0.00055 0.00026 -0.00083
Br10 0.00011 0.00028 -0.00011

Li4 moved by -0.00476 -0.00348 -0.01379; energy -52004.627087
Li1 0.00206 0.00056 0.00205
Li2 -0.00061 -0.00202 -0.00169
Li3 0.00036 -0.00051 0.00206
Li4 0.01291 0.01327 0.02335
Cr1 -0.00127 0.00133 -0.00120
Cr2 0.00057 -0.00170 -0.00159
Cr3 -0.00006 0.00005 -0.00190
Cr4 -0.00111 0.00303 -0.00347
As1 -0.00091 0.00044 -0.00034
As2 0.00021 0.00051 -0.00010
Br1 -0.00015 -0.00030 0.00066
Br2 0.00037 0.00015 0.00077
Br3 0.00487 -0.00863 -0.00339
Br4 -0.01727 -0.00151 -0.00536
Br5 0.00161 -0.00397 -0.01104
Br6 0.00015 0.00111 0.00008
Br7 -0.00105 -0.00200 -0.00016
Br8 -0.00023 0.00057 0.00032
Br9 -0.00036 0.00053 0.00035
Br10 -0.00011 -0.00088 0.00059

Cr1 moved by 0.01500 0.00006 0.00003; energy -52004.626440
Li1 -0.00024 0.00116 0.00148
Li2 -0.00213 -0.00121 0.00031
Li3 -0.00306 -0.00265 -0.00123
Li4 0.00340 0.00275 -0.00046
Cr1 -0.11498 -0.01643 0.00827
Cr2 0.01044 -0.00453 0.00557
Cr3 0.00583 -0.00354 0.00119
Cr4 -0.00221 0.00178 -0.00177
As1 0.00803 -0.00437 0.00244
As2 0.03800 0.00487 -0.02315
Br1 0.01534 0.01305 0.00594
Br2 0.00014 0.00041 0.00023
Br3 0.00051 -0.00053 -0.00060
Br4 0.00435 -0.00860 0.00545
Br5 0.00009 -0.00161 0.00048
Br6 0.00024 0.00049 0.00017
Br7 0.02376 0.00146 -0.01507
Br8 0.01557 0.01629 0.00982
Br9 -0.00261 0.00109 0.00127
Br10 -0.00047 0.00012 -0.00035

Cr1 moved by -0.01500 -0.00006 -0.00003; energy -52004.626438
Li1 -0.00066 -0.00035 -0.00130
Li2 0.00250 0.00072 0.00002
Li3 0.00291 0.00291 0.00173
Li4 -0.00260 -0.00268 0.00029
Cr1 0.11548 0.01476 -0.00668
Cr2 -0.01064 0.00355 -0.00539
Cr3 -0.00582 0.00319 -0.00237
Cr4 0.00281 -0.00073 0.00051
As1 -0.00923 0.00537 -0.00234
As2 -0.03465 -0.00461 0.02284
Br1 -0.01569 -0.01424 -0.00614
Br2 -0.00049 0.00031 0.00011
Br3 0.00024 -0.00088 0.00020
Br4 -0.00554 0.00963 -0.00590
Br5 0.00016 0.00056 0.00057
Br6 -0.00029 -0.00024 -0.00029
Br7 -0.02547 -0.00126 0.01521
Br8 -0.01529 -0.01497 -0.01015
Br9 0.00179 -0.00031 -0.00181
Br10 0.00047 -0.00074 0.00086

Cr1 moved by 0.00014 0.01500 0.00004; energy -52004.626496
Li1 0.00012 -0.00016 -0.00285
Li2 -0.00167 -0.00052 0.00174
Li3 -0.00200 0.00078 0.00222
Li4 -0.00224 -0.00126 -0.00071
Cr1 -0.01620 -0.10713 -0.01219
Cr2 0.00587 0.00510 -0.00371
Cr3 0.00380 -0.00589 0.00049
Cr4 0.00156 0.00368 -0.00572
As1 -0.00804 0.01454 -0.00689
As2 0.00065 0.00495 0.00266
Br1 0.01297 0.02779 0.01394
Br2 -0.00015 -0.00111 0.00130
Br3 0.00066 -0.00358 -0.00070
Br4 -0.00657 0.02439 -0.01351
Br5 0.00125 -0.00084 0.00140
Br6 -0.00058 0.00098 -0.00119
Br7 0.00162 0.00731 0.00048
Br8 0.01139 0.03092 0.02212
Br9 -0.00167 0.00107 -0.00012
Br10 -0.00079 -0.00101 0.00125

Cr1 moved by -0.00014 -0.01500 -0.00004; energy -52004.626508
Li1 -0.00103 0.00097 0.00305
Li2 0.00203 0.00003 -0.00140
Li3 0.00183 -0.00054 -0.00170
Li4 0.00306 0.00136 0.00053
Cr1 0.01618 0.10621 0.01251
Cr2 -0.00609 -0.00630 0.00392
Cr3 -0.00371 0.00552 -0.00160
Cr4 -0.00095 -0.00261 0.00440
As1 0.00669 -0.01305 0.00656
As2 0.00039 -0.00491 -0.00113
Br1 -0.01388 -0.02951 -0.01490
Br2 -0.00021 0.00185 -0.00094
Br3 0.00009 0.00215 0.00025
Br4 0.00609 -0.02441 0.01406
Br5 -0.00099 -0.00024 -0.00036
Br6 0.00053 -0.00074 0.00107
Br7 -0.00139 -0.00722 -0.00173
Br8 -0.01021 -0.02868 -0.02144
Br9 0.00081 -0.00027 -0.00039
Br10 0.00077 0.00040 -0.00076

Cr1 moved by 0.00476 0.00348 0.01379; energy -52004.626417
Li1 -0.00037 -0.00015 0.00326
Li2 -0.00228 0.00062 0.00302
Li3 -0.00234 0.00122 0.00370
Li4 0.00236 -0.00096 0.00120
Cr1 -0.03289 -0.04125 -0.10721
Cr2 0.00935 0.00217 -0.00735
Cr3 0.00482 -0.00249 0.00712
Cr4 -0.00104 -0.00272 0.00214
As1 0.00291 -0.00655 0.00819
As2 -0.00977 0.00005 0.01313
Br1 0.01451 0.02449 0.01913
Br2 0.00009 -0.00038 0.00080
Br3 0.00023 -0.00042 0.00093
Br4 0.00505 -0.01205 0.01190
Br5 -0.00010 -0.00081 -0.00117
Br6 0.00004 -0.00037 -0.00232
Br7 -0.00733 0.00325 0.01272
Br8 0.01632 0.03422 0.03380
Br9 0.00072 0.00122 -0.00126
Br10 -0.00027 0.00090 -0.00174

Cr1 moved by -0.00476 -0.00348 -0.01379; energy -52004.626405
Li1 -0.00053 0.00094 -0.00307
Li2 0.00264 -0.00112 -0.00269
Li3 0.00216 -0.00097 -0.00318
Li4 -0.00154 0.00106 -0.00139
Cr1 0.03310 0.04004 0.10834
Cr2 -0.00961 -0.00336 0.00759
Cr3 -0.00485 0.00213 -0.00835
Cr4 0.00167 0.00386 -0.00339
As1 -0.00395 0.00765 -0.00818
As2 0.01116 0.00002 -0.01173
Br1 -0.01576 -0.02711 -0.02045
Br2 -0.00045 0.00109 -0.00044
Br3 0.00051 -0.00103 -0.00138
Br4 -0.00595 0.01266 -0.01220
Br5 0.00037 -0.00028 0.00223
Br6 -0.00009 0.00060 0.00217
Br7 0.00733 -0.00317 -0.01387
Br8 -0.01491 -0.03106 -0.03300
Br9 -0.00158 -0.00043 0.00073
Br10 0.00028 -0.00153 0.00226

Cr2 moved by 0.01500 0.00006 0.00003; energy -52004.626412
Li1 -0.00053 0.00145 0.00010
Li2 0.00226 -0.00171 0.00097
Li3 0.00564 -0.00139 0.00018
Li4 -0.00244 0.00015 0.00014
Cr1 0.01048 0.00539 0.00573
Cr2 -0.11873 0.00412 -0.00251
Cr3 -0.00244 -0.00179 -0.00190
Cr4 0.00637 0.00378 0.00108
As1 0.03410 -0.00401 -0.02147
As2 0.01215 0.00819 0.00619
Br1 -0.00019 -0.00049 0.00009
Br2 0.01299 -0.01375 0.00920
Br3 0.01082 0.01146 0.01032
Br4 -0.00043 0.00019 -0.00069
Br5 -0.00010 -0.00061 -0.00110
Br6 -0.00032 0.00041 0.00014
Br7 0.01201 -0.01074 0.00857
Br8 0.02232 -0.00066 -0.01677
Br9 -0.00122 0.00035 -0.00042
Br10 -0.00275 -0.00033 0.00214

Cr2 moved by -0.01500 -0.00006 -0.00003; energy -52004.626414
Li1 -0.00038 -0.00066 0.00008
Li2 -0.00192 0.00117 -0.00064
Li3 -0.00581 0.00164 0.00032
Li4 0.00329 -0.00004 -0.00034
Cr1 -0.01052 -0.00638 -0.00467
Cr2 0.11877 -0.00463 0.00288
Cr3 0.00247 0.00146 0.00073
Cr4 -0.00581 -0.00275 -0.00236
As1 -0.03279 0.00450 0.02029
As2 -0.01123 -0.00843 -0.00514
Br1 0.00016 -0.00024 0.00007
Br2 -0.01359 0.01493 -0.00925
Br3 -0.01010 -0.01256 -0.01044
Br4 -0.00061 0.00091 0.00016
Br5 0.00036 -0.00047 0.00215
Br6 0.00026 -0.00018 -0.00024
Br7 -0.01172 0.01030 -0.00939
Br8 -0.02399 0.00127 0.01755
Br9 0.00031 0.00044 -0.00004
Br10 0.00284 -0.00029 -0.00172

Cr2 moved by 0.00014 0.01500 0.00004; energy -52004.626491
Li1 -0.00076 0.00061 -0.00025
Li2 -0.00053 0.00146 -0.00113
Li3 0.00112 -0.00387 -0.00010
Li4 0.00069 0.00516 -0.00024
Cr1 -0.00399 0.00539 0.00352
Cr2 0.00364 -0.10780 0.00408
Cr3 -0.00144 0.00207 0.00423
Cr4 -0.00373 -0.00571 -0.00090
As1 0.00023 0.00486 -0.00179
As2 0.01018 0.01940 0.01037
Br1 0.00028 -0.00139 -0.00108
Br2 -0.01476 0.03047 -0.01881
Br3 0.01255 0.02589 0.01697
Br4 0.00028 -0.00144 0.00017
Br5 0.00095 -0.00110 0.00211
Br6 0.00042 -0.00006 0.00130
Br7 -0.00586 0.02056 -0.01633
Br8 -0.00055 0.00469 0.00000
Br9 0.00036 0.00024 -0.00101
Br10 0.00091 0.00059 -0.00112

Cr2 moved by -0.00014 -0.01500 -0.00004; energy -52004.626506
Li1 -0.00014 0.00020 0.00045
Li2 0.00089 -0.00201 0.00146
Li3 -0.00126 0.00411 0.00059
Li4 0.00019 -0.00505 0.00008
Cr1 0.00393 -0.00616 -0.00246
Cr2 -0.00375 0.10698 -0.00394
Cr3 0.00150 -0.00245 -0.00548
Cr4 0.00435 0.00681 -0.00031
As1 -0.00121 -0.00415 0.00234
As2 -0.00966 -0.02046 -0.00995
Br1 -0.00033 0.00064 0.00124
Br2 0.01346 -0.02883 0.01792
Br3 -0.01101 -0.02623 -0.01627
Br4 -0.00132 0.00257 -0.00074
Br5 -0.00070 0.00003 -0.00107
Br6 -0.00047 0.00031 -0.00140
Br7 0.00678 -0.02175 0.01623
Br8 0.00088 -0.00388 -0.00079
Br9 -0.00128 0.00054 0.00053
Br10 -0.00086 -0.00121 0.00157

Cr2 moved by 0.00476 0.00348 0.01379; energy -52004.626411
Li1 -0.00042 0.00020 0.00159
Li2 0.00133 -0.00203 0.00215
Li3 0.00295 -0.00077 0.00582
Li4 -0.00257 0.00162 0.00229
Cr1 0.00742 -0.00072 -0.00543
Cr2 -0.03904 -0.02013 -0.11084
Cr3 -0.00216 0.00422 0.00413
Cr4 0.00314 0.00099 0.00707
As1 -0.00963 0.00237 0.01041
As2 0.01021 0.01816 0.01490
Br1 -0.00047 -0.00008 0.00018
Br2 0.01001 -0.01406 0.01611
Br3 0.01825 0.02597 0.02377
Br4 -0.00069 -0.00066 0.00087
Br5 0.00000 -0.00076 -0.00155
Br6 0.00004 0.00036 -0.00083
Br7 0.01046 -0.01417 0.02004
Br8 -0.00983 0.00135 0.01324
Br9 -0.00031 -0.00118 -0.00267
Br10 0.00131 -0.00067 -0.00127

Cr2 moved by -0.00476 -0.00348 -0.01379; energy -52004.626414
Li1 -0.00048 0.00060 -0.00140
Li2 -0.00097 0.00148 -0.00182
Li3 -0.00304 0.00101 -0.00531
Li4 0.00342 -0.00151 -0.00246
Cr1 -0.00749 -0.00004 0.00655
Cr2 0.03878 0.01863 0.11106
Cr3 0.00224 -0.00470 -0.00536
Cr4 -0.00263 0.00010 -0.00838
As1 0.00901 -0.00165 -0.00998
As2 -0.00981 -0.01953 -0.01465
Br1 0.00042 -0.00066 -0.00003
Br2 -0.01087 0.01564 -0.01630
Br3 -0.01646 -0.02557 -0.02295
Br4 -0.00036 0.00178 -0.00144
Br5 0.00025 -0.00032 0.00258
Br6 -0.00008 -0.00010 0.00074
Br7 -0.00996 0.01339 -0.02083
Br8 0.00989 -0.00062 -0.01396
Br9 -0.00059 0.00199 0.00221
Br10 -0.00127 0.00004 0.00170

Cr3 moved by 0.01500 0.00006 0.00003; energy -52004.626400
Li1 -0.00304 0.00028 0.00052
Li2 0.00595 -0.00302 0.00091
Li3 0.00379 -0.00055 0.00055
Li4 0.00030 0.00086 -0.00016
Cr1 0.00580 0.00329 0.00286
Cr2 -0.00256 -0.00202 -0.00106
Cr3 -0.12055 0.01313 0.00436
Cr4 0.01049 0.00575 0.00415
As1 0.01012 0.00762 0.00488
As2 0.03517 -0.00477 -0.02313
Br1 0.01532 -0.01660 0.00877
Br2 -0.00041 0.00013 0.00011
Br3 0.00029 -0.00039 0.00069
Br4 -0.00047 0.00096 -0.00170
Br5 0.00008 -0.00033 0.00042
Br6 0.00630 0.00822 0.00670
Br7 -0.00224 -0.00023 0.00100
Br8 -0.00046 0.00001 -0.00060
Br9 0.02394 -0.00092 -0.01896
Br10 0.01219 -0.01142 0.00968

Cr3 moved by -0.01500 -0.00006 -0.00003; energy -52004.626401
Li1 0.00212 0.00053 -0.00031
Li2 -0.00556 0.00245 -0.00060
Li3 -0.00395 0.00080 -0.00002
Li4 0.00053 -0.00075 -0.00001
Cr1 -0.00579 -0.00406 -0.00181
Cr2 0.00234 0.00084 0.00125
Cr3 0.12032 -0.01393 -0.00582
Cr4 -0.00989 -0.00449 -0.00542
As1 -0.01049 -0.00664 -0.00424
As2 -0.03590 0.00501 0.02609
Br1 -0.01511 0.01537 -0.00822
Br2 0.00003 0.00058 0.00027
Br3 0.00045 -0.00104 -0.00113
Br4 -0.00060 0.00018 0.00113
Br5 0.00016 -0.00073 0.00061
Br6 -0.00638 -0.00825 -0.00704
Br7 0.00234 0.00024 -0.00211
Br8 0.00068 0.00080 -0.00009
Br9 -0.02299 0.00179 0.01704
Br10 -0.01231 0.01127 -0.00958

Cr3 moved by 0.00014 0.01500 0.00004; energy -52004.626566
Li1 -0.00035 0.00496 -0.00007
Li2 -0.00049 0.00002 0.00057
Li3 0.00016 -0.00364 0.00020
Li4 0.00020 0.00022 -0.00032
Cr1 -0.00331 -0.00604 0.00061
Cr2 -0.00179 0.00169 0.00496
Cr3 0.01257 -0.09827 0.01297
Cr4 -0.00374 0.00536 0.00222
As1 0.00926 0.01765 0.00946
As2 0.00079 0.00538 -0.00215
Br1 -0.01497 0.03261 -0.01995
Br2 0.00010 -0.00109 -0.00038
Br3 0.00106 -0.00067 0.00073
Br4 0.00003 -0.00005 0.00094
Br5 0.00041 -0.00285 0.00047
Br6 0.00619 0.01555 0.01085
Br7 0.00078 0.00082 -0.00181
Br8 0.00115 0.00035 -0.00130
Br9 -0.00116 0.00678 -0.00120
Br10 -0.00689 0.02123 -0.01680

Cr3 moved by -0.00014 -0.01500 -0.00004; energy -52004.626573
Li1 -0.00060 -0.00416 0.00025
Li2 0.00086 -0.00051 -0.00023
Li3 -0.00034 0.00388 0.00031
Li4 0.00062 -0.00012 0.00013
Cr1 0.00326 0.00523 0.00039
Cr2 0.00154 -0.00284 -0.00472
Cr3 -0.01304 0.09773 -0.01443
Cr4 0.00434 -0.00431 -0.00349
As1 -0.00931 -0.01604 -0.00828
As2 0.00078 -0.00535 0.00327
Br1 0.01595 -0.03440 0.02143
Br2 -0.00047 0.00183 0.00075
Br3 -0.00032 -0.00079 -0.00118
Br4 -0.00108 0.00117 -0.00149
Br5 -0.00017 0.00178 0.00059
Br6 -0.00677 -0.01603 -0.01172
Br7 -0.00065 -0.00079 0.00068
Br8 -0.00093 0.00047 0.00063
Br9 0.00015 -0.00597 0.00083
Br10 0.00618 -0.02080 0.01627

Cr3 moved by 0.00476 0.00348 0.01379; energy -52004.626512
Li1 -0.00325 0.00164 0.00272
Li2 0.00375 -0.00018 -0.00512
Li3 0.00172 -0.00078 0.00571
Li4 0.00033 -0.00011 0.00127
Cr1 0.00271 0.00038 0.00824
Cr2 -0.00252 0.00401 0.00490
Cr3 -0.03027 -0.00577 -0.10225
Cr4 0.00753 0.00039 -0.00635
As1 0.00889 0.01683 0.01338
As2 -0.00955 0.00104 0.01282
Br1 0.01010 -0.01748 0.01980
Br2 -0.00011 0.00015 0.00083
Br3 0.00009 -0.00103 -0.00109
Br4 -0.00030 0.00085 -0.00236
Br5 -0.00029 -0.00152 0.00162
Br6 0.00983 0.01603 0.01582
Br7 0.00099 -0.00016 -0.00190
Br8 0.00058 -0.00126 -0.00317
Br9 -0.01019 0.00103 0.01451
Br10 0.00997 -0.01407 0.02060

Cr3 moved by -0.00476 -0.00348 -0.01379; energy -52004.626530
Li1 0.00232 -0.00085 -0.00253
Li2 -0.00341 -0.00030 0.00545
Li3 -0.00194 0.00104 -0.00521
Li4 0.00049 0.00021 -0.00146
Cr1 -0.00267 -0.00118 -0.00715
Cr2 0.00226 -0.00506 -0.00467
Cr3 0.03019 0.00526 0.10105
Cr4 -0.00687 0.00065 0.00504
As1 -0.00882 -0.01489 -0.01205
As2 0.01073 -0.00103 -0.01157
Br1 -0.00977 0.01596 -0.01921
Br2 -0.00026 0.00057 -0.00046
Br3 0.00064 -0.00045 0.00062
Br4 -0.00076 0.00028 0.00181
Br5 0.00055 0.00045 -0.00057
Br6 -0.01061 -0.01706 -0.01683
Br7 -0.00086 0.00019 0.00079
Br8 -0.00038 0.00206 0.00249
Br9 0.00948 -0.00015 -0.01497
Br10 -0.01034 0.01430 -0.02055

Cr4 moved by 0.01500 0.00006 0.00003; energy -52004.626462
Li1 0.00221 0.00337 -0.00071
Li2 -0.00181 0.00099 -0.00168
Li3 -0.00204 -0.00281 -0.00206
Li4 0.00057 0.00080 0.00119
Cr1 -0.00251 0.00090 -0.00043
Cr2 0.00603 -0.00473 0.00219
Cr3 0.01025 -0.00441 0.00474
Cr4 -0.11249 -0.01646 0.00504
As1 0.03509 0.00391 -0.02426
As2 0.01013 -0.00601 0.00416
Br1 -0.00007 -0.00037 0.00010
Br2 0.01611 0.01725 0.01036
Br3 0.00053 -0.00053 -0.00027
Br4 -0.00049 -0.00087 0.00046
Br5 0.00479 -0.00749 0.00574
Br6 0.00041 0.00020 -0.00036
Br7 -0.00041 0.00089 -0.00127
Br8 -0.00258 0.00088 0.00202
Br9 0.01278 0.01266 0.00935
Br10 0.02351 0.00182 -0.01430

Cr4 moved by -0.01500 -0.00006 -0.00003; energy -52004.626454
Li1 -0.00309 -0.00253 0.00089
Li2 0.00216 -0.00148 0.00200
Li3 0.00188 0.00303 0.00255
Li4 0.00025 -0.00070 -0.00136
Cr1 0.00251 -0.00167 0.00146
Cr2 -0.00620 0.00353 -0.00198
Cr3 -0.01021 0.00384 -0.00591
Cr4 0.11286 0.01811 -0.00703
As1 -0.03789 -0.00334 0.02632
As2 -0.00838 0.00581 -0.00253
Br1 0.00000 -0.00037 0.00008
Br2 -0.01622 -0.01602 -0.00959
Br3 0.00020 -0.00093 -0.00017
Br4 -0.00058 0.00198 -0.00102
Br5 -0.00448 0.00655 -0.00482
Br6 -0.00048 0.00000 0.00021
Br7 0.00058 -0.00087 0.00010
Br8 0.00269 -0.00007 -0.00261
Br9 -0.01377 -0.01234 -0.01014
Br10 -0.02183 -0.00255 0.01356

Cr4 moved by 0.00014 0.01500 0.00004; energy -52004.626529
Li1 -0.00289 -0.00080 -0.00064
Li2 -0.00010 0.00694 -0.00026
Li3 -0.00123 0.00017 0.00134
Li4 0.00087 -0.00035 -0.00284
Cr1 0.00121 0.00274 -0.00426
Cr2 0.00322 -0.00691 0.00105
Cr3 0.00522 0.00459 -0.00368
Cr4 -0.01783 -0.10363 -0.01730
As1 -0.00024 0.00531 0.00238
As2 -0.00703 0.01385 -0.00669
Br1 -0.00023 -0.00174 0.00088
Br2 0.01656 0.03613 0.02041
Br3 -0.00018 0.00018 -0.00147
Br4 0.00057 0.00029 0.00083
Br5 -0.00461 0.01532 -0.00960
Br6 0.00009 -0.00259 -0.00029
Br7 -0.00073 -0.00050 0.00034
Br8 -0.00128 0.00055 0.00020
Br9 0.00730 0.02343 0.01817
Br10 0.00132 0.00700 0.00141

Cr4 moved by -0.00014 -0.01500 -0.00004; energy -52004.626513
Li1 0.00199 0.00161 0.00083
Li2 0.00045 -0.00743 0.00057
Li3 0.00108 0.00009 -0.00084
Li4 -0.00004 0.00045 0.00265
Cr1 -0.00124 -0.00354 0.00534
Cr2 -0.00349 0.00576 -0.00090
Cr3 -0.00520 -0.00494 0.00249
Cr4 0.01790 0.10467 0.01611
As1 -0.00021 -0.00460 -0.00224
As2 0.00895 -0.01450 0.00873
Br1 0.00016 0.00098 -0.00071
Br2 -0.01585 -0.03417 -0.01870
Br3 0.00091 -0.00162 0.00104
Br4 -0.00163 0.00083 -0.00138
Br5 0.00444 -0.01559 0.00986
Br6 -0.00016 0.00282 0.00018
Br7 0.00091 0.00051 -0.00150
Br8 0.00145 0.00025 -0.00085
Br9 -0.00904 -0.02391 -0.01982
Br10 -0.00138 -0.00767 -0.00085

Cr4 moved by 0.00476 0.00348 0.01379; energy -52004.626417
Li1 0.00120 -0.00045 0.00159
Li2 -0.00290 0.00225 -0.00549
Li3 -0.00177 0.00083 0.00317
Li4 0.00042 -0.00020 0.00269
Cr1 -0.00156 -0.00396 0.00340
Cr2 0.00420 -0.00366 0.00826
Cr3 0.00886 0.00223 -0.00750
Cr4 -0.03385 -0.04410 -0.10550
As1 -0.01134 0.00143 0.01378
As2 0.00497 -0.00695 0.00935
Br1 -0.00011 -0.00058 0.00133
Br2 0.01927 0.03268 0.02800
Br3 0.00016 -0.00142 -0.00266
Br4 -0.00079 0.00083 -0.00183
Br5 0.00553 -0.00941 0.01143
Br6 0.00005 0.00001 0.00124
Br7 -0.00010 0.00154 -0.00257
Br8 0.00139 0.00085 -0.00131
Br9 0.01279 0.02543 0.02963
Br10 -0.00642 0.00265 0.01297

Cr4 moved by -0.00476 -0.00348 -0.01379; energy -52004.626429
Li1 -0.00209 0.00126 -0.00139
Li2 0.00325 -0.00276 0.00580
Li3 0.00163 -0.00058 -0.00267
Li4 0.00040 0.00031 -0.00286
Cr1 0.00152 0.00309 -0.00237
Cr2 -0.00435 0.00248 -0.00800
Cr3 -0.00879 -0.00257 0.00628
Cr4 0.03392 0.04508 0.10408
As1 0.01051 -0.00074 -0.01350
As2 -0.00337 0.00664 -0.00766
Br1 0.00005 -0.00015 -0.00116
Br2 -0.01830 -0.02981 -0.02612
Br3 0.00058 -0.00002 0.00224
Br4 -0.00029 0.00032 0.00125
Br5 -0.00544 0.00881 -0.01065
Br6 -0.00010 0.00022 -0.00135
Br7 0.00025 -0.00150 0.00138
Br8 -0.00122 -0.00004 0.00069
Br9 -0.01477 -0.02670 -0.03144
Br10 0.00662 -0.00332 -0.01256

As1 moved by 0.01500 0.00006 0.00003; energy -52004.626514
Li1 -0.00103 -0.00043 0.00119
Li2 -0.00006 -0.00063 -0.00074
Li3 -0.00094 0.00089 0.00216
Li4 0.00088 0.00007 0.00032
Cr1 0.00881 -0.00800 0.00323
Cr2 0.03234 0.00001 -0.02089
Cr3 0.01017 0.00890 0.00315
Cr4 0.03780 0.00034 -0.02585
As1 -0.10503 -0.00196 0.04676
As2 -0.00133 0.00049 0.00018
Br1 0.00260 -0.00047 0.00195
Br2 0.00697 0.00047 0.00151
Br3 0.00110 -0.00035 -0.00023
Br4 -0.00198 0.00329 -0.00291
Br5 0.00054 -0.00094 0.00039
Br6 -0.00167 -0.00174 -0.00185
Br7 0.00003 0.00069 -0.00182
Br8 0.00679 -0.00055 -0.00300
Br9 -0.00126 -0.00089 -0.00096
Br10 0.00526 0.00081 -0.00261

As1 moved by -0.01500 -0.00006 -0.00003; energy -52004.626526
Li1 0.00011 0.00123 -0.00101
Li2 0.00042 0.00015 0.00107
Li3 0.00079 -0.00065 -0.00165
Li4 -0.00006 0.00003 -0.00052
Cr1 -0.00846 0.00682 -0.00198
Cr2 -0.03452 -0.00095 0.02267
Cr3 -0.01042 -0.00963 -0.00450
Cr4 -0.03521 0.00086 0.02294
As1 0.10413 0.00294 -0.04631
As2 0.00268 -0.00041 0.00112
Br1 -0.00265 -0.00023 -0.00179
Br2 -0.00733 0.00032 -0.00116
Br3 -0.00038 -0.00114 -0.00027
Br4 0.00092 -0.00222 0.00242
Br5 -0.00026 -0.00019 0.00072
Br6 0.00161 0.00193 0.00170
Br7 0.00008 -0.00056 0.00063
Br8 -0.00663 0.00135 0.00247
Br9 0.00042 0.00178 0.00049
Br10 -0.00523 -0.00145 0.00298

As1 moved by 0.00014 0.01500 0.00004; energy -52004.626892
Li1 -0.00063 0.00084 -0.00041
Li2 0.00007 -0.00010 -0.00012
Li3 -0.00024 -0.00024 0.00068
Li4 -0.00002 0.00014 -0.00007
Cr1 -0.00457 0.01298 -0.00865
Cr2 -0.00404 0.00392 0.00235
Cr3 0.00688 0.01622 0.00973
Cr4 0.00407 0.00544 -0.00197
As1 -0.00339 -0.05488 -0.00223
As2 0.00142 0.00256 0.00070
Br1 0.00035 0.00698 0.00009
Br2 0.00032 0.00272 -0.00013
Br3 -0.00006 0.00122 0.00301
Br4 0.00049 -0.00199 0.00194
Br5 0.00063 0.00069 -0.00159
Br6 -0.00131 -0.00221 -0.00185
Br7 0.00047 0.00283 -0.00499
Br8 0.00248 0.00077 -0.00103
Br9 -0.00087 0.00277 0.00342
Br10 -0.00204 -0.00067 0.00111

As1 moved by -0.00014 -0.01500 -0.00004; energy -52004.626872
Li1 -0.00028 -0.00004 0.00060
Li2 0.00031 -0.00039 0.00045
Li3 0.00009 0.00048 -0.00017
Li4 0.00084 -0.00004 -0.00012
Cr1 0.00508 -0.01458 0.01029
Cr2 0.00400 -0.00515 -0.00238
Cr3 -0.00743 -0.01751 -0.01158
Cr4 -0.00368 -0.00443 0.00096
As1 0.00272 0.05755 0.00264
As2 -0.00010 -0.00244 0.00062
Br1 -0.00042 -0.00798 0.00008
Br2 -0.00067 -0.00198 0.00049
Br3 0.00079 -0.00264 -0.00341
Br4 -0.00154 0.00311 -0.00247
Br5 -0.00036 -0.00175 0.00262
Br6 0.00126 0.00245 0.00172
Br7 -0.00031 -0.00280 0.00388
Br8 -0.00237 0.00005 0.00038
Br9 -0.00004 -0.00198 -0.00395
Br10 0.00211 0.00007 -0.00066

As1 moved by 0.00476 0.00348 0.01379; energy -52004.626839
Li1 -0.00104 0.00082 0.00106
Li2 0.00056 -0.00017 -0.00008
Li3 0.00003 -0.00024 0.00136
Li4 0.00080 0.00049 0.00034
Cr1 0.00393 -0.00599 0.00830
Cr2 -0.00973 -0.00116 0.01097
Cr3 0.00869 0.01410 0.01188
Cr4 -0.01048 0.00391 0.01251
As1 0.00898 -0.01503 -0.06661
As2 -0.00041 0.00075 0.00533
Br1 0.00200 0.00106 0.00216
Br2 0.00361 0.00071 -0.00084
Br3 -0.00093 0.00171 0.00325
Br4 -0.00141 0.00253 -0.00313
Br5 -0.00081 -0.00174 0.00183
Br6 -0.00184 -0.00303 -0.00331
Br7 -0.00190 -0.00424 0.00504
Br8 0.00196 -0.00084 0.00215
Br9 -0.00271 0.00490 0.00617
Br10 0.00072 0.00144 0.00163

As1 moved by -0.00476 -0.00348 -0.01379; energy -52004.626831
Li1 0.00013 -0.00001 -0.00088
Li2 -0.00019 -0.00033 0.00044
Li3 -0.00018 0.00048 -0.00085
Li4 0.00001 -0.00038 -0.00053
Cr1 -0.00370 0.00477 -0.00694
Cr2 0.00943 -0.00002 -0.01091
Cr3 -0.00939 -0.01569 -0.01393
Cr4 0.01124 -0.00276 -0.01360
As1 -0.00943 0.01727 0.06744
As2 0.00181 -0.00059 -0.00402
Br1 -0.00209 -0.00172 -0.00202
Br2 -0.00394 0.00001 0.00119
Br3 0.00164 -0.00309 -0.00360
Br4 0.00037 -0.00146 0.00262
Br5 0.00108 0.00067 -0.00080
Br6 0.00181 0.00329 0.00321
Br7 0.00200 0.00421 -0.00613
Br8 -0.00174 0.00166 -0.00263
Br9 0.00188 -0.00421 -0.00679
Br10 -0.00073 -0.00211 -0.00127

As2 moved by 0.01500 0.00006 0.00003; energy -52004.626508
Li1 -0.00015 0.00045 0.00050
Li2 -0.00009 0.00098 0.00008
Li3 -0.00023 0.00048 0.00173
Li4 -0.00028 -0.00071 0.00083
Cr1 0.03536 -0.00060 -0.02253
Cr2 0.01173 0.00954 0.00468
Cr3 0.03654 -0.00052 -0.02460
Cr4 0.00939 -0.00732 0.00262
As1 -0.00236 0.00113 -0.00053
As2 -0.10676 -0.00325 0.04472
Br1 0.00738 -0.00031 0.00128
Br2 0.00229 0.00028 0.00213
Br3 -0.00145 -0.00273 -0.00244
Br4 0.00005 -0.00008 -0.00028
Br5 -0.00119 0.00186 -0.00166
Br6 0.00027 0.00007 -0.00026
Br7 0.00531 0.00159 -0.00221
Br8 -0.00095 -0.00071 -0.00133
Br9 0.00599 -0.00090 -0.00222
Br10 -0.00085 0.00074 -0.00052

As2 moved by -0.01500 -0.00006 -0.00003; energy -52004.626489
Li1 -0.00074 0.00036 -0.00030
Li2 0.00047 -0.00152 0.00022
Li3 0.00006 -0.00023 -0.00125
Li4 0.00112 0.00081 -0.00102
Cr1 -0.03734 -0.00038 0.02525
Cr2 -0.01164 -0.01026 -0.00426
Cr3 -0.03450 -0.00003 0.02182
Cr4 -0.00913 0.00876 -0.00408
As1 0.00164 -0.00045 0.00088
As2 0.10799 0.00298 -0.04347
Br1 -0.00744 -0.00049 -0.00113
Br2 -0.00268 0.00041 -0.00179
Br3 0.00220 0.00139 0.00209
Br4 -0.00113 0.00125 -0.00033
Br5 0.00145 -0.00290 0.00268
Br6 -0.00031 0.00022 0.00022
Br7 -0.00519 -0.00158 0.00119
Br8 0.00111 0.00141 0.00060
Br9 -0.00686 0.00170 0.00163
Br10 0.00091 -0.00146 0.00104

As2 moved by 0.00014 0.01500 0.00004; energy -52004.626837
Li1 -0.00070 0.00015 0.00001
Li2 0.00067 0.00126 0.00111
Li3 -0.00024 0.00000 0.00041
Li4 0.00024 0.00055 -0.00065
Cr1 0.00509 0.00455 -0.00260
Cr2 0.00857 0.01992 0.01323
Cr3 -0.00473 0.00525 0.00083
Cr4 -0.00582 0.01506 -0.00978
As1 0.00005 0.00282 0.00013
As2 -0.00315 -0.06255 -0.00452
Br1 0.00076 0.00177 0.00038
Br2 -0.00033 0.00843 -0.00002
Br3 -0.00064 -0.00311 -0.00201
Br4 0.00006 0.00191 -0.00223
Br5 0.00094 -0.00247 0.00216
Br6 -0.00071 0.00198 0.00364
Br7 -0.00205 -0.00022 0.00029
Br8 -0.00051 0.00299 0.00420
Br9 0.00185 -0.00035 -0.00098
Br10 0.00066 0.00204 -0.00361

As2 moved by -0.00014 -0.01500 -0.00004; energy -52004.626846
Li1 -0.00020 0.00065 0.00019
Li2 -0.00036 -0.00181 -0.00085
Li3 0.00007 0.00025 0.00009
Li4 0.00060 -0.00045 0.00047
Cr1 -0.00490 -0.00525 0.00342
Cr2 -0.00810 -0.01996 -0.01222
Cr3 0.00458 -0.00553 -0.00179
Cr4 0.00590 -0.01326 0.00796
As1 -0.00079 -0.00219 0.00023
As2 0.00431 0.06051 0.00567
Br1 -0.00082 -0.00252 -0.00022
Br2 -0.00004 -0.00743 0.00037
Br3 0.00138 0.00168 0.00160
Br4 -0.00113 -0.00081 0.00170
Br5 -0.00069 0.00141 -0.00113
Br6 0.00067 -0.00176 -0.00379
Br7 0.00212 0.00022 -0.00144
Br8 0.00073 -0.00219 -0.00482
Br9 -0.00266 0.00111 0.00050
Br10 -0.00065 -0.00267 0.00405

As2 moved by 0.00476 0.00348 0.01379; energy -52004.626794
Li1 0.00009 0.00052 0.00050
Li2 0.00055 0.00090 0.00043
Li3 0.00028 -0.00001 0.00085
Li4 -0.00009 0.00038 0.00081
Cr1 -0.00860 0.00254 0.01148
Cr2 0.01105 0.01712 0.01559
Cr3 -0.01240 -0.00134 0.01306
Cr4 0.00481 -0.00565 0.00745
As1 -0.00134 0.00116 0.00475
As2 0.00631 -0.02082 -0.07201
Br1 0.00426 0.00024 -0.00123
Br2 0.00184 0.00211 0.00232
Br3 -0.00124 -0.00371 -0.00363
Br4 -0.00158 -0.00051 0.00100
Br5 -0.00090 0.00189 -0.00229
Br6 -0.00139 0.00290 0.00398
Br7 0.00140 0.00176 0.00212
Br8 -0.00299 0.00565 0.00764
Br9 0.00184 -0.00129 0.00184
Br10 -0.00189 -0.00384 0.00532

As2 moved by -0.00476 -0.00348 -0.01379; energy -52004.626775
Li1 -0.00099 0.00028 -0.00030
Li2 -0.00026 -0.00152 -0.00015
Li3 -0.00045 0.00028 -0.00035
Li4 0.00092 -0.00030 -0.00099
Cr1 0.00848 -0.00341 -0.01057
Cr2 -0.01046 -0.01684 -0.01439
Cr3 0.01259 0.00100 -0.01408
Cr4 -0.00449 0.00716 -0.00903
As1 0.00060 -0.00055 -0.00440
As2 -0.00556 0.01917 0.07265
Br1 -0.00434 -0.00097 0.00139
Br2 -0.00220 -0.00147 -0.00196
Br3 0.00199 0.00232 0.00323
Br4 0.00051 0.00162 -0.00154
Br5 0.00116 -0.00294 0.00332
Br6 0.00137 -0.00272 -0.00417
Br7 -0.00118 -0.00172 -0.00312
Br8 0.00311 -0.00475 -0.00816
Br9 -0.00275 0.00210 -0.00248
Br10 0.00197 0.00327 -0.00491

Br1 moved by 0.01500 0.00006 0.00003; energy -52004.626922
Li1 -0.00007 0.00042 -0.00026
Li2 0.00663 -0.00079 -0.00585
Li3 0.00015 0.00031 -0.00014
Li4 0.00018 0.00001 0.00012
Cr1 0.01563 0.01324 0.00857
Cr2 -0.00029 -0.00027 -0.00042
Cr3 0.01510 -0.01546 0.00864
Cr4 0.00027 0.00035 -0.00063
As1 0.00226 0.00070 0.00141
As2 0.00805 0.00088 0.00261
Br1 -0.05091 0.00073 -0.01662
Br2 0.00165 -0.00096 0.00084
Br3 0.00054 -0.00014 -0.00071
Br4 0.00142 0.00072 0.00337
Br5 0.00014 -0.00054 0.00043
Br6 0.00205 0.00010 0.00232
Br7 -0.00050 -0.00251 -0.00267
Br8 -0.00048 0.00121 0.00091
Br9 -0.00139 0.00320 -0.00317
Br10 -0.00043 -0.00120 0.00125

Br1 moved by -0.01500 -0.00006 -0.00003; energy -52004.626924
Li1 -0.00084 0.00039 0.00046
Li2 -0.00591 0.00023 0.00575
Li3 -0.00031 -0.00007 0.00065
Li4 0.00065 0.00009 -0.00031
Cr1 -0.01539 -0.01355 -0.00716
Cr2 0.00007 -0.00088 0.00057
Cr3 -0.01532 0.01559 -0.01023
Cr4 0.00033 0.00074 -0.00058
As1 -0.00299 -0.00008 -0.00105
As2 -0.00676 -0.00058 -0.00126
Br1 0.05050 -0.00255 0.01720
Br2 -0.00199 0.00159 -0.00048
Br3 0.00020 -0.00128 0.00027
Br4 -0.00246 0.00040 -0.00383
Br5 0.00012 -0.00051 0.00064
Br6 -0.00213 0.00014 -0.00249
Br7 0.00067 0.00252 0.00152
Br8 0.00067 -0.00037 -0.00156
Br9 0.00048 -0.00244 0.00270
Br10 0.00044 0.00063 -0.00080

Br1 moved by 0.00014 0.01500 0.00004; energy -52004.626691
Li1 -0.00092 -0.00013 0.00006
Li2 0.00247 0.00033 -0.00161
Li3 0.00014 0.00055 -0.00005
Li4 0.00062 0.00010 -0.00024
Cr1 0.01405 0.02874 0.01736
Cr2 -0.00024 -0.00158 0.00069
Cr3 -0.01638 0.03384 -0.02214
Cr4 0.00031 -0.00080 -0.00051
As1 -0.00049 0.00796 -0.00012
As2 0.00081 0.00220 0.00077
Br1 0.00149 -0.08179 0.00772
Br2 -0.00141 0.00350 -0.00054
Br3 0.00078 0.00162 -0.00166
Br4 -0.00163 0.00016 -0.00214
Br5 -0.00073 0.00165 0.00242
Br6 0.00093 -0.00068 0.00142
Br7 -0.00098 0.00134 0.00209
Br8 0.00163 0.00102 0.00185
Br9 0.00098 0.00185 -0.00389
Br10 -0.00144 0.00012 -0.00148

Br1 moved by -0.00014 -0.01500 -0.00004; energy -52004.626713
Li1 0.00002 0.00094 0.00015
Li2 -0.00216 -0.00086 0.00200
Li3 -0.00030 -0.00030 0.00055
Li4 0.00021 -0.00001 0.00006
Cr1 -0.01327 -0.02855 -0.01528
Cr2 0.00000 0.00046 -0.00053
Cr3 0.01547 -0.03317 0.01982
Cr4 0.00030 0.00192 -0.00072
As1 -0.00025 -0.00701 0.00049
As2 0.00051 -0.00211 0.00057
Br1 -0.00138 0.07875 -0.00749
Br2 0.00107 -0.00287 0.00091
Br3 -0.00008 -0.00311 0.00126
Br4 0.00054 0.00098 0.00156
Br5 0.00101 -0.00275 -0.00142
Br6 -0.00096 0.00094 -0.00152
Br7 0.00116 -0.00131 -0.00321
Br8 -0.00138 -0.00017 -0.00248
Br9 -0.00190 -0.00107 0.00338
Br10 0.00139 -0.00070 0.00192

Br1 moved by 0.00476 0.00348 0.01379; energy -52004.626744
Li1 -0.00032 0.00014 -0.00061
Li2 -0.00186 0.00006 0.00411
Li3 0.00012 0.00005 -0.00083
Li4 0.00019 0.00043 -0.00066
Cr1 0.01409 0.02450 0.02200
Cr2 -0.00019 -0.00178 0.00044
Cr3 0.00877 -0.01611 0.01894
Cr4 0.00029 0.00089 0.00046
As1 0.00216 0.00214 0.00201
As2 0.00415 0.00102 -0.00046
Br1 -0.03160 -0.01241 -0.06736
Br2 0.00035 0.00080 0.00036
Br3 0.00009 -0.00159 0.00098
Br4 0.00321 0.00050 0.00545
Br5 -0.00048 0.00156 0.00255
Br6 0.00293 -0.00033 0.00393
Br7 -0.00140 0.00395 0.00395
Br8 0.00148 0.00194 0.00096
Br9 -0.00214 -0.00471 0.00418
Br10 0.00019 -0.00103 -0.00039

Br1 moved by -0.00476 -0.00348 -0.01379; energy -52004.626754
Li1 -0.00059 0.00067 0.00081
Li2 0.00236 -0.00057 -0.00385
Li3 -0.00028 0.00019 0.00134
Li4 0.00064 -0.00033 0.00048
Cr1 -0.01294 -0.02348 -0.01961
Cr2 -0.00005 0.00063 -0.00027
Cr3 -0.00915 0.01648 -0.02053
Cr4 0.00031 0.00019 -0.00169
As1 -0.00288 -0.00153 -0.00163
As2 -0.00281 -0.00098 0.00180
Br1 0.03062 0.00899 0.06657
Br2 -0.00073 -0.00009 0.00000
Br3 0.00063 0.00012 -0.00141
Br4 -0.00416 0.00061 -0.00584
Br5 0.00077 -0.00268 -0.00156
Br6 -0.00309 0.00058 -0.00418
Br7 0.00153 -0.00382 -0.00499
Br8 -0.00123 -0.00104 -0.00161
Br9 0.00127 0.00557 -0.00470
Br10 -0.00022 0.00049 0.00086

Br2 moved by 0.01500 0.00006 0.00003; energy -52004.626985
Li1 -0.00086 0.00039 0.00001
Li2 -0.00032 0.00076 0.00028
Li3 0.00002 0.00030 -0.00024
Li4 0.00071 0.00009 -0.00081
Cr1 0.00030 -0.00038 0.00068
Cr2 0.01329 -0.01499 0.01061
Cr3 -0.00020 0.00008 -0.00048
Cr4 0.01634 0.01645 0.01010
As1 0.00678 0.00067 0.00172
As2 0.00314 -0.00007 0.00206
Br1 0.00178 -0.00157 0.00036
Br2 -0.04219 -0.00044 -0.02766
Br3 0.00189 -0.00130 0.00210
Br4 -0.00039 0.00053 -0.00020
Br5 0.00254 -0.00019 0.00460
Br6 -0.00027 -0.00001 -0.00036
Br7 -0.00014 -0.00112 0.00075
Br8 -0.00069 0.00206 -0.00215
Br9 -0.00090 0.00137 0.00059
Br10 -0.00081 -0.00265 -0.00194

Br2 moved by -0.01500 -0.00006 -0.00003; energy -52004.626990
Li1 -0.00004 0.00041 0.00018
Li2 0.00068 -0.00128 0.00007
Li3 -0.00019 -0.00005 0.00074
Li4 0.00012 0.00001 0.00063
Cr1 -0.00032 -0.00043 0.00031
Cr2 -0.01329 0.01336 -0.01000
Cr3 0.00024 -0.00047 -0.00066
Cr4 -0.01599 -0.01593 -0.01181
As1 -0.00753 -0.00020 -0.00135
As2 -0.00183 0.00021 -0.00072
Br1 -0.00187 0.00092 -0.00019
Br2 0.04189 0.00236 0.02807
Br3 -0.00113 -0.00014 -0.00248
Br4 -0.00068 0.00058 -0.00036
Br5 -0.00231 -0.00089 -0.00365
Br6 0.00022 0.00022 0.00025
Br7 0.00029 0.00110 -0.00189
Br8 0.00091 -0.00122 0.00149
Br9 0.00001 -0.00061 -0.00108
Br10 0.00080 0.00205 0.00243

Br2 moved by 0.00014 0.01500 0.00004; energy -52004.626709
Li1 -0.00015 0.00081 0.00065
Li2 0.00137 -0.00379 0.00187
Li3 0.00003 0.00021 0.00057
Li4 -0.00001 -0.00047 0.00039
Cr1 0.00004 -0.00190 0.00006
Cr2 -0.01397 0.02859 -0.01789
Cr3 -0.00020 -0.00167 -0.00036
Cr4 0.01641 0.03505 0.01839
As1 -0.00023 0.00269 -0.00004
As2 0.00059 0.00784 0.00067
Br1 -0.00132 0.00286 0.00020
Br2 -0.00162 -0.07917 -0.00005
Br3 0.00155 -0.00168 0.00127
Br4 -0.00148 0.00212 0.00017
Br5 -0.00159 -0.00127 -0.00230
Br6 0.00098 0.00368 -0.00298
Br7 -0.00175 0.00110 -0.00285
Br8 0.00149 0.00194 -0.00327
Br9 0.00109 0.00156 0.00176
Br10 -0.00125 0.00150 0.00372

Br2 moved by -0.00014 -0.01500 -0.00004; energy -52004.626686
Li1 -0.00075 0.00001 -0.00046
Li2 -0.00101 0.00326 -0.00152
Li3 -0.00020 0.00002 -0.00006
Li4 0.00083 0.00057 -0.00059
Cr1 -0.00008 0.00106 0.00094
Cr2 0.01459 -0.03072 0.01920
Cr3 0.00025 0.00124 -0.00080
Cr4 -0.01687 -0.03524 -0.02088
As1 -0.00050 -0.00201 0.00040
As2 0.00072 -0.00802 0.00067
Br1 0.00122 -0.00350 -0.00004
Br2 0.00146 0.08243 0.00059
Br3 -0.00084 0.00023 -0.00172
Br4 0.00039 -0.00097 -0.00069
Br5 0.00187 0.00017 0.00336
Br6 -0.00099 -0.00338 0.00279
Br7 0.00196 -0.00112 0.00173
Br8 -0.00126 -0.00111 0.00262
Br9 -0.00204 -0.00080 -0.00228
Br10 0.00124 -0.00210 -0.00327

Br2 moved by 0.00476 0.00348 0.01379; energy -52004.626732
Li1 -0.00085 0.00071 -0.00032
Li2 0.00044 0.00031 0.00039
Li3 -0.00023 -0.00010 -0.00080
Li4 0.00079 0.00002 -0.00094
Cr1 0.00015 0.00029 0.00080
Cr2 0.00953 -0.01558 0.01685
Cr3 -0.00017 -0.00096 0.00030
Cr4 0.01760 0.03051 0.02604
As1 0.00314 0.00075 -0.00076
As2 0.00322 0.00167 0.00267
Br1 0.00087 -0.00069 0.00033
Br2 -0.03882 -0.01711 -0.06502
Br3 0.00339 -0.00160 0.00376
Br4 -0.00080 0.00172 0.00116
Br5 0.00395 -0.00029 0.00606
Br6 -0.00062 -0.00166 0.00123
Br7 0.00066 -0.00124 -0.00024
Br8 -0.00132 -0.00296 0.00320
Br9 0.00057 0.00176 0.00000
Br10 -0.00151 0.00444 0.00527

Br2 moved by -0.00476 -0.00348 -0.01379; energy -52004.626716
Li1 -0.00005 0.00010 0.00051
Li2 -0.00010 -0.00079 -0.00007
Li3 0.00007 0.00035 0.00130
Li4 0.00004 0.00008 0.00075
Cr1 -0.00017 -0.00109 0.00020
Cr2 -0.00928 0.01366 -0.01616
Cr3 0.00022 0.00057 -0.00146
Cr4 -0.01838 -0.03156 -0.02873
As1 -0.00389 -0.00003 0.00112
As2 -0.00192 -0.00150 -0.00134
Br1 -0.00091 -0.00004 -0.00016
Br2 0.03938 0.02086 0.06645
Br3 -0.00255 0.00013 -0.00406
Br4 -0.00030 -0.00056 -0.00167
Br5 -0.00382 -0.00078 -0.00518
Br6 0.00058 0.00191 -0.00136
Br7 -0.00048 0.00119 -0.00091
Br8 0.00150 0.00372 -0.00382
Br9 -0.00151 -0.00105 -0.00049
Br10 0.00156 -0.00518 -0.00493

Br3 moved by 0.01500 0.00006 0.00003; energy -52004.627012
Li1 -0.00068 0.00023 0.00031
Li2 0.00006 -0.00049 -0.00016
Li3 0.00341 -0.00550 0.00611
Li4 0.00786 -0.01346 -0.00400
Cr1 0.00012 -0.00012 0.00025
Cr2 0.01033 0.01103 0.01238
Cr3 -0.00007 0.00050 -0.00103
Cr4 0.00047 0.00000 -0.00077
As1 0.00037 -0.00007 -0.00133
As2 -0.00118 -0.00097 -0.00023
Br1 0.00014 0.00007 -0.00039
Br2 0.00130 0.00152 0.00258
Br3 -0.03926 0.00671 -0.01530
Br4 0.00699 0.00123 0.00016
Br5 0.00010 -0.00079 0.00074
Br6 -0.00003 0.00001 0.00052
Br7 -0.00005 -0.00118 -0.00083
Br8 0.00873 0.00084 -0.00081
Br9 0.00012 0.00100 -0.00132
Br10 0.00125 -0.00057 0.00311

Br3 moved by -0.01500 -0.00006 -0.00003; energy -52004.627002
Li1 -0.00023 0.00058 -0.00011
Li2 0.00031 -0.00001 0.00050
Li3 -0.00357 0.00557 -0.00544
Li4 -0.00696 0.01384 0.00389
Cr1 -0.00014 -0.00067 0.00078
Cr2 -0.01058 -0.01252 -0.01251
Cr3 0.00009 -0.00088 -0.00012
Cr4 0.00013 0.00108 -0.00045
As1 -0.00112 0.00077 0.00173
As2 0.00249 0.00104 0.00155
Br1 -0.00020 -0.00080 0.00055
Br2 -0.00169 -0.00083 -0.00226
Br3 0.03985 -0.00794 0.01493
Br4 -0.00799 0.00008 -0.00070
Br5 0.00017 -0.00029 0.00028
Br6 -0.00001 0.00022 -0.00064
Br7 0.00021 0.00124 -0.00033
Br8 -0.00848 -0.00023 0.00010
Br9 -0.00101 -0.00022 0.00084
Br10 -0.00124 -0.00005 -0.00258

Br3 moved by 0.00014 0.01500 0.00004; energy -52004.626699
Li1 -0.00006 -0.00020 -0.00110
Li2 -0.00088 -0.00159 -0.00051
Li3 -0.00742 0.01192 -0.00955
Li4 -0.01311 0.02152 0.00801
Cr1 0.00016 -0.00328 0.00149
Cr2 0.01156 0.02494 0.01713
Cr3 0.00034 -0.00013 -0.00101
Cr4 0.00049 0.00144 -0.00167
As1 0.00001 0.00225 0.00216
As2 -0.00141 -0.00234 -0.00132
Br1 0.00054 0.00201 -0.00166
Br2 -0.00072 -0.00057 -0.00027
Br3 0.00817 -0.07980 -0.01607
Br4 0.00077 0.00558 -0.00071
Br5 -0.00002 0.00034 0.00327
Br6 -0.00010 0.00174 0.00105
Br7 0.00070 0.01360 -0.00027
Br8 -0.00010 0.00335 0.00051
Br9 0.00063 0.00074 -0.00132
Br10 0.00045 -0.00153 0.00184

Br3 moved by -0.00014 -0.01500 -0.00004; energy -52004.626719
Li1 -0.00085 0.00101 0.00128
Li2 0.00124 0.00109 0.00085
Li3 0.00765 -0.01206 0.01057
Li4 0.01310 -0.02006 -0.00766
Cr1 -0.00020 0.00245 -0.00049
Cr2 -0.01245 -0.02718 -0.01797
Cr3 -0.00031 -0.00026 -0.00011
Cr4 0.00010 -0.00036 0.00045
As1 -0.00077 -0.00160 -0.00181
As2 0.00273 0.00243 0.00266
Br1 -0.00059 -0.00271 0.00178
Br2 0.00039 0.00130 0.00068
Br3 -0.00637 0.07875 0.01566
Br4 -0.00176 -0.00442 0.00017
Br5 0.00027 -0.00141 -0.00220
Br6 0.00006 -0.00150 -0.00118
Br7 -0.00055 -0.01393 -0.00093
Br8 0.00032 -0.00253 -0.00117
Br9 -0.00153 0.00006 0.00083
Br10 -0.00048 0.00091 -0.00141

Br3 moved by 0.00476 0.00348 0.01379; energy -52004.626878
Li1 -0.00024 -0.00038 -0.00022
Li2 -0.00086 -0.00126 -0.00133
Li3 0.00464 -0.00616 0.00763
Li4 -0.00305 0.00697 0.00299
Cr1 -0.00029 -0.00141 0.00201
Cr2 0.01494 0.02345 0.02369
Cr3 0.00090 0.00093 -0.00218
Cr4 0.00037 -0.00056 -0.00306
As1 -0.00006 0.00355 0.00281
As2 -0.00246 -0.00246 -0.00236
Br1 -0.00029 -0.00102 0.00122
Br2 0.00222 0.00183 0.00364
Br3 -0.02381 -0.03005 -0.04538
Br4 0.00313 0.00282 -0.00155
Br5 -0.00002 0.00059 0.00360
Br6 0.00019 0.00133 0.00195
Br7 0.00054 0.00233 -0.00188
Br8 0.00354 0.00109 -0.00175
Br9 -0.00216 -0.00002 0.00382
Br10 0.00278 -0.00157 0.00635

Br3 moved by -0.00476 -0.00348 -0.01379; energy -52004.626877
Li1 -0.00067 0.00119 0.00044
Li2 0.00123 0.00078 0.00167
Li3 -0.00458 0.00600 -0.00691
Li4 0.00379 -0.00680 -0.00322
Cr1 0.00029 0.00062 -0.00106
Cr2 -0.01609 -0.02627 -0.02477
Cr3 -0.00088 -0.00128 0.00104
Cr4 0.00025 0.00165 0.00182
As1 -0.00071 -0.00296 -0.00250
As2 0.00379 0.00255 0.00372
Br1 0.00024 0.00030 -0.00106
Br2 -0.00265 -0.00116 -0.00336
Br3 0.02530 0.03056 0.04591
Br4 -0.00414 -0.00170 0.00099
Br5 0.00026 -0.00162 -0.00254
Br6 -0.00023 -0.00111 -0.00209
Br7 -0.00037 -0.00224 0.00076
Br8 -0.00336 -0.00024 0.00114
Br9 0.00122 0.00078 -0.00428
Br10 -0.00269 0.00094 -0.00570

Br4 moved by 0.01500 0.00006 0.00003; energy -52004.626875
Li1 0.00177 -0.00067 -0.00239
Li2 -0.00005 -0.00084 -0.00012
Li3 -0.00020 0.00045 -0.00036
Li4 0.03088 0.00055 0.00788
Cr1 0.00494 -0.00667 0.00630
Cr2 -0.00002 0.00021 -0.00031
Cr3 0.00008 0.00036 -0.00049
Cr4 0.00033 0.00164 -0.00118
As1 -0.00182 0.00138 -0.00055
As2 0.00125 0.00064 -0.00081
Br1 0.00190 -0.00147 0.00368
Br2 -0.00003 -0.00058 0.00010
Br3 0.00781 0.00040 0.00084
Br4 -0.05694 0.00756 -0.01699
Br5 0.00309 -0.00079 0.00584
Br6 0.00011 -0.00031 -0.00054
Br7 0.00701 -0.00344 0.00059
Br8 0.00029 0.00095 -0.00097
Br9 -0.00046 0.00046 -0.00011
Br10 0.00007 0.00015 -0.00040

Br4 moved by -0.01500 -0.00006 -0.00003; energy -52004.626901
Li1 -0.00264 0.00144 0.00242
Li2 0.00040 0.00034 0.00046
Li3 0.00003 -0.00021 0.00086
Li4 -0.02792 -0.00046 -0.00744
Cr1 -0.00493 0.00596 -0.00537
Cr2 -0.00020 -0.00137 0.00052
Cr3 -0.00004 -0.00075 -0.00066
Cr4 0.00026 -0.00056 -0.00005
As1 0.00107 -0.00067 0.00089
As2 0.00007 -0.00056 0.00217
Br1 -0.00199 0.00076 -0.00358
Br2 -0.00034 0.00128 0.00026
Br3 -0.00716 -0.00202 -0.00129
Br4 0.05385 -0.00647 0.01613
Br5 -0.00281 -0.00028 -0.00475
Br6 -0.00015 0.00054 0.00041
Br7 -0.00693 0.00363 -0.00180
Br8 -0.00009 -0.00017 0.00031
Br9 -0.00044 0.00033 -0.00038
Br10 -0.00006 -0.00075 0.00088

Br4 moved by 0.00014 0.01500 0.00004; energy -52004.626998
Li1 -0.00136 0.00332 0.00778
Li2 0.00036 -0.00006 0.00010
Li3 0.00011 -0.00104 0.00053
Li4 0.00399 0.00171 0.00064
Cr1 -0.00940 0.02457 -0.01636
Cr2 -0.00047 -0.00256 -0.00063
Cr3 0.00042 -0.00080 -0.00025
Cr4 -0.00112 0.00028 0.00022
As1 0.00238 -0.00224 0.00205
As2 -0.00002 0.00142 -0.00061
Br1 0.00018 -0.00080 0.00014
Br2 -0.00021 0.00189 0.00103
Br3 0.00097 0.00425 0.00079
Br4 0.00650 -0.04151 0.01018
Br5 -0.00064 -0.00117 -0.00132
Br6 -0.00042 0.00042 0.00071
Br7 -0.00241 0.00265 -0.00133
Br8 0.00055 0.00833 -0.00052
Br9 -0.00040 0.00006 -0.00048
Br10 0.00101 0.00126 -0.00266

Br4 moved by -0.00014 -0.01500 -0.00004; energy -52004.626986
Li1 0.00043 -0.00263 -0.00766
Li2 0.00001 -0.00044 0.00025
Li3 -0.00026 0.00130 -0.00003
Li4 -0.00335 -0.00168 -0.00090
Cr1 0.00886 -0.02430 0.01636
Cr2 0.00023 0.00143 0.00078
Cr3 -0.00036 0.00042 -0.00090
Cr4 0.00172 0.00078 -0.00143
As1 -0.00310 0.00289 -0.00167
As2 0.00130 -0.00132 0.00196
Br1 -0.00021 0.00006 0.00007
Br2 -0.00015 -0.00119 -0.00069
Br3 -0.00027 -0.00575 -0.00124
Br4 -0.00673 0.04167 -0.00952
Br5 0.00086 0.00012 0.00229
Br6 0.00037 -0.00020 -0.00083
Br7 0.00254 -0.00261 0.00017
Br8 -0.00035 -0.00739 -0.00019
Br9 -0.00051 0.00072 0.00000
Br10 -0.00103 -0.00188 0.00317

Br4 moved by 0.00476 0.00348 0.01379; energy -52004.626835
Li1 -0.00046 0.00498 0.02576
Li2 0.00044 -0.00110 -0.00110
Li3 0.00027 0.00007 0.00065
Li4 0.01591 0.00009 0.00594
Cr1 0.00461 -0.00931 0.01186
Cr2 -0.00056 -0.00036 0.00095
Cr3 -0.00117 0.00097 -0.00239
Cr4 0.00066 0.00185 -0.00263
As1 -0.00265 0.00213 -0.00216
As2 0.00071 -0.00125 0.00162
Br1 0.00386 -0.00252 0.00607
Br2 -0.00006 0.00078 0.00163
Br3 0.00324 0.00041 -0.00094
Br4 -0.03165 0.00226 -0.05761
Br5 0.00565 -0.00177 0.00946
Br6 -0.00018 0.00221 0.00210
Br7 0.00224 -0.00045 -0.00134
Br8 0.00044 0.00231 -0.00192
Br9 -0.00059 0.00090 0.00049
Br10 -0.00070 -0.00222 0.00356

Br4 moved by -0.00476 -0.00348 -0.01379; energy -52004.626851
Li1 -0.00065 -0.00396 -0.02380
Li2 -0.00008 0.00060 0.00144
Li3 -0.00044 0.00017 -0.00013
Li4 -0.01455 -0.00006 -0.00615
Cr1 -0.00478 0.00888 -0.01115
Cr2 0.00034 -0.00078 -0.00083
Cr3 0.00121 -0.00137 0.00124
Cr4 -0.00006 -0.00076 0.00140
As1 0.00191 -0.00144 0.00253
As2 0.00059 0.00136 -0.00028
Br1 -0.00407 0.00187 -0.00611
Br2 -0.00028 -0.00012 -0.00130
Br3 -0.00256 -0.00184 0.00053
Br4 0.03049 -0.00164 0.05563
Br5 -0.00528 0.00069 -0.00826
Br6 0.00013 -0.00198 -0.00222
Br7 -0.00205 0.00043 0.00021
Br8 -0.00023 -0.00153 0.00128
Br9 -0.00031 -0.00011 -0.00097
Br10 0.00068 0.00160 -0.00306

Br5 moved by 0.01500 0.00006 0.00003; energy -52004.626928
Li1 0.01994 0.00025 0.00658
Li2 0.00319 0.00482 0.00429
Li3 -0.00002 0.00017 -0.00004
Li4 0.00244 -0.00047 -0.00226
Cr1 -0.00005 0.00072 -0.00002
Cr2 -0.00035 0.00026 -0.00019
Cr3 -0.00003 0.00010 -0.00111
Cr4 0.00491 -0.00406 0.00493
As1 0.00003 0.00084 -0.00112
As2 -0.00066 0.00086 -0.00019
Br1 -0.00001 -0.00122 -0.00038
Br2 0.00226 -0.00143 0.00405
Br3 0.00033 -0.00085 -0.00031
Br4 0.00240 -0.00024 0.00484
Br5 -0.04993 -0.00072 -0.01868
Br6 0.00832 0.00250 0.00067
Br7 0.00022 0.00036 -0.00115
Br8 0.00007 0.00043 -0.00022
Br9 -0.00009 0.00067 -0.00076
Br10 0.00704 -0.00298 0.00107

Br5 moved by -0.01500 -0.00006 -0.00003; energy -52004.626916
Li1 -0.02248 0.00059 -0.00695
Li2 -0.00286 -0.00522 -0.00388
Li3 -0.00013 0.00008 0.00056
Li4 -0.00166 0.00058 0.00216
Cr1 0.00004 -0.00153 0.00103
Cr2 0.00011 -0.00140 0.00035
Cr3 0.00006 -0.00047 -0.00008
Cr4 -0.00433 0.00502 -0.00606
As1 -0.00077 -0.00015 0.00146
As2 0.00198 -0.00078 0.00155
Br1 -0.00004 0.00049 0.00054
Br2 -0.00261 0.00212 -0.00363
Br3 0.00040 -0.00058 -0.00012
Br4 -0.00350 0.00136 -0.00544
Br5 0.05179 -0.00038 0.01999
Br6 -0.00830 -0.00209 -0.00078
Br7 -0.00006 -0.00035 0.00000
Br8 0.00014 0.00039 -0.00044
Br9 -0.00081 0.00014 0.00028
Br10 -0.00697 0.00220 -0.00054

Br5 moved by 0.00014 0.01500 0.00004; energy -52004.626960
Li1 0.00093 0.00273 0.00100
Li2 0.00502 0.00993 0.00645
Li3 -0.00004 -0.00100 0.00079
Li4 0.00027 0.00257 0.00318
Cr1 -0.00110 -0.00067 0.00064
Cr2 -0.00020 -0.00113 -0.00001
Cr3 0.00023 -0.00251 -0.00114
Cr4 -0.00652 0.01565 -0.01156
As1 -0.00073 0.00156 -0.00132
As2 0.00301 -0.00190 0.00294
Br1 -0.00006 0.00184 0.00185
Br2 0.00019 -0.00039 0.00054
Br3 0.00012 0.00016 0.00085
Br4 -0.00072 -0.00010 -0.00126
Br5 -0.00087 -0.04518 0.00015
Br6 0.00133 0.00468 0.00103
Br7 0.00095 0.00133 -0.00297
Br8 0.00023 0.00009 -0.00061
Br9 -0.00021 0.00962 0.00008
Br10 -0.00185 0.00270 -0.00065

Br5 moved by -0.00014 -0.01500 -0.00004; energy -52004.626975
Li1 -0.00172 -0.00191 -0.00075
Li2 -0.00432 -0.00987 -0.00560
Li3 -0.00012 0.00124 -0.00029
Li4 0.00058 -0.00244 -0.00334
Cr1 0.00107 -0.00012 0.00035
Cr2 -0.00005 -0.00002 0.00017
Cr3 -0.00018 0.00211 -0.00001
Cr4 0.00750 -0.01531 0.01105
As1 0.00002 -0.00090 0.00168
As2 -0.00172 0.00201 -0.00162
Br1 -0.00001 -0.00255 -0.00167
Br2 -0.00058 0.00110 -0.00022
Br3 0.00062 -0.00160 -0.00130
Br4 -0.00031 0.00120 0.00078
Br5 0.00016 0.04431 -0.00049
Br6 -0.00136 -0.00441 -0.00114
Br7 -0.00077 -0.00131 0.00179
Br8 -0.00002 0.00073 -0.00005
Br9 -0.00068 -0.00895 -0.00050
Br10 0.00188 -0.00334 0.00114

Br5 moved by 0.00476 0.00348 0.01379; energy -52004.626841
Li1 0.00997 0.00076 0.00547
Li2 0.00564 0.01123 0.00952
Li3 0.00034 -0.00021 0.00064
Li4 0.00130 0.00207 0.01103
Cr1 -0.00032 0.00070 -0.00151
Cr2 -0.00170 0.00105 -0.00194
Cr3 -0.00004 -0.00070 0.00028
Cr4 0.00509 -0.00650 0.01027
As1 -0.00047 -0.00117 0.00129
As2 -0.00121 0.00139 -0.00158
Br1 -0.00014 0.00166 0.00201
Br2 0.00454 -0.00307 0.00654
Br3 0.00050 0.00194 0.00236
Br4 0.00514 -0.00156 0.00863
Br5 -0.03375 -0.01049 -0.05312
Br6 0.00344 0.00182 -0.00076
Br7 -0.00061 -0.00201 0.00266
Br8 0.00002 0.00076 0.00027
Br9 -0.00019 0.00255 -0.00125
Br10 0.00248 -0.00023 -0.00080

Br5 moved by -0.00476 -0.00348 -0.01379; energy -52004.626828
Li1 -0.01137 0.00009 -0.00533
Li2 -0.00494 -0.01096 -0.00874
Li3 -0.00050 0.00046 -0.00015
Li4 -0.00038 -0.00209 -0.01233
Cr1 0.00029 -0.00151 0.00253
Cr2 0.00146 -0.00217 0.00211
Cr3 0.00007 0.00031 -0.00140
Cr4 -0.00433 0.00723 -0.01121
As1 -0.00025 0.00182 -0.00092
As2 0.00253 -0.00130 0.00292
Br1 0.00007 -0.00233 -0.00180
Br2 -0.00476 0.00369 -0.00599
Br3 0.00024 -0.00340 -0.00281
Br4 -0.00633 0.00269 -0.00935
Br5 0.03388 0.00908 0.05462
Br6 -0.00346 -0.00160 0.00062
Br7 0.00080 0.00203 -0.00384
Br8 0.00020 0.00006 -0.00093
Br9 -0.00071 -0.00175 0.00075
Br10 -0.00250 -0.00036 0.00127

Br6 moved by 0.01500 0.00006 0.00003; energy -52004.626945
Li1 0.00465 -0.00963 -0.00392
Li2 0.01261 0.00077 -0.00582
Li3 0.00157 -0.00179 0.00211
Li4 0.00018 -0.00006 -0.00017
Cr1 0.00025 -0.00096 0.00061
Cr2 -0.00040 -0.00013 0.00013
Cr3 0.00639 0.00642 0.00691
Cr4 0.00074 0.00064 -0.00072
As1 -0.00201 -0.00094 -0.00093
As2 0.00096 -0.00064 -0.00075
Br1 0.00206 0.00056 0.00243
Br2 -0.00043 0.00136 -0.00065
Br3 0.00036 -0.00079 0.00005
Br4 -0.00041 0.00017 -0.00037
Br5 0.00842 0.00066 0.00109
Br6 -0.04767 0.00430 0.00103
Br7 0.00131 -0.00001 0.00249
Br8 0.00136 0.00107 -0.00245
Br9 0.01019 -0.00044 -0.00129
Br10 -0.00012 -0.00057 0.00021

Br6 moved by -0.01500 -0.00006 -0.00003; energy -52004.626941
Li1 -0.00560 0.01023 0.00405
Li2 -0.01313 -0.00137 0.00675
Li3 -0.00170 0.00207 -0.00163
Li4 0.00065 0.00016 0.00000
Cr1 -0.00028 0.00015 0.00039
Cr2 0.00018 -0.00102 0.00003
Cr3 -0.00630 -0.00655 -0.00785
Cr4 -0.00016 0.00043 -0.00053
As1 0.00128 0.00163 0.00131
As2 0.00036 0.00071 0.00207
Br1 -0.00210 -0.00127 -0.00222
Br2 0.00007 -0.00064 0.00100
Br3 0.00038 -0.00065 -0.00047
Br4 -0.00066 0.00095 -0.00017
Br5 -0.00820 -0.00191 -0.00004
Br6 0.04859 -0.00404 -0.00189
Br7 -0.00115 0.00003 -0.00370
Br8 -0.00116 -0.00025 0.00177
Br9 -0.01116 0.00145 0.00087
Br10 0.00012 -0.00010 0.00027

Br6 moved by 0.00014 0.01500 0.00004; energy -52004.626806
Li1 -0.01062 0.01843 0.00750
Li2 0.00022 0.00161 0.00081
Li3 -0.00266 0.00767 -0.00597
Li4 0.00082 -0.00043 -0.00120
Cr1 0.00035 0.00045 -0.00036
Cr2 0.00018 -0.00075 0.00027
Cr3 0.00848 0.01593 0.01108
Cr4 0.00042 -0.00215 -0.00008
As1 -0.00222 -0.00200 -0.00207
As2 0.00058 0.00192 0.00329
Br1 -0.00004 -0.00116 -0.00020
Br2 -0.00031 0.00388 -0.00259
Br3 0.00025 0.00090 0.00075
Br4 -0.00096 0.00086 0.00207
Br5 0.00245 0.00399 0.00045
Br6 0.00352 -0.06647 -0.01411
Br7 0.00032 -0.00124 0.00065
Br8 0.00111 0.00073 -0.00159
Br9 -0.00226 0.00336 0.00111
Br10 0.00037 0.01448 0.00019

Br6 moved by -0.00014 -0.01500 -0.00004; energy -52004.626804
Li1 0.01040 -0.01878 -0.00785
Li2 0.00020 -0.00211 -0.00050
Li3 0.00234 -0.00710 0.00607
Li4 0.00000 0.00053 0.00102
Cr1 -0.00038 -0.00125 0.00138
Cr2 -0.00040 -0.00039 -0.00012
Cr3 -0.00798 -0.01561 -0.01155
Cr4 0.00019 0.00326 -0.00115
As1 0.00147 0.00265 0.00242
As2 0.00075 -0.00182 -0.00194
Br1 -0.00006 0.00043 0.00032
Br2 -0.00007 -0.00321 0.00300
Br3 0.00048 -0.00234 -0.00117
Br4 -0.00010 0.00025 -0.00264
Br5 -0.00226 -0.00510 0.00058
Br6 -0.00455 0.06653 0.01423
Br7 -0.00012 0.00126 -0.00176
Br8 -0.00091 0.00008 0.00093
Br9 0.00133 -0.00256 -0.00158
Br10 -0.00035 -0.01471 0.00032

Br6 moved by 0.00476 0.00348 0.01379; energy -52004.626939
Li1 -0.00402 0.00752 0.00342
Li2 -0.00364 -0.00018 0.00331
Li3 0.00123 -0.00237 0.00404
Li4 0.00067 -0.00064 -0.00047
Cr1 0.00037 -0.00142 -0.00171
Cr2 0.00004 0.00075 -0.00102
Cr3 0.01049 0.01635 0.01637
Cr4 0.00019 -0.00027 0.00094
As1 -0.00295 -0.00224 -0.00300
As2 0.00050 0.00371 0.00415
Br1 0.00287 0.00108 0.00376
Br2 -0.00057 -0.00117 0.00133
Br3 0.00086 0.00065 0.00168
Br4 -0.00102 0.00119 0.00236
Br5 0.00394 0.00191 -0.00047
Br6 -0.01317 -0.02746 -0.04158
Br7 0.00302 -0.00110 0.00602
Br8 -0.00211 0.00007 0.00361
Br9 0.00289 0.00058 -0.00168
Br10 0.00041 0.00302 -0.00106

Br6 moved by -0.00476 -0.00348 -0.01379; energy -52004.626945
Li1 0.00324 -0.00683 -0.00321
Li2 0.00401 -0.00031 -0.00300
Li3 -0.00146 0.00288 -0.00372
Li4 0.00015 0.00073 0.00027
Cr1 -0.00041 0.00060 0.00273
Cr2 -0.00026 -0.00193 0.00118
Cr3 -0.00981 -0.01556 -0.01663
Cr4 0.00038 0.00134 -0.00212
As1 0.00218 0.00288 0.00332
As2 0.00083 -0.00354 -0.00275
Br1 -0.00285 -0.00177 -0.00351
Br2 0.00018 0.00187 -0.00097
Br3 -0.00013 -0.00208 -0.00209
Br4 -0.00002 -0.00010 -0.00292
Br5 -0.00371 -0.00298 0.00154
Br6 0.01241 0.02641 0.04089
Br7 -0.00297 0.00111 -0.00739
Br8 0.00235 0.00076 -0.00431
Br9 -0.00375 0.00018 0.00117
Br10 -0.00040 -0.00369 0.00153

Br7 moved by 0.01500 0.00006 0.00003; energy -52004.626780
Li1 -0.00064 0.00022 0.00036
Li2 -0.00003 0.00008 0.00029
Li3 0.00129 0.00206 0.00188
Li4 0.00385 0.00475 -0.00125
Cr1 0.02548 0.00090 -0.01693
Cr2 0.01166 -0.00678 0.00852
Cr3 -0.00228 0.00054 0.00104
Cr4 -0.00019 -0.00027 -0.00043
As1 -0.00038 0.00070 -0.00201
As2 0.00593 -0.00209 0.00075
Br1 -0.00064 -0.00141 -0.00100
Br2 -0.00040 -0.00149 0.00133
Br3 0.00023 -0.00007 0.00017
Br4 0.00646 -0.00203 0.00029
Br5 0.00028 0.00033 -0.00053
Br6 0.00121 0.00032 0.00275
Br7 -0.07015 0.00425 0.00752
Br8 0.01701 -0.00017 -0.00149
Br9 0.00117 0.00013 -0.00120
Br10 0.00015 0.00002 -0.00007

Br7 moved by -0.01500 -0.00006 -0.00003; energy -52004.626786
Li1 -0.00026 0.00058 -0.00017
Li2 0.00039 -0.00058 0.00005
Li3 -0.00143 -0.00173 -0.00134
Li4 -0.00303 -0.00481 0.00110
Cr1 -0.02375 -0.00181 0.01662
Cr2 -0.01204 0.00601 -0.00868
Cr3 0.00231 -0.00092 -0.00218
Cr4 0.00079 0.00135 -0.00080
As1 -0.00034 -0.00009 0.00243
As2 -0.00459 0.00218 0.00048
Br1 0.00054 0.00070 0.00120
Br2 0.00003 0.00222 -0.00099
Br3 0.00050 -0.00143 -0.00058
Br4 -0.00748 0.00303 -0.00084
Br5 -0.00001 -0.00139 0.00155
Br6 -0.00125 -0.00008 -0.00283
Br7 0.06868 -0.00452 -0.00705
Br8 -0.01685 0.00126 0.00075
Br9 -0.00206 0.00065 0.00071
Br10 -0.00015 -0.00063 0.00056

Br7 moved by 0.00014 0.01500 0.00004; energy -52004.626804
Li1 -0.00056 0.00034 0.00089
Li2 0.00106 0.00015 0.00072
Li3 0.00154 0.00338 0.00198
Li4 0.00628 0.01054 -0.00266
Cr1 0.00146 0.00683 0.00164
Cr2 -0.01092 0.02116 -0.01699
Cr3 -0.00023 0.00062 -0.00088
Cr4 0.00117 0.00003 0.00086
As1 0.00024 0.00315 -0.00535
As2 0.00228 -0.00020 0.00212
Br1 -0.00255 0.00096 0.00480
Br2 -0.00131 0.00145 -0.00105
Br3 -0.00092 0.01322 -0.00078
Br4 -0.00397 0.00318 -0.00020
Br5 0.00048 0.00078 -0.00211
Br6 -0.00003 -0.00112 -0.00092
Br7 0.00461 -0.06689 0.01996
Br8 0.00177 0.00197 -0.00167
Br9 -0.00057 0.00036 -0.00029
Br10 0.00016 0.00008 -0.00007

Br7 moved by -0.00014 -0.01500 -0.00004; energy -52004.626807
Li1 -0.00034 0.00047 -0.00071
Li2 -0.00071 -0.00066 -0.00039
Li3 -0.00156 -0.00291 -0.00130
Li4 -0.00588 -0.01119 0.00273
Cr1 -0.00158 -0.00770 -0.00056
Cr2 0.00998 -0.02123 0.01614
Cr3 0.00028 -0.00101 -0.00028
Cr4 -0.00058 0.00107 -0.00210
As1 -0.00099 -0.00248 0.00569
As2 -0.00097 0.00031 -0.00072
Br1 0.00253 -0.00170 -0.00472
Br2 0.00091 -0.00074 0.00136
Br3 0.00162 -0.01434 0.00033
Br4 0.00299 -0.00209 -0.00036
Br5 -0.00023 -0.00187 0.00319
Br6 -0.00004 0.00136 0.00076
Br7 -0.00338 0.06612 -0.02046
Br8 -0.00154 -0.00115 0.00101
Br9 -0.00034 0.00044 -0.00018
Br10 -0.00016 -0.00070 0.00056

Br7 moved by 0.00476 0.00348 0.01379; energy -52004.626936
Li1 -0.00051 0.00074 -0.00011
Li2 0.00046 -0.00021 -0.00080
Li3 0.00048 0.00138 0.00130
Li4 0.00261 0.00328 -0.00117
Cr1 -0.00579 0.00281 0.01330
Cr2 0.00933 -0.01243 0.02016
Cr3 0.00068 -0.00093 -0.00171
Cr4 -0.00029 0.00102 -0.00219
As1 -0.00134 -0.00293 0.00517
As2 0.00105 0.00013 0.00393
Br1 -0.00269 0.00201 0.00528
Br2 0.00070 -0.00208 0.00071
Br3 -0.00019 0.00299 -0.00155
Br4 0.00196 -0.00033 -0.00106
Br5 -0.00028 -0.00217 0.00358
Br6 0.00325 0.00097 0.00618
Br7 -0.01423 0.00416 -0.04885
Br8 0.00588 0.00113 -0.00417
Br9 -0.00093 0.00087 0.00107
Br10 -0.00016 -0.00040 0.00091

Br7 moved by -0.00476 -0.00348 -0.01379; energy -52004.626952
Li1 -0.00040 0.00007 0.00031
Li2 -0.00010 -0.00030 0.00113
Li3 -0.00051 -0.00088 -0.00064
Li4 -0.00173 -0.00309 0.00104
Cr1 0.00586 -0.00359 -0.01227
Cr2 -0.00986 0.01200 -0.02034
Cr3 -0.00063 0.00053 0.00051
Cr4 0.00088 0.00006 0.00095
As1 0.00063 0.00368 -0.00487
As2 0.00013 -0.00001 -0.00272
Br1 0.00273 -0.00282 -0.00526
Br2 -0.00108 0.00281 -0.00036
Br3 0.00093 -0.00442 0.00111
Br4 -0.00303 0.00145 0.00049
Br5 0.00052 0.00106 -0.00250
Br6 -0.00318 -0.00071 -0.00609
Br7 0.01428 -0.00523 0.04797
Br8 -0.00561 -0.00032 0.00346
Br9 0.00000 -0.00007 -0.00153
Br10 0.00017 -0.00022 -0.00042

Br8 moved by 0.01500 0.00006 0.00003; energy -52004.626751
Li1 -0.00032 -0.00028 0.00015
Li2 0.00012 -0.00020 0.00057
Li3 0.00358 0.00019 -0.00276
Li4 0.00050 -0.00009 0.00028
Cr1 0.01534 0.01014 0.00947
Cr2 0.02397 -0.00138 -0.01913
Cr3 -0.00056 0.00084 -0.00013
Cr4 -0.00232 -0.00081 0.00205
As1 0.00634 0.00270 -0.00077
As2 -0.00036 -0.00049 -0.00207
Br1 -0.00060 0.00114 0.00136
Br2 -0.00100 0.00173 -0.00141
Br3 0.00895 -0.00093 0.00063
Br4 -0.00034 0.00106 -0.00008
Br5 0.00009 -0.00041 0.00041
Br6 0.00125 0.00112 -0.00317
Br7 0.01700 0.00136 -0.00059
Br8 -0.07393 -0.01553 0.01620
Br9 0.00028 0.00026 0.00018
Br10 0.00203 -0.00042 -0.00122

Br8 moved by -0.01500 -0.00006 -0.00003; energy -52004.626754
Li1 -0.00059 0.00109 0.00004
Li2 0.00025 -0.00029 -0.00023
Li3 -0.00413 0.00011 0.00359
Li4 0.00033 0.00019 -0.00047
Cr1 -0.01556 -0.01143 -0.00878
Cr2 -0.02236 0.00034 0.01782
Cr3 0.00059 -0.00124 -0.00102
Cr4 0.00293 0.00189 -0.00328
As1 -0.00705 -0.00204 0.00102
As2 0.00170 0.00067 0.00349
Br1 0.00055 -0.00188 -0.00123
Br2 0.00060 -0.00105 0.00183
Br3 -0.00826 -0.00036 -0.00107
Br4 -0.00072 0.00009 -0.00045
Br5 0.00017 -0.00066 0.00064
Br6 -0.00128 -0.00090 0.00305
Br7 -0.01683 -0.00165 -0.00064
Br8 0.07287 0.01677 -0.01536
Br9 -0.00119 0.00054 -0.00063
Br10 -0.00202 -0.00019 0.00169

Br8 moved by 0.00014 0.01500 0.00004; energy -52004.626926
Li1 -0.00059 0.00048 0.00025
Li2 0.00056 -0.00023 0.00002
Li3 -0.00034 -0.00021 0.00083
Li4 0.00066 -0.00053 -0.00021
Cr1 0.01515 0.02868 0.02266
Cr2 -0.00103 0.00370 0.00036
Cr3 -0.00038 -0.00024 -0.00224
Cr4 0.00076 0.00067 -0.00031
As1 -0.00126 0.00073 -0.00092
As2 -0.00044 0.00264 0.00602
Br1 0.00073 0.00023 0.00127
Br2 0.00146 0.00188 -0.00444
Br3 0.00098 0.00223 -0.00041
Br4 -0.00002 0.00835 -0.00036
Br5 0.00015 -0.00085 0.00098
Br6 0.00064 0.00044 -0.00075
Br7 -0.00049 0.00158 0.00006
Br8 -0.01589 -0.05024 -0.02467
Br9 -0.00041 0.00092 0.00090
Br10 -0.00025 -0.00024 0.00094

Br8 moved by -0.00014 -0.01500 -0.00004; energy -52004.626906
Li1 -0.00032 0.00032 -0.00004
Li2 -0.00021 -0.00027 0.00032
Li3 0.00026 0.00041 -0.00038
Li4 0.00017 0.00062 0.00003
Cr1 -0.01614 -0.03083 -0.02302
Cr2 0.00061 -0.00486 -0.00006
Cr3 0.00042 -0.00015 0.00108
Cr4 -0.00015 0.00041 -0.00092
As1 0.00054 -0.00006 0.00133
As2 0.00174 -0.00255 -0.00471
Br1 -0.00083 -0.00097 -0.00116
Br2 -0.00180 -0.00117 0.00473
Br3 -0.00022 -0.00364 -0.00002
Br4 -0.00108 -0.00736 -0.00021
Br5 0.00011 -0.00022 0.00006
Br6 -0.00069 -0.00021 0.00064
Br7 0.00066 -0.00157 -0.00121
Br8 0.01719 0.05262 0.02537
Br9 -0.00049 -0.00014 -0.00139
Br10 0.00024 -0.00037 -0.00044

Br8 moved by 0.00476 0.00348 0.01379; energy -52004.626807
Li1 -0.00049 0.00091 -0.00042
Li2 0.00076 -0.00013 -0.00042
Li3 -0.00014 0.00053 -0.00104
Li4 0.00028 -0.00031 -0.00054
Cr1 0.01696 0.02861 0.03312
Cr2 -0.00877 0.00061 0.01325
Cr3 -0.00047 -0.00075 -0.00335
Cr4 0.00171 0.00060 -0.00157
As1 -0.00103 0.00053 0.00301
As2 -0.00082 0.00453 0.00812
Br1 0.00108 0.00221 0.00115
Br2 -0.00170 -0.00154 0.00336
Br3 0.00282 0.00065 -0.00150
Br4 -0.00093 0.00240 -0.00159
Br5 0.00023 -0.00083 0.00122
Br6 -0.00143 -0.00066 0.00374
Br7 0.00425 -0.00035 -0.00357
Br8 -0.01165 -0.03836 -0.05764
Br9 0.00017 0.00163 0.00256
Br10 -0.00081 -0.00029 0.00209

Br8 moved by -0.00476 -0.00348 -0.01379; energy -52004.626801
Li1 -0.00041 -0.00010 0.00061
Li2 -0.00040 -0.00037 0.00075
Li3 0.00000 -0.00030 0.00151
Li4 0.00054 0.00040 0.00036
Cr1 -0.01810 -0.03162 -0.03363
Cr2 0.00858 -0.00174 -0.01305
Cr3 0.00053 0.00036 0.00219
Cr4 -0.00110 0.00046 0.00031
As1 0.00020 0.00012 -0.00275
As2 0.00216 -0.00456 -0.00693
Br1 -0.00118 -0.00297 -0.00102
Br2 0.00139 0.00229 -0.00303
Br3 -0.00205 -0.00209 0.00104
Br4 -0.00012 -0.00124 0.00105
Br5 0.00004 -0.00025 -0.00017
Br6 0.00135 0.00086 -0.00381
Br7 -0.00410 0.00040 0.00242
Br8 0.01291 0.04146 0.05866
Br9 -0.00102 -0.00081 -0.00294
Br10 0.00078 -0.00031 -0.00158

Br9 moved by 0.01500 0.00006 0.00003; energy -52004.626791
Li1 -0.00037 0.00053 0.00054
Li2 0.00222 -0.00245 0.00151
Li3 -0.00167 0.00038 0.00139
Li4 0.00050 -0.00040 -0.00011
Cr1 -0.00220 -0.00161 0.00282
Cr2 -0.00089 0.00026 0.00028
Cr3 0.02258 -0.00100 -0.01842
Cr4 0.01367 0.00889 0.00804
As1 -0.00122 -0.00009 -0.00193
As2 0.00705 0.00224 0.00045
Br1 -0.00094 0.00110 -0.00187
Br2 -0.00064 0.00194 0.00109
Br3 0.00092 0.00037 -0.00252
Br4 -0.00054 0.00061 -0.00044
Br5 0.00049 -0.00028 0.00062
Br6 0.01069 -0.00187 0.00034
Br7 0.00169 -0.00012 -0.00160
Br8 0.00084 0.00044 0.00005
Br9 -0.06760 -0.01014 0.00931
Br10 0.01541 0.00120 0.00046

Br9 moved by -0.01500 -0.00006 -0.00003; energy -52004.626797
Li1 -0.00053 0.00028 -0.00034
Li2 -0.00185 0.00186 -0.00111
Li3 0.00154 -0.00013 -0.00091
Li4 0.00033 0.00050 -0.00007
Cr1 0.00218 0.00082 -0.00181
Cr2 0.00065 -0.00140 -0.00012
Cr3 -0.02434 0.00058 0.01872
Cr4 -0.01292 -0.00740 -0.00898
As1 0.00046 0.00069 0.00222
As2 -0.00577 -0.00214 0.00100
Br1 0.00093 -0.00180 0.00195
Br2 0.00027 -0.00122 -0.00070
Br3 -0.00021 -0.00179 0.00208
Br4 -0.00053 0.00051 -0.00012
Br5 -0.00022 -0.00082 0.00042
Br6 -0.01065 0.00190 -0.00046
Br7 -0.00154 0.00013 0.00045
Br8 -0.00063 0.00037 -0.00075
Br9 0.06820 0.01057 -0.01156
Br10 -0.01538 -0.00152 0.00009

Br9 moved by 0.00014 0.01500 0.00004; energy -52004.626903
Li1 -0.00040 -0.00053 -0.00017
Li2 -0.00151 0.00437 -0.00186
Li3 0.00031 0.00047 -0.00018
Li4 0.00028 0.00006 -0.00019
Cr1 0.00066 0.00025 0.00101
Cr2 -0.00017 -0.00071 -0.00160
Cr3 -0.00111 0.00618 -0.00124
Cr4 0.01323 0.02477 0.01825
As1 -0.00173 0.00273 0.00501
As2 -0.00058 -0.00064 -0.00057
Br1 0.00277 0.00110 -0.00681
Br2 0.00083 0.00154 0.00111
Br3 0.00098 -0.00037 -0.00096
Br4 -0.00047 0.00023 0.00034
Br5 0.00037 0.00881 0.00045
Br6 -0.00089 0.00306 -0.00026
Br7 -0.00016 -0.00004 0.00002
Br8 -0.00003 0.00094 0.00092
Br9 -0.01176 -0.05380 -0.01414
Br10 -0.00062 0.00157 0.00086

Br9 moved by -0.00014 -0.01500 -0.00004; energy -52004.626896
Li1 -0.00050 0.00135 0.00037
Li2 0.00210 -0.00534 0.00248
Li3 -0.00051 -0.00022 0.00071
Li4 0.00055 0.00004 0.00001
Cr1 -0.00070 -0.00105 0.00000
Cr2 -0.00006 -0.00044 0.00176
Cr3 0.00132 -0.00658 -0.00004
Cr4 -0.01183 -0.02250 -0.01832
As1 0.00100 -0.00204 -0.00462
As2 0.00189 0.00075 0.00186
Br1 -0.00286 -0.00182 0.00705
Br2 -0.00114 -0.00083 -0.00069
Br3 -0.00025 -0.00107 0.00052
Br4 -0.00060 0.00089 -0.00089
Br5 -0.00008 -0.00976 0.00061
Br6 0.00083 -0.00285 0.00015
Br7 0.00034 0.00005 -0.00119
Br8 0.00024 -0.00012 -0.00158
Br9 0.00967 0.05371 0.01219
Br10 0.00061 -0.00219 -0.00037

Br9 moved by 0.00476 0.00348 0.01379; energy -52004.626800
Li1 -0.00063 -0.00001 -0.00057
Li2 0.00305 -0.00528 0.00552
Li3 0.00152 0.00035 -0.00198
Li4 0.00039 0.00027 -0.00079
Cr1 0.00087 -0.00051 -0.00015
Cr2 -0.00055 -0.00104 -0.00245
Cr3 -0.00945 0.00017 0.01405
Cr4 0.01672 0.02681 0.03003
As1 -0.00165 0.00419 0.00656
As2 0.00066 -0.00008 0.00328
Br1 -0.00240 -0.00293 0.00410
Br2 0.00068 0.00300 0.00020
Br3 -0.00030 -0.00128 0.00350
Br4 -0.00040 0.00028 0.00056
Br5 -0.00018 0.00194 -0.00036
Br6 0.00212 0.00146 -0.00136
Br7 -0.00033 -0.00009 0.00084
Br8 0.00065 0.00156 0.00238
Br9 -0.01503 -0.02820 -0.06074
Br10 0.00429 -0.00063 -0.00264

Br9 moved by -0.00476 -0.00348 -0.01379; energy -52004.626819
Li1 -0.00027 0.00082 0.00076
Li2 -0.00265 0.00465 -0.00520
Li3 -0.00173 -0.00010 0.00251
Li4 0.00044 -0.00018 0.00061
Cr1 -0.00090 -0.00027 0.00119
Cr2 0.00030 -0.00010 0.00261
Cr3 0.00943 -0.00059 -0.01526
Cr4 -0.01513 -0.02383 -0.02993
As1 0.00089 -0.00341 -0.00607
As2 0.00074 0.00020 -0.00186
Br1 0.00228 0.00214 -0.00391
Br2 -0.00101 -0.00224 0.00019
Br3 0.00106 -0.00014 -0.00399
Br4 -0.00067 0.00084 -0.00111
Br5 0.00044 -0.00305 0.00141
Br6 -0.00222 -0.00122 0.00127
Br7 0.00052 0.00009 -0.00202
Br8 -0.00049 -0.00079 -0.00316
Br9 0.01327 0.02717 0.05882
Br10 -0.00429 -0.00002 0.00314

Br10 moved by 0.01500 0.00006 0.00003; energy -52004.626821
Li1 0.00259 0.00500 -0.00157
Li2 0.00007 -0.00025 -0.00029
Li3 0.00155 0.00254 0.00263
Li4 0.00022 -0.00011 0.00014
Cr1 -0.00048 -0.00118 0.00056
Cr2 -0.00291 0.00033 0.00220
Cr3 0.01233 -0.00699 0.00805
Cr4 0.02218 0.00179 -0.01518
As1 0.00487 -0.00179 -0.00025
As2 -0.00023 0.00075 -0.00134
Br1 -0.00046 -0.00179 0.00082
Br2 -0.00098 -0.00088 -0.00090
Br3 0.00161 -0.00028 0.00220
Br4 -0.00047 0.00158 -0.00130
Br5 0.00711 -0.00239 0.00130
Br6 -0.00014 0.00056 0.00033
Br7 0.00024 0.00017 -0.00085
Br8 0.00212 0.00015 -0.00182
Br9 0.01496 -0.00049 -0.00067
Br10 -0.06416 0.00326 0.00592

Br10 moved by -0.01500 -0.00006 -0.00003; energy -52004.626813
Li1 -0.00351 -0.00407 0.00174
Li2 0.00029 -0.00025 0.00063
Li3 -0.00171 -0.00235 -0.00216
Li4 0.00061 0.00021 -0.00032
Cr1 0.00045 0.00038 0.00043
Cr2 0.00268 -0.00149 -0.00206
Cr3 -0.01214 0.00624 -0.00889
Cr4 -0.02318 -0.00064 0.01522
As1 -0.00564 0.00246 0.00072
As2 0.00153 -0.00059 0.00260
Br1 0.00040 0.00104 -0.00062
Br2 0.00065 0.00156 0.00121
Br3 -0.00088 -0.00117 -0.00267
Br4 -0.00060 -0.00047 0.00077
Br5 -0.00689 0.00146 -0.00025
Br6 0.00010 -0.00027 -0.00046
Br7 -0.00006 -0.00015 -0.00031
Br8 -0.00192 0.00067 0.00117
Br9 -0.01585 0.00100 0.00027
Br10 0.06567 -0.00358 -0.00703

Br10 moved by 0.00014 0.01500 0.00004; energy -52004.626791
Li1 0.00552 0.01170 -0.00381
Li2 0.00003 -0.00110 -0.00009
Li3 0.00181 0.00505 0.00380
Li4 0.00026 -0.00003 0.00062
Cr1 0.00041 -0.00113 0.00186
Cr2 -0.00017 0.00033 -0.00051
Cr3 -0.01091 0.02038 -0.01678
Cr4 0.00267 0.00790 -0.00009
As1 0.00081 -0.00007 0.00180
As2 0.00175 0.00240 -0.00415
Br1 -0.00092 0.00004 -0.00050
Br2 -0.00259 0.00216 0.00583
Br3 0.00014 -0.00193 -0.00113
Br4 -0.00008 0.00214 -0.00291
Br5 -0.00243 0.00250 0.00073
Br6 -0.00031 0.01454 0.00001
Br7 0.00041 0.00040 -0.00089
Br8 0.00001 0.00047 -0.00031
Br9 0.00103 0.00226 -0.00152
Br10 0.00257 -0.06803 0.01803

Br10 moved by -0.00014 -0.01500 -0.00004; energy -52004.626796
Li1 -0.00604 -0.01015 0.00369
Li2 0.00033 0.00058 0.00042
Li3 -0.00208 -0.00505 -0.00358
Li4 0.00057 0.00013 -0.00079
Cr1 -0.00044 0.00031 -0.00084
Cr2 -0.00008 -0.00148 0.00068
Cr3 0.01162 -0.02174 0.01659
Cr4 -0.00198 -0.00675 -0.00122
As1 -0.00153 0.00073 -0.00149
As2 -0.00043 -0.00230 0.00551
Br1 0.00091 -0.00076 0.00072
Br2 0.00218 -0.00145 -0.00536
Br3 0.00061 0.00048 0.00074
Br4 -0.00097 -0.00100 0.00233
Br5 0.00263 -0.00354 0.00032
Br6 0.00028 -0.01466 -0.00012
Br7 -0.00024 -0.00038 -0.00028
Br8 0.00021 0.00034 -0.00036
Br9 -0.00196 -0.00147 0.00105
Br10 -0.00358 0.06814 -0.01801

Br10 moved by 0.00476 0.00348 0.01379; energy -52004.626933
Li1 0.00113 0.00270 -0.00110
Li2 -0.00010 -0.00028 0.00113
Li3 0.00146 0.00307 0.00323
Li4 0.00041 0.00034 -0.00034
Cr1 -0.00062 0.00012 -0.00121
Cr2 0.00076 -0.00132 -0.00115
Cr3 0.01030 -0.01311 0.01979
Cr4 -0.00489 0.00371 0.01164
As1 -0.00096 0.00040 0.00259
As2 -0.00010 -0.00276 0.00521
Br1 0.00058 -0.00230 -0.00039
Br2 -0.00307 0.00366 0.00620
Br3 0.00326 0.00058 0.00500
Br4 -0.00099 -0.00142 0.00296
Br5 0.00251 -0.00127 -0.00026
Br6 -0.00016 0.00356 -0.00119
Br7 -0.00008 -0.00014 0.00010
Br8 -0.00062 0.00097 0.00133
Br9 0.00489 0.00116 -0.00376
Br10 -0.01371 0.00234 -0.04979

Br10 moved by -0.00476 -0.00348 -0.01379; energy -52004.626927
Li1 -0.00210 -0.00201 0.00126
Li2 0.00045 -0.00022 -0.00079
Li3 -0.00177 -0.00321 -0.00306
Li4 0.00042 -0.00024 0.00014
Cr1 0.00059 -0.00092 0.00221
Cr2 -0.00101 0.00019 0.00135
Cr3 -0.00996 0.01200 -0.02056
Cr4 0.00539 -0.00266 -0.01284
As1 0.00033 0.00026 -0.00212
As2 0.00138 0.00279 -0.00381
Br1 -0.00062 0.00155 0.00056
Br2 0.00260 -0.00284 -0.00568
Br3 -0.00262 -0.00206 -0.00561
Br4 -0.00006 0.00258 -0.00355
Br5 -0.00223 0.00019 0.00132
Br6 0.00011 -0.00333 0.00107
Br7 0.00025 0.00016 -0.00126
Br8 0.00084 -0.00017 -0.00202
Br9 -0.00585 -0.00036 0.00330
Br10 0.01385 -0.00171 0.05006
```

The force constants are Φ(iα, jβ) = −ΔF(jβ)/Δu(iα), with the forces at rest taken off. In the first cell the force on Li1 changes by -0.03798 eV/Å along its shift, so its spring that way is 0.03798/0.015 = 2.532 eV/Å² from this one sense. The two senses are averaged, and symmetry supplies the other atoms.

An exact Φ is symmetric, and each row sums to zero over the atoms, since moving the whole crystal costs nothing. The raw one is asymmetric by 0.00023 eV/Å² in root mean square and 0.0029 at most, and its sums miss zero by up to 0.00065. Both faults were taken out. That repair, weighted by the masses and applied to a mode's eigenvector, measures the mode's noise, which is taken as no less than the root-mean-square asymmetry divided by the mode's mean mass, weighted by the squared displacements. For the lowest mode its size is 7.06e-06 eV/Å²/amu, which is worth 521.47 × √7.06e-06 = 1.4 cm⁻¹. A mode whose frequency is under its own noise can't be told from zero.

Each site's own block of Φ gives the springs that hold it when all other atoms stand still, and the frequencies at which it would rattle alone:

| Site | Atoms | Principal springs (eV/Å²) | Lone frequencies (cm⁻¹) |
| --- | --- | --- | --- |
| Li1 | 1 | 1.90 2.32 3.32 | 273 302 361 |
| Li2 | 1 | 0.80 1.70 2.15 | 177 258 291 |
| Li3 | 1 | 0.64 1.21 2.65 | 159 218 322 |
| Li4 | 1 | 1.47 2.48 3.48 | 240 312 369 |
| Cr1 | 1 | 5.87 8.24 8.46 | 175 208 210 |
| Cr2 | 1 | 7.00 7.82 8.33 | 191 202 209 |
| Cr3 | 1 | 5.63 8.17 8.50 | 172 207 211 |
| Cr4 | 1 | 5.43 7.90 8.57 | 168 203 212 |
| As1 | 1 | 3.18 3.84 9.59 | 107 118 187 |
| As2 | 1 | 3.44 4.33 9.66 | 112 125 187 |
| Br1 | 1 | 2.70 4.79 5.84 | 96 128 141 |
| Br2 | 1 | 1.50 5.37 5.45 | 71 135 136 |
| Br3 | 1 | 1.36 3.60 5.66 | 68 111 139 |
| Br4 | 1 | 2.46 2.73 5.18 | 91 96 133 |
| Br5 | 1 | 2.15 2.98 4.71 | 85 101 127 |
| Br6 | 1 | 2.36 3.15 4.92 | 90 104 129 |
| Br7 | 1 | 2.69 4.79 5.61 | 96 128 138 |
| Br8 | 1 | 1.43 5.36 5.67 | 70 135 139 |
| Br9 | 1 | 2.55 4.75 5.16 | 93 127 133 |
| Br10 | 1 | 2.91 4.49 5.55 | 99 124 137 |

### The modes

Dividing Φ by the square roots of the two masses gives the dynamical matrix, whose eigenvalues are the squared frequencies. Three are the crystal's rigid translations, which leaves 57 optical modes. The matrix was first split by the point group's representations, so that each mode has a label however close two frequencies lie. By symmetry the optical modes are 57A, allowed in both Raman and infrared spectra.

For the highest mode the eigenvalue is 0.5507 eV/Å²/amu, and 521.47 × √0.5507 = 387.0 cm⁻¹. These are transverse frequencies, without the field of a long polar wave. The number of atoms that take part is the inverse of the sum of the squares of their shares of the kinetic energy.

| Mode | cm⁻¹ | THz | Symmetry | Allowed in | Atoms taking part | Kinetic energy and motion |
| --- | --- | --- | --- | --- | --- | --- |
| 1 | 41.3 | 1.24 | A | Raman and infrared | 8.1 | Br 87% |
| 2 | 49.5 | 1.48 | A | Raman and infrared | 7.7 | Br 91% |
| 3 | 54.2 | 1.62 | A | Raman and infrared | 4.2 | Br 88% |
| 4 | 55.5 | 1.66 | A | Raman and infrared | 4.5 | Br 86% |
| 5 | 63.7 | 1.91 | A | Raman and infrared | 7.9 | Br 84% |
| 6 | 65.3 | 1.96 | A | Raman and infrared | 9.2 | Br 89% |
| 7 | 67.6 | 2.03 | A | Raman and infrared | 8.7 | Br 86% |
| 8 | 70.8 | 2.12 | A | Raman and infrared | 10.1 | Br 82% |
| 9 | 74.0 | 2.22 | A | Raman and infrared | 8.7 | Br 88% |
| 10 | 76.5 | 2.29 | A | Raman and infrared | 11.0 | Br 84% |
| 11 | 80.7 | 2.42 | A | Raman and infrared | 10.9 | Br 84% |
| 12 | 83.9 | 2.52 | A | Raman and infrared | 8.5 | Br 86% |
| 13 | 88.2 | 2.65 | A | Raman and infrared | 11.3 | Br 87% |
| 14 | 88.9 | 2.66 | A | Raman and infrared | 9.9 | Br 80%, Cr 16% |
| 15 | 92.3 | 2.77 | A | Raman and infrared | 10.0 | Br 82% |
| 16 | 94.9 | 2.85 | A | Raman and infrared | 7.9 | Br 84% |
| 17 | 96.1 | 2.88 | A | Raman and infrared | 9.6 | Br 51%, As 35% |
| 18 | 97.9 | 2.94 | A | Raman and infrared | 9.2 | Br 81% |
| 19 | 101.7 | 3.05 | A | Raman and infrared | 7.6 | Br 54%, As 37% |
| 20 | 104.6 | 3.14 | A | Raman and infrared | 7.1 | As 48%, Br 40% |
| 21 | 110.2 | 3.30 | A | Raman and infrared | 7.6 | Br 51%, As 41% |
| 22 | 111.3 | 3.34 | A | Raman and infrared | 8.0 | Br 78%, As 16% |
| 23 | 114.6 | 3.43 | A | Raman and infrared | 8.4 | Br 71%, As 23% |
| 24 | 116.4 | 3.49 | A | Raman and infrared | 11.0 | Br 67%, As 18% |
| 25 | 122.1 | 3.66 | A | Raman and infrared | 5.4 | Br 58%, As 38% |
| 26 | 126.3 | 3.79 | A | Raman and infrared | 7.8 | Br 88% |
| 27 | 130.2 | 3.90 | A | Raman and infrared | 12.9 | Br 64%, As 19% |
| 28 | 134.0 | 4.02 | A | Raman and infrared | 7.1 | Br 91% |
| 29 | 136.6 | 4.09 | A | Raman and infrared | 4.7 | Br 89% |
| 30 | 137.3 | 4.12 | A | Raman and infrared | 6.1 | Br 83% |
| 31 | 142.2 | 4.26 | A | Raman and infrared | 6.2 | Br 87% |
| 32 | 150.8 | 4.52 | A | Raman and infrared | 6.1 | Li 34%, Br 32%, As 22% |
| 33 | 155.2 | 4.65 | A | Raman and infrared | 5.9 | Br 53%, As 29% |
| 34 | 162.6 | 4.88 | A | Raman and infrared | 4.1 | Li 43%, Br 42%; stretches Li–Br |
| 35 | 175.4 | 5.26 | A | Raman and infrared | 3.2 | Li 58%, Cr 24%; stretches Li–Br |
| 36 | 183.3 | 5.49 | A | Raman and infrared | 2.9 | Cr 61%, Li 16%; stretches Cr–As |
| 37 | 187.5 | 5.62 | A | Raman and infrared | 2.5 | Cr 72%, Br 16%; stretches Cr–As |
| 38 | 195.8 | 5.87 | A | Raman and infrared | 2.8 | Cr 73%, Br 18%; stretches Cr–As |
| 39 | 206.7 | 6.20 | A | Raman and infrared | 2.8 | Li 63%, Cr 23%; stretches Li–Br |
| 40 | 210.5 | 6.31 | A | Raman and infrared | 3.3 | Cr 80%, Br 16% |
| 41 | 214.6 | 6.43 | A | Raman and infrared | 5.4 | Cr 71%, Br 16%; stretches Cr–As |
| 42 | 223.2 | 6.69 | A | Raman and infrared | 5.6 | Cr 72%, Br 22% |
| 43 | 226.3 | 6.78 | A | Raman and infrared | 7.3 | Cr 58%, Br 18% |
| 44 | 227.7 | 6.83 | A | Raman and infrared | 6.1 | Cr 74%, Br 19% |
| 45 | 238.1 | 7.14 | A | Raman and infrared | 3.3 | Li 62%, Cr 18%; stretches Li–Br |
| 46 | 241.8 | 7.25 | A | Raman and infrared | 6.8 | Cr 61%, As 21%; stretches Cr–As |
| 47 | 243.5 | 7.30 | A | Raman and infrared | 4.7 | Cr 70% |
| 48 | 252.8 | 7.58 | A | Raman and infrared | 6.8 | Cr 63%, Li 20%, Br 15% |
| 49 | 261.6 | 7.84 | A | Raman and infrared | 9.4 | Cr 43%, Li 34%, As 16%; stretches Cr–As and Li–Br |
| 50 | 269.4 | 8.08 | A | Raman and infrared | 1.8 | Li 86%; stretches Li–Br |
| 51 | 283.4 | 8.50 | A | Raman and infrared | 1.8 | Li 84%; stretches Li–Br |
| 52 | 295.6 | 8.86 | A | Raman and infrared | 1.5 | Li 90%; stretches Li–Br |
| 53 | 311.6 | 9.34 | A | Raman and infrared | 2.3 | Li 94%; stretches Li–Br |
| 54 | 323.0 | 9.68 | A | Raman and infrared | 2.7 | Li 93%; stretches Li–Br |
| 55 | 330.6 | 9.91 | A | Raman and infrared | 2.4 | Li 93%; stretches Li–Br |
| 56 | 367.9 | 11.03 | A | Raman and infrared | 2.6 | Li 97%; stretches Li–Br |
| 57 | 387.0 | 11.60 | A | Raman and infrared | 2.0 | Li 96%; stretches Li–Br |

The eigenvectors of the lowest and highest modes follow, weighted by mass and of unit length, with one partner of any degenerate set:

| Atom | 41 cm⁻¹ (A) | 49 cm⁻¹ (A) | 54 cm⁻¹ (A) | 368 cm⁻¹ (A) | 387 cm⁻¹ (A) |
| --- | --- | --- | --- | --- | --- |
| Li1 | 0.009 -0.052 0.070 | 0.053 0.019 0.064 | -0.081 0.008 0.015 | -0.250 0.528 0.435 | -0.312 0.292 0.366 |
| Li2 | 0.035 -0.083 0.053 | 0.061 0.036 -0.018 | -0.035 0.068 -0.006 | 0.111 -0.009 -0.094 | 0.044 0.034 -0.009 |
| Li3 | -0.044 -0.020 0.002 | 0.022 0.018 -0.001 | 0.007 -0.017 -0.040 | 0.127 -0.207 0.228 | -0.003 -0.011 0.030 |
| Li4 | -0.015 0.047 -0.013 | -0.082 0.004 -0.042 | -0.018 -0.009 0.115 | -0.316 0.434 0.130 | 0.674 -0.404 -0.136 |
| Cr1 | -0.032 0.131 0.039 | -0.052 -0.131 -0.067 | 0.049 -0.078 0.021 | -0.005 0.018 0.002 | -0.009 0.020 -0.022 |
| Cr2 | -0.005 0.111 -0.065 | -0.044 -0.051 -0.038 | 0.101 -0.077 -0.012 | -0.028 -0.022 -0.025 | 0.012 0.007 0.009 |
| Cr3 | 0.025 -0.148 0.065 | 0.090 0.022 0.026 | -0.008 0.040 -0.014 | -0.022 -0.020 -0.038 | -0.004 -0.004 -0.017 |
| Cr4 | 0.042 -0.144 -0.059 | 0.085 0.105 0.055 | 0.071 0.021 0.000 | -0.006 0.009 -0.006 | 0.005 -0.011 0.003 |
| As1 | 0.002 -0.010 -0.088 | 0.045 0.029 0.036 | 0.189 -0.055 0.115 | 0.001 -0.001 -0.008 | -0.004 0.001 -0.004 |
| As2 | 0.018 -0.023 0.077 | 0.019 -0.064 -0.029 | 0.022 -0.045 -0.014 | 0.000 0.001 -0.002 | -0.001 0.001 0.004 |
| Br1 | 0.037 -0.046 0.204 | 0.048 -0.159 -0.130 | 0.014 0.000 -0.030 | -0.005 -0.003 0.012 | 0.002 -0.003 0.007 |
| Br2 | 0.105 0.008 -0.291 | 0.107 0.131 0.047 | 0.543 -0.066 -0.253 | 0.003 -0.003 0.004 | -0.002 0.001 -0.002 |
| Br3 | -0.137 0.109 0.050 | -0.400 -0.144 0.234 | -0.128 -0.010 0.097 | 0.036 -0.047 -0.048 | -0.063 0.116 0.029 |
| Br4 | -0.099 0.288 0.176 | -0.383 -0.099 0.211 | 0.009 -0.045 0.075 | 0.064 -0.032 -0.076 | -0.094 -0.030 -0.082 |
| Br5 | 0.090 -0.184 -0.020 | 0.287 0.124 -0.113 | -0.378 0.128 0.381 | 0.023 -0.019 -0.014 | 0.012 0.003 0.012 |
| Br6 | 0.067 -0.117 0.009 | 0.195 0.163 -0.130 | -0.192 0.087 -0.070 | 0.034 -0.075 -0.036 | 0.031 -0.069 -0.024 |
| Br7 | -0.093 0.207 0.038 | -0.130 -0.117 -0.146 | 0.012 -0.129 0.035 | -0.006 -0.017 0.002 | -0.004 -0.006 0.000 |
| Br8 | -0.152 0.431 -0.228 | -0.157 -0.081 -0.165 | 0.001 0.073 -0.159 | 0.004 -0.001 0.000 | 0.003 -0.003 0.000 |
| Br9 | 0.073 -0.322 0.106 | 0.137 0.138 0.077 | -0.127 0.175 -0.041 | -0.002 0.006 0.007 | -0.004 0.003 0.004 |
| Br10 | 0.068 -0.270 -0.051 | 0.153 0.100 0.127 | -0.093 -0.057 -0.155 | -0.007 -0.018 0.007 | 0.002 0.002 0.002 |

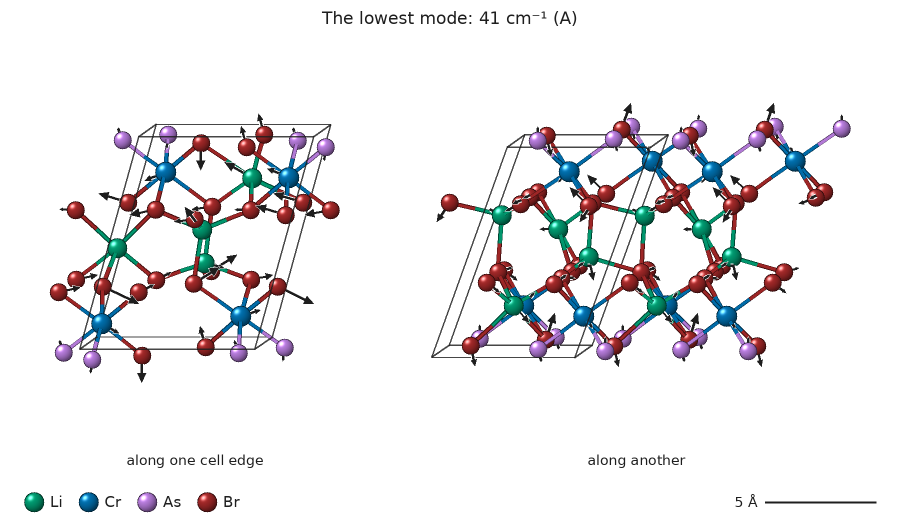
The lowest mode of polymorph S634 of Li2Cr2AsBr5, at 41 cm⁻¹ (A). Its kinetic energy and motion: Br 87%. The arrows give the atoms' displacements, much enlarged and seen along two edges of the cell. Those under 15% of the largest are left out.

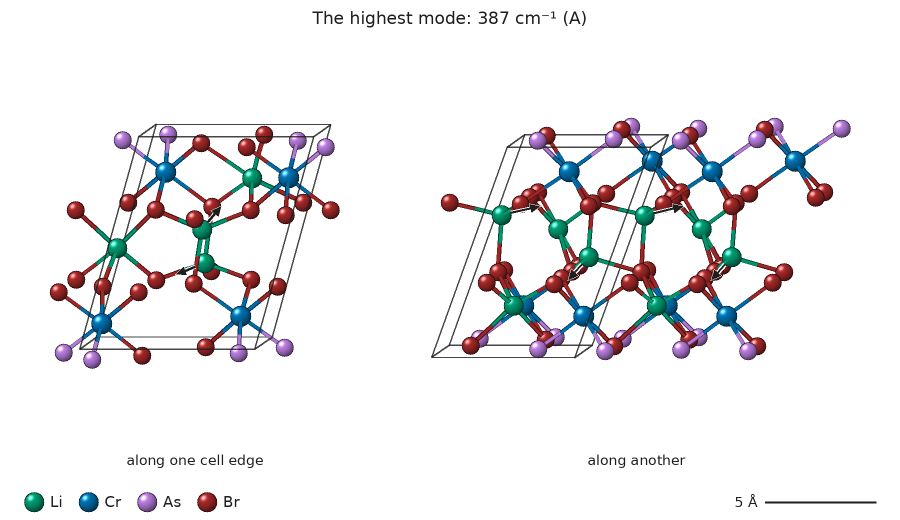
The highest mode of polymorph S634 of Li2Cr2AsBr5, at 387 cm⁻¹ (A). Its kinetic energy and motion: Li 96%; stretches Li–Br. The arrows give the atoms' displacements, much enlarged and seen along two edges of the cell. Those under 15% of the largest are left out.

### Convergence and error bars

To test the settings, a mode was frozen in, by 0.03 Å for the atom that moves most, in both senses. The table has its normal coordinate Q in Å √amu, and the returned forces projected on it, in eV/(Å √amu). The frequency is 521.47 times the root of (F₋ − F₊)/2Q.

| Mode | k-mesh | Cutoff (eV) | Q | F₊ | F₋ | cm⁻¹ |
| --- | --- | --- | --- | --- | --- | --- |
| 163 cm⁻¹ (A) | 5×4×3 | 500 | 0.12472 | -0.012736 | 0.011577 | 162.81 |
| 163 cm⁻¹ (A) | 7×6×5 | 500 | 0.12472 | -0.012736 | 0.011578 | 162.81 |
| 163 cm⁻¹ (A) | 5×4×3 | 650 | 0.12472 | -0.012696 | 0.011609 | 162.78 |
| 387 cm⁻¹ (A) | 5×4×3 | 500 | 0.09912 | -0.054643 | 0.054608 | 387.11 |
| 387 cm⁻¹ (A) | 7×6×5 | 500 | 0.09912 | -0.054644 | 0.054607 | 387.11 |
| 387 cm⁻¹ (A) | 5×4×3 | 650 | 0.09912 | -0.054688 | 0.054589 | 387.16 |

So the mode at 163 cm⁻¹ (A) moves by 0.00 for the finer mesh, 0.03 for the higher cutoff, 0.18 for freezing the mode in place of single atoms and 0.04 for the noise in the force constants, which add in quadrature to ±0.2 cm⁻¹.

So the mode at 387 cm⁻¹ (A) moves by 0.00 for the finer mesh, 0.05 for the higher cutoff, 0.13 for freezing the mode in place of single atoms and 0.02 for the noise in the force constants, which add in quadrature to ±0.2 cm⁻¹.

The error bars are numerical, and rounded up. They leave out the functional's own error, which is usually the larger, and all effects of temperature.

### Against the learned potential

The search for structures calculated the same modes in its learned interatomic potential, which is neither PET-MAD nor PET-OMat, and returned the frequencies in the last column.

| Place | DFT (cm⁻¹) | Potential (cm⁻¹) |
| --- | --- | --- |
| 1 | 41 | 44 |
| 2 | 49 | 54 |
| 3 | 54 | 58 |
| 4 | 55 | 59 |
| 5 | 64 | 68 |
| 6 | 65 | 68 |
| 7 | 68 | 72 |
| 8 | 71 | 76 |
| 9 | 74 | 79 |
| 10 | 76 | 81 |
| 11 | 81 | 87 |
| 12 | 84 | 89 |
| 13 | 88 | 93 |
| 14 | 89 | 96 |
| 15 | 92 | 102 |
| 16 | 95 | 103 |
| 17 | 96 | 105 |
| 18 | 98 | 107 |
| 19 | 102 | 111 |
| 20 | 105 | 115 |
| 21 | 110 | 120 |
| 22 | 111 | 128 |
| 23 | 115 | 132 |
| 24 | 116 | 133 |
| 25 | 122 | 136 |
| 26 | 126 | 140 |
| 27 | 130 | 141 |
| 28 | 134 | 146 |
| 29 | 137 | 147 |
| 30 | 137 | 151 |
| 31 | 142 | 156 |
| 32 | 151 | 157 |
| 33 | 155 | 165 |
| 34 | 163 | 173 |
| 35 | 175 | 178 |
| 36 | 183 | 210 |
| 37 | 187 | 216 |
| 38 | 196 | 223 |
| 39 | 207 | 225 |
| 40 | 211 | 229 |
| 41 | 215 | 230 |
| 42 | 223 | 236 |
| 43 | 226 | 245 |
| 44 | 228 | 246 |
| 45 | 238 | 250 |
| 46 | 242 | 254 |
| 47 | 243 | 260 |
| 48 | 253 | 268 |
| 49 | 262 | 270 |
| 50 | 269 | 275 |
| 51 | 283 | 292 |
| 52 | 296 | 311 |
| 53 | 312 | 315 |
| 54 | 323 | 324 |
| 55 | 331 | 337 |
| 56 | 368 | 369 |
| 57 | 387 | 385 |

Paired in order of frequency, the learned potential's 57 optical modes differ from DFT's by 12 cm⁻¹ in root mean square, and by 29 at most. Above 100 cm⁻¹ the potential is 7.7% higher at the median. Its lowest is 44 cm⁻¹ and its highest 385. Each method is on its own relaxed cell.

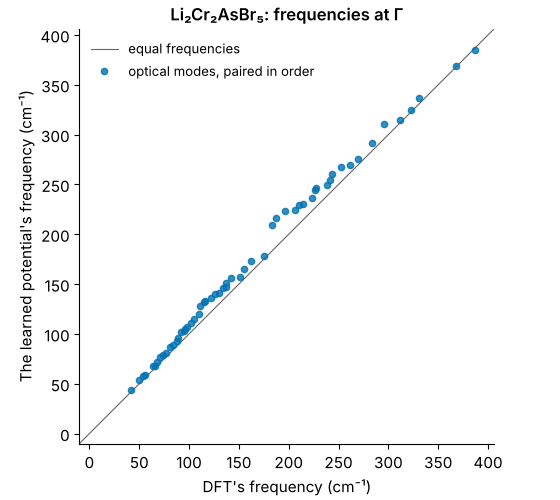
The optical frequencies at Γ of polymorph S634 of Li2Cr2AsBr5, in the learned potential against DFT, paired in order of frequency and not by symmetry. An imaginary frequency is drawn as negative.


```
Our DFT code, r²SCAN+rVV10+U with spin, the search for a lower electronic state: 20 atoms (P1 at rest), 3×2×2 k-points, 500 eV, 9 s on one NVIDIA H100 GPU
Our DFT code, r²SCAN+rVV10+U with spin, a relaxation of the cell and the atoms: 20 atoms (P1 at rest), 5×4×3 k-points, 500 eV, 11 s on one NVIDIA H100 GPU
Our DFT code, r²SCAN+rVV10+U with spin, the forces and stress at rest: 20 atoms (P1 at rest), 5×4×3 k-points, 500 eV, 4 s on one NVIDIA H100 GPU
Our DFT code, r²SCAN+rVV10+U with spin, the forces of a displaced cell: 20 atoms (P1 at rest), 5×4×3 k-points, 500 eV, 4 s (median of 120 runs) on one NVIDIA H100 GPU
Our DFT code, r²SCAN+rVV10+U with spin, the forces of a frozen mode: 20 atoms (P1 at rest), 5×4×3 k-points, 500 eV, 4 s (median of 4 runs) on one NVIDIA H100 GPU
Our DFT code, r²SCAN+rVV10+U with spin, the forces of a frozen mode: 20 atoms (P1 at rest), 7×6×5 k-points, 500 eV, 8 s (median of 4 runs) on one NVIDIA H100 GPU
Our DFT code, r²SCAN+rVV10+U with spin, the forces of a frozen mode: 20 atoms (P1 at rest), 5×4×3 k-points, 650 eV, 5 s (median of 4 runs) on one NVIDIA H100 GPU
```

### Limits

Only Γ was calculated, so these modes say nothing of distortions that enlarge the cell. They are harmonic, at 0 K.

## Permittivity and Born charges: polymorph S634 of Li2Cr2AsBr5

### The electrons' response

A steady field polarises the electrons while the nuclei stay where they are. Density-functional perturbation theory gives that response, local fields included, here in HSE06 in our DFT code, starting from a mesh of 5×4×3 k-points. The cell is the one that was relaxed for the vibrations, in r²SCAN+rVV10 with a Hubbard U of 3.8 eV on Cr, and the axes are its Cartesian ones. The gap in this run is 1.67 eV.

It printed the following, with the sites numbered from 0 in the order Li1, Li2, Li3, Li4, Cr1, Cr2, Cr3, Cr4, As1, As2, Br1, Br2, Br3, Br4, Br5, Br6, Br7, Br8, Br9, Br10.

```
  ε∞ (high-frequency dielectric tensor):
        6.281223     0.006824     0.184979
        0.006808     4.141863     0.004845
        0.184981     0.004844     4.445489
  Born effective charges Z* (e; rows j = field, columns β = displacement):
    site 0:
         1.06427    0.20404    0.10270
        -0.15134    1.23300   -0.17793
        -0.06713   -0.00365    1.43098
    site 1:
         1.26623   -0.01467   -0.04269
        -0.03966    1.66400    0.17367
        -0.06318    0.17102    0.86478
    site 2:
         1.27995   -0.31692   -0.04625
        -0.10332    0.89765    0.17696
        -0.09035    0.13037    2.02003
    site 3:
         1.05937    0.23339    0.10660
        -0.22154    1.28757   -0.12973
        -0.08851    0.01165    1.37374
    site 4:
         2.42043    0.85713   -0.56970
         0.27427    1.43001    0.00436
        -0.11541   -0.02490    1.49459
    site 5:
         2.98616   -0.81085   -0.58785
        -0.26103    1.40617   -0.00709
        -0.00041   -0.03276    1.56682
    site 6:
         2.65538   -0.84504   -0.55428
        -0.33077    1.23877    0.00865
        -0.08342   -0.04403    1.47467
    site 7:
         2.42524    0.82408   -0.71556
         0.36348    1.40208    0.01023
        -0.25882   -0.04389    1.48741
    site 8:
        -1.13331    0.01418    1.87481
         0.00793    0.38757    0.09287
         0.71388    0.04328    0.11860
    site 9:
        -1.25182   -0.21992    1.68112
        -0.08702    0.10312   -0.19980
         0.58722   -0.13637   -0.03459
    site 10:
        -0.85496    0.05771   -0.23393
         0.08775   -1.03219   -0.17345
        -0.15765   -0.08651   -0.50449
    site 11:
        -0.72830    0.12451   -0.48007
         0.15263   -1.36309    0.25914
        -0.30559    0.16627   -0.49289
    site 12:
        -0.96091   -0.37406   -0.64802
        -0.07351   -1.75315   -0.70073
        -0.37790   -0.70672   -1.50437
    site 13:
        -1.16808    0.43637   -0.61148
         0.39748   -1.27630    0.80631
        -0.36583    0.65957   -1.76501
    site 14:
        -1.15388    0.31725   -0.65606
         0.25918   -1.45360    0.50674
        -0.41405    0.41833   -1.68997
    site 15:
        -1.14964   -0.33247   -0.37856
        -0.12816   -1.59760   -0.52130
        -0.14203   -0.55756   -1.44784
    site 16:
        -1.53207    0.17859    0.28168
        -0.01239   -0.73163    0.23972
         0.18437    0.42088   -1.08259
    site 17:
        -1.93859   -0.35065    0.70083
        -0.08706   -0.42425   -0.32479
         0.50016   -0.41596   -1.14691
    site 18:
        -1.74386   -0.16943    0.45679
        -0.03304   -0.64429   -0.26586
         0.33748   -0.35261   -0.97033
    site 19:
        -1.54162    0.18674    0.31994
        -0.01387   -0.77386    0.22205
         0.20718    0.38359   -1.19263
  Z* charge neutrality: 2.520e-4 e pre-enforcement
```

The principal values of the electronic permittivity ε∞ are 4.142, 4.427 and 6.300, with a mean of 4.956. Their square roots, 2.035, 2.104 and 2.510, are the refractive indices well below the gap and above the vibrations.

The log of the vibrations tells of the spins and the U.

With spin, this code has no perturbation theory for an electric field in r²SCAN, so that is in the hybrid HSE06, without a U, on the same structure and in the same spin order.

### Born charges

A Born charge Z*(αβ) is the dipole along α that appears for each Å that the atom moves along β, which is also the force along β in a field along α. The charges have to sum to zero over the cell. Our DFT code's raw ones missed that by 0.00025 e, which it took off itself. The printed tensors come to the following in e, for one atom of each site:

| Site | Atoms | Mean | Principal values of the symmetric part |
| --- | --- | --- | --- |
| Li1 | 1 | 1.243 | 1.06 1.20 1.47 |
| Li2 | 1 | 1.265 | 0.82 1.27 1.70 |
| Li3 | 1 | 1.399 | 0.79 1.35 2.05 |
| Li4 | 1 | 1.240 | 1.06 1.26 1.40 |
| Cr1 | 1 | 1.782 | 1.12 1.47 2.76 |
| Cr2 | 1 | 1.986 | 1.21 1.55 3.20 |
| Cr3 | 1 | 1.790 | 0.99 1.45 2.93 |
| Cr4 | 1 | 1.772 | 1.03 1.44 2.85 |
| As1 | 1 | -0.209 | -1.95 0.38 0.94 |
| As2 | 1 | -0.394 | -1.93 0.02 0.72 |
| Br1 | 1 | -0.797 | -1.07 -0.94 -0.38 |
| Br2 | 1 | -0.861 | -1.49 -0.90 -0.19 |
| Br3 | 1 | -1.406 | -2.51 -1.10 -0.61 |
| Br4 | 1 | -1.403 | -2.58 -0.89 -0.73 |
| Br5 | 1 | -1.432 | -2.35 -1.12 -0.82 |
| Br6 | 1 | -1.398 | -2.18 -1.06 -0.96 |
| Br7 | 1 | -1.115 | -1.63 -1.21 -0.50 |
| Br8 | 1 | -1.170 | -2.26 -1.10 -0.15 |
| Br9 | 1 | -1.119 | -1.91 -1.06 -0.39 |
| Br10 | 1 | -1.169 | -1.69 -1.25 -0.57 |

The mean Born charges are +1.29 on Li (nominally +1), +1.83 on Cr (nominally +3), -0.30 on As (nominally -3) and -1.19 on Br (nominally -1). A Born charge differs from the ion's own charge because electrons shift along the bonds as their lengths change. The nominal charges are only those assumed for the formula, and needn't be the ions' own.

### The lattice's part

In a slow field the ions move too, along the modes that were calculated for the vibrations at Γ. A mode with the mass-weighted eigenvector e has the dipole p(α) = Σ Z*(αβ) e(β)/√m, summed over the atoms, and adds 4π(e²/4πε₀) p(α) p(β)/(V ω²) to the permittivity, where e²/4πε₀ = 14.400 eV Å.

For the mode that adds most, at 163 cm⁻¹ (A), |p|² is 0.28100 e²/amu, ω² is 0.09726 eV/Å²/amu and V is 487.85 Å³. So it adds 4π × 14.400 × 0.28100/(487.85 × 0.09726) = 1.072 to the trace, or 0.357 to the mean. All the real modes that carry a dipole follow.

| cm⁻¹ | Symmetry | Dipole p (e/√amu) | Δε xx | yy | zz | yz | xz | xy | Mean |
| --- | --- | --- | --- | --- | --- | --- | --- | --- | --- |
| 41.3 | A | 0.0039 -0.0619 0.0205 | 0.001 | 0.227 | 0.025 | -0.075 | 0.005 | -0.014 | 0.084 |
| 49.5 | A | 0.0462 0.0179 -0.0033 | 0.088 | 0.013 | 0.000 | -0.002 | -0.006 | 0.034 | 0.034 |
| 54.2 | A | 0.0529 0.0213 0.0004 | 0.096 | 0.016 | 0.000 | 0.000 | 0.001 | 0.039 | 0.037 |
| 55.5 | A | 0.0155 -0.0028 -0.0281 | 0.008 | 0.000 | 0.026 | 0.003 | -0.014 | -0.001 | 0.011 |
| 63.7 | A | -0.0235 -0.0146 0.0513 | 0.014 | 0.005 | 0.066 | -0.019 | -0.030 | 0.009 | 0.028 |
| 65.3 | A | -0.0243 0.0125 -0.0210 | 0.014 | 0.004 | 0.010 | -0.006 | 0.012 | -0.007 | 0.009 |
| 67.6 | A | -0.0059 0.0021 0.0252 | 0.001 | 0.000 | 0.014 | 0.001 | -0.003 | 0.000 | 0.005 |
| 70.8 | A | 0.0103 -0.0047 0.0386 | 0.002 | 0.000 | 0.030 | -0.004 | 0.008 | -0.001 | 0.011 |
| 74.0 | A | -0.0210 -0.0296 -0.0238 | 0.008 | 0.016 | 0.010 | 0.013 | 0.009 | 0.011 | 0.012 |
| 76.5 | A | 0.0321 0.0419 -0.0357 | 0.018 | 0.030 | 0.022 | -0.026 | -0.020 | 0.023 | 0.023 |
| 80.7 | A | 0.0683 -0.0144 -0.0323 | 0.072 | 0.003 | 0.016 | 0.007 | -0.034 | -0.015 | 0.031 |
| 83.9 | A | 0.0533 -0.0070 0.0248 | 0.041 | 0.001 | 0.009 | -0.002 | 0.019 | -0.005 | 0.017 |
| 88.2 | A | -0.0254 0.0259 -0.0139 | 0.008 | 0.009 | 0.003 | -0.005 | 0.005 | -0.009 | 0.007 |
| 88.9 | A | 0.1444 -0.0407 0.0947 | 0.267 | 0.021 | 0.115 | -0.049 | 0.175 | -0.075 | 0.134 |
| 92.3 | A | 0.0665 -0.0164 -0.0126 | 0.052 | 0.003 | 0.002 | 0.002 | -0.010 | -0.013 | 0.019 |
| 94.9 | A | -0.0134 0.0956 0.0226 | 0.002 | 0.102 | 0.006 | 0.024 | -0.003 | -0.014 | 0.037 |
| 96.1 | A | 0.0259 0.0231 -0.0270 | 0.007 | 0.006 | 0.008 | -0.007 | -0.008 | 0.007 | 0.007 |
| 97.9 | A | -0.0200 0.0427 -0.0022 | 0.004 | 0.019 | 0.000 | -0.001 | 0.000 | -0.009 | 0.008 |
| 101.7 | A | 0.0760 -0.0704 0.1146 | 0.056 | 0.048 | 0.128 | -0.079 | 0.085 | -0.052 | 0.078 |
| 104.6 | A | 0.0618 0.0082 0.0775 | 0.035 | 0.001 | 0.055 | 0.006 | 0.044 | 0.005 | 0.030 |
| 110.2 | A | -0.0591 0.1700 -0.0843 | 0.029 | 0.240 | 0.059 | -0.119 | 0.041 | -0.084 | 0.109 |
| 111.3 | A | -0.0302 0.0470 -0.0740 | 0.007 | 0.018 | 0.045 | -0.028 | 0.018 | -0.012 | 0.023 |
| 114.6 | A | 0.0785 0.0036 0.0585 | 0.047 | 0.000 | 0.026 | 0.002 | 0.035 | 0.002 | 0.025 |
| 116.4 | A | -0.0554 0.0434 0.1096 | 0.023 | 0.014 | 0.090 | 0.035 | -0.045 | -0.018 | 0.042 |
| 122.1 | A | -0.1800 -0.1129 -0.0899 | 0.219 | 0.086 | 0.055 | 0.069 | 0.109 | 0.138 | 0.120 |
| 126.3 | A | 0.0587 -0.0690 -0.0595 | 0.022 | 0.030 | 0.022 | 0.026 | -0.022 | -0.026 | 0.025 |
| 130.2 | A | 0.0604 0.0552 -0.0471 | 0.022 | 0.018 | 0.013 | -0.015 | -0.017 | 0.020 | 0.018 |
| 134.0 | A | -0.0623 -0.0883 -0.0484 | 0.022 | 0.044 | 0.013 | 0.024 | 0.017 | 0.031 | 0.026 |
| 136.6 | A | -0.0104 0.0438 0.0098 | 0.001 | 0.010 | 0.001 | 0.002 | -0.001 | -0.002 | 0.004 |
| 137.3 | A | -0.1138 -0.0595 0.0642 | 0.069 | 0.019 | 0.022 | -0.020 | -0.039 | 0.036 | 0.037 |
| 142.2 | A | -0.0135 0.0546 -0.0462 | 0.001 | 0.015 | 0.011 | -0.013 | 0.003 | -0.004 | 0.009 |
| 150.8 | A | -0.0176 -0.1272 0.0206 | 0.001 | 0.072 | 0.002 | -0.012 | -0.002 | 0.010 | 0.025 |
| 155.2 | A | 0.2741 -0.0722 -0.1569 | 0.314 | 0.022 | 0.103 | 0.047 | -0.180 | -0.083 | 0.146 |
| 162.6 | A | 0.4096 0.0767 -0.3276 | 0.640 | 0.022 | 0.409 | -0.096 | -0.512 | 0.120 | 0.357 |
| 175.4 | A | 0.2628 -0.0959 0.1084 | 0.226 | 0.030 | 0.039 | -0.034 | 0.093 | -0.083 | 0.098 |
| 183.3 | A | -0.1749 0.2957 -0.2663 | 0.092 | 0.263 | 0.213 | -0.236 | 0.140 | -0.155 | 0.189 |
| 187.5 | A | 0.0788 0.0598 0.1641 | 0.018 | 0.010 | 0.077 | 0.028 | 0.037 | 0.014 | 0.035 |
| 195.8 | A | 0.0818 -0.1688 0.0977 | 0.018 | 0.075 | 0.025 | -0.043 | 0.021 | -0.036 | 0.039 |
| 206.7 | A | -0.0761 0.2720 0.4318 | 0.014 | 0.175 | 0.440 | 0.277 | -0.078 | -0.049 | 0.209 |
| 210.5 | A | 0.0107 0.1647 0.1295 | 0.000 | 0.062 | 0.038 | 0.049 | 0.003 | 0.004 | 0.033 |
| 214.6 | A | -0.0356 -0.1582 -0.2087 | 0.003 | 0.055 | 0.095 | 0.072 | 0.016 | 0.012 | 0.051 |
| 223.2 | A | -0.1406 0.0648 -0.0902 | 0.040 | 0.009 | 0.016 | -0.012 | 0.026 | -0.018 | 0.022 |
| 226.3 | A | 0.5196 -0.1628 0.1237 | 0.532 | 0.052 | 0.030 | -0.040 | 0.127 | -0.167 | 0.205 |
| 227.7 | A | 0.2050 0.1088 0.2908 | 0.082 | 0.023 | 0.164 | 0.062 | 0.116 | 0.043 | 0.090 |
| 238.1 | A | -0.5290 -0.0190 0.5467 | 0.498 | 0.001 | 0.532 | -0.018 | -0.515 | 0.018 | 0.343 |
| 241.8 | A | -0.0259 -0.2925 -0.0019 | 0.001 | 0.148 | 0.000 | 0.001 | 0.000 | 0.013 | 0.050 |
| 243.5 | A | 0.1152 -0.2013 -0.1127 | 0.023 | 0.069 | 0.022 | 0.039 | -0.022 | -0.039 | 0.038 |
| 252.8 | A | -0.2615 -0.3663 -0.0729 | 0.108 | 0.212 | 0.008 | 0.042 | 0.030 | 0.151 | 0.109 |
| 261.6 | A | 0.3444 0.2270 -0.1275 | 0.175 | 0.076 | 0.024 | -0.043 | -0.065 | 0.115 | 0.092 |
| 269.4 | A | 0.2234 0.4206 0.1017 | 0.069 | 0.246 | 0.014 | 0.059 | 0.032 | 0.131 | 0.110 |
| 283.4 | A | 0.1369 0.1706 -0.2816 | 0.024 | 0.037 | 0.100 | -0.060 | -0.048 | 0.029 | 0.053 |
| 295.6 | A | 0.2837 -0.0097 -0.3599 | 0.093 | 0.000 | 0.149 | 0.004 | -0.118 | -0.003 | 0.081 |
| 311.6 | A | -0.0598 0.2609 -0.2316 | 0.004 | 0.071 | 0.056 | -0.063 | 0.014 | -0.016 | 0.043 |
| 323.0 | A | 0.2585 0.1405 0.1729 | 0.065 | 0.019 | 0.029 | 0.023 | 0.043 | 0.035 | 0.038 |
| 330.6 | A | 0.5251 -0.3745 0.3645 | 0.254 | 0.129 | 0.123 | -0.126 | 0.177 | -0.181 | 0.169 |
| 367.9 | A | -0.0056 0.4241 0.4610 | 0.000 | 0.134 | 0.158 | 0.146 | -0.002 | -0.002 | 0.097 |
| 387.0 | A | 0.1804 -0.1145 0.1363 | 0.022 | 0.009 | 0.013 | -0.011 | 0.017 | -0.014 | 0.014 |

With ε∞, the static permittivity is:

```
10.852  -0.152  -0.130
-0.152   7.180  -0.195
-0.130  -0.195   8.226
```

Its principal values are 7.14, 8.26 and 10.86, with a mean of 8.75, of which the lattice gives 43%. It is the value at fixed cell shape, harmonic and at 0 K.

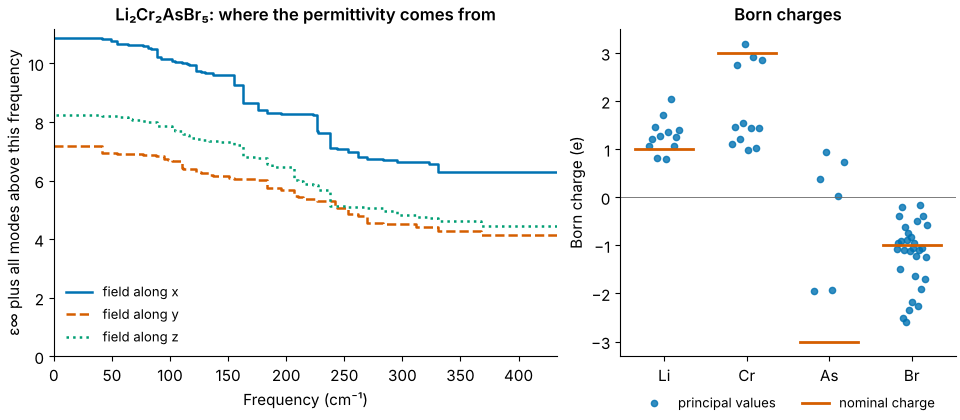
Left: the diagonal entries of the permittivity of polymorph S634 of Li2Cr2AsBr5, as ε∞ plus what each real polar mode adds, summed from the highest mode down, so that they reach the static values at zero frequency. Right: the three principal values of the Born charge of each site, by element.

### Longitudinal modes

A long longitudinal wave of polarisation carries its own field, which stiffens it. For a wave along the unit vector q, the dynamical matrix gains 4π(e²/4πε₀) (q·p)(q·p)′/(V q·ε∞·q) between any two polar modes. The table has the polar modes' frequencies in cm⁻¹, in order, without that field and for waves along each axis. A row needn't be one mode throughout, since the field mixes them.

| No field | q along x | q along y | q along z |
| --- | --- | --- | --- |
| 41.3 | 41.3 | 41.9 | 41.3 |
| 49.5 | 49.6 | 49.5 | 49.5 |
| 54.2 | 54.4 | 54.2 | 54.2 |
| 55.5 | 55.5 | 55.5 | 55.5 |
| 63.7 | 63.7 | 63.7 | 63.9 |
| 65.3 | 65.4 | 65.4 | 65.4 |
| 67.6 | 67.6 | 67.6 | 67.7 |
| 70.8 | 70.8 | 70.8 | 70.9 |
| 74.0 | 74.0 | 74.0 | 74.0 |
| 76.5 | 76.5 | 76.6 | 76.5 |
| 80.7 | 81.0 | 80.8 | 80.8 |
| 83.9 | 84.1 | 83.9 | 84.0 |
| 88.2 | 88.3 | 88.3 | 88.2 |
| 88.9 | 89.8 | 89.0 | 89.4 |
| 92.3 | 92.6 | 92.3 | 92.3 |
| 94.9 | 94.9 | 95.4 | 94.9 |
| 96.1 | 96.2 | 96.2 | 96.2 |
| 97.9 | 98.0 | 98.1 | 97.9 |
| 101.7 | 101.9 | 102.0 | 102.3 |
| 104.6 | 104.8 | 104.6 | 105.0 |
| 110.2 | 110.3 | 111.1 | 110.5 |
| 111.3 | 111.3 | 112.2 | 111.6 |
| 114.6 | 114.8 | 114.6 | 114.7 |
| 116.4 | 116.5 | 116.5 | 117.1 |
| 122.1 | 123.2 | 122.9 | 122.5 |
| 126.3 | 126.5 | 126.6 | 126.5 |
| 130.2 | 130.3 | 130.4 | 130.3 |
| 134.0 | 134.1 | 134.4 | 134.1 |
| 136.6 | 136.6 | 136.7 | 136.6 |
| 137.3 | 137.7 | 137.6 | 137.5 |
| 142.2 | 142.2 | 142.4 | 142.3 |
| 150.8 | 150.8 | 151.5 | 150.8 |
| 155.2 | 156.5 | 155.5 | 155.8 |
| 162.6 | 167.5 | 162.9 | 166.2 |
| 175.4 | 178.0 | 175.6 | 175.7 |
| 183.3 | 184.6 | 186.1 | 185.0 |
| 187.5 | 187.8 | 187.8 | 188.7 |
| 195.8 | 196.0 | 196.8 | 196.0 |
| 206.7 | 206.9 | 208.5 | 209.8 |
| 210.5 | 210.5 | 211.8 | 211.9 |
| 214.6 | 214.6 | 216.1 | 216.8 |
| 223.2 | 223.3 | 223.3 | 223.4 |
| 226.3 | 227.5 | 227.0 | 226.5 |
| 227.7 | 231.0 | 228.5 | 229.9 |
| 238.1 | 241.8 | 238.1 | 241.8 |
| 241.8 | 243.1 | 242.8 | 243.2 |
| 243.5 | 247.2 | 245.5 | 251.9 |
| 252.8 | 255.5 | 256.8 | 255.2 |
| 261.6 | 266.2 | 263.3 | 263.1 |
| 269.4 | 274.1 | 279.1 | 270.0 |
| 283.4 | 284.3 | 287.4 | 286.1 |
| 295.6 | 298.8 | 295.7 | 301.6 |
| 311.6 | 311.7 | 314.3 | 314.2 |
| 323.0 | 324.1 | 323.6 | 324.0 |
| 330.6 | 342.4 | 338.2 | 338.2 |
| 367.9 | 367.9 | 377.3 | 378.5 |
| 387.0 | 388.0 | 388.2 | 388.8 |

The Lyddane–Sachs–Teller relation checks the bookkeeping: the product of the squared frequencies with the field, over that without it, has to equal ε(0)/ε∞ along q. Along x the product is 1.728, and 10.852/6.281 = 1.728. Along y the product is 1.734, and 7.180/4.142 = 1.734. Along z the product is 1.850, and 8.226/4.445 = 1.850.

Over all directions the highest polar vibration reaches 390 cm⁻¹, against 387 without the field.

### Error bars

The response was calculated again on the same structure on a mesh of 3×3×2, to see how much rests on the k-points. That run printed:

```
  ε∞ (high-frequency dielectric tensor):
        6.228946     0.004966     0.187169
        0.004950     4.130700     0.000722
        0.187172     0.000722     4.405564
  Born effective charges Z* (e; rows j = field, columns β = displacement):
    site 0:
         1.06396    0.20282    0.10398
        -0.15122    1.23263   -0.17772
        -0.06690   -0.00356    1.43092
    site 1:
         1.26597   -0.01368   -0.04355
        -0.03989    1.66401    0.17384
        -0.06323    0.17075    0.86529
    site 2:
         1.27871   -0.31552   -0.04258
        -0.10339    0.89817    0.17676
        -0.08984    0.13040    2.01848
    site 3:
         1.05926    0.23212    0.10748
        -0.22144    1.28733   -0.12961
        -0.08807    0.01177    1.37352
    site 4:
         2.42444    0.85443   -0.57341
         0.27399    1.42967    0.00426
        -0.11613   -0.02423    1.49541
    site 5:
         2.99172   -0.80876   -0.59210
        -0.26036    1.40585   -0.00768
        -0.00071   -0.03333    1.56857
    site 6:
         2.65985   -0.84235   -0.55787
        -0.33100    1.23864    0.00838
        -0.08409   -0.04418    1.47625
    site 7:
         2.42881    0.82196   -0.71910
         0.36343    1.40190    0.01020
        -0.25905   -0.04306    1.48827
    site 8:
        -1.13893    0.01487    1.87858
         0.00810    0.38873    0.09413
         0.71513    0.04398    0.11914
    site 9:
        -1.25753   -0.21942    1.68554
        -0.08632    0.10438   -0.19895
         0.58957   -0.13514   -0.03405
    site 10:
        -0.85356    0.05763   -0.23282
         0.08811   -1.03258   -0.17325
        -0.15763   -0.08726   -0.50486
    site 11:
        -0.72688    0.12417   -0.47891
         0.15299   -1.36326    0.25939
        -0.30579    0.16537   -0.49336
    site 12:
        -0.96041   -0.37615   -0.64892
        -0.07453   -1.75440   -0.70199
        -0.37896   -0.70820   -1.50429
    site 13:
        -1.16730    0.43826   -0.61277
         0.39750   -1.27596    0.80639
        -0.36655    0.65988   -1.76374
    site 14:
        -1.15356    0.31826   -0.65728
         0.25916   -1.45319    0.50685
        -0.41501    0.41866   -1.68957
    site 15:
        -1.14839   -0.33438   -0.37923
        -0.12866   -1.59841   -0.52234
        -0.14263   -0.55904   -1.44739
    site 16:
        -1.53565    0.18010    0.28174
        -0.01259   -0.73125    0.23993
         0.18432    0.42062   -1.08458
    site 17:
        -1.94114   -0.35105    0.70253
        -0.08695   -0.42425   -0.32480
         0.50059   -0.41531   -1.14771
    site 18:
        -1.74590   -0.17025    0.45927
        -0.03278   -0.64433   -0.26596
         0.33825   -0.35183   -0.97168
    site 19:
        -1.54348    0.18696    0.31941
        -0.01416   -0.77366    0.22213
         0.20673    0.38370   -1.19459
  Z* charge neutrality: 1.933e-4 e pre-enforcement
```

Its mean ε∞ is 4.9217, and its Born charges differ from the first run's by at most 0.006 e. Our DFT code warns that this run's mesh is coarse for a field.

The mean of ε∞ is 4.96 ± 0.04. Worked out again, it changes by 0.034 with the field's response from the other k-mesh.

The mean static permittivity is 8.75 ± 0.04. Worked out again, it changes by 0.010 with every frequency raised by 0.11%, as the tests moved the first frozen mode, with its noise added in quadrature; by 0.033 with the field's response from the other k-mesh. In quadrature those give 0.035.

The error bars are numerical, and rounded up. They leave out the functional's own error, which is usually the larger, and all effects of temperature.


```
Our DFT code, HSE06 with spin, ε∞ and the Born charges: 20 atoms (P1 at rest), 3×3×2 k-points, 500 eV, 140 s on one NVIDIA H100 GPU
Our DFT code, HSE06 with spin, ε∞ and the Born charges on the finer mesh: 20 atoms (P1 at rest), 5×4×3 k-points, 500 eV, 7.5 min on one NVIDIA H100 GPU
```

### Limits

The static value is harmonic, at 0 K and fixed cell shape, and leaves out any conduction by ions or electrons.

## Infrared spectrum and reflectivity: polymorph S634 of Li2Cr2AsBr5

### The lines

A vibration absorbs infrared light if it moves charge. Its dipole p is the sum over the atoms of the Born charge times the mass-weighted eigenvector over the root of the mass. The modes are from r²SCAN+rVV10 with a Hubbard U of 3.8 eV on Cr and the Born charges from HSE06, both in our DFT code. A line's strength, averaged over directions, is 974.88 |p|² in km/mol of cells, with p in e/√amu. For the strongest, at 238 cm⁻¹ (A), that is 974.88 × 0.57905 = 564.5 km/mol, or 282.3 for each of the cell's 2 formula units.

The log of the vibrations tells of the spins and the U.

| cm⁻¹ | µm | Symmetry | Strength (km/mol per formula unit) | Share of all (%) | Share along x, y, z (%) | Kinetic energy and motion |
| --- | --- | --- | --- | --- | --- | --- |
| 41.3 | 242.2 | A | 2.08 | 0.1 | 0 90 10 | Br 87% |
| 49.5 | 202.2 | A | 1.20 | 0.1 | 87 13 0 | Br 91% |
| 54.2 | 184.6 | A | 1.58 | 0.1 | 86 14 0 | Br 88% |
| 55.5 | 180.3 | A | 0.506 | 0.0 | 23 1 76 | Br 86% |
| 63.7 | 157.1 | A | 1.65 | 0.1 | 16 6 78 | Br 84% |
| 65.3 | 153.0 | A | 0.578 | 0.0 | 50 13 37 | Br 89% |
| 67.6 | 147.9 | A | 0.329 | 0.0 | 5 1 94 | Br 86% |
| 70.8 | 141.3 | A | 0.789 | 0.0 | 7 1 92 | Br 82% |
| 74.0 | 135.2 | A | 0.918 | 0.0 | 23 47 30 | Br 88% |
| 76.5 | 130.8 | A | 1.98 | 0.1 | 25 43 31 | Br 84% |
| 80.7 | 123.9 | A | 2.88 | 0.1 | 79 3 18 | Br 84% |
| 83.9 | 119.1 | A | 1.71 | 0.1 | 81 1 18 | Br 86% |
| 88.2 | 113.3 | A | 0.736 | 0.0 | 43 44 13 | Br 87% |
| 88.9 | 112.5 | A | 15.4 | 0.6 | 66 5 28 | Br 80%, Cr 16% |
| 92.3 | 108.3 | A | 2.36 | 0.1 | 91 6 3 | Br 82% |
| 94.9 | 105.4 | A | 4.79 | 0.2 | 2 93 5 | Br 84% |
| 96.1 | 104.0 | A | 0.945 | 0.0 | 35 28 38 | Br 51%, As 35% |
| 97.9 | 102.1 | A | 1.08 | 0.0 | 18 82 0 | Br 81% |
| 101.7 | 98.3 | A | 11.6 | 0.5 | 24 21 55 | Br 54%, As 37% |
| 104.6 | 95.6 | A | 4.82 | 0.2 | 39 1 61 | As 48%, Br 40% |
| 110.2 | 90.8 | A | 19.3 | 0.8 | 9 73 18 | Br 51%, As 41% |
| 111.3 | 89.9 | A | 4.19 | 0.2 | 11 26 64 | Br 78%, As 16% |
| 114.6 | 87.3 | A | 4.68 | 0.2 | 64 0 36 | Br 71%, As 23% |
| 116.4 | 85.9 | A | 8.27 | 0.3 | 18 11 71 | Br 67%, As 18% |
| 122.1 | 81.9 | A | 25.9 | 1.1 | 61 24 15 | Br 58%, As 38% |
| 126.3 | 79.2 | A | 5.73 | 0.2 | 29 41 30 | Br 88% |
| 130.2 | 76.8 | A | 4.35 | 0.2 | 41 34 25 | Br 64%, As 19% |
| 134.0 | 74.6 | A | 6.84 | 0.3 | 28 56 17 | Br 91% |
| 136.6 | 73.2 | A | 1.03 | 0.0 | 5 90 5 | Br 89% |
| 137.3 | 72.8 | A | 10.0 | 0.4 | 63 17 20 | Br 83% |
| 142.2 | 70.3 | A | 2.59 | 0.1 | 3 56 40 | Br 87% |
| 150.8 | 66.3 | A | 8.25 | 0.3 | 2 96 3 | Li 34%, Br 32%, As 22% |
| 155.2 | 64.4 | A | 51.2 | 2.1 | 72 5 23 | Br 53%, As 29% |
| 162.6 | 61.5 | A | 137 | 5.8 | 60 2 38 | Li 43%, Br 42%; stretches Li–Br |
| 175.4 | 57.0 | A | 43.9 | 1.8 | 77 10 13 | Li 58%, Cr 24%; stretches Li–Br |
| 183.3 | 54.6 | A | 92.1 | 3.9 | 16 46 38 | Cr 61%, Li 16%; stretches Cr–As |
| 187.5 | 53.3 | A | 17.9 | 0.8 | 17 10 73 | Cr 72%, Br 16%; stretches Cr–As |
| 195.8 | 51.1 | A | 21.8 | 0.9 | 15 64 21 | Cr 73%, Br 18%; stretches Cr–As |
| 206.7 | 48.4 | A | 130 | 5.5 | 2 28 70 | Li 63%, Cr 23%; stretches Li–Br |
| 210.5 | 47.5 | A | 21.4 | 0.9 | 0 62 38 | Cr 80%, Br 16% |
| 214.6 | 46.6 | A | 34.1 | 1.4 | 2 36 62 | Cr 71%, Br 16%; stretches Cr–As |
| 223.2 | 44.8 | A | 15.6 | 0.7 | 62 13 25 | Cr 72%, Br 22% |
| 226.3 | 44.2 | A | 152 | 6.4 | 87 9 5 | Cr 58%, Br 18% |
| 227.7 | 43.9 | A | 67.5 | 2.8 | 30 9 61 | Cr 74%, Br 19% |
| 238.1 | 42.0 | A | 282 | 11.9 | 48 0 52 | Li 62%, Cr 18%; stretches Li–Br |
| 241.8 | 41.4 | A | 42.0 | 1.8 | 1 99 0 | Cr 61%, As 21%; stretches Cr–As |
| 243.5 | 41.1 | A | 32.4 | 1.4 | 20 61 19 | Cr 70% |
| 252.8 | 39.6 | A | 101 | 4.3 | 33 65 3 | Cr 63%, Li 20%, Br 15% |
| 261.6 | 38.2 | A | 90.8 | 3.8 | 64 28 9 | Cr 43%, Li 34%, As 16%; stretches Cr–As and Li–Br |
| 269.4 | 37.1 | A | 116 | 4.9 | 21 75 4 | Li 86%; stretches Li–Br |
| 283.4 | 35.3 | A | 62.0 | 2.6 | 15 23 62 | Li 84%; stretches Li–Br |
| 295.6 | 33.8 | A | 102 | 4.3 | 38 0 62 | Li 90%; stretches Li–Br |
| 311.6 | 32.1 | A | 61.1 | 2.6 | 3 54 43 | Li 94%; stretches Li–Br |
| 323.0 | 31.0 | A | 56.8 | 2.4 | 57 17 26 | Li 93%; stretches Li–Br |
| 330.6 | 30.2 | A | 268 | 11.2 | 50 26 24 | Li 93%; stretches Li–Br |
| 367.9 | 27.2 | A | 191 | 8.0 | 0 46 54 | Li 97%; stretches Li–Br |
| 387.0 | 25.8 | A | 31.3 | 1.3 | 51 20 29 | Li 96%; stretches Li–Br |

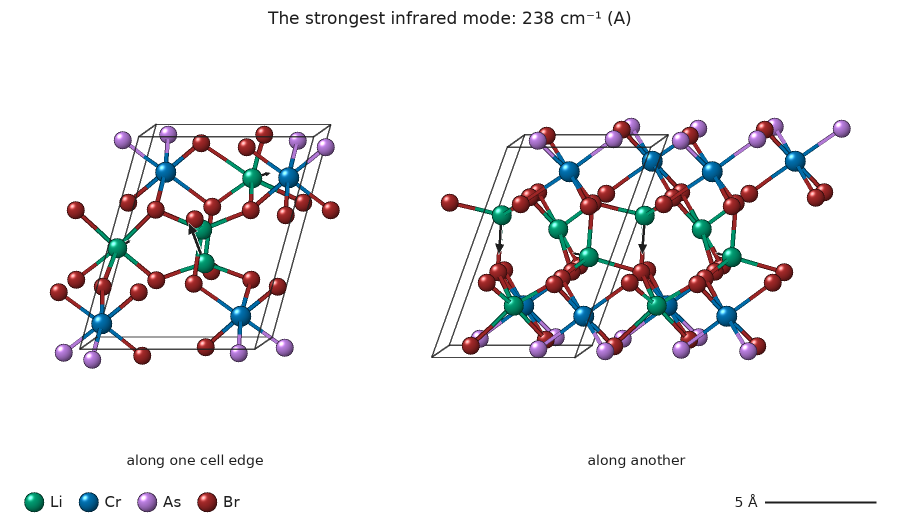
The strongest infrared mode of polymorph S634 of Li2Cr2AsBr5, at 238 cm⁻¹ (A). Its kinetic energy and motion: Li 62%, Cr 18%; stretches Li–Br. The arrows give the atoms' displacements, much enlarged and seen along two edges of the cell. Those under 15% of the largest are left out.

### The spectrum

A line's oscillator tensor is S(αβ) = 4π(e²/4πε₀) p(α) p(β)/V, with e²/4πε₀ = 14.400 eV Å and V = 487.85 Å³, times 521.47² to put it in cm⁻². With ε∞, from the permittivity's run, in the last row:

| cm⁻¹ | S xx | yy | zz | yz | xz | xy |
| --- | --- | --- | --- | --- | --- | --- |
| 41.3 | 2 | 387 | 42 | -128 | 8 | -24 |
| 49.5 | 215 | 32 | 1 | -6 | -15 | 83 |
| 54.2 | 282 | 46 | 0 | 1 | 2 | 114 |
| 55.5 | 24 | 1 | 80 | 8 | -44 | -4 |
| 63.7 | 55 | 21 | 265 | -75 | -121 | 34 |
| 65.3 | 60 | 16 | 44 | -26 | 51 | -31 |
| 67.6 | 4 | 0 | 64 | 5 | -15 | -1 |
| 70.8 | 11 | 2 | 150 | -18 | 40 | -5 |
| 74.0 | 44 | 89 | 57 | 71 | 50 | 63 |
| 76.5 | 104 | 177 | 128 | -151 | -115 | 136 |
| 80.7 | 471 | 21 | 105 | 47 | -223 | -99 |
| 83.9 | 286 | 5 | 62 | -17 | 133 | -37 |
| 88.2 | 65 | 68 | 20 | -36 | 36 | -66 |
| 88.9 | 2104 | 167 | 905 | -389 | 1380 | -593 |
| 92.3 | 446 | 27 | 16 | 21 | -84 | -110 |
| 94.9 | 18 | 921 | 51 | 218 | -30 | -129 |
| 96.1 | 68 | 54 | 74 | -63 | -71 | 61 |
| 97.9 | 40 | 184 | 0 | -9 | 4 | -86 |
| 101.7 | 582 | 499 | 1325 | -813 | 878 | -539 |
| 104.6 | 385 | 7 | 605 | 64 | 483 | 51 |
| 110.2 | 353 | 2916 | 717 | -1446 | 503 | -1014 |
| 111.3 | 92 | 223 | 552 | -350 | 225 | -143 |
| 114.6 | 621 | 1 | 346 | 21 | 464 | 28 |
| 116.4 | 309 | 190 | 1212 | 480 | -612 | -243 |
| 122.1 | 3268 | 1286 | 814 | 1024 | 1631 | 2050 |
| 126.3 | 348 | 480 | 357 | 414 | -353 | -409 |
| 130.2 | 368 | 308 | 223 | -262 | -287 | 337 |
| 134.0 | 391 | 787 | 236 | 431 | 304 | 555 |
| 136.6 | 11 | 193 | 10 | 43 | -10 | -46 |
| 137.3 | 1305 | 357 | 416 | -385 | -737 | 683 |
| 142.2 | 18 | 301 | 216 | -255 | 63 | -75 |
| 150.8 | 31 | 1633 | 43 | -264 | -37 | 226 |
| 155.2 | 7577 | 526 | 2485 | 1144 | -4339 | -1997 |
| 162.6 | 16924 | 593 | 10825 | -2534 | -13535 | 3168 |
| 175.4 | 6965 | 927 | 1185 | -1048 | 2873 | -2541 |
| 183.3 | 3084 | 8818 | 7151 | -7941 | 4696 | -5215 |
| 187.5 | 626 | 360 | 2716 | 989 | 1304 | 475 |
| 195.8 | 674 | 2873 | 963 | -1663 | 806 | -1392 |
| 206.7 | 583 | 7462 | 18810 | 11848 | -3313 | -2087 |
| 210.5 | 12 | 2736 | 1691 | 2151 | 140 | 178 |
| 214.6 | 128 | 2525 | 4395 | 3331 | 750 | 568 |
| 223.2 | 1993 | 424 | 821 | -590 | 1279 | -919 |
| 226.3 | 27235 | 2674 | 1542 | -2031 | 6481 | -8534 |
| 227.7 | 4240 | 1193 | 8529 | 3190 | 6013 | 2249 |
| 238.1 | 28227 | 36 | 30141 | -1045 | -29168 | 1011 |
| 241.8 | 68 | 8628 | 0 | 56 | 5 | 764 |
| 243.5 | 1339 | 4086 | 1280 | 2287 | -1309 | -2339 |
| 252.8 | 6900 | 13534 | 536 | 2694 | 1924 | 9663 |
| 261.6 | 11960 | 5196 | 1640 | -2919 | -4429 | 7883 |
| 269.4 | 5036 | 17842 | 1044 | 4315 | 2293 | 9479 |
| 283.4 | 1890 | 2936 | 7996 | -4845 | -3888 | 2356 |
| 295.6 | 8116 | 10 | 13064 | 353 | -10297 | -278 |
| 311.6 | 361 | 6865 | 5410 | -6094 | 1397 | -1574 |
| 323.0 | 6741 | 1992 | 3016 | 2451 | 4509 | 3664 |
| 330.6 | 27810 | 14146 | 13400 | -13768 | 19304 | -19834 |
| 367.9 | 3 | 18141 | 21433 | 19719 | -261 | -240 |
| 387.0 | 3283 | 1323 | 1875 | -1575 | 2481 | -2084 |
| ε∞ | 6.281 | 4.142 | 4.445 | 0.005 | 0.185 | 0.007 |

Each line is a damped oscillator, which adds S/(ω₀² − ω² − iγω) to ε∞. A harmonic calculation gives no γ, so for drawing and tabulating the curves it is set to 3 cm⁻¹ plus 2% of ω₀, which is a setting and not a result. The peaks' heights rest on that, and their areas don't. With the complex index N = √ε, the reflectivity at normal incidence is |(N − 1)/(N + 1)|² and the absorption coefficient is 4πω Im N, with ω in cm⁻¹. Where a line is strong enough for its longitudinal frequency to lie well above it compared with the damping, the real part of the permittivity along its polarisation is negative over much of the range between the two, so light of that polarisation is strongly reflected there (a reststrahlen band), with a peak reflectivity that depends on the assumed damping. The permittivity has off-diagonal entries, which mix the polarisations, so these curves from its diagonal are approximate.

| cm⁻¹ | ε xx (real, imaginary) | ε yy (real, imaginary) | ε zz (real, imaginary) | Reflectivity along x, y, z (%) | Mean absorption (cm⁻¹) |
| --- | --- | --- | --- | --- | --- |
| 5 | 10.86, 0.01 | 7.19, 0.01 | 8.23, 0.01 | 28.6 20.9 23.3 | 0.0646 |
| 10 | 10.88, 0.01 | 7.21, 0.01 | 8.24, 0.01 | 28.6 20.9 23.4 | 0.266 |
| 15 | 10.91, 0.02 | 7.24, 0.02 | 8.27, 0.02 | 28.7 21.0 23.4 | 0.631 |
| 20 | 10.96, 0.03 | 7.30, 0.03 | 8.30, 0.02 | 28.7 21.1 23.5 | 1.22 |
| 25 | 11.04, 0.04 | 7.39, 0.05 | 8.35, 0.03 | 28.9 21.4 23.6 | 2.21 |
| 30 | 11.13, 0.06 | 7.54, 0.09 | 8.42, 0.04 | 29.0 21.7 23.8 | 4.11 |
| 35 | 11.27, 0.08 | 7.87, 0.24 | 8.53, 0.07 | 29.3 22.5 24.0 | 9.79 |
| 40 | 11.49, 0.14 | 8.37, 1.77 | 8.67, 0.25 | 29.6 24.3 24.3 | 61.3 |
| 45 | 11.88, 0.32 | 6.36, 0.58 | 8.57, 0.14 | 30.3 18.8 24.1 | 34.9 |
| 50 | 11.58, 1.36 | 6.86, 0.35 | 8.81, 0.15 | 30.0 20.0 24.6 | 61.4 |
| 55 | 10.74, 1.44 | 6.97, 0.31 | 9.01, 0.49 | 28.6 20.3 25.1 | 82.7 |
| 60 | 11.18, 0.41 | 7.23, 0.16 | 9.24, 0.46 | 29.1 21.0 25.5 | 42.2 |
| 65 | 11.50, 0.62 | 7.41, 0.25 | 8.71, 1.14 | 29.7 21.4 24.6 | 89.7 |
| 70 | 11.98, 0.45 | 7.71, 0.26 | 8.86, 0.89 | 30.5 22.1 24.9 | 76.7 |
| 75 | 12.66, 0.87 | 7.81, 0.74 | 8.95, 0.79 | 31.6 22.5 25.0 | 122 |
| 80 | 13.21, 2.00 | 7.70, 0.45 | 9.22, 0.78 | 32.7 22.1 25.6 | 162 |
| 85 | 13.23, 2.64 | 8.30, 0.52 | 9.81, 1.07 | 32.9 23.5 26.8 | 222 |
| 90 | 9.78, 5.08 | 8.58, 1.13 | 8.56, 2.17 | 30.2 24.4 25.0 | 508 |
| 95 | 9.84, 1.78 | 8.26, 2.71 | 9.40, 1.17 | 27.2 24.9 26.0 | 373 |
| 100 | 11.32, 1.71 | 7.92, 1.79 | 10.52, 2.56 | 29.7 23.4 28.8 | 403 |
| 105 | 10.99, 1.85 | 8.54, 1.79 | 8.36, 2.82 | 29.2 24.7 25.2 | 467 |
| 110 | 11.96, 1.86 | 7.55, 5.81 | 8.98, 3.14 | 30.8 28.6 26.7 | 819 |
| 115 | 12.29, 2.64 | 5.48, 2.01 | 8.20, 3.24 | 31.6 17.9 25.4 | 652 |
| 120 | 13.20, 4.05 | 6.88, 2.05 | 7.54, 2.12 | 33.7 21.3 22.9 | 663 |
| 125 | 9.47, 3.40 | 5.92, 2.03 | 7.53, 1.65 | 27.8 19.1 22.4 | 656 |
| 130 | 10.86, 2.08 | 6.34, 1.61 | 8.10, 1.22 | 29.1 19.5 23.4 | 460 |
| 135 | 11.88, 2.45 | 6.18, 1.95 | 8.70, 1.25 | 30.9 19.6 24.7 | 538 |
| 140 | 11.66, 1.97 | 6.20, 1.20 | 9.07, 1.10 | 30.4 18.8 25.4 | 416 |
| 145 | 13.80, 1.73 | 6.86, 1.02 | 10.00, 1.04 | 33.4 20.3 27.1 | 359 |
| 150 | 16.82, 3.47 | 7.26, 2.22 | 11.61, 1.68 | 37.6 22.4 30.2 | 675 |
| 155 | 16.43, 10.81 | 6.35, 1.57 | 12.38, 4.52 | 41.7 19.5 33.0 | 1438 |
| 160 | 15.31, 12.69 | 6.98, 1.06 | 13.07, 7.48 | 42.7 20.7 36.3 | 1816 |
| 165 | 1.37, 12.04 | 7.30, 1.01 | 3.84, 7.52 | 43.3 21.4 31.1 | 2779 |
| 170 | 5.59, 4.90 | 8.38, 1.04 | 6.38, 2.72 | 24.6 23.9 21.2 | 1188 |
| 175 | 6.55, 7.87 | 9.41, 2.19 | 8.67, 3.06 | 32.0 26.6 26.1 | 1630 |
| 180 | 5.17, 4.33 | 10.59, 4.44 | 10.53, 4.57 | 22.7 30.5 30.6 | 1692 |
| 185 | 5.15, 3.69 | 4.77, 6.45 | 6.74, 6.96 | 21.0 28.2 30.2 | 2527 |
| 190 | 6.36, 1.91 | 5.57, 2.67 | 6.22, 3.76 | 19.9 19.4 22.8 | 1313 |
| 195 | 7.91, 1.63 | 6.89, 3.40 | 8.76, 3.12 | 23.2 23.3 26.3 | 1175 |
| 200 | 9.05, 1.33 | 7.18, 2.79 | 11.50, 4.20 | 25.4 22.9 31.5 | 1123 |
| 205 | 10.58, 1.58 | 8.48, 5.61 | 12.73, 11.94 | 28.4 29.3 40.7 | 2316 |
| 210 | 12.04, 1.90 | 4.48, 5.74 | 2.61, 9.96 | 30.9 26.1 38.0 | 3006 |
| 215 | 14.53, 2.89 | 3.90, 3.81 | 3.27, 6.46 | 34.7 19.7 28.5 | 2402 |
| 220 | 18.31, 6.45 | 5.16, 2.29 | 5.69, 4.29 | 40.3 17.7 23.2 | 1920 |
| 225 | 16.76, 18.54 | 6.24, 3.22 | 8.24, 6.86 | 48.0 21.8 31.1 | 3552 |
| 230 | 3.91, 13.47 | 5.75, 2.68 | 5.95, 7.98 | 43.0 19.8 32.0 | 4055 |
| 235 | 8.39, 13.18 | 7.75, 2.71 | 8.68, 11.93 | 41.2 24.0 39.4 | 4061 |
| 240 | -2.29, 14.69 | 9.01, 6.24 | -4.35, 14.35 | 52.0 30.8 55.2 | 7063 |
| 245 | -1.13, 6.26 | 4.84, 6.61 | -4.34, 5.17 | 38.9 28.6 55.8 | 5732 |
| 250 | 2.50, 5.29 | 6.31, 6.76 | -1.49, 2.50 | 25.3 29.5 39.7 | 4179 |
| 255 | 2.32, 5.65 | 2.29, 7.18 | 0.31, 1.76 | 26.8 31.6 15.3 | 4119 |
| 260 | 3.24, 6.92 | 3.54, 5.50 | 1.60, 1.77 | 29.9 25.4 9.0 | 3630 |
| 265 | 0.36, 5.42 | 3.93, 6.27 | 2.13, 1.55 | 30.8 27.6 8.1 | 3786 |
| 270 | 0.53, 4.09 | 0.02, 8.93 | 2.93, 1.52 | 25.3 40.2 9.8 | 4389 |
| 275 | 1.35, 2.10 | -1.57, 3.74 | 3.96, 1.54 | 11.5 38.8 12.9 | 3242 |
| 280 | 2.86, 1.72 | 0.25, 2.31 | 5.06, 2.87 | 10.4 18.8 18.8 | 2490 |
| 285 | 3.47, 1.85 | 0.52, 1.99 | 3.35, 3.97 | 12.4 14.8 20.0 | 2770 |
| 290 | 4.53, 2.02 | 1.28, 1.08 | 4.05, 3.27 | 15.5 4.8 18.1 | 2026 |
| 295 | 4.21, 3.67 | 2.19, 0.82 | 3.19, 5.70 | 19.6 5.2 26.1 | 2956 |
| 300 | 2.95, 2.20 | 3.02, 0.85 | 0.83, 3.30 | 12.5 8.2 20.4 | 2489 |
| 305 | 4.01, 1.30 | 3.87, 1.29 | 2.17, 2.03 | 12.5 12.1 10.7 | 1632 |
| 310 | 5.11, 1.30 | 4.01, 2.71 | 2.91, 2.70 | 15.9 16.2 14.5 | 2149 |
| 315 | 6.24, 1.75 | 2.77, 2.30 | 2.39, 2.29 | 19.4 12.6 12.1 | 2202 |
| 320 | 7.44, 3.36 | 3.58, 1.98 | 3.36, 2.22 | 24.3 13.0 13.3 | 2258 |
| 325 | 6.96, 5.82 | 4.07, 2.90 | 3.63, 3.14 | 28.0 16.9 17.1 | 3366 |
| 330 | 3.65, 9.50 | 2.70, 4.93 | 2.39, 4.86 | 36.0 23.7 23.8 | 5868 |
| 335 | -1.25, 5.17 | 0.38, 2.79 | 0.31, 2.77 | 37.8 20.3 20.7 | 5654 |
| 340 | -0.07, 2.09 | 1.16, 1.27 | 1.16, 1.30 | 21.2 6.2 6.5 | 3006 |
| 345 | 1.11, 1.09 | 1.98, 0.83 | 2.04, 0.89 | 5.1 4.5 5.0 | 1535 |
| 350 | 1.92, 0.68 | 2.68, 0.75 | 2.81, 0.83 | 3.8 6.7 7.4 | 1048 |
| 355 | 2.49, 0.48 | 3.38, 0.93 | 3.61, 1.07 | 5.4 9.7 10.7 | 1014 |
| 360 | 2.92, 0.37 | 4.17, 1.64 | 4.52, 1.92 | 7.0 13.7 15.3 | 1425 |
| 365 | 3.27, 0.31 | 4.22, 3.79 | 4.57, 4.47 | 8.4 20.0 22.5 | 2895 |
| 370 | 3.57, 0.29 | 0.71, 4.25 | 0.42, 5.02 | 9.6 25.2 29.3 | 4552 |
| 375 | 3.85, 0.31 | 0.26, 1.82 | -0.12, 2.15 | 10.6 16.2 22.0 | 3197 |
| 380 | 4.12, 0.45 | 0.95, 0.95 | 0.70, 1.14 | 11.7 4.5 7.4 | 1784 |
| 385 | 4.15, 0.83 | 1.40, 0.76 | 1.21, 0.96 | 12.2 2.9 4.1 | 1491 |
| 390 | 3.69, 0.71 | 1.51, 0.56 | 1.28, 0.71 | 10.4 2.2 2.5 | 1164 |
| 395 | 3.79, 0.34 | 1.76, 0.33 | 1.57, 0.41 | 10.4 2.3 1.9 | 618 |
| 400 | 3.99, 0.20 | 1.99, 0.22 | 1.85, 0.27 | 11.1 3.0 2.5 | 386 |
| 405 | 4.15, 0.14 | 2.18, 0.17 | 2.07, 0.20 | 11.7 3.7 3.4 | 276 |
| 410 | 4.28, 0.11 | 2.33, 0.13 | 2.25, 0.16 | 12.1 4.4 4.1 | 214 |
| 415 | 4.39, 0.09 | 2.45, 0.11 | 2.40, 0.13 | 12.5 4.9 4.7 | 175 |
| 420 | 4.48, 0.08 | 2.55, 0.09 | 2.53, 0.11 | 12.8 5.3 5.2 | 147 |
| 425 | 4.57, 0.07 | 2.65, 0.08 | 2.64, 0.10 | 13.1 5.7 5.7 | 127 |
| 430 | 4.64, 0.06 | 2.73, 0.07 | 2.73, 0.08 | 13.4 6.0 6.1 | 112 |
| 435 | 4.71, 0.06 | 2.80, 0.06 | 2.82, 0.07 | 13.6 6.3 6.4 | 99.3 |
| 440 | 4.78, 0.05 | 2.86, 0.06 | 2.89, 0.07 | 13.8 6.6 6.7 | 89.3 |
| 445 | 4.83, 0.05 | 2.92, 0.05 | 2.96, 0.06 | 14.0 6.8 7.0 | 81.1 |
| 450 | 4.89, 0.04 | 2.97, 0.05 | 3.03, 0.06 | 14.2 7.1 7.3 | 74.2 |

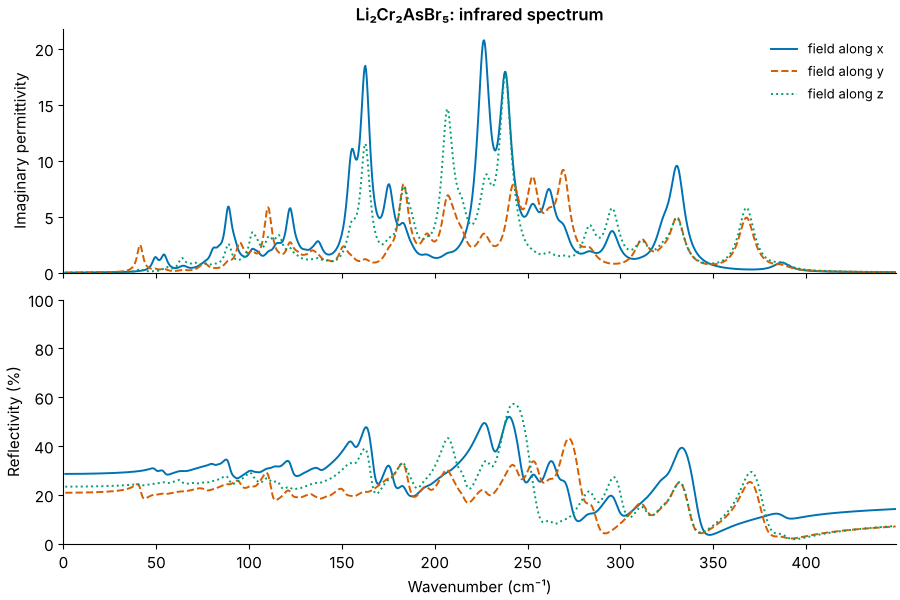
The imaginary permittivity (top) and the reflectivity at normal incidence (bottom) of polymorph S634 of Li2Cr2AsBr5, for light polarised along each Cartesian axis. Each line has an assumed width of 3 cm⁻¹ plus 2% of its frequency.

Without damping, the widest bands of negative permittivity are 331–342 cm⁻¹ along x; 270–279 cm⁻¹ along y; 368–378 cm⁻¹ along z.

### Error bars

The whole strength is 2380 ± 1 km/mol per formula unit. Worked out again, it changes by 0.8 with the field's response from the other k-mesh.

The error bars are numerical, and rounded up. They leave out the functional's own error, which is usually the larger, and all effects of temperature.

### Limits

Widths are assumed. Overtones, combinations, free carriers and the shifts that a powder's grains cause are left out.

## Raman spectrum: polymorph S634 of Li2Cr2AsBr5

### The Raman tensors

A vibration scatters light if it changes the polarisability. The modes are from r²SCAN+rVV10 with a Hubbard U of 3.8 eV on Cr. Each allowed mode was frozen in, by 0.03 Å for the atom that moves most and in both senses, and ε∞ was calculated for both in HSE06, in our DFT code, on a mesh of 3×3×2 k-points. The slope of the polarisability is V/4π times that of ε∞, and was averaged over the symmetry. This took the place of third-order perturbation theory, which was used only without spin.

The log of the vibrations tells of the spins and the U.

Our DFT code returned these values of ε∞, as xx, yy, zz, yz, xz and xy, with the normal coordinate Q in Å √amu:

| cm⁻¹ | Symmetry | Q | At +Q | At −Q |
| --- | --- | --- | --- | --- |
| 41.3 | A | 0.5247 | 6.234917 4.132007 4.404131 0.001459 0.187293 0.004128 | 6.223327 4.129641 4.407299 0.000080 0.186997 0.005773 |
| 49.5 | A | 0.5524 | 6.229649 4.133837 4.405756 -0.000969 0.181629 0.006205 | 6.228848 4.127821 4.405934 0.002340 0.192877 0.003785 |
| 54.2 | A | 0.4449 | 6.223325 4.128107 4.404460 0.001780 0.187612 0.008320 | 6.234848 4.133527 4.406840 -0.000320 0.186636 0.001592 |
| 55.5 | A | 0.4408 | 6.226842 4.130445 4.404187 0.002557 0.187091 0.003862 | 6.231022 4.131294 4.407348 -0.001079 0.187239 0.006124 |
| 63.7 | A | 0.5176 | 6.240779 4.133795 4.396362 0.002330 0.185285 0.006116 | 6.217968 4.127865 4.415119 -0.000901 0.188916 0.003903 |
| 65.3 | A | 0.5618 | 6.229201 4.124186 4.414348 -0.002987 0.188085 0.010810 | 6.229848 4.137775 4.397576 0.004340 0.186240 -0.000977 |
| 67.6 | A | 0.5391 | 6.242106 4.136730 4.405413 -0.000845 0.186361 0.018559 | 6.218209 4.125291 4.406355 0.002308 0.187771 -0.008430 |
| 70.8 | A | 0.5009 | 6.224872 4.132894 4.393249 -0.000964 0.181584 0.001563 | 6.233474 4.128903 4.418178 0.002517 0.192716 0.008508 |
| 74.0 | A | 0.6042 | 6.233979 4.127197 4.397193 -0.003543 0.190408 0.006573 | 6.224154 4.134444 4.414311 0.004892 0.183621 0.003119 |
| 76.5 | A | 0.4725 | 6.218822 4.122791 4.410485 0.001895 0.193108 0.006564 | 6.239988 4.138820 4.401222 -0.000352 0.181051 0.003431 |
| 80.7 | A | 0.6551 | 6.185226 4.135976 4.407767 -0.000657 0.198426 0.006265 | 6.277162 4.125985 4.404203 0.001887 0.175415 0.003559 |
| 83.9 | A | 0.5342 | 6.225905 4.116236 4.417097 0.000915 0.190641 0.002066 | 6.233634 4.145424 4.394425 0.000560 0.183081 0.008059 |
| 88.2 | A | 0.7047 | 6.253523 4.131738 4.409162 0.000413 0.182708 0.003973 | 6.207816 4.130364 4.402419 0.001239 0.191099 0.006000 |
| 88.9 | A | 0.6399 | 6.230047 4.128390 4.395288 -0.001317 0.174537 0.002561 | 6.226570 4.132155 4.415628 0.003283 0.197732 0.008029 |
| 92.3 | A | 0.6624 | 6.194126 4.133356 4.406360 0.002652 0.195308 0.003003 | 6.268489 4.128615 4.405704 -0.001275 0.178338 0.006838 |
| 94.9 | A | 0.5496 | 6.225114 4.132865 4.400938 -0.002009 0.182621 -0.000511 | 6.233242 4.128887 4.410464 0.003860 0.191068 0.010865 |
| 96.1 | A | 0.5805 | 6.249244 4.132123 4.406245 0.007151 0.185963 0.014425 | 6.217737 4.129240 4.404626 -0.005110 0.186629 -0.003493 |
| 97.9 | A | 0.6095 | 6.267753 4.121333 4.420403 0.002359 0.176873 0.010913 | 6.193539 4.140546 4.391400 -0.000617 0.196621 -0.000890 |
| 101.7 | A | 0.4826 | 6.228778 4.124334 4.404800 0.004999 0.182796 0.006544 | 6.231768 4.137153 4.406323 -0.003226 0.190598 0.003865 |
| 104.6 | A | 0.5039 | 6.224266 4.137877 4.399836 0.001473 0.187978 0.009410 | 6.239836 4.124125 4.411503 -0.000156 0.185684 0.000481 |
| 110.2 | A | 0.4846 | 6.216845 4.135647 4.397144 0.002701 0.190562 0.009268 | 6.243682 4.125582 4.414015 -0.000789 0.183078 0.001331 |
| 111.3 | A | 0.6148 | 6.256767 4.128717 4.423803 -0.000845 0.185358 -0.003167 | 6.203797 4.132975 4.387927 0.002577 0.187939 0.013946 |
| 114.6 | A | 0.6130 | 6.216121 4.136256 4.399307 0.005041 0.189093 0.010445 | 6.245037 4.125569 4.412171 -0.004031 0.183653 -0.001520 |
| 116.4 | A | 0.5032 | 6.228460 4.127950 4.412568 0.000188 0.182839 0.003695 | 6.230718 4.133791 4.399147 0.001306 0.190865 0.006224 |
| 122.1 | A | 0.4450 | 6.233285 4.133849 4.408249 0.005956 0.194176 0.014391 | 6.224798 4.126955 4.402614 -0.005034 0.179012 -0.005210 |
| 126.3 | A | 0.5792 | 6.231762 4.134080 4.408952 0.003048 0.186718 0.009416 | 6.228575 4.127947 4.403142 -0.001606 0.187884 0.000313 |
| 130.2 | A | 0.5989 | 6.206426 4.121179 4.395228 -0.003346 0.181099 0.005755 | 6.252784 4.140779 4.417002 0.005239 0.192276 0.004866 |
| 134.0 | A | 0.5336 | 6.231604 4.133605 4.405743 0.001475 0.192074 0.008159 | 6.231361 4.128493 4.406382 -0.000310 0.181036 0.001551 |
| 136.6 | A | 0.4517 | 6.237796 4.151249 4.420756 0.010577 0.189287 0.010029 | 6.223044 4.111085 4.391217 -0.008904 0.185354 0.000208 |
| 137.3 | A | 0.3956 | 6.239294 4.145115 4.415437 0.005514 0.190056 0.009994 | 6.220813 4.117223 4.396088 -0.004010 0.184198 0.000197 |
| 142.2 | A | 0.5405 | 6.231248 4.097551 4.383289 0.011313 0.180984 0.005091 | 6.227732 4.165162 4.428789 -0.010408 0.193197 0.004345 |
| 150.8 | A | 0.1459 | 6.231801 4.128685 4.406161 0.000257 0.187244 0.006072 | 6.226240 4.132761 4.404976 0.001181 0.187062 0.003923 |
| 155.2 | A | 0.4964 | 6.232203 4.134948 4.406843 0.002775 0.191501 -0.001394 | 6.228717 4.126569 4.404519 -0.001173 0.181470 0.011482 |
| 162.6 | A | 0.1247 | 6.231016 4.131636 4.405100 0.000997 0.187510 0.007370 | 6.226934 4.129803 4.405924 0.000401 0.186946 0.002610 |
| 175.4 | A | 0.1098 | 6.231806 4.132692 4.407273 -0.000110 0.188412 0.004926 | 6.226230 4.128645 4.403893 0.001560 0.185910 0.005057 |
| 183.3 | A | 0.2140 | 6.222907 4.131519 4.404529 -0.002149 0.188289 0.001763 | 6.235930 4.129892 4.406706 0.003571 0.185766 0.008374 |
| 187.5 | A | 0.2762 | 6.240387 4.131746 4.407491 -0.005767 0.187733 0.000186 | 6.219709 4.129719 4.403888 0.007131 0.186059 0.009418 |
| 195.8 | A | 0.2874 | 6.222564 4.137388 4.409239 -0.004844 0.194302 0.000143 | 6.237492 4.124267 4.402286 0.006097 0.179569 0.009848 |
| 206.7 | A | 0.1032 | 6.228017 4.129438 4.405376 -0.000028 0.186190 0.003767 | 6.229954 4.131969 4.405643 0.001432 0.188161 0.006159 |
| 210.5 | A | 0.3047 | 6.224150 4.137142 4.410473 0.005442 0.197757 0.011989 | 6.237063 4.124564 4.400976 -0.003982 0.176152 -0.001785 |
| 214.6 | A | 0.3218 | 6.229724 4.124249 4.402227 -0.004505 0.180519 0.000182 | 6.231472 4.137759 4.409842 0.006449 0.193696 0.010038 |
| 223.2 | A | 0.3662 | 6.242225 4.124917 4.399257 0.001200 0.174230 0.003990 | 6.219354 4.136808 4.412876 0.000108 0.200048 0.005490 |
| 226.3 | A | 0.2784 | 6.223755 4.129879 4.406619 0.001863 0.191728 0.008196 | 6.235997 4.131900 4.404757 -0.000426 0.183088 0.001566 |
| 227.7 | A | 0.4115 | 6.264834 4.127571 4.398315 0.002590 0.172050 0.006522 | 6.200814 4.134819 4.414586 -0.000800 0.202315 0.003799 |
| 238.1 | A | 0.1087 | 6.227327 4.130234 4.406635 0.001906 0.187674 0.005656 | 6.230701 4.131210 4.404480 -0.000465 0.186715 0.004288 |
| 241.8 | A | 0.4198 | 6.215406 4.130922 4.409211 -0.009996 0.186721 -0.000974 | 6.241995 4.131139 4.402690 0.011022 0.189039 0.011045 |
| 243.5 | A | 0.3454 | 6.219859 4.130983 4.409772 0.006091 0.183484 0.007729 | 6.240954 4.131122 4.402191 -0.004474 0.191400 0.002281 |
| 252.8 | A | 0.2434 | 6.235465 4.130305 4.398451 0.001286 0.186655 0.004758 | 6.224793 4.131463 4.413242 0.000120 0.187422 0.005301 |
| 261.6 | A | 0.2186 | 6.229381 4.127502 4.403355 0.000281 0.185248 0.005970 | 6.229892 4.134150 4.408097 0.001250 0.188979 0.003943 |
| 269.4 | A | 0.0926 | 6.233047 4.134078 4.407901 0.000336 0.189586 0.005303 | 6.224929 4.127306 4.403255 0.001081 0.184743 0.004627 |
| 283.4 | A | 0.0914 | 6.227499 4.128902 4.404724 0.000784 0.186982 0.005330 | 6.230588 4.132520 4.406463 0.000657 0.187340 0.004588 |
| 295.6 | A | 0.0880 | 6.227949 4.129826 4.403010 0.000258 0.186701 0.004899 | 6.229842 4.131526 4.408098 0.001160 0.187651 0.005012 |
| 311.6 | A | 0.1049 | 6.231054 4.133142 4.406859 0.000545 0.188467 0.004983 | 6.226854 4.128278 4.404286 0.000958 0.185879 0.004987 |
| 323.0 | A | 0.1062 | 6.229744 4.131719 4.406556 0.001476 0.187392 0.005674 | 6.228138 4.129706 4.404569 0.000015 0.186941 0.004298 |
| 330.6 | A | 0.1006 | 6.228370 4.131141 4.405420 0.001391 0.186539 0.005040 | 6.229451 4.130194 4.405634 0.000042 0.187747 0.004884 |
| 367.9 | A | 0.1084 | 6.228332 4.131482 4.405817 0.000045 0.186236 0.003974 | 6.229526 4.129894 4.405306 0.001425 0.188052 0.005928 |
| 387.0 | A | 0.0991 | 6.229750 4.131821 4.406126 -0.003663 0.187223 0.003093 | 6.228163 4.129544 4.405011 0.005065 0.187076 0.006817 |

The mean of a mode's two senses misses the relaxed cell's ε∞ by up to 0.053, mostly because these runs sample the k-points differently. What the two senses share cancels in their difference.

So the Raman tensors, in Å²/√amu, are as follows, with one for each partner of a degenerate mode.

| cm⁻¹ | Symmetry | xx | yy | zz | yz | xz | xy |
| --- | --- | --- | --- | --- | --- | --- | --- |
| 41.3 | A | 0.429 | 0.088 | -0.117 | 0.051 | 0.011 | -0.061 |
| 49.5 | A | 0.028 | 0.211 | -0.006 | -0.116 | -0.395 | 0.085 |
| 54.2 | A | -0.503 | -0.236 | -0.104 | 0.092 | 0.043 | 0.294 |
| 55.5 | A | -0.184 | -0.037 | -0.139 | 0.160 | -0.006 | -0.099 |
| 63.7 | A | 0.855 | 0.222 | -0.703 | 0.121 | -0.136 | 0.083 |
| 65.3 | A | -0.022 | -0.469 | 0.579 | -0.253 | 0.064 | 0.407 |
| 67.6 | A | 0.860 | 0.412 | -0.034 | -0.114 | -0.051 | 0.972 |
| 70.8 | A | -0.333 | 0.155 | -0.966 | -0.135 | -0.431 | -0.269 |
| 74.0 | A | 0.316 | -0.233 | -0.550 | -0.271 | 0.218 | 0.111 |
| 76.5 | A | -0.870 | -0.658 | 0.381 | 0.092 | 0.495 | 0.129 |
| 80.7 | A | -2.724 | 0.296 | 0.106 | -0.075 | 0.682 | 0.080 |
| 83.9 | A | -0.281 | -1.061 | 0.824 | 0.013 | 0.275 | -0.218 |
| 88.2 | A | 1.259 | 0.038 | 0.186 | -0.023 | -0.231 | -0.056 |
| 88.9 | A | 0.105 | -0.114 | -0.617 | -0.140 | -0.704 | -0.166 |
| 92.3 | A | -2.179 | 0.139 | 0.019 | 0.115 | 0.497 | -0.113 |
| 94.9 | A | -0.287 | 0.140 | -0.336 | -0.207 | -0.298 | -0.402 |
| 96.1 | A | 1.054 | 0.096 | 0.054 | 0.410 | -0.022 | 0.600 |
| 97.9 | A | 2.363 | -0.612 | 0.924 | 0.095 | -0.629 | 0.376 |
| 101.7 | A | -0.120 | -0.516 | -0.061 | 0.331 | -0.314 | 0.108 |
| 104.6 | A | -0.600 | 0.530 | -0.449 | 0.063 | 0.088 | 0.344 |
| 110.2 | A | -1.075 | 0.403 | -0.676 | 0.140 | 0.300 | 0.318 |
| 111.3 | A | 1.672 | -0.134 | 1.133 | -0.108 | -0.081 | -0.540 |
| 114.6 | A | -0.916 | 0.338 | -0.407 | 0.287 | 0.172 | 0.379 |
| 116.4 | A | -0.087 | -0.225 | 0.518 | -0.043 | -0.310 | -0.098 |
| 122.1 | A | 0.370 | 0.301 | 0.246 | 0.479 | 0.662 | 0.855 |
| 126.3 | A | 0.107 | 0.206 | 0.195 | 0.156 | -0.039 | 0.305 |
| 130.2 | A | -1.503 | -0.635 | -0.706 | -0.278 | -0.362 | 0.029 |
| 134.0 | A | 0.009 | 0.186 | -0.023 | 0.065 | 0.402 | 0.241 |
| 136.6 | A | 0.634 | 1.726 | 1.269 | 0.837 | 0.169 | 0.421 |
| 137.3 | A | 0.907 | 1.369 | 0.950 | 0.467 | 0.287 | 0.480 |
| 142.2 | A | 0.126 | -2.428 | -1.634 | 0.780 | -0.439 | 0.026 |
| 150.8 | A | 0.740 | -0.542 | 0.158 | -0.123 | 0.024 | 0.287 |
| 155.2 | A | 0.136 | 0.328 | 0.091 | 0.155 | 0.392 | -0.505 |
| 162.6 | A | 0.635 | 0.285 | -0.128 | 0.093 | 0.088 | 0.741 |
| 175.4 | A | 0.985 | 0.715 | 0.597 | -0.295 | 0.442 | -0.023 |
| 183.3 | A | -1.182 | 0.148 | -0.198 | -0.519 | 0.229 | -0.600 |
| 187.5 | A | 1.453 | 0.142 | 0.253 | -0.907 | 0.118 | -0.650 |
| 195.8 | A | -1.008 | 0.886 | 0.470 | -0.739 | 0.995 | -0.656 |
| 206.7 | A | -0.364 | -0.476 | -0.050 | -0.275 | -0.371 | -0.450 |
| 210.5 | A | -0.823 | 0.801 | 0.605 | 0.600 | 1.377 | 0.877 |
| 214.6 | A | -0.105 | -0.815 | -0.459 | -0.661 | -0.795 | -0.595 |
| 223.2 | A | 1.212 | -0.630 | -0.722 | 0.058 | -1.369 | -0.080 |
| 226.3 | A | -0.854 | -0.141 | 0.130 | 0.160 | 0.602 | 0.462 |
| 227.7 | A | 3.020 | -0.342 | -0.768 | 0.160 | -1.428 | 0.128 |
| 238.1 | A | -0.603 | -0.174 | 0.385 | 0.424 | 0.171 | 0.244 |
| 241.8 | A | -1.230 | -0.010 | 0.302 | -0.972 | -0.107 | -0.556 |
| 243.5 | A | -1.185 | -0.008 | 0.426 | 0.594 | -0.445 | 0.306 |
| 252.8 | A | 0.851 | -0.092 | -1.179 | 0.093 | -0.061 | -0.043 |
| 261.6 | A | -0.045 | -0.590 | -0.421 | -0.086 | -0.331 | 0.180 |
| 269.4 | A | 1.702 | 1.420 | 0.974 | -0.156 | 1.016 | 0.142 |
| 283.4 | A | -0.656 | -0.768 | -0.369 | 0.027 | -0.076 | 0.157 |
| 295.6 | A | -0.417 | -0.375 | -1.122 | -0.199 | -0.210 | -0.025 |
| 311.6 | A | 0.777 | 0.900 | 0.476 | -0.076 | 0.479 | -0.001 |
| 323.0 | A | 0.294 | 0.368 | 0.363 | 0.267 | 0.083 | 0.252 |
| 330.6 | A | -0.209 | 0.183 | -0.041 | 0.260 | -0.233 | 0.030 |
| 367.9 | A | -0.214 | 0.284 | 0.091 | -0.247 | -0.325 | -0.350 |
| 387.0 | A | 0.311 | 0.446 | 0.218 | -1.709 | 0.029 | -0.729 |

### The lines of a powder

A powder sees only a tensor's mean a and its anisotropy γ, summed in squares over any partners. The activity, here for each primitive cell, is 45a² + 7γ², and the depolarisation ratio is 3γ²/(45a² + 4γ²), which is 0.75 unless the mode keeps the whole symmetry. For the strongest line, at 81 cm⁻¹ (A), a² = 0.5993 and γ² = 10.0143 Å⁴/amu, so 45a² + 7γ² = 97.07. A line's area is the activity times (ν₀ − ν)⁴ (n + 1)/ν, where ν₀ is the laser's 18,797 cm⁻¹ and n is the mode's occupation, here 2.115 at 300 K. These modes include polar ones. Light that is sent straight back makes a wave along its own path, whose field mixes those modes and moves some of their scattering to other frequencies. So the waves were found for 300 directions, and each one's scattering was shared among the modes that it is made of, with a weight of 1/(1 + (Δ/15 cm⁻¹)⁴) for its distance Δ from each. That usually lowers a polar line's activity, and mixing can raise it. The depolarisation ratios are those of the plain tensors. For this line the activity that is seen becomes 96.75. As the share of the light that is sent straight back, this line's is 548 × 10⁻⁹ per cm and steradian.

| cm⁻¹ | Symmetry | a² | γ² | Activity (Å⁴/amu) | Activity seen | Depolarisation | Area (strongest = 100) | Kinetic energy and motion |
| --- | --- | --- | --- | --- | --- | --- | --- | --- |
| 41.3 | A | 0.0177 | 0.247 | 2.53 | 2.43 | 0.42 | 8.8 | Br 87% |
| 49.5 | A | 0.0060 | 0.572 | 4.28 | 4.33 | 0.67 | 11.2 | Br 91% |
| 54.2 | A | 0.0790 | 0.413 | 6.44 | 6.25 | 0.24 | 13.6 | Br 88% |
| 55.5 | A | 0.0145 | 0.124 | 1.52 | 1.53 | 0.32 | 3.2 | Br 86% |
| 63.7 | A | 0.0156 | 1.96 | 14.5 | 14.1 | 0.69 | 22.6 | Br 84% |
| 65.3 | A | 0.0009 | 1.53 | 10.8 | 10.7 | 0.75 | 16.4 | Br 89% |
| 67.6 | A | 0.170 | 3.48 | 32.0 | 32.3 | 0.48 | 46.3 | Br 86% |
| 70.8 | A | 0.146 | 1.78 | 19.0 | 18.8 | 0.39 | 24.7 | Br 82% |
| 74.0 | A | 0.0242 | 0.975 | 7.92 | 8.11 | 0.59 | 9.9 | Br 88% |
| 76.5 | A | 0.146 | 2.15 | 21.7 | 21.8 | 0.43 | 24.9 | Br 84% |
| 80.7 | A | 0.599 | 10.0 | 97.1 | 96.8 | 0.45 | 100.0 | Br 84% |
| 83.9 | A | 0.0298 | 3.06 | 22.8 | 23.1 | 0.68 | 22.3 | Br 86% |
| 88.2 | A | 0.244 | 1.50 | 21.5 | 21.7 | 0.27 | 19.1 | Br 87% |
| 88.9 | A | 0.0435 | 2.04 | 16.2 | 16.7 | 0.60 | 14.5 | Br 80%, Cr 16% |
| 92.3 | A | 0.454 | 5.93 | 61.9 | 61.7 | 0.40 | 49.9 | Br 82% |
| 94.9 | A | 0.0259 | 1.09 | 8.77 | 8.75 | 0.59 | 6.7 | Br 84% |
| 96.1 | A | 0.161 | 2.54 | 25.0 | 24.0 | 0.44 | 18.1 | Br 51%, As 35% |
| 97.9 | A | 0.795 | 8.28 | 93.7 | 94.6 | 0.36 | 68.8 | Br 81% |
| 101.7 | A | 0.0540 | 0.842 | 8.32 | 9.87 | 0.44 | 6.7 | Br 54%, As 37% |
| 104.6 | A | 0.0300 | 1.52 | 12.0 | 11.2 | 0.61 | 7.2 | As 48%, Br 40% |
| 110.2 | A | 0.202 | 2.39 | 25.8 | 34.5 | 0.38 | 20.3 | Br 51%, As 41% |
| 111.3 | A | 0.793 | 3.51 | 60.2 | 51.1 | 0.21 | 29.5 | Br 78%, As 16% |
| 114.6 | A | 0.108 | 1.96 | 18.6 | 19.4 | 0.46 | 10.7 | Br 71%, As 23% |
| 116.4 | A | 0.0047 | 0.790 | 5.74 | 6.25 | 0.70 | 3.3 | Br 67%, As 18% |
| 122.1 | A | 0.0934 | 4.21 | 33.6 | 32.0 | 0.60 | 15.7 | Br 58%, As 38% |
| 126.3 | A | 0.0286 | 0.366 | 3.85 | 4.13 | 0.40 | 1.9 | Br 88% |
| 130.2 | A | 0.898 | 1.32 | 49.7 | 47.1 | 0.09 | 20.7 | Br 64%, As 19% |
| 134.0 | A | 0.0033 | 0.708 | 5.11 | 5.68 | 0.71 | 2.4 | Br 91% |
| 136.6 | A | 1.46 | 3.62 | 91.2 | 92.3 | 0.14 | 37.2 | Br 89% |
| 137.3 | A | 1.16 | 1.79 | 64.5 | 66.4 | 0.09 | 26.5 | Br 83% |
| 142.2 | A | 1.72 | 7.53 | 130 | 131 | 0.21 | 49.2 | Br 87% |
| 150.8 | A | 0.0140 | 1.53 | 11.3 | 11.7 | 0.68 | 4.0 | Li 34%, Br 32%, As 22% |
| 155.2 | A | 0.0342 | 1.34 | 11.0 | 12.1 | 0.58 | 3.9 | Br 53%, As 29% |
| 162.6 | A | 0.0698 | 2.14 | 18.1 | 16.8 | 0.55 | 5.0 | Li 43%, Br 42%; stretches Li–Br |
| 175.4 | A | 0.587 | 0.968 | 33.2 | 27.1 | 0.10 | 7.1 | Li 58%, Cr 24%; stretches Li–Br |
| 183.3 | A | 0.168 | 3.47 | 31.9 | 39.2 | 0.49 | 9.6 | Cr 61%, Li 16%; stretches Cr–As |
| 187.5 | A | 0.380 | 5.36 | 54.6 | 51.5 | 0.42 | 12.1 | Cr 72%, Br 16%; stretches Cr–As |
| 195.8 | A | 0.0134 | 8.88 | 62.7 | 58.3 | 0.74 | 12.8 | Cr 73%, Br 18%; stretches Cr–As |
| 206.7 | A | 0.0881 | 1.39 | 13.7 | 33.0 | 0.44 | 6.6 | Li 63%, Cr 23%; stretches Li–Br |
| 210.5 | A | 0.0378 | 11.4 | 81.7 | 64.9 | 0.72 | 12.6 | Cr 80%, Br 16% |
| 214.6 | A | 0.211 | 4.64 | 42.0 | 46.0 | 0.50 | 8.7 | Cr 71%, Br 16%; stretches Cr–As |
| 223.2 | A | 0.0022 | 9.22 | 64.7 | 63.3 | 0.75 | 11.2 | Cr 72%, Br 22% |
| 226.3 | A | 0.0831 | 2.58 | 21.8 | 55.8 | 0.55 | 9.7 | Cr 58%, Br 18% |
| 227.7 | A | 0.406 | 19.2 | 152 | 102 | 0.61 | 17.5 | Cr 74%, Br 19% |
| 238.1 | A | 0.0171 | 1.54 | 11.6 | 19.1 | 0.67 | 3.1 | Li 62%, Cr 18%; stretches Li–Br |
| 241.8 | A | 0.0978 | 5.76 | 44.7 | 39.1 | 0.63 | 6.1 | Cr 61%, As 21%; stretches Cr–As |
| 243.5 | A | 0.0654 | 4.02 | 31.1 | 33.3 | 0.63 | 5.1 | Cr 70% |
| 252.8 | A | 0.0197 | 3.14 | 22.9 | 18.2 | 0.70 | 2.6 | Cr 63%, Li 20%, Br 15% |
| 261.6 | A | 0.124 | 0.681 | 10.4 | 26.4 | 0.25 | 3.6 | Cr 43%, Li 34%, As 16%; stretches Cr–As and Li–Br |
| 269.4 | A | 1.87 | 3.63 | 109 | 62.6 | 0.11 | 8.2 | Li 86%; stretches Li–Br |
| 283.4 | A | 0.357 | 0.221 | 17.6 | 20.9 | 0.04 | 2.5 | Li 84%; stretches Li–Br |
| 295.6 | A | 0.407 | 0.780 | 23.8 | 25.1 | 0.11 | 2.9 | Li 90%; stretches Li–Br |
| 311.6 | A | 0.515 | 0.848 | 29.1 | 25.5 | 0.10 | 2.7 | Li 94%; stretches Li–Br |
| 323.0 | A | 0.117 | 0.430 | 8.26 | 7.96 | 0.19 | 0.8 | Li 93%; stretches Li–Br |
| 330.6 | A | 0.0005 | 0.484 | 3.41 | 5.73 | 0.74 | 0.6 | Li 93%; stretches Li–Br |
| 367.9 | A | 0.0029 | 1.06 | 7.53 | 7.78 | 0.73 | 0.6 | Li 97%; stretches Li–Br |
| 387.0 | A | 0.106 | 10.4 | 77.6 | 73.2 | 0.67 | 5.6 | Li 96%; stretches Li–Br |

The Raman tensors are static ones, which hold for a laser well below the crystal's electronic transitions. On its k-mesh, r²SCAN+rVV10+U gives a gap of 0.88 eV and a smallest direct gap of 1.22 eV. The HSE06 run for the field gives a gap of 1.67 eV on its own mesh. The laser's 2.33 eV is above every gap calculated here, so the crystal is likely to absorb the light and scatter it resonantly.

These gaps are only a guide to where absorption starts, since semilocal functionals tend to make gaps too small, a k-mesh can miss the band edges, and excitons are left out. The modes' frequencies and symmetries don't depend on the laser, but the strengths are those of scattering far from resonance, and a spectrum measured with this laser may have different ones.

A band gap doesn't give the energies of any transitions within the d shell of Cr, which can lie below it. One near the laser's energy could change the lines' strengths.

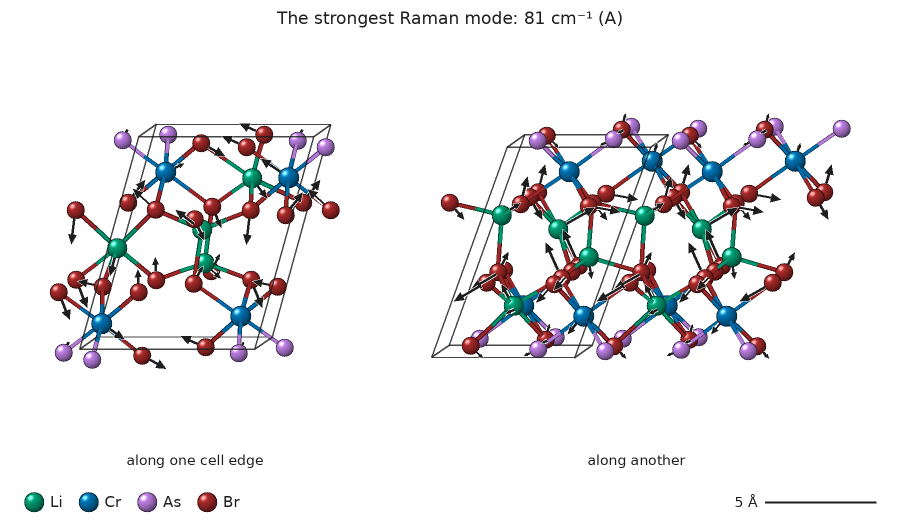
The strongest Raman mode of polymorph S634 of Li2Cr2AsBr5, at 81 cm⁻¹ (A). Its kinetic energy and motion: Br 84%. The arrows give the atoms' displacements, much enlarged and seen along two edges of the cell. Those under 15% of the largest are left out.

With each line a Lorentzian of 6 cm⁻¹, an assumed width, the spectrum's peaks are as follows, in % of the tallest.

| cm⁻¹ | Height |
| --- | --- |
| 42 | 10.5 |
| 54 | 21.6 |
| 68 | 66.0 |
| 81 | 100.0 |
| 93 | 75.5 |
| 97 | 83.7 |
| 111 | 48.4 |
| 122 | 23.2 |
| 137 | 60.5 |
| 142 | 51.3 |
| 162 | 7.3 |
| 176 | 8.5 |
| 187 | 14.0 |
| 196 | 12.6 |
| 210 | 15.5 |
| 227 | 23.5 |
| 242 | 10.0 |
| 252 | 3.9 |
| 262 | 4.4 |
| 269 | 7.0 |
| 283 | 2.7 |
| 296 | 2.6 |
| 312 | 2.3 |
| 323 | 1.0 |
| 330 | 0.7 |
| 368 | 0.7 |
| 387 | 4.2 |

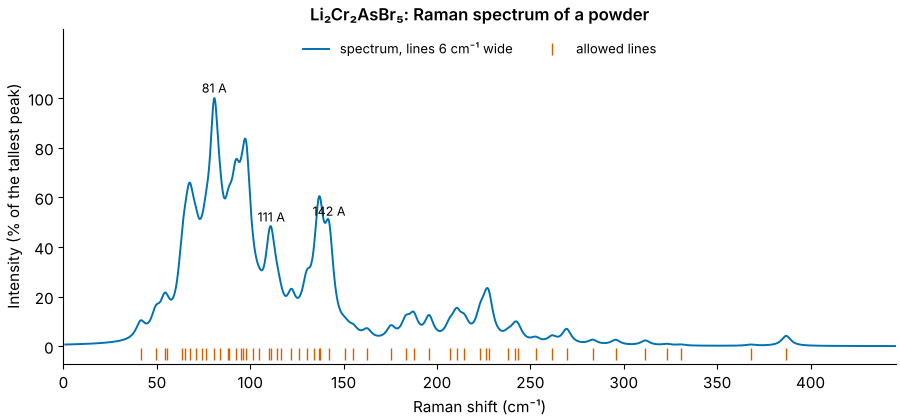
The Stokes Raman spectrum of a powder of polymorph S634 of Li2Cr2AsBr5, for a laser at 532 nm and 300 K, with resonance left out, with an assumed width of 6 cm⁻¹. The ticks mark every real line that symmetry allows.

### Error bars

Strong modes were repeated from a mesh of 5×4×3, which returned:

| cm⁻¹ | Symmetry | Q | At +Q | At −Q |
| --- | --- | --- | --- | --- |
| 80.7 | A | 0.6551 | 6.237274 4.147186 4.447999 0.003760 0.196959 0.008195 | 6.329721 4.137119 4.443913 0.005727 0.172499 0.005355 |
| 210.5 | A | 0.3047 | 6.276548 4.148347 4.450618 0.009580 0.195564 0.013866 | 6.289181 4.135686 4.440703 0.000130 0.173988 0.000066 |

For the mode at 81 cm⁻¹ (A), the tensor above, which is averaged over the symmetry, has a summed square of 8.474 Å⁴/amu. Times (8πQ/V)², with V = 487.85 Å³, that is 0.009652 for the change in ε∞. The repeat gives 0.009886, which differs by 3%, rounded up. For the mode at 211 cm⁻¹ (A), the tensor above, which is averaged over the symmetry, has a summed square of 7.735 Å⁴/amu. Times (8πQ/V)², with V = 487.85 Å³, that is 0.001906 for the change in ε∞. The repeat gives 0.001909, which differs by 1%, rounded up. The areas are uncertain by about as much.

The error bars are numerical, and rounded up. They leave out the functional's own error, which is usually the larger, and all effects of temperature.


```
Our DFT code, HSE06 with spin, ε∞ of a frozen mode: 20 atoms (P1 at rest), 3×3×2 k-points, 500 eV, 140 s (median of 114 runs) on one NVIDIA H100 GPU
Our DFT code, HSE06 with spin, ε∞ of a frozen mode, from a finer mesh: 20 atoms (P1 at rest), 5×4×3 k-points, 500 eV, 7.5 min (median of 4 runs) on one NVIDIA H100 GPU
```

### Limits

The polarisability is the static one. Widths are assumed, and overtones and longitudinal lines are left out.

## The vibrations under pressure: polymorph S634 of Li2Cr2AsBr5

The modes are from r²SCAN+rVV10 with a Hubbard U of 3.8 eV on Cr, in our DFT code. The log of the vibrations tells of the spins and the U.

Pressure shortens bonds and usually raises their frequencies, and a mode that falls instead may point to a coming distortion. The elastic constants and the atoms' shifts under strain, from strained cells, gave the cell and the atoms for a small pressure of each sign. Each of those cells then had its force constants calculated as the relaxed one had, by displacements of 0.015 Å in r²SCAN+rVV10 with a Hubbard U of 3.8 eV on Cr, in our DFT code.

### The squeezed cell

Its vectors, as rows in Å, are:

```
6.5014  0.0234  0.0103
0.0703  7.9382  0.0169
3.2298  2.3444  9.3501
```

It returned this stress in GPa, positive in tension:

```
-0.2785   0.0003   0.0006
 0.0003  -0.2804   0.0004
 0.0006   0.0004  -0.2773
```

So its pressure is +0.2777 GPa from the relaxed cell's 0.0011, at a volume -1.20% from it. The largest force left on an atom is 1.6 meV/Å. Its displaced cells returned these forces in eV/Å, with the shifts in Å:

```
at rest
Li1 0.00009 0.00071 -0.00036
Li2 0.00006 0.00011 -0.00028
Li3 -0.00012 0.00040 0.00017
Li4 -0.00028 -0.00049 -0.00011
Cr1 -0.00010 -0.00041 0.00056
Cr2 -0.00012 -0.00068 0.00010
Cr3 0.00029 -0.00001 -0.00047
Cr4 0.00045 0.00031 -0.00054
As1 -0.00039 0.00021 0.00015
As2 0.00074 0.00038 0.00075
Br1 -0.00011 0.00037 -0.00022
Br2 0.00017 -0.00089 0.00034
Br3 0.00009 -0.00134 0.00007
Br4 0.00015 0.00129 0.00009
Br5 -0.00005 -0.00043 0.00074
Br6 -0.00037 0.00019 -0.00010
Br7 0.00027 0.00058 -0.00147
Br8 0.00010 -0.00004 -0.00064
Br9 -0.00056 0.00071 0.00020
Br10 -0.00029 -0.00096 0.00101

Li1 moved by 0.01500 0.00005 0.00002
Li1 -0.03951 0.00665 0.00230
Li2 0.00193 0.00164 0.00058
Li3 0.00055 0.00030 0.00124
Li4 0.00312 -0.00105 -0.00397
Cr1 0.00013 0.00015 0.00045
Cr2 -0.00020 -0.00099 0.00024
Cr3 -0.00234 0.00019 -0.00266
Cr4 0.00317 -0.00218 0.00097
As1 -0.00097 0.00003 -0.00025
As2 0.00105 0.00011 0.00132
Br1 0.00028 -0.00011 -0.00009
Br2 -0.00024 -0.00057 -0.00004
Br3 -0.00013 -0.00093 0.00029
Br4 0.00229 0.00041 -0.00018
Br5 0.02303 0.00082 0.00534
Br6 0.00505 -0.01091 -0.00339
Br7 0.00008 0.00046 -0.00142
Br8 0.00023 -0.00018 -0.00070
Br9 -0.00048 0.00075 -0.00005
Br10 0.00298 0.00540 0.00003

Li1 moved by -0.01500 -0.00005 -0.00002
Li1 0.03775 -0.00532 -0.00391
Li2 -0.00179 -0.00140 -0.00113
Li3 -0.00078 0.00050 -0.00088
Li4 -0.00365 0.00005 0.00367
Cr1 -0.00030 -0.00098 0.00069
Cr2 -0.00006 -0.00037 -0.00005
Cr3 0.00289 -0.00021 0.00173
Cr4 -0.00224 0.00277 -0.00203
As1 0.00020 0.00038 0.00056
As2 0.00043 0.00064 0.00019
Br1 -0.00051 0.00086 -0.00036
Br2 0.00059 -0.00120 0.00072
Br3 0.00032 -0.00173 -0.00014
Br4 -0.00199 0.00221 0.00058
Br5 -0.02136 -0.00169 -0.00332
Br6 -0.00573 0.01152 0.00329
Br7 0.00045 0.00069 -0.00151
Br8 -0.00003 0.00009 -0.00059
Br9 -0.00065 0.00067 0.00045
Br10 -0.00353 -0.00746 0.00205

Li1 moved by 0.00013 0.01500 0.00003
Li1 0.00662 -0.03945 -0.00984
Li2 -0.00155 -0.00023 0.00082
Li3 -0.00029 0.00333 -0.00015
Li4 -0.00076 -0.00174 0.00015
Cr1 0.00067 -0.00099 -0.00018
Cr2 0.00095 -0.00049 -0.00053
Cr3 0.00012 0.00456 -0.00021
Cr4 0.00343 -0.00096 -0.00216
As1 -0.00123 0.00066 0.00079
As2 0.00078 0.00011 0.00093
Br1 -0.00009 -0.00016 -0.00038
Br2 0.00015 -0.00047 0.00057
Br3 -0.00007 -0.00194 -0.00058
Br4 -0.00094 0.00430 0.00493
Br5 0.00001 0.00181 0.00062
Br6 -0.01148 0.02055 0.00727
Br7 0.00008 0.00052 -0.00103
Br8 -0.00060 0.00005 0.00013
Br9 -0.00043 -0.00020 -0.00006
Br10 0.00463 0.01078 -0.00111

Li1 moved by -0.00013 -0.01500 -0.00003
Li1 -0.00500 0.04039 0.00801
Li2 0.00166 0.00045 -0.00137
Li3 0.00005 -0.00253 0.00049
Li4 0.00018 0.00077 -0.00035
Cr1 -0.00086 0.00015 0.00131
Cr2 -0.00120 -0.00087 0.00073
Cr3 0.00042 -0.00459 -0.00071
Cr4 -0.00256 0.00161 0.00110
As1 0.00046 -0.00024 -0.00049
As2 0.00069 0.00064 0.00056
Br1 -0.00013 0.00092 -0.00007
Br2 0.00019 -0.00131 0.00011
Br3 0.00027 -0.00074 0.00072
Br4 0.00122 -0.00163 -0.00461
Br5 -0.00029 -0.00267 0.00082
Br6 0.00999 -0.01893 -0.00686
Br7 0.00046 0.00064 -0.00190
Br8 0.00079 -0.00013 -0.00140
Br9 -0.00070 0.00163 0.00045
Br10 -0.00564 -0.01354 0.00348

Li1 moved by 0.00477 0.00346 0.01380
Li1 -0.00820 -0.01468 -0.03692
Li2 -0.00009 0.00099 0.00147
Li3 -0.00029 0.00116 -0.00197
Li4 -0.00283 -0.00062 -0.00208
Cr1 0.00145 -0.00310 0.00374
Cr2 0.00009 -0.00104 0.00156
Cr3 -0.00021 0.00094 0.00144
Cr4 0.00127 -0.00144 0.00150
As1 0.00025 -0.00022 0.00093
As2 0.00121 0.00014 0.00128
Br1 -0.00031 0.00007 -0.00078
Br2 -0.00005 -0.00020 -0.00022
Br3 0.00019 -0.00244 -0.00013
Br4 -0.00169 0.00885 0.02487
Br5 0.01383 0.00124 0.00519
Br6 -0.00516 0.00879 0.00327
Br7 0.00042 0.00124 -0.00181
Br8 0.00002 0.00006 -0.00105
Br9 -0.00009 0.00027 -0.00069
Br10 0.00020 -0.00001 0.00042

Li1 moved by -0.00477 -0.00346 -0.01380
Li1 0.00762 0.01615 0.03816
Li2 0.00023 -0.00076 -0.00205
Li3 0.00006 -0.00037 0.00233
Li4 0.00226 -0.00036 0.00189
Cr1 -0.00164 0.00228 -0.00264
Cr2 -0.00034 -0.00033 -0.00138
Cr3 0.00076 -0.00096 -0.00240
Cr4 -0.00036 0.00206 -0.00260
As1 -0.00103 0.00064 -0.00062
As2 0.00026 0.00062 0.00022
Br1 0.00008 0.00068 0.00033
Br2 0.00041 -0.00157 0.00091
Br3 0.00000 -0.00022 0.00028
Br4 0.00223 -0.00652 -0.02655
Br5 -0.01339 -0.00214 -0.00369
Br6 0.00432 -0.00831 -0.00353
Br7 0.00012 -0.00009 -0.00111
Br8 0.00017 -0.00015 -0.00023
Br9 -0.00103 0.00116 0.00110
Br10 -0.00072 -0.00180 0.00158

Li2 moved by 0.01500 0.00005 0.00002
Li1 0.00197 -0.00092 -0.00077
Li2 -0.02761 -0.00277 0.00813
Li3 -0.00123 0.00171 -0.00094
Li4 -0.00031 -0.00067 0.00082
Cr1 -0.00242 -0.00225 -0.00087
Cr2 0.00205 -0.00144 0.00080
Cr3 0.00611 -0.00076 0.00162
Cr4 -0.00156 0.00008 -0.00318
As1 -0.00064 0.00009 0.00069
As2 0.00048 0.00102 0.00126
Br1 0.00636 0.00269 -0.00539
Br2 -0.00030 0.00015 0.00067
Br3 -0.00004 -0.00244 -0.00080
Br4 -0.00009 0.00147 0.00039
Br5 0.00301 0.00429 0.00442
Br6 0.01309 0.00012 -0.00931
Br7 0.00005 0.00149 -0.00133
Br8 0.00003 0.00034 -0.00009
Br9 0.00147 -0.00108 0.00309
Br10 -0.00042 -0.00110 0.00079

Li2 moved by -0.01500 -0.00005 -0.00002
Li1 -0.00178 0.00232 0.00004
Li2 0.02715 0.00286 -0.00837
Li3 0.00099 -0.00091 0.00127
Li4 -0.00026 -0.00032 -0.00103
Cr1 0.00223 0.00144 0.00200
Cr2 -0.00229 0.00008 -0.00062
Cr3 -0.00555 0.00079 -0.00255
Cr4 0.00245 0.00055 0.00209
As1 -0.00013 0.00033 -0.00037
As2 0.00099 -0.00026 0.00024
Br1 -0.00696 -0.00189 0.00533
Br2 0.00064 -0.00194 0.00003
Br3 0.00023 -0.00023 0.00094
Br4 0.00038 0.00112 -0.00021
Br5 -0.00307 -0.00523 -0.00300
Br6 -0.01292 0.00033 0.00848
Br7 0.00049 -0.00032 -0.00160
Br8 0.00016 -0.00043 -0.00120
Br9 -0.00259 0.00256 -0.00270
Br10 -0.00016 -0.00083 0.00122

Li2 moved by 0.00013 0.01500 0.00003
Li1 0.00162 0.00035 0.00016
Li2 -0.00258 -0.02249 -0.00473
Li3 0.00076 0.00041 -0.00046
Li4 -0.00076 -0.00029 0.00191
Cr1 -0.00114 -0.00071 0.00192
Cr2 -0.00158 0.00111 -0.00179
Cr3 -0.00233 0.00023 0.00043
Cr4 0.00164 0.00755 -0.00007
As1 -0.00081 0.00036 0.00035
As2 0.00208 0.00209 0.00141
Br1 -0.00056 0.00096 0.00007
Br2 0.00110 -0.00432 0.00132
Br3 -0.00017 -0.00274 -0.00068
Br4 -0.00044 0.00148 -0.00066
Br5 0.00490 0.00909 0.00854
Br6 0.00069 0.00193 -0.00090
Br7 0.00060 0.00101 -0.00163
Br8 0.00015 -0.00002 -0.00052
Br9 -0.00288 0.00580 -0.00583
Br10 -0.00030 -0.00178 0.00118

Li2 moved by -0.00013 -0.01500 -0.00003
Li1 -0.00145 0.00108 -0.00087
Li2 0.00331 0.02294 0.00495
Li3 -0.00099 0.00038 0.00081
Li4 0.00019 -0.00069 -0.00213
Cr1 0.00092 -0.00013 -0.00079
Cr2 0.00133 -0.00250 0.00200
Cr3 0.00289 -0.00029 -0.00136
Cr4 -0.00075 -0.00695 -0.00102
As1 0.00003 0.00005 -0.00005
As2 -0.00058 -0.00130 0.00012
Br1 0.00039 -0.00020 -0.00058
Br2 -0.00072 0.00252 -0.00060
Br3 0.00035 0.00006 0.00082
Br4 0.00073 0.00110 0.00084
Br5 -0.00533 -0.01053 -0.00761
Br6 -0.00155 -0.00157 0.00077
Br7 -0.00006 0.00016 -0.00131
Br8 0.00005 -0.00007 -0.00077
Br9 0.00152 -0.00390 0.00593
Br10 -0.00028 -0.00014 0.00084

Li2 moved by 0.00477 0.00346 0.01380
Li1 0.00180 0.00111 0.00087
Li2 -0.00139 -0.01012 -0.01828
Li3 -0.00062 -0.00023 0.00163
Li4 -0.00056 -0.00033 0.00254
Cr1 -0.00102 0.00037 0.00288
Cr2 0.00096 -0.00175 0.00197
Cr3 0.00231 0.00012 -0.00528
Cr4 -0.00159 0.00153 -0.00631
As1 -0.00142 -0.00007 0.00045
As2 0.00098 0.00204 0.00123
Br1 -0.00384 -0.00034 0.00455
Br2 0.00048 0.00002 0.00060
Br3 -0.00032 -0.00267 -0.00165
Br4 -0.00033 0.00132 -0.00114
Br5 0.00578 0.00855 0.01010
Br6 -0.00207 0.00120 0.00208
Br7 0.00038 0.00151 -0.00258
Br8 0.00048 -0.00005 -0.00111
Br9 0.00079 -0.00078 0.00531
Br10 -0.00078 -0.00143 0.00216

Li2 moved by -0.00477 -0.00346 -0.01380
Li1 -0.00164 0.00031 -0.00159
Li2 0.00202 0.01104 0.01801
Li3 0.00039 0.00103 -0.00127
Li4 0.00000 -0.00067 -0.00276
Cr1 0.00080 -0.00119 -0.00175
Cr2 -0.00122 0.00039 -0.00177
Cr3 -0.00171 -0.00017 0.00432
Cr4 0.00249 -0.00091 0.00523
As1 0.00064 0.00049 -0.00014
As2 0.00053 -0.00122 0.00031
Br1 0.00348 0.00111 -0.00493
Br2 -0.00010 -0.00184 0.00011
Br3 0.00050 -0.00002 0.00178
Br4 0.00063 0.00126 0.00132
Br5 -0.00621 -0.01017 -0.00909
Br6 0.00126 -0.00084 -0.00222
Br7 0.00016 -0.00034 -0.00035
Br8 -0.00028 -0.00004 -0.00017
Br9 -0.00195 0.00228 -0.00490
Br10 0.00019 -0.00049 -0.00013

Li3 moved by 0.01500 0.00005 0.00002
Li1 0.00075 0.00055 -0.00073
Li2 -0.00105 0.00099 -0.00067
Li3 -0.01549 0.00791 -0.00848
Li4 0.00085 -0.00092 -0.00086
Cr1 -0.00310 -0.00229 -0.00039
Cr2 0.00562 0.00041 0.00109
Cr3 0.00423 0.00019 0.00016
Cr4 -0.00155 -0.00084 -0.00143
As1 -0.00126 0.00005 0.00062
As2 0.00058 0.00021 0.00124
Br1 0.00012 0.00060 -0.00014
Br2 0.00028 -0.00076 0.00011
Br3 0.00348 -0.00890 0.00576
Br4 0.00004 0.00147 0.00048
Br5 0.00002 -0.00039 0.00116
Br6 0.00124 -0.00255 0.00161
Br7 0.00171 0.00237 -0.00160
Br8 0.00427 -0.00041 -0.00221
Br9 -0.00209 0.00113 0.00240
Br10 0.00136 0.00119 0.00190

Li3 moved by -0.01500 -0.00005 -0.00002
Li1 -0.00059 0.00087 0.00003
Li2 0.00118 -0.00078 0.00011
Li3 0.01494 -0.00717 0.00933
Li4 -0.00140 -0.00006 0.00063
Cr1 0.00288 0.00145 0.00152
Cr2 -0.00585 -0.00177 -0.00089
Cr3 -0.00371 -0.00021 -0.00108
Cr4 0.00247 0.00149 0.00036
As1 0.00048 0.00037 -0.00032
As2 0.00091 0.00055 0.00026
Br1 -0.00034 0.00016 -0.00030
Br2 0.00006 -0.00103 0.00058
Br3 -0.00329 0.00639 -0.00579
Br4 0.00025 0.00111 -0.00029
Br5 -0.00011 -0.00047 0.00032
Br6 -0.00201 0.00292 -0.00180
Br7 -0.00119 -0.00126 -0.00139
Br8 -0.00367 0.00026 0.00058
Br9 0.00094 0.00028 -0.00198
Br10 -0.00194 -0.00310 0.00015

Li3 moved by 0.00013 0.01500 0.00003
Li1 -0.00001 0.00363 -0.00022
Li2 0.00136 0.00013 -0.00142
Li3 0.00747 -0.02514 0.00803
Li4 -0.00026 0.00235 -0.00016
Cr1 -0.00293 0.00027 0.00257
Cr2 -0.00159 -0.00465 0.00068
Cr3 -0.00036 -0.00376 -0.00028
Cr4 -0.00250 0.00038 0.00125
As1 0.00038 -0.00016 -0.00042
As2 0.00111 0.00026 0.00050
Br1 0.00008 0.00080 -0.00048
Br2 0.00034 -0.00080 0.00002
Br3 -0.00570 0.01113 -0.00815
Br4 0.00048 0.00014 0.00022
Br5 0.00000 -0.00154 0.00064
Br6 -0.00244 0.00781 -0.00434
Br7 0.00236 0.00403 -0.00141
Br8 0.00015 -0.00041 -0.00015
Br9 -0.00032 0.00101 0.00029
Br10 0.00240 0.00454 0.00281

Li3 moved by -0.00013 -0.01500 -0.00003
Li1 0.00019 -0.00222 -0.00047
Li2 -0.00124 0.00010 0.00086
Li3 -0.00746 0.02582 -0.00770
Li4 -0.00030 -0.00334 -0.00007
Cr1 0.00275 -0.00107 -0.00146
Cr2 0.00132 0.00329 -0.00047
Cr3 0.00095 0.00373 -0.00067
Cr4 0.00339 0.00023 -0.00232
As1 -0.00114 0.00059 0.00073
As2 0.00036 0.00049 0.00099
Br1 -0.00031 -0.00005 0.00003
Br2 0.00000 -0.00098 0.00067
Br3 0.00554 -0.01343 0.00783
Br4 -0.00019 0.00243 -0.00003
Br5 -0.00010 0.00068 0.00082
Br6 0.00185 -0.00775 0.00450
Br7 -0.00196 -0.00310 -0.00168
Br8 0.00001 0.00035 -0.00112
Br9 -0.00080 0.00041 0.00012
Br10 -0.00286 -0.00622 -0.00055

Li3 moved by 0.00477 0.00346 0.01380
Li1 0.00125 0.00104 -0.00287
Li2 -0.00101 -0.00018 0.00128
Li3 -0.01134 0.00413 -0.02807
Li4 0.00085 -0.00028 -0.00237
Cr1 -0.00310 0.00095 0.00419
Cr2 0.00132 -0.00158 0.00626
Cr3 0.00166 -0.00089 0.00523
Cr4 -0.00301 0.00100 0.00303
As1 0.00127 0.00046 0.00060
As2 0.00214 0.00041 0.00094
Br1 -0.00035 0.00028 -0.00113
Br2 -0.00021 -0.00052 -0.00077
Br3 0.00517 -0.01040 0.00793
Br4 -0.00038 0.00135 0.00075
Br5 -0.00030 -0.00018 0.00120
Br6 0.00159 -0.00495 0.00443
Br7 0.00280 0.00365 -0.00130
Br8 -0.00160 0.00035 -0.00139
Br9 0.00000 0.00052 -0.00159
Br10 0.00327 0.00486 0.00364

Li3 moved by -0.00477 -0.00346 -0.01380
Li1 -0.00107 0.00039 0.00215
Li2 0.00113 0.00041 -0.00184
Li3 0.01117 -0.00364 0.02823
Li4 -0.00141 -0.00072 0.00215
Cr1 0.00293 -0.00178 -0.00308
Cr2 -0.00163 0.00022 -0.00608
Cr3 -0.00105 0.00086 -0.00613
Cr4 0.00388 -0.00038 -0.00408
As1 -0.00203 -0.00004 -0.00030
As2 -0.00068 0.00034 0.00055
Br1 0.00013 0.00047 0.00069
Br2 0.00056 -0.00125 0.00144
Br3 -0.00516 0.00808 -0.00796
Br4 0.00068 0.00123 -0.00056
Br5 0.00021 -0.00068 0.00027
Br6 -0.00227 0.00510 -0.00449
Br7 -0.00241 -0.00276 -0.00182
Br8 0.00184 -0.00043 0.00011
Br9 -0.00113 0.00091 0.00200
Br10 -0.00367 -0.00636 -0.00126

Li4 moved by 0.01500 0.00005 0.00002
Li1 0.00346 0.00022 -0.00413
Li2 0.00003 -0.00036 -0.00046
Li3 0.00100 0.00041 0.00100
Li4 -0.04730 0.00675 0.00141
Cr1 0.00295 -0.00308 0.00228
Cr2 -0.00304 -0.00035 -0.00225
Cr3 0.00017 -0.00022 -0.00046
Cr4 0.00061 0.00077 -0.00069
As1 0.00009 -0.00022 0.00053
As2 0.00003 0.00021 0.00049
Br1 -0.00034 0.00058 -0.00045
Br2 0.00047 -0.00133 0.00076
Br3 0.00791 -0.01540 -0.00324
Br4 0.02942 0.00495 0.00578
Br5 0.00195 -0.00061 0.00093
Br6 -0.00061 0.00060 0.00016
Br7 0.00397 0.00743 -0.00204
Br8 0.00019 0.00019 -0.00089
Br9 -0.00048 0.00058 0.00017
Br10 -0.00047 -0.00112 0.00111

Li4 moved by -0.01500 -0.00005 -0.00002
Li1 -0.00331 0.00121 0.00350
Li2 0.00008 0.00058 -0.00011
Li3 -0.00124 0.00038 -0.00067
Li4 0.04914 -0.00759 -0.00076
Cr1 -0.00318 0.00230 -0.00118
Cr2 0.00282 -0.00101 0.00245
Cr3 0.00041 0.00020 -0.00047
Cr4 0.00027 -0.00014 -0.00039
As1 -0.00087 0.00065 -0.00023
As2 0.00144 0.00054 0.00100
Br1 0.00012 0.00016 0.00001
Br2 -0.00012 -0.00045 -0.00008
Br3 -0.00780 0.01238 0.00327
Br4 -0.03139 -0.00240 -0.00619
Br5 -0.00205 -0.00027 0.00041
Br6 -0.00014 -0.00023 -0.00037
Br7 -0.00343 -0.00609 -0.00095
Br8 0.00002 -0.00028 -0.00039
Br9 -0.00065 0.00085 0.00023
Br10 -0.00010 -0.00080 0.00090

Li4 moved by 0.00013 0.01500 0.00003
Li1 -0.00043 -0.00055 -0.00004
Li2 -0.00011 0.00031 -0.00008
Li3 -0.00054 0.00324 -0.00016
Li4 0.00578 -0.04252 -0.00675
Cr1 0.00267 -0.00183 -0.00113
Cr2 -0.00005 0.00444 0.00045
Cr3 0.00110 0.00014 -0.00095
Cr4 0.00121 -0.00008 -0.00098
As1 -0.00036 0.00030 0.00062
As2 -0.00005 0.00087 0.00126
Br1 -0.00016 0.00045 0.00018
Br2 0.00023 -0.00142 0.00044
Br3 -0.01396 0.01972 0.00716
Br4 0.00130 0.00300 -0.00027
Br5 -0.00059 0.00201 0.00272
Br6 -0.00048 -0.00028 -0.00069
Br7 0.00595 0.01312 -0.00292
Br8 -0.00003 -0.00060 -0.00082
Br9 -0.00101 0.00073 0.00059
Br10 -0.00046 -0.00105 0.00139

Li4 moved by -0.00013 -0.01500 -0.00003
Li1 0.00062 0.00196 -0.00069
Li2 0.00023 -0.00010 -0.00048
Li3 0.00032 -0.00245 0.00049
Li4 -0.00803 0.04214 0.00750
Cr1 -0.00285 0.00098 0.00225
Cr2 -0.00017 -0.00580 -0.00026
Cr3 -0.00053 -0.00016 0.00002
Cr4 -0.00031 0.00073 -0.00009
As1 -0.00042 0.00012 -0.00031
As2 0.00152 -0.00012 0.00024
Br1 -0.00006 0.00031 -0.00063
Br2 0.00012 -0.00037 0.00025
Br3 0.01504 -0.02381 -0.00761
Br4 -0.00076 -0.00039 0.00051
Br5 0.00051 -0.00291 -0.00133
Br6 -0.00026 0.00066 0.00049
Br7 -0.00494 -0.01111 -0.00030
Br8 0.00023 0.00052 -0.00046
Br9 -0.00011 0.00069 -0.00019
Br10 -0.00012 -0.00088 0.00063

Li4 moved by 0.00477 0.00346 0.01380
Li1 -0.00247 0.00053 -0.00234
Li2 0.00085 0.00186 0.00161
Li3 -0.00055 0.00103 -0.00167
Li4 -0.01250 -0.01446 -0.02620
Cr1 0.00116 -0.00218 0.00231
Cr2 -0.00082 0.00044 0.00181
Cr3 0.00035 -0.00024 0.00087
Cr4 0.00187 -0.00219 0.00236
As1 0.00016 0.00011 0.00070
As2 0.00120 -0.00010 0.00154
Br1 -0.00001 0.00031 -0.00078
Br2 -0.00038 -0.00067 -0.00022
Br3 -0.00469 0.00687 0.00333
Br4 0.01714 0.00360 0.00540
Br5 -0.00179 0.00335 0.01463
Br6 -0.00054 -0.00082 -0.00025
Br7 0.00140 0.00261 -0.00206
Br8 0.00045 -0.00021 -0.00131
Br9 -0.00066 0.00057 -0.00039
Br10 -0.00017 -0.00039 0.00066

Li4 moved by -0.00477 -0.00346 -0.01380
Li1 0.00265 0.00088 0.00160
Li2 -0.00073 -0.00163 -0.00216
Li3 0.00031 -0.00023 0.00198
Li4 0.01263 0.01344 0.02458
Cr1 -0.00138 0.00136 -0.00115
Cr2 0.00059 -0.00182 -0.00158
Cr3 0.00022 0.00022 -0.00179
Cr4 -0.00098 0.00280 -0.00341
As1 -0.00093 0.00031 -0.00039
As2 0.00029 0.00085 -0.00004
Br1 -0.00023 0.00044 0.00033
Br2 0.00073 -0.00109 0.00090
Br3 0.00492 -0.00958 -0.00309
Br4 -0.01742 -0.00097 -0.00517
Br5 0.00157 -0.00405 -0.01193
Br6 -0.00021 0.00117 0.00004
Br7 -0.00092 -0.00154 -0.00088
Br8 -0.00024 0.00012 0.00002
Br9 -0.00046 0.00085 0.00080
Br10 -0.00041 -0.00153 0.00135

Cr1 moved by 0.01500 0.00005 0.00002
Li1 0.00030 0.00146 0.00105
Li2 -0.00226 -0.00089 -0.00021
Li3 -0.00310 -0.00240 -0.00136
Li4 0.00275 0.00222 -0.00046
Cr1 -0.11707 -0.01598 0.00849
Cr2 0.01062 -0.00461 0.00560
Cr3 0.00617 -0.00339 0.00137
Cr4 -0.00212 0.00156 -0.00171
As1 0.00830 -0.00476 0.00263
As2 0.03869 0.00524 -0.02354
Br1 0.01540 0.01403 0.00579
Br2 0.00051 -0.00081 0.00040
Br3 0.00024 -0.00118 -0.00033
Br4 0.00516 -0.00831 0.00608
Br5 -0.00008 -0.00150 0.00068
Br6 -0.00012 0.00055 0.00012
Br7 0.02451 0.00194 -0.01633
Br8 0.01562 0.01597 0.00962
Br9 -0.00275 0.00138 0.00175
Br10 -0.00077 -0.00052 0.00040

Cr1 moved by -0.01500 -0.00005 -0.00002
Li1 -0.00012 -0.00005 -0.00177
Li2 0.00240 0.00112 -0.00036
Li3 0.00287 0.00321 0.00170
Li4 -0.00334 -0.00323 0.00026
Cr1 0.11738 0.01428 -0.00676
Cr2 -0.01084 0.00343 -0.00538
Cr3 -0.00563 0.00340 -0.00234
Cr4 0.00303 -0.00097 0.00061
As1 -0.00953 0.00551 -0.00259
As2 -0.03515 -0.00432 0.02338
Br1 -0.01591 -0.01375 -0.00660
Br2 -0.00014 -0.00095 0.00026
Br3 -0.00003 -0.00146 0.00051
Br4 -0.00499 0.01079 -0.00579
Br5 -0.00002 0.00066 0.00081
Br6 -0.00063 -0.00016 -0.00031
Br7 -0.02587 -0.00059 0.01472
Br8 -0.01535 -0.01555 -0.01057
Br9 0.00170 0.00004 -0.00140
Br10 0.00019 -0.00142 0.00165

Cr1 moved by 0.00013 0.01500 0.00003
Li1 0.00066 0.00014 -0.00332
Li2 -0.00180 -0.00017 0.00128
Li3 -0.00202 0.00105 0.00213
Li4 -0.00294 -0.00185 -0.00075
Cr1 -0.01585 -0.10891 -0.01157
Cr2 0.00588 0.00511 -0.00370
Cr3 0.00407 -0.00568 0.00063
Cr4 0.00174 0.00353 -0.00570
As1 -0.00837 0.01500 -0.00728
As2 0.00073 0.00514 0.00276
Br1 0.01312 0.02885 0.01387
Br2 0.00020 -0.00239 0.00145
Br3 0.00041 -0.00419 -0.00043
Br4 -0.00628 0.02595 -0.01364
Br5 0.00108 -0.00073 0.00161
Br6 -0.00094 0.00104 -0.00123
Br7 0.00174 0.00783 -0.00034
Br8 0.01144 0.03060 0.02192
Br9 -0.00180 0.00135 0.00031
Br10 -0.00108 -0.00167 0.00201

Cr1 moved by -0.00013 -0.01500 -0.00003
Li1 -0.00049 0.00127 0.00260
Li2 0.00193 0.00041 -0.00185
Li3 0.00178 -0.00027 -0.00177
Li4 0.00237 0.00087 0.00054
Cr1 0.01564 0.10800 0.01202
Cr2 -0.00612 -0.00652 0.00396
Cr3 -0.00345 0.00566 -0.00153
Cr4 -0.00083 -0.00291 0.00453
As1 0.00697 -0.01375 0.00688
As2 0.00047 -0.00444 -0.00107
Br1 -0.01421 -0.02912 -0.01545
Br2 0.00016 0.00065 -0.00078
Br3 -0.00021 0.00152 0.00055
Br4 0.00717 -0.02455 0.01495
Br5 -0.00118 -0.00014 -0.00014
Br6 0.00019 -0.00066 0.00103
Br7 -0.00114 -0.00659 -0.00269
Br8 -0.01027 -0.02927 -0.02187
Br9 0.00073 0.00008 0.00007
Br10 0.00049 -0.00025 0.00001

Cr1 moved by 0.00477 0.00346 0.01380
Li1 0.00018 0.00012 0.00280
Li2 -0.00243 0.00098 0.00255
Li3 -0.00239 0.00152 0.00362
Li4 0.00166 -0.00152 0.00121
Cr1 -0.03342 -0.04097 -0.10847
Cr2 0.00940 0.00207 -0.00740
Cr3 0.00518 -0.00228 0.00735
Cr4 -0.00094 -0.00298 0.00228
As1 0.00310 -0.00692 0.00845
As2 -0.00992 0.00034 0.01332
Br1 0.01465 0.02558 0.01906
Br2 0.00045 -0.00164 0.00095
Br3 -0.00003 -0.00103 0.00123
Br4 0.00596 -0.01183 0.01253
Br5 -0.00028 -0.00070 -0.00093
Br6 -0.00031 -0.00029 -0.00233
Br7 -0.00737 0.00383 0.01192
Br8 0.01647 0.03395 0.03365
Br9 0.00061 0.00152 -0.00081
Br10 -0.00055 0.00025 -0.00098

Cr1 moved by -0.00477 -0.00346 -0.01380
Li1 0.00000 0.00128 -0.00353
Li2 0.00255 -0.00075 -0.00313
Li3 0.00214 -0.00071 -0.00326
Li4 -0.00223 0.00053 -0.00142
Cr1 0.03347 0.03974 0.10973
Cr2 -0.00969 -0.00347 0.00769
Cr3 -0.00468 0.00229 -0.00836
Cr4 0.00187 0.00367 -0.00338
As1 -0.00418 0.00778 -0.00851
As2 0.01148 0.00039 -0.01177
Br1 -0.01608 -0.02675 -0.02099
Br2 -0.00010 -0.00013 -0.00027
Br3 0.00023 -0.00165 -0.00111
Br4 -0.00550 0.01389 -0.01210
Br5 0.00019 -0.00019 0.00243
Br6 -0.00044 0.00067 0.00211
Br7 0.00774 -0.00261 -0.01485
Br8 -0.01506 -0.03168 -0.03346
Br9 -0.00169 -0.00009 0.00116
Br10 -0.00001 -0.00220 0.00303

Cr2 moved by 0.01500 0.00005 0.00002
Li1 0.00001 0.00177 -0.00037
Li2 0.00222 -0.00138 0.00052
Li3 0.00563 -0.00112 0.00017
Li4 -0.00320 -0.00038 0.00011
Cr1 0.01059 0.00540 0.00579
Cr2 -0.12116 0.00348 -0.00284
Cr3 -0.00224 -0.00164 -0.00184
Cr4 0.00661 0.00359 0.00126
As1 0.03476 -0.00425 -0.02200
As2 0.01263 0.00896 0.00665
Br1 -0.00027 0.00023 -0.00021
Br2 0.01335 -0.01521 0.00956
Br3 0.01102 0.01142 0.01105
Br4 0.00026 0.00096 -0.00034
Br5 -0.00027 -0.00048 -0.00091
Br6 -0.00066 0.00047 0.00007
Br7 0.01232 -0.01039 0.00791
Br8 0.02283 -0.00109 -0.01753
Br9 -0.00136 0.00065 0.00002
Br10 -0.00307 -0.00098 0.00292

Cr2 moved by -0.01500 -0.00005 -0.00002
Li1 0.00016 -0.00038 -0.00036
Li2 -0.00212 0.00156 -0.00109
Li3 -0.00587 0.00192 0.00016
Li4 0.00266 -0.00059 -0.00034
Cr1 -0.01081 -0.00642 -0.00461
Cr2 0.12117 -0.00421 0.00323
Cr3 0.00280 0.00167 0.00089
Cr4 -0.00574 -0.00301 -0.00239
As1 -0.03345 0.00449 0.02074
As2 -0.01154 -0.00855 -0.00545
Br1 0.00008 0.00051 -0.00024
Br2 -0.01323 0.01391 -0.00929
Br3 -0.01084 -0.01374 -0.01059
Br4 0.00006 0.00161 0.00055
Br5 0.00017 -0.00039 0.00239
Br6 -0.00010 -0.00010 -0.00025
Br7 -0.01166 0.01110 -0.01050
Br8 -0.02454 0.00080 0.01771
Br9 0.00023 0.00077 0.00041
Br10 0.00258 -0.00095 -0.00097

Cr2 moved by 0.00013 0.01500 0.00003
Li1 -0.00023 0.00090 -0.00068
Li2 -0.00069 0.00189 -0.00163
Li3 0.00105 -0.00360 -0.00019
Li4 0.00002 0.00463 -0.00025
Cr1 -0.00405 0.00549 0.00357
Cr2 0.00309 -0.11046 0.00348
Cr3 -0.00122 0.00231 0.00443
Cr4 -0.00361 -0.00594 -0.00087
As1 0.00014 0.00465 -0.00180
As2 0.01076 0.02063 0.01099
Br1 0.00021 -0.00068 -0.00138
Br2 -0.01463 0.02958 -0.01897
Br3 0.01294 0.02612 0.01793
Br4 0.00093 -0.00072 0.00054
Br5 0.00079 -0.00099 0.00235
Br6 0.00009 0.00001 0.00128
Br7 -0.00590 0.02149 -0.01757
Br8 -0.00056 0.00419 -0.00031
Br9 0.00026 0.00055 -0.00056
Br10 0.00062 -0.00007 -0.00035

Cr2 moved by -0.00013 -0.01500 -0.00003
Li1 0.00040 0.00051 -0.00003
Li2 0.00081 -0.00171 0.00105
Li3 -0.00126 0.00438 0.00051
Li4 -0.00053 -0.00560 0.00006
Cr1 0.00382 -0.00628 -0.00238
Cr2 -0.00321 0.10942 -0.00331
Cr3 0.00181 -0.00232 -0.00546
Cr4 0.00454 0.00658 -0.00018
As1 -0.00115 -0.00419 0.00230
As2 -0.01009 -0.02107 -0.01044
Br1 -0.00042 0.00140 0.00094
Br2 0.01403 -0.03038 0.01838
Br3 -0.01191 -0.02768 -0.01664
Br4 -0.00061 0.00330 -0.00038
Br5 -0.00090 0.00012 -0.00087
Br6 -0.00084 0.00038 -0.00145
Br7 0.00720 -0.02156 0.01571
Br8 0.00089 -0.00429 -0.00112
Br9 -0.00140 0.00086 0.00097
Br10 -0.00115 -0.00187 0.00234

Cr2 moved by 0.00477 0.00346 0.01380
Li1 0.00012 0.00051 0.00113
Li2 0.00123 -0.00172 0.00174
Li3 0.00290 -0.00049 0.00582
Li4 -0.00330 0.00106 0.00229
Cr1 0.00741 -0.00072 -0.00545
Cr2 -0.04032 -0.02150 -0.11317
Cr3 -0.00199 0.00447 0.00434
Cr4 0.00341 0.00079 0.00726
As1 -0.00993 0.00224 0.01049
As2 0.01089 0.01930 0.01568
Br1 -0.00057 0.00066 -0.00013
Br2 0.01047 -0.01559 0.01634
Br3 0.01878 0.02636 0.02484
Br4 -0.00001 0.00005 0.00128
Br5 -0.00018 -0.00066 -0.00131
Br6 -0.00031 0.00041 -0.00087
Br7 0.01085 -0.01389 0.01937
Br8 -0.01005 0.00092 0.01309
Br9 -0.00040 -0.00087 -0.00227
Br10 0.00101 -0.00131 -0.00047

Cr2 moved by -0.00477 -0.00346 -0.01380
Li1 0.00005 0.00090 -0.00185
Li2 -0.00111 0.00189 -0.00231
Li3 -0.00307 0.00128 -0.00547
Li4 0.00276 -0.00203 -0.00249
Cr1 -0.00767 -0.00006 0.00669
Cr2 0.04004 0.01979 0.11343
Cr3 0.00261 -0.00459 -0.00535
Cr4 -0.00260 -0.00016 -0.00842
As1 0.00927 -0.00177 -0.01011
As2 -0.01034 -0.02005 -0.01529
Br1 0.00036 0.00008 -0.00032
Br2 -0.01062 0.01469 -0.01622
Br3 -0.01750 -0.02714 -0.02341
Br4 0.00032 0.00254 -0.00111
Br5 0.00007 -0.00021 0.00278
Br6 -0.00044 0.00000 0.00071
Br7 -0.00997 0.01424 -0.02193
Br8 0.01009 -0.00109 -0.01443
Br9 -0.00071 0.00231 0.00270
Br10 -0.00154 -0.00063 0.00242

Cr3 moved by 0.01500 0.00005 0.00002
Li1 -0.00254 0.00060 0.00006
Li2 0.00592 -0.00258 0.00053
Li3 0.00386 -0.00030 0.00047
Li4 -0.00040 0.00033 -0.00019
Cr1 0.00579 0.00329 0.00300
Cr2 -0.00264 -0.00217 -0.00112
Cr3 -0.12212 0.01307 0.00381
Cr4 0.01077 0.00556 0.00427
As1 0.01039 0.00783 0.00512
As2 0.03575 -0.00456 -0.02346
Br1 0.01536 -0.01618 0.00876
Br2 -0.00003 -0.00114 0.00029
Br3 0.00002 -0.00102 0.00094
Br4 0.00022 0.00170 -0.00133
Br5 -0.00009 -0.00021 0.00062
Br6 0.00628 0.00880 0.00711
Br7 -0.00209 0.00037 0.00013
Br8 -0.00048 -0.00044 -0.00090
Br9 0.02405 -0.00060 -0.01875
Br10 0.01201 -0.01234 0.01065

Cr3 moved by -0.01500 -0.00005 -0.00002
Li1 0.00269 0.00082 -0.00076
Li2 -0.00576 0.00274 -0.00112
Li3 -0.00409 0.00110 -0.00010
Li4 -0.00015 -0.00130 -0.00002
Cr1 -0.00596 -0.00408 -0.00182
Cr2 0.00240 0.00078 0.00135
Cr3 0.12242 -0.01353 -0.00505
Cr4 -0.00987 -0.00475 -0.00538
As1 -0.01078 -0.00709 -0.00453
As2 -0.03634 0.00546 0.02659
Br1 -0.01532 0.01643 -0.00882
Br2 0.00036 -0.00063 0.00041
Br3 0.00018 -0.00164 -0.00080
Br4 0.00007 0.00090 0.00150
Br5 -0.00003 -0.00063 0.00083
Br6 -0.00705 -0.00870 -0.00753
Br7 0.00256 0.00079 -0.00302
Br8 0.00069 0.00035 -0.00041
Br9 -0.02331 0.00211 0.01770
Br10 -0.01270 0.01088 -0.00902

Cr3 moved by 0.00013 0.01500 0.00003
Li1 0.00022 0.00528 -0.00054
Li2 -0.00066 0.00036 0.00007
Li3 0.00012 -0.00336 0.00011
Li4 -0.00049 -0.00033 -0.00033
Cr1 -0.00343 -0.00602 0.00070
Cr2 -0.00183 0.00164 0.00506
Cr3 0.01259 -0.10051 0.01276
Cr4 -0.00359 0.00524 0.00233
As1 0.00960 0.01823 0.00987
As2 0.00087 0.00560 -0.00204
Br1 -0.01537 0.03397 -0.02086
Br2 0.00048 -0.00237 -0.00021
Br3 0.00079 -0.00129 0.00102
Br4 0.00073 0.00067 0.00133
Br5 0.00023 -0.00272 0.00069
Br6 0.00639 0.01640 0.01153
Br7 0.00096 0.00140 -0.00271
Br8 0.00114 -0.00010 -0.00160
Br9 -0.00132 0.00696 -0.00075
Br10 -0.00743 0.02095 -0.01644

Cr3 moved by -0.00013 -0.01500 -0.00003
Li1 -0.00009 -0.00387 -0.00020
Li2 0.00079 -0.00013 -0.00063
Li3 -0.00038 0.00415 0.00025
Li4 -0.00007 -0.00065 0.00011
Cr1 0.00321 0.00519 0.00043
Cr2 0.00156 -0.00300 -0.00478
Cr3 -0.01255 0.10033 -0.01400
Cr4 0.00450 -0.00465 -0.00345
As1 -0.00966 -0.01684 -0.00872
As2 0.00087 -0.00492 0.00330
Br1 0.01619 -0.03432 0.02176
Br2 -0.00014 0.00063 0.00089
Br3 -0.00060 -0.00140 -0.00090
Br4 -0.00042 0.00191 -0.00114
Br5 -0.00035 0.00186 0.00081
Br6 -0.00769 -0.01676 -0.01250
Br7 -0.00046 -0.00022 -0.00021
Br8 -0.00093 0.00002 0.00031
Br9 0.00009 -0.00552 0.00127
Br10 0.00613 -0.02182 0.01742

Cr3 moved by 0.00477 0.00346 0.01380
Li1 -0.00273 0.00196 0.00228
Li2 0.00365 0.00016 -0.00561
Li3 0.00173 -0.00052 0.00568
Li4 -0.00037 -0.00064 0.00126
Cr1 0.00272 0.00043 0.00842
Cr2 -0.00260 0.00399 0.00501
Cr3 -0.03132 -0.00645 -0.10432
Cr4 0.00776 0.00018 -0.00631
As1 0.00931 0.01735 0.01389
As2 -0.00967 0.00139 0.01295
Br1 0.01022 -0.01726 0.01979
Br2 0.00025 -0.00109 0.00099
Br3 -0.00019 -0.00166 -0.00081
Br4 0.00038 0.00156 -0.00196
Br5 -0.00046 -0.00143 0.00186
Br6 0.01015 0.01710 0.01659
Br7 0.00117 0.00042 -0.00277
Br8 0.00057 -0.00172 -0.00349
Br9 -0.01044 0.00134 0.01497
Br10 0.00988 -0.01510 0.02155

Cr3 moved by -0.00477 -0.00346 -0.01380
Li1 0.00289 -0.00056 -0.00301
Li2 -0.00355 0.00009 0.00503
Li3 -0.00202 0.00132 -0.00534
Li4 -0.00020 -0.00034 -0.00147
Cr1 -0.00285 -0.00125 -0.00721
Cr2 0.00232 -0.00524 -0.00474
Cr3 0.03178 0.00631 0.10335
Cr4 -0.00680 0.00041 0.00515
As1 -0.00925 -0.01562 -0.01260
As2 0.01102 -0.00072 -0.01155
Br1 -0.01005 0.01720 -0.01980
Br2 0.00010 -0.00067 -0.00030
Br3 0.00037 -0.00105 0.00091
Br4 -0.00008 0.00102 0.00214
Br5 0.00036 0.00056 -0.00038
Br6 -0.01166 -0.01804 -0.01772
Br7 -0.00066 0.00076 -0.00011
Br8 -0.00038 0.00162 0.00219
Br9 0.00951 0.00018 -0.01455
Br10 -0.01083 0.01403 -0.01997

Cr4 moved by 0.01500 0.00005 0.00002
Li1 0.00279 0.00369 -0.00115
Li2 -0.00196 0.00136 -0.00213
Li3 -0.00212 -0.00254 -0.00215
Li4 -0.00011 0.00026 0.00120
Cr1 -0.00266 0.00092 -0.00040
Cr2 0.00611 -0.00487 0.00231
Cr3 0.01064 -0.00423 0.00489
Cr4 -0.11424 -0.01623 0.00521
As1 0.03570 0.00385 -0.02479
As2 0.01046 -0.00594 0.00444
Br1 -0.00014 0.00038 -0.00020
Br2 0.01649 0.01608 0.01061
Br3 0.00026 -0.00116 0.00000
Br4 0.00020 -0.00016 0.00078
Br5 0.00477 -0.00783 0.00629
Br6 0.00007 0.00025 -0.00040
Br7 -0.00022 0.00148 -0.00217
Br8 -0.00262 0.00041 0.00174
Br9 0.01278 0.01321 0.00990
Br10 0.02382 0.00106 -0.01395

Cr4 moved by -0.01500 -0.00005 -0.00002
Li1 -0.00259 -0.00224 0.00042
Li2 0.00207 -0.00112 0.00155
Li3 0.00189 0.00331 0.00248
Li4 -0.00045 -0.00124 -0.00140
Cr1 0.00249 -0.00171 0.00155
Cr2 -0.00630 0.00345 -0.00205
Cr3 -0.01007 0.00402 -0.00584
Cr4 0.11491 0.01742 -0.00705
As1 -0.03856 -0.00353 0.02682
As2 -0.00855 0.00639 -0.00265
Br1 -0.00010 0.00036 -0.00022
Br2 -0.01590 -0.01733 -0.00952
Br3 -0.00007 -0.00153 0.00013
Br4 0.00009 0.00272 -0.00061
Br5 -0.00481 0.00710 -0.00494
Br6 -0.00083 0.00010 0.00018
Br7 0.00076 -0.00030 -0.00078
Br8 0.00271 -0.00051 -0.00296
Br9 -0.01399 -0.01225 -0.00980
Br10 -0.02269 -0.00311 0.01472

Cr4 moved by 0.00013 0.01500 0.00003
Li1 -0.00236 -0.00053 -0.00109
Li2 -0.00023 0.00738 -0.00073
Li3 -0.00130 0.00047 0.00129
Li4 0.00018 -0.00089 -0.00286
Cr1 0.00113 0.00280 -0.00425
Cr2 0.00323 -0.00701 0.00108
Cr3 0.00553 0.00488 -0.00359
Cr4 -0.01723 -0.10583 -0.01651
As1 -0.00024 0.00507 0.00233
As2 -0.00723 0.01473 -0.00696
Br1 -0.00033 -0.00103 0.00056
Br2 0.01702 0.03505 0.02073
Br3 -0.00046 -0.00043 -0.00118
Br4 0.00126 0.00102 0.00117
Br5 -0.00522 0.01628 -0.01007
Br6 -0.00024 -0.00252 -0.00032
Br7 -0.00054 0.00008 -0.00055
Br8 -0.00134 0.00007 -0.00011
Br9 0.00736 0.02410 0.01886
Br10 0.00101 0.00629 0.00221

Cr4 moved by -0.00013 -0.01500 -0.00003
Li1 0.00253 0.00194 0.00038
Li2 0.00033 -0.00715 0.00014
Li3 0.00108 0.00035 -0.00095
Li4 -0.00074 -0.00010 0.00264
Cr1 -0.00134 -0.00363 0.00546
Cr2 -0.00352 0.00565 -0.00089
Cr3 -0.00497 -0.00487 0.00261
Cr4 0.01761 0.10639 0.01550
As1 -0.00024 -0.00461 -0.00225
As2 0.00932 -0.01475 0.00917
Br1 0.00010 0.00174 -0.00100
Br2 -0.01559 -0.03556 -0.01870
Br3 0.00065 -0.00224 0.00133
Br4 -0.00096 0.00157 -0.00100
Br5 0.00467 -0.01631 0.01073
Br6 -0.00052 0.00288 0.00014
Br7 0.00109 0.00108 -0.00239
Br8 0.00149 -0.00017 -0.00116
Br9 -0.00933 -0.02396 -0.01963
Br10 -0.00165 -0.00827 -0.00011

Cr4 moved by 0.00477 0.00346 0.01380
Li1 0.00176 -0.00015 0.00117
Li2 -0.00306 0.00263 -0.00602
Li3 -0.00185 0.00113 0.00312
Li4 -0.00027 -0.00075 0.00271
Cr1 -0.00170 -0.00400 0.00353
Cr2 0.00432 -0.00381 0.00841
Cr3 0.00921 0.00246 -0.00744
Cr4 -0.03417 -0.04395 -0.10692
As1 -0.01164 0.00125 0.01382
As2 0.00533 -0.00685 0.00976
Br1 -0.00021 0.00014 0.00099
Br2 0.01974 0.03160 0.02829
Br3 -0.00011 -0.00202 -0.00236
Br4 -0.00011 0.00155 -0.00146
Br5 0.00565 -0.00994 0.01208
Br6 -0.00030 0.00012 0.00123
Br7 0.00009 0.00212 -0.00346
Br8 0.00138 0.00039 -0.00161
Br9 0.01286 0.02612 0.03032
Br10 -0.00693 0.00197 0.01383

Cr4 moved by -0.00477 -0.00346 -0.01380
Li1 -0.00158 0.00156 -0.00189
Li2 0.00317 -0.00242 0.00544
Li3 0.00164 -0.00033 -0.00278
Li4 -0.00030 -0.00022 -0.00291
Cr1 0.00148 0.00310 -0.00238
Cr2 -0.00448 0.00241 -0.00810
Cr3 -0.00860 -0.00244 0.00643
Cr4 0.03455 0.04448 0.10567
As1 0.01077 -0.00082 -0.01361
As2 -0.00356 0.00719 -0.00791
Br1 -0.00001 0.00061 -0.00143
Br2 -0.01806 -0.03120 -0.02610
Br3 0.00030 -0.00065 0.00252
Br4 0.00039 0.00106 0.00161
Br5 -0.00593 0.00956 -0.01088
Br6 -0.00046 0.00026 -0.00141
Br7 0.00044 -0.00093 0.00050
Br8 -0.00122 -0.00048 0.00037
Br9 -0.01507 -0.02678 -0.03126
Br10 0.00655 -0.00396 -0.01188

As1 moved by 0.01500 0.00005 0.00002
Li1 -0.00050 -0.00014 0.00074
Li2 -0.00019 -0.00029 -0.00121
Li3 -0.00098 0.00116 0.00207
Li4 0.00019 -0.00047 0.00030
Cr1 0.00901 -0.00832 0.00349
Cr2 0.03298 -0.00018 -0.02138
Cr3 0.01072 0.00942 0.00355
Cr4 0.03861 0.00013 -0.02633
As1 -0.10717 -0.00209 0.04744
As2 -0.00116 0.00088 0.00025
Br1 0.00254 0.00027 0.00165
Br2 0.00736 -0.00077 0.00162
Br3 0.00085 -0.00095 0.00007
Br4 -0.00134 0.00405 -0.00254
Br5 0.00038 -0.00087 0.00063
Br6 -0.00206 -0.00170 -0.00193
Br7 0.00022 0.00126 -0.00274
Br8 0.00685 -0.00101 -0.00333
Br9 -0.00134 -0.00058 -0.00054
Br10 0.00504 0.00019 -0.00181

As1 moved by -0.01500 -0.00005 -0.00002
Li1 0.00066 0.00155 -0.00147
Li2 0.00032 0.00054 0.00065
Li3 0.00076 -0.00037 -0.00173
Li4 -0.00077 -0.00052 -0.00054
Cr1 -0.00884 0.00711 -0.00211
Cr2 -0.03521 -0.00098 0.02322
Cr3 -0.01043 -0.00979 -0.00468
Cr4 -0.03569 0.00063 0.02355
As1 0.10625 0.00283 -0.04705
As2 0.00268 -0.00016 0.00120
Br1 -0.00276 0.00050 -0.00210
Br2 -0.00701 -0.00091 -0.00095
Br3 -0.00067 -0.00178 0.00000
Br4 0.00164 -0.00152 0.00278
Br5 -0.00046 -0.00005 0.00091
Br6 0.00130 0.00202 0.00170
Br7 0.00026 0.00002 -0.00024
Br8 -0.00670 0.00090 0.00217
Br9 0.00028 0.00211 0.00096
Br10 -0.00559 -0.00215 0.00371

As1 moved by 0.00013 0.01500 0.00003
Li1 -0.00010 0.00115 -0.00087
Li2 -0.00005 0.00027 -0.00059
Li3 -0.00028 0.00003 0.00061
Li4 -0.00072 -0.00039 -0.00008
Cr1 -0.00492 0.01354 -0.00889
Cr2 -0.00415 0.00373 0.00243
Cr3 0.00747 0.01708 0.01023
Cr4 0.00429 0.00509 -0.00195
As1 -0.00345 -0.05605 -0.00232
As2 0.00149 0.00285 0.00079
Br1 0.00029 0.00774 -0.00021
Br2 0.00068 0.00151 0.00004
Br3 -0.00036 0.00067 0.00344
Br4 0.00120 -0.00131 0.00231
Br5 0.00047 0.00084 -0.00146
Br6 -0.00169 -0.00221 -0.00194
Br7 0.00066 0.00341 -0.00589
Br8 0.00250 0.00032 -0.00135
Br9 -0.00096 0.00308 0.00384
Br10 -0.00235 -0.00132 0.00187

As1 moved by -0.00013 -0.01500 -0.00003
Li1 0.00026 0.00026 0.00015
Li2 0.00020 -0.00003 0.00002
Li3 0.00006 0.00077 -0.00026
Li4 0.00015 -0.00059 -0.00013
Cr1 0.00527 -0.01518 0.01068
Cr2 0.00411 -0.00518 -0.00242
Cr3 -0.00751 -0.01803 -0.01188
Cr4 -0.00361 -0.00454 0.00109
As1 0.00275 0.05852 0.00268
As2 -0.00001 -0.00207 0.00069
Br1 -0.00053 -0.00727 -0.00023
Br2 -0.00032 -0.00324 0.00064
Br3 0.00054 -0.00333 -0.00326
Br4 -0.00090 0.00389 -0.00211
Br5 -0.00056 -0.00169 0.00291
Br6 0.00095 0.00259 0.00174
Br7 -0.00012 -0.00223 0.00300
Br8 -0.00241 -0.00040 0.00007
Br9 -0.00016 -0.00165 -0.00348
Br10 0.00186 -0.00059 0.00012

As1 moved by 0.00477 0.00346 0.01380
Li1 -0.00051 0.00113 0.00062
Li2 0.00044 0.00020 -0.00056
Li3 0.00000 0.00002 0.00131
Li4 0.00011 -0.00003 0.00035
Cr1 0.00408 -0.00631 0.00867
Cr2 -0.00999 -0.00129 0.01108
Cr3 0.00936 0.01492 0.01250
Cr4 -0.01058 0.00365 0.01265
As1 0.00889 -0.01542 -0.06793
As2 -0.00040 0.00105 0.00540
Br1 0.00197 0.00178 0.00189
Br2 0.00401 -0.00053 -0.00067
Br3 -0.00125 0.00119 0.00368
Br4 -0.00077 0.00331 -0.00282
Br5 -0.00102 -0.00167 0.00210
Br6 -0.00224 -0.00304 -0.00344
Br7 -0.00176 -0.00368 0.00420
Br8 0.00198 -0.00133 0.00190
Br9 -0.00282 0.00521 0.00660
Br10 0.00049 0.00084 0.00247

As1 moved by -0.00477 -0.00346 -0.01380
Li1 0.00069 0.00029 -0.00136
Li2 -0.00031 0.00003 0.00001
Li3 -0.00023 0.00077 -0.00096
Li4 -0.00068 -0.00094 -0.00057
Cr1 -0.00402 0.00506 -0.00718
Cr2 0.00967 -0.00010 -0.01099
Cr3 -0.00954 -0.01618 -0.01435
Cr4 0.01164 -0.00294 -0.01358
As1 -0.00936 0.01746 0.06871
As2 0.00195 -0.00024 -0.00394
Br1 -0.00222 -0.00097 -0.00236
Br2 -0.00363 -0.00123 0.00134
Br3 0.00142 -0.00380 -0.00345
Br4 0.00108 -0.00079 0.00305
Br5 0.00093 0.00082 -0.00064
Br6 0.00151 0.00343 0.00327
Br7 0.00222 0.00480 -0.00707
Br8 -0.00177 0.00124 -0.00300
Br9 0.00177 -0.00388 -0.00635
Br10 -0.00109 -0.00282 -0.00058

As2 moved by 0.01500 0.00005 0.00002
Li1 0.00040 0.00075 0.00004
Li2 -0.00019 0.00143 -0.00030
Li3 -0.00029 0.00077 0.00166
Li4 -0.00097 -0.00127 0.00083
Cr1 0.03585 -0.00062 -0.02292
Cr2 0.01212 0.00993 0.00510
Cr3 0.03732 -0.00035 -0.02491
Cr4 0.00979 -0.00783 0.00297
As1 -0.00230 0.00099 -0.00066
As2 -0.10875 -0.00321 0.04504
Br1 0.00737 0.00038 0.00095
Br2 0.00265 -0.00095 0.00227
Br3 -0.00176 -0.00330 -0.00212
Br4 0.00075 0.00063 0.00010
Br5 -0.00141 0.00201 -0.00148
Br6 -0.00006 0.00018 -0.00026
Br7 0.00559 0.00218 -0.00309
Br8 -0.00096 -0.00119 -0.00167
Br9 0.00596 -0.00061 -0.00175
Br10 -0.00110 0.00008 0.00020

As2 moved by -0.01500 -0.00005 -0.00002
Li1 -0.00021 0.00067 -0.00075
Li2 0.00033 -0.00125 -0.00031
Li3 0.00004 0.00003 -0.00134
Li4 0.00043 0.00029 -0.00104
Cr1 -0.03803 -0.00038 0.02579
Cr2 -0.01204 -0.01086 -0.00463
Cr3 -0.03473 0.00016 0.02233
Cr4 -0.00923 0.00883 -0.00428
As1 0.00154 -0.00056 0.00095
As2 0.11014 0.00359 -0.04363
Br1 -0.00760 0.00029 -0.00140
Br2 -0.00232 -0.00084 -0.00162
Br3 0.00197 0.00073 0.00235
Br4 -0.00047 0.00200 0.00003
Br5 0.00131 -0.00283 0.00292
Br6 -0.00068 0.00026 0.00015
Br7 -0.00510 -0.00102 0.00029
Br8 0.00111 0.00098 0.00032
Br9 -0.00705 0.00204 0.00204
Br10 0.00059 -0.00212 0.00185

As2 moved by 0.00013 0.01500 0.00003
Li1 -0.00017 0.00044 -0.00046
Li2 0.00066 0.00179 0.00081
Li3 -0.00029 0.00029 0.00031
Li4 -0.00045 0.00000 -0.00068
Cr1 0.00505 0.00440 -0.00256
Cr2 0.00902 0.02075 0.01380
Cr3 -0.00458 0.00534 0.00103
Cr4 -0.00593 0.01541 -0.00999
As1 0.00011 0.00265 0.00006
As2 -0.00339 -0.06372 -0.00485
Br1 0.00064 0.00254 0.00006
Br2 -0.00001 0.00721 0.00011
Br3 -0.00091 -0.00372 -0.00168
Br4 0.00077 0.00270 -0.00194
Br5 0.00079 -0.00242 0.00242
Br6 -0.00109 0.00210 0.00371
Br7 -0.00187 0.00032 -0.00061
Br8 -0.00049 0.00253 0.00386
Br9 0.00176 -0.00002 -0.00053
Br10 0.00039 0.00141 -0.00288

As2 moved by -0.00013 -0.01500 -0.00003
Li1 0.00035 0.00097 -0.00026
Li2 -0.00060 -0.00162 -0.00146
Li3 0.00005 0.00051 0.00003
Li4 -0.00010 -0.00098 0.00047
Cr1 -0.00504 -0.00512 0.00351
Cr2 -0.00855 -0.02097 -0.01272
Cr3 0.00495 -0.00525 -0.00176
Cr4 0.00630 -0.01404 0.00831
As1 -0.00088 -0.00227 0.00024
As2 0.00469 0.06230 0.00614
Br1 -0.00086 -0.00182 -0.00051
Br2 0.00035 -0.00870 0.00056
Br3 0.00112 0.00106 0.00184
Br4 -0.00048 -0.00014 0.00214
Br5 -0.00089 0.00156 -0.00097
Br6 0.00035 -0.00174 -0.00393
Br7 0.00231 0.00082 -0.00232
Br8 0.00069 -0.00263 -0.00510
Br9 -0.00279 0.00142 0.00093
Br10 -0.00095 -0.00335 0.00486

As2 moved by 0.00477 0.00346 0.01380
Li1 0.00065 0.00082 0.00006
Li2 0.00055 0.00145 0.00010
Li3 0.00024 0.00027 0.00077
Li4 -0.00078 -0.00017 0.00082
Cr1 -0.00891 0.00252 0.01165
Cr2 0.01164 0.01791 0.01633
Cr3 -0.01236 -0.00115 0.01323
Cr4 0.00518 -0.00618 0.00790
As1 -0.00132 0.00103 0.00469
As2 0.00583 -0.02129 -0.07361
Br1 0.00424 0.00094 -0.00154
Br2 0.00220 0.00089 0.00248
Br3 -0.00154 -0.00431 -0.00336
Br4 -0.00093 0.00018 0.00141
Br5 -0.00112 0.00204 -0.00214
Br6 -0.00180 0.00304 0.00406
Br7 0.00164 0.00236 0.00131
Br8 -0.00301 0.00519 0.00734
Br9 0.00181 -0.00102 0.00239
Br10 -0.00218 -0.00453 0.00613

As2 moved by -0.00477 -0.00346 -0.01380
Li1 -0.00047 0.00058 -0.00077
Li2 -0.00051 -0.00136 -0.00073
Li3 -0.00048 0.00054 -0.00043
Li4 0.00022 -0.00084 -0.00102
Cr1 0.00861 -0.00341 -0.01061
Cr2 -0.01104 -0.01779 -0.01507
Cr3 0.01309 0.00117 -0.01403
Cr4 -0.00456 0.00725 -0.00933
As1 0.00055 -0.00068 -0.00439
As2 -0.00494 0.02024 0.07440
Br1 -0.00448 -0.00020 0.00109
Br2 -0.00186 -0.00273 -0.00180
Br3 0.00175 0.00169 0.00353
Br4 0.00122 0.00240 -0.00121
Br5 0.00101 -0.00288 0.00361
Br6 0.00107 -0.00272 -0.00432
Br7 -0.00105 -0.00118 -0.00409
Br8 0.00311 -0.00519 -0.00848
Br9 -0.00294 0.00245 -0.00215
Br10 0.00169 0.00265 -0.00420

Br1 moved by 0.01500 0.00005 0.00002
Li1 0.00048 0.00072 -0.00071
Li2 0.00692 -0.00043 -0.00666
Li3 0.00011 0.00059 -0.00022
Li4 -0.00051 -0.00054 0.00010
Cr1 0.01568 0.01347 0.00878
Cr2 -0.00030 -0.00037 -0.00043
Cr3 0.01550 -0.01559 0.00898
Cr4 0.00043 0.00010 -0.00058
As1 0.00227 0.00060 0.00142
As2 0.00821 0.00117 0.00273
Br1 -0.05220 0.00165 -0.01715
Br2 0.00227 -0.00225 0.00105
Br3 0.00027 -0.00069 -0.00048
Br4 0.00220 0.00146 0.00387
Br5 -0.00003 -0.00045 0.00062
Br6 0.00173 0.00014 0.00232
Br7 -0.00032 -0.00197 -0.00357
Br8 -0.00047 0.00076 0.00060
Br9 -0.00148 0.00350 -0.00269
Br10 -0.00073 -0.00187 0.00203

Br1 moved by -0.01500 -0.00005 -0.00002
Li1 -0.00031 0.00069 0.00000
Li2 -0.00642 0.00060 0.00564
Li3 -0.00034 0.00020 0.00056
Li4 -0.00005 -0.00045 -0.00032
Cr1 -0.01562 -0.01380 -0.00724
Cr2 0.00006 -0.00100 0.00062
Cr3 -0.01518 0.01609 -0.01035
Cr4 0.00047 0.00054 -0.00049
As1 -0.00303 -0.00022 -0.00111
As2 -0.00675 -0.00021 -0.00123
Br1 0.05159 -0.00201 0.01713
Br2 -0.00189 0.00039 -0.00037
Br3 -0.00007 -0.00197 0.00062
Br4 -0.00188 0.00112 -0.00361
Br5 -0.00006 -0.00039 0.00088
Br6 -0.00250 0.00025 -0.00257
Br7 0.00087 0.00313 0.00064
Br8 0.00064 -0.00083 -0.00187
Br9 0.00035 -0.00211 0.00311
Br10 0.00016 -0.00002 -0.00004

Br1 moved by 0.00013 0.01500 0.00003
Li1 -0.00039 0.00017 -0.00039
Li2 0.00238 0.00065 -0.00202
Li3 0.00011 0.00082 -0.00012
Li4 -0.00007 -0.00043 -0.00027
Cr1 0.01423 0.02907 0.01766
Cr2 -0.00027 -0.00171 0.00072
Cr3 -0.01644 0.03468 -0.02262
Cr4 0.00047 -0.00105 -0.00045
As1 -0.00050 0.00785 -0.00017
As2 0.00085 0.00256 0.00082
Br1 0.00159 -0.08247 0.00781
Br2 -0.00110 0.00245 -0.00039
Br3 0.00057 0.00114 -0.00157
Br4 -0.00100 0.00089 -0.00184
Br5 -0.00095 0.00180 0.00274
Br6 0.00059 -0.00061 0.00139
Br7 -0.00081 0.00195 0.00124
Br8 0.00163 0.00057 0.00155
Br9 0.00088 0.00217 -0.00338
Br10 -0.00173 -0.00052 -0.00073

Br1 moved by -0.00013 -0.01500 -0.00003
Li1 0.00057 0.00124 -0.00032
Li2 -0.00230 -0.00046 0.00151
Li3 -0.00033 -0.00002 0.00046
Li4 -0.00049 -0.00056 0.00005
Cr1 -0.01361 -0.02888 -0.01546
Cr2 0.00001 0.00037 -0.00052
Cr3 0.01605 -0.03362 0.02048
Cr4 0.00045 0.00172 -0.00063
As1 -0.00027 -0.00716 0.00048
As2 0.00063 -0.00181 0.00067
Br1 -0.00164 0.08087 -0.00817
Br2 0.00147 -0.00431 0.00108
Br3 -0.00040 -0.00387 0.00176
Br4 0.00127 0.00171 0.00198
Br5 0.00088 -0.00270 -0.00132
Br6 -0.00132 0.00101 -0.00156
Br7 0.00136 -0.00078 -0.00414
Br8 -0.00139 -0.00062 -0.00280
Br9 -0.00202 -0.00076 0.00375
Br10 0.00111 -0.00137 0.00270

Br1 moved by 0.00477 0.00346 0.01380
Li1 0.00022 0.00045 -0.00104
Li2 -0.00216 0.00040 0.00370
Li3 0.00009 0.00032 -0.00089
Li4 -0.00052 -0.00012 -0.00065
Cr1 0.01425 0.02486 0.02229
Cr2 -0.00020 -0.00189 0.00043
Cr3 0.00930 -0.01648 0.01933
Cr4 0.00045 0.00064 0.00050
As1 0.00215 0.00202 0.00202
As2 0.00422 0.00133 -0.00036
Br1 -0.03227 -0.01155 -0.06890
Br2 0.00082 -0.00042 0.00053
Br3 -0.00024 -0.00234 0.00143
Br4 0.00407 0.00124 0.00600
Br5 -0.00072 0.00175 0.00291
Br6 0.00263 -0.00029 0.00398
Br7 -0.00121 0.00456 0.00311
Br8 0.00149 0.00150 0.00065
Br9 -0.00225 -0.00428 0.00459
Br10 -0.00010 -0.00170 0.00038

Br1 moved by -0.00477 -0.00346 -0.01380
Li1 -0.00006 0.00096 0.00033
Li2 0.00242 -0.00018 -0.00433
Li3 -0.00031 0.00047 0.00124
Li4 -0.00004 -0.00087 0.00044
Cr1 -0.01327 -0.02384 -0.01978
Cr2 -0.00006 0.00052 -0.00023
Cr3 -0.00915 0.01722 -0.02071
Cr4 0.00045 -0.00001 -0.00158
As1 -0.00291 -0.00167 -0.00170
As2 -0.00272 -0.00062 0.00186
Br1 0.03112 0.00957 0.06749
Br2 -0.00049 -0.00135 0.00014
Br3 0.00041 -0.00037 -0.00128
Br4 -0.00365 0.00133 -0.00565
Br5 0.00066 -0.00267 -0.00150
Br6 -0.00349 0.00069 -0.00430
Br7 0.00171 -0.00328 -0.00593
Br8 -0.00125 -0.00151 -0.00193
Br9 0.00116 0.00577 -0.00422
Br10 -0.00050 -0.00017 0.00162

Br2 moved by 0.01500 0.00005 0.00002
Li1 -0.00033 0.00069 -0.00046
Li2 -0.00041 0.00101 -0.00003
Li3 -0.00001 0.00057 -0.00033
Li4 0.00002 -0.00044 -0.00082
Cr1 0.00023 -0.00040 0.00074
Cr2 0.01327 -0.01531 0.01078
Cr3 0.00009 0.00029 -0.00039
Cr4 0.01652 0.01632 0.01025
As1 0.00679 0.00054 0.00172
As2 0.00323 0.00023 0.00215
Br1 0.00195 -0.00088 0.00010
Br2 -0.04228 -0.00132 -0.02795
Br3 0.00164 -0.00196 0.00243
Br4 0.00029 0.00122 0.00010
Br5 0.00239 -0.00006 0.00488
Br6 -0.00062 0.00010 -0.00044
Br7 0.00006 -0.00057 -0.00013
Br8 -0.00070 0.00161 -0.00244
Br9 -0.00102 0.00168 0.00103
Br10 -0.00110 -0.00333 -0.00117

Br2 moved by -0.01500 -0.00005 -0.00002
Li1 0.00050 0.00072 -0.00026
Li2 0.00054 -0.00080 -0.00054
Li3 -0.00023 0.00023 0.00067
Li4 -0.00058 -0.00054 0.00061
Cr1 -0.00042 -0.00043 0.00038
Cr2 -0.01330 0.01346 -0.01013
Cr3 0.00049 -0.00032 -0.00053
Cr4 -0.01586 -0.01626 -0.01181
As1 -0.00758 -0.00034 -0.00141
As2 -0.00175 0.00057 -0.00066
Br1 -0.00221 0.00171 -0.00054
Br2 0.04269 0.00076 0.02869
Br3 -0.00143 -0.00072 -0.00223
Br4 0.00000 0.00136 0.00007
Br5 -0.00253 -0.00081 -0.00350
Br6 -0.00013 0.00025 0.00025
Br7 0.00047 0.00170 -0.00278
Br8 0.00091 -0.00168 0.00115
Br9 -0.00009 -0.00028 -0.00064
Br10 0.00052 0.00142 0.00319

Br2 moved by 0.00013 0.01500 0.00003
Li1 0.00040 0.00113 0.00017
Li2 0.00111 -0.00332 0.00123
Li3 0.00002 0.00048 0.00050
Li4 -0.00071 -0.00101 0.00039
Cr1 -0.00003 -0.00195 0.00010
Cr2 -0.01420 0.02880 -0.01816
Cr3 0.00004 -0.00153 -0.00023
Cr4 0.01664 0.03497 0.01858
As1 -0.00026 0.00259 -0.00007
As2 0.00068 0.00819 0.00077
Br1 -0.00144 0.00379 -0.00011
Br2 -0.00091 -0.08151 0.00050
Br3 0.00129 -0.00229 0.00156
Br4 -0.00087 0.00298 0.00072
Br5 -0.00178 -0.00116 -0.00210
Br6 0.00068 0.00387 -0.00320
Br7 -0.00157 0.00170 -0.00376
Br8 0.00151 0.00152 -0.00358
Br9 0.00098 0.00189 0.00222
Br10 -0.00154 0.00087 0.00449

Br2 moved by -0.00013 -0.01500 -0.00003
Li1 -0.00022 0.00029 -0.00089
Li2 -0.00099 0.00352 -0.00179
Li3 -0.00026 0.00030 -0.00015
Li4 0.00015 0.00003 -0.00061
Cr1 -0.00019 0.00109 0.00103
Cr2 0.01481 -0.03117 0.01951
Cr3 0.00055 0.00147 -0.00071
Cr4 -0.01680 -0.03563 -0.02092
As1 -0.00051 -0.00217 0.00038
As2 0.00079 -0.00772 0.00074
Br1 0.00118 -0.00296 -0.00034
Br2 0.00146 0.08232 0.00036
Br3 -0.00112 -0.00039 -0.00144
Br4 0.00114 -0.00036 -0.00050
Br5 0.00171 0.00027 0.00360
Br6 -0.00139 -0.00343 0.00293
Br7 0.00216 -0.00057 0.00085
Br8 -0.00129 -0.00160 0.00231
Br9 -0.00215 -0.00049 -0.00185
Br10 0.00097 -0.00279 -0.00252

Br2 moved by 0.00477 0.00346 0.01380
Li1 -0.00032 0.00101 -0.00077
Li2 0.00043 0.00050 0.00006
Li3 -0.00026 0.00018 -0.00087
Li4 0.00010 -0.00051 -0.00093
Cr1 0.00008 0.00027 0.00084
Cr2 0.00967 -0.01600 0.01694
Cr3 0.00012 -0.00077 0.00040
Cr4 0.01787 0.03049 0.02624
As1 0.00309 0.00063 -0.00075
As2 0.00329 0.00196 0.00277
Br1 0.00091 0.00006 0.00005
Br2 -0.03899 -0.01809 -0.06582
Br3 0.00317 -0.00227 0.00410
Br4 -0.00022 0.00263 0.00177
Br5 0.00385 -0.00015 0.00636
Br6 -0.00101 -0.00171 0.00134
Br7 0.00086 -0.00069 -0.00111
Br8 -0.00131 -0.00339 0.00291
Br9 0.00045 0.00208 0.00044
Br10 -0.00180 0.00377 0.00604

Br2 moved by -0.00477 -0.00346 -0.01380
Li1 0.00050 0.00040 0.00005
Li2 -0.00034 -0.00025 -0.00064
Li3 0.00003 0.00062 0.00121
Li4 -0.00066 -0.00047 0.00072
Cr1 -0.00028 -0.00109 0.00029
Cr2 -0.00945 0.01386 -0.01621
Cr3 0.00047 0.00074 -0.00134
Cr4 -0.01835 -0.03200 -0.02877
As1 -0.00387 -0.00017 0.00105
As2 -0.00183 -0.00113 -0.00129
Br1 -0.00111 0.00068 -0.00048
Br2 0.04026 0.01936 0.06757
Br3 -0.00288 -0.00043 -0.00382
Br4 0.00048 0.00000 -0.00154
Br5 -0.00408 -0.00072 -0.00506
Br6 0.00028 0.00211 -0.00155
Br7 -0.00030 0.00180 -0.00182
Br8 0.00148 0.00325 -0.00415
Br9 -0.00162 -0.00073 -0.00005
Br10 0.00127 -0.00582 -0.00416

Br3 moved by 0.01500 0.00005 0.00002
Li1 -0.00014 0.00054 -0.00014
Li2 -0.00007 -0.00015 -0.00062
Li3 0.00326 -0.00532 0.00609
Li4 0.00762 -0.01480 -0.00434
Cr1 0.00004 -0.00011 0.00031
Cr2 0.01079 0.01156 0.01292
Cr3 0.00020 0.00069 -0.00091
Cr4 0.00062 -0.00024 -0.00068
As1 0.00037 -0.00022 -0.00142
As2 -0.00113 -0.00064 -0.00016
Br1 0.00005 0.00086 -0.00076
Br2 0.00169 0.00029 0.00278
Br3 -0.04123 0.00616 -0.01529
Br4 0.00829 0.00218 0.00056
Br5 -0.00008 -0.00070 0.00097
Br6 -0.00039 0.00008 0.00048
Br7 0.00014 -0.00058 -0.00171
Br8 0.00893 0.00030 -0.00111
Br9 0.00004 0.00135 -0.00093
Br10 0.00103 -0.00124 0.00398

Br3 moved by -0.01500 -0.00005 -0.00002
Li1 0.00031 0.00088 -0.00058
Li2 0.00020 0.00038 0.00006
Li3 -0.00349 0.00594 -0.00559
Li4 -0.00811 0.01412 0.00421
Cr1 -0.00023 -0.00070 0.00084
Cr2 -0.01107 -0.01328 -0.01303
Cr3 0.00036 -0.00071 -0.00001
Cr4 0.00028 0.00086 -0.00038
As1 -0.00115 0.00066 0.00176
As2 0.00260 0.00137 0.00165
Br1 -0.00028 -0.00012 0.00031
Br2 -0.00137 -0.00208 -0.00215
Br3 0.04128 -0.00864 0.01550
Br4 -0.00792 0.00061 -0.00037
Br5 -0.00001 -0.00017 0.00049
Br6 -0.00036 0.00029 -0.00068
Br7 0.00040 0.00179 -0.00122
Br8 -0.00869 -0.00059 -0.00022
Br9 -0.00115 0.00007 0.00134
Br10 -0.00159 -0.00069 -0.00192

Br3 moved by 0.00013 0.01500 0.00003
Li1 0.00049 0.00010 -0.00155
Li2 -0.00104 -0.00128 -0.00100
Li3 -0.00756 0.01250 -0.00999
Li4 -0.01465 0.02196 0.00843
Cr1 0.00004 -0.00329 0.00156
Cr2 0.01212 0.02566 0.01781
Cr3 0.00059 0.00004 -0.00091
Cr4 0.00063 0.00121 -0.00158
As1 0.00001 0.00220 0.00221
As2 -0.00129 -0.00200 -0.00124
Br1 0.00053 0.00290 -0.00217
Br2 -0.00040 -0.00181 -0.00015
Br3 0.00799 -0.08322 -0.01633
Br4 0.00177 0.00648 -0.00033
Br5 -0.00020 0.00045 0.00350
Br6 -0.00046 0.00183 0.00104
Br7 0.00092 0.01445 -0.00118
Br8 -0.00023 0.00293 0.00018
Br9 0.00056 0.00109 -0.00092
Br10 0.00018 -0.00219 0.00262

Br3 moved by -0.00013 -0.01500 -0.00003
Li1 -0.00032 0.00132 0.00083
Li2 0.00116 0.00150 0.00044
Li3 0.00771 -0.01210 0.01086
Li4 0.01321 -0.02156 -0.00810
Cr1 -0.00026 0.00243 -0.00044
Cr2 -0.01304 -0.02813 -0.01863
Cr3 -0.00003 -0.00008 0.00000
Cr4 0.00026 -0.00058 0.00051
As1 -0.00081 -0.00179 -0.00192
As2 0.00276 0.00276 0.00273
Br1 -0.00074 -0.00212 0.00167
Br2 0.00079 0.00006 0.00088
Br3 -0.00667 0.08095 0.01649
Br4 -0.00139 -0.00385 0.00052
Br5 0.00010 -0.00130 -0.00200
Br6 -0.00029 -0.00145 -0.00125
Br7 -0.00041 -0.01363 -0.00180
Br8 0.00044 -0.00302 -0.00146
Br9 -0.00168 0.00035 0.00132
Br10 -0.00079 0.00026 -0.00065

Br3 moved by 0.00477 0.00346 0.01380
Li1 0.00031 -0.00008 -0.00068
Li2 -0.00102 -0.00096 -0.00182
Li3 0.00463 -0.00617 0.00769
Li4 -0.00405 0.00677 0.00295
Cr1 -0.00040 -0.00142 0.00210
Cr2 0.01560 0.02432 0.02449
Cr3 0.00112 0.00112 -0.00206
Cr4 0.00051 -0.00080 -0.00296
As1 -0.00005 0.00355 0.00288
As2 -0.00235 -0.00209 -0.00232
Br1 -0.00041 -0.00042 0.00108
Br2 0.00261 0.00061 0.00384
Br3 -0.02489 -0.03171 -0.04658
Br4 0.00414 0.00365 -0.00122
Br5 -0.00021 0.00071 0.00388
Br6 -0.00017 0.00143 0.00195
Br7 0.00074 0.00289 -0.00278
Br8 0.00356 0.00059 -0.00210
Br9 -0.00230 0.00026 0.00436
Br10 0.00264 -0.00227 0.00730

Br3 moved by -0.00477 -0.00346 -0.01380
Li1 -0.00014 0.00150 -0.00002
Li2 0.00116 0.00120 0.00126
Li3 -0.00465 0.00655 -0.00713
Li4 0.00341 -0.00769 -0.00322
Cr1 0.00022 0.00060 -0.00103
Cr2 -0.01680 -0.02739 -0.02555
Cr3 -0.00057 -0.00111 0.00114
Cr4 0.00042 0.00144 0.00188
As1 -0.00075 -0.00322 -0.00263
As2 0.00384 0.00283 0.00384
Br1 0.00020 0.00117 -0.00152
Br2 -0.00233 -0.00242 -0.00324
Br3 0.02587 0.03104 0.04770
Br4 -0.00379 -0.00108 0.00138
Br5 0.00009 -0.00154 -0.00238
Br6 -0.00058 -0.00107 -0.00217
Br7 -0.00021 -0.00165 -0.00012
Br8 -0.00340 -0.00065 0.00086
Br9 0.00115 0.00114 -0.00393
Br10 -0.00312 0.00032 -0.00510

Br4 moved by 0.01500 0.00005 0.00002
Li1 0.00225 -0.00039 -0.00296
Li2 -0.00017 -0.00047 -0.00058
Li3 -0.00023 0.00073 -0.00045
Li4 0.03122 0.00026 0.00834
Cr1 0.00498 -0.00707 0.00665
Cr2 -0.00002 0.00008 -0.00029
Cr3 0.00036 0.00056 -0.00038
Cr4 0.00050 0.00142 -0.00111
As1 -0.00188 0.00128 -0.00062
As2 0.00134 0.00100 -0.00078
Br1 0.00192 -0.00078 0.00354
Br2 0.00032 -0.00188 0.00017
Br3 0.00815 0.00009 0.00120
Br4 -0.05806 0.00813 -0.01727
Br5 0.00292 -0.00067 0.00606
Br6 -0.00024 -0.00024 -0.00058
Br7 0.00715 -0.00282 -0.00031
Br8 0.00029 0.00048 -0.00130
Br9 -0.00057 0.00078 0.00034
Br10 -0.00022 -0.00050 0.00032

Br4 moved by -0.01500 -0.00005 -0.00002
Li1 -0.00204 0.00177 0.00208
Li2 0.00029 0.00070 0.00002
Li3 -0.00001 0.00006 0.00079
Li4 -0.02960 -0.00123 -0.00791
Cr1 -0.00515 0.00635 -0.00561
Cr2 -0.00022 -0.00146 0.00053
Cr3 0.00022 -0.00058 -0.00054
Cr4 0.00040 -0.00080 0.00003
As1 0.00109 -0.00083 0.00090
As2 0.00013 -0.00026 0.00230
Br1 -0.00217 0.00155 -0.00405
Br2 0.00002 0.00011 0.00051
Br3 -0.00805 -0.00296 -0.00108
Br4 0.05629 -0.00559 0.01713
Br5 -0.00299 -0.00019 -0.00455
Br6 -0.00050 0.00061 0.00037
Br7 -0.00669 0.00416 -0.00268
Br8 -0.00010 -0.00060 0.00002
Br9 -0.00055 0.00064 0.00007
Br10 -0.00035 -0.00143 0.00168

Br4 moved by 0.00013 0.01500 0.00003
Li1 -0.00083 0.00361 0.00756
Li2 0.00024 0.00030 -0.00036
Li3 0.00007 -0.00074 0.00045
Li4 0.00357 0.00114 0.00074
Cr1 -0.00993 0.02542 -0.01690
Cr2 -0.00044 -0.00267 -0.00065
Cr3 0.00069 -0.00062 -0.00015
Cr4 -0.00099 0.00005 0.00030
As1 0.00239 -0.00242 0.00207
As2 0.00004 0.00181 -0.00059
Br1 0.00010 -0.00006 -0.00016
Br2 0.00010 0.00077 0.00136
Br3 0.00091 0.00380 0.00109
Br4 0.00704 -0.04214 0.01065
Br5 -0.00081 -0.00106 -0.00110
Br6 -0.00077 0.00049 0.00068
Br7 -0.00217 0.00321 -0.00221
Br8 0.00055 0.00813 -0.00078
Br9 -0.00052 0.00037 -0.00003
Br10 0.00076 0.00062 -0.00198

Br4 moved by -0.00013 -0.01500 -0.00003
Li1 0.00098 -0.00231 -0.00836
Li2 -0.00011 -0.00006 -0.00019
Li3 -0.00030 0.00155 -0.00011
Li4 -0.00432 -0.00220 -0.00102
Cr1 0.00919 -0.02514 0.01699
Cr2 0.00019 0.00132 0.00084
Cr3 -0.00011 0.00060 -0.00077
Cr4 0.00189 0.00055 -0.00135
As1 -0.00315 0.00282 -0.00175
As2 0.00141 -0.00105 0.00209
Br1 -0.00030 0.00079 -0.00024
Br2 0.00025 -0.00255 -0.00071
Br3 -0.00076 -0.00653 -0.00096
Br4 -0.00588 0.04375 -0.00923
Br5 0.00068 0.00021 0.00250
Br6 0.00002 -0.00012 -0.00087
Br7 0.00267 -0.00202 -0.00073
Br8 -0.00036 -0.00810 -0.00056
Br9 -0.00061 0.00104 0.00043
Br10 -0.00136 -0.00255 0.00402

Br4 moved by 0.00477 0.00346 0.01380
Li1 0.00004 0.00550 0.02631
Li2 0.00031 -0.00072 -0.00155
Li3 0.00024 0.00035 0.00055
Li4 0.01599 -0.00032 0.00613
Cr1 0.00472 -0.00975 0.01219
Cr2 -0.00057 -0.00047 0.00101
Cr3 -0.00090 0.00117 -0.00226
Cr4 0.00078 0.00160 -0.00254
As1 -0.00267 0.00200 -0.00225
As2 0.00080 -0.00097 0.00172
Br1 0.00393 -0.00185 0.00596
Br2 0.00022 -0.00029 0.00201
Br3 0.00325 -0.00006 -0.00067
Br4 -0.03221 0.00273 -0.05930
Br5 0.00550 -0.00165 0.00974
Br6 -0.00052 0.00227 0.00208
Br7 0.00240 0.00016 -0.00222
Br8 0.00042 0.00195 -0.00225
Br9 -0.00069 0.00123 0.00093
Br10 -0.00102 -0.00289 0.00441

Br4 moved by -0.00477 -0.00346 -0.01380
Li1 -0.00008 -0.00386 -0.02521
Li2 -0.00019 0.00094 0.00098
Li3 -0.00048 0.00044 -0.00019
Li4 -0.01599 -0.00073 -0.00637
Cr1 -0.00506 0.00930 -0.01135
Cr2 0.00033 -0.00089 -0.00085
Cr3 0.00147 -0.00121 0.00132
Cr4 0.00012 -0.00097 0.00146
As1 0.00189 -0.00158 0.00256
As2 0.00066 0.00173 -0.00022
Br1 -0.00432 0.00268 -0.00662
Br2 0.00015 -0.00154 -0.00138
Br3 -0.00311 -0.00261 0.00083
Br4 0.03239 -0.00066 0.05801
Br5 -0.00548 0.00078 -0.00809
Br6 -0.00023 -0.00189 -0.00227
Br7 -0.00184 0.00097 -0.00069
Br8 -0.00023 -0.00207 0.00099
Br9 -0.00043 0.00019 -0.00052
Br10 0.00043 0.00096 -0.00238

Br5 moved by 0.01500 0.00005 0.00002
Li1 0.02144 0.00066 0.00651
Li2 0.00308 0.00529 0.00399
Li3 -0.00005 0.00044 -0.00013
Li4 0.00170 -0.00103 -0.00240
Cr1 -0.00013 0.00072 0.00003
Cr2 -0.00035 0.00016 -0.00017
Cr3 0.00025 0.00027 -0.00099
Cr4 0.00523 -0.00470 0.00538
As1 0.00003 0.00073 -0.00119
As2 -0.00062 0.00122 -0.00014
Br1 -0.00009 -0.00053 -0.00074
Br2 0.00265 -0.00268 0.00428
Br3 0.00006 -0.00148 -0.00003
Br4 0.00309 0.00050 0.00522
Br5 -0.05180 -0.00056 -0.01917
Br6 0.00838 0.00271 0.00067
Br7 0.00040 0.00097 -0.00208
Br8 0.00006 -0.00002 -0.00054
Br9 -0.00020 0.00098 -0.00034
Br10 0.00687 -0.00365 0.00185

Br5 moved by -0.01500 -0.00005 -0.00002
Li1 -0.02295 0.00077 -0.00783
Li2 -0.00300 -0.00496 -0.00448
Li3 -0.00017 0.00035 0.00049
Li4 -0.00231 0.00006 0.00229
Cr1 -0.00006 -0.00154 0.00110
Cr2 0.00010 -0.00153 0.00037
Cr3 0.00031 -0.00029 0.00002
Cr4 -0.00434 0.00521 -0.00635
As1 -0.00081 -0.00030 0.00148
As2 0.00210 -0.00048 0.00166
Br1 -0.00013 0.00127 0.00030
Br2 -0.00229 0.00089 -0.00354
Br3 0.00013 -0.00119 0.00018
Br4 -0.00283 0.00208 -0.00509
Br5 0.05334 -0.00033 0.02092
Br6 -0.00905 -0.00215 -0.00085
Br7 0.00013 0.00019 -0.00085
Br8 0.00013 -0.00007 -0.00075
Br9 -0.00092 0.00046 0.00074
Br10 -0.00738 0.00155 0.00021

Br5 moved by 0.00013 0.01500 0.00003
Li1 0.00161 0.00295 0.00060
Li2 0.00498 0.01021 0.00613
Li3 -0.00007 -0.00071 0.00071
Li4 -0.00044 0.00198 0.00339
Cr1 -0.00118 -0.00068 0.00071
Cr2 -0.00018 -0.00123 0.00000
Cr3 0.00051 -0.00231 -0.00105
Cr4 -0.00680 0.01625 -0.01220
As1 -0.00078 0.00147 -0.00138
As2 0.00313 -0.00162 0.00307
Br1 -0.00016 0.00263 0.00164
Br2 0.00057 -0.00162 0.00072
Br3 -0.00017 -0.00046 0.00117
Br4 -0.00003 0.00065 -0.00089
Br5 -0.00100 -0.04628 0.00061
Br6 0.00104 0.00485 0.00101
Br7 0.00119 0.00195 -0.00396
Br8 0.00022 -0.00036 -0.00091
Br9 -0.00031 0.01029 0.00054
Br10 -0.00211 0.00205 0.00012

Br5 moved by -0.00013 -0.01500 -0.00003
Li1 -0.00130 -0.00151 -0.00125
Li2 -0.00452 -0.00944 -0.00618
Li3 -0.00016 0.00151 -0.00036
Li4 -0.00010 -0.00293 -0.00357
Cr1 0.00098 -0.00013 0.00040
Cr2 -0.00008 -0.00014 0.00019
Cr3 0.00007 0.00227 0.00012
Cr4 0.00811 -0.01639 0.01188
As1 0.00003 -0.00106 0.00169
As2 -0.00168 0.00239 -0.00159
Br1 -0.00007 -0.00187 -0.00206
Br2 -0.00025 -0.00014 -0.00009
Br3 0.00037 -0.00221 -0.00104
Br4 0.00037 0.00192 0.00115
Br5 -0.00009 0.04565 -0.00055
Br6 -0.00177 -0.00444 -0.00119
Br7 -0.00063 -0.00079 0.00101
Br8 -0.00002 0.00028 -0.00038
Br9 -0.00079 -0.00898 -0.00007
Br10 0.00155 -0.00400 0.00190

Br5 moved by 0.00477 0.00346 0.01380
Li1 0.01114 0.00109 0.00518
Li2 0.00566 0.01175 0.00926
Li3 0.00030 0.00007 0.00054
Li4 0.00057 0.00167 0.01209
Cr1 -0.00042 0.00069 -0.00143
Cr2 -0.00173 0.00097 -0.00190
Cr3 0.00022 -0.00051 0.00042
Cr4 0.00551 -0.00731 0.01079
As1 -0.00046 -0.00136 0.00129
As2 -0.00116 0.00176 -0.00157
Br1 -0.00026 0.00249 0.00184
Br2 0.00497 -0.00433 0.00681
Br3 0.00023 0.00133 0.00270
Br4 0.00584 -0.00081 0.00905
Br5 -0.03515 -0.01038 -0.05525
Br6 0.00326 0.00196 -0.00080
Br7 -0.00047 -0.00147 0.00188
Br8 0.00002 0.00032 -0.00006
Br9 -0.00030 0.00296 -0.00084
Br10 0.00224 -0.00089 -0.00003

Br5 moved by -0.00477 -0.00346 -0.01380
Li1 -0.01148 0.00037 -0.00595
Li2 -0.00519 -0.01074 -0.00937
Li3 -0.00053 0.00073 -0.00022
Li4 -0.00104 -0.00278 -0.01348
Cr1 0.00022 -0.00152 0.00256
Cr2 0.00148 -0.00231 0.00210
Cr3 0.00034 0.00048 -0.00132
Cr4 -0.00444 0.00757 -0.01157
As1 -0.00030 0.00176 -0.00098
As2 0.00264 -0.00102 0.00306
Br1 0.00001 -0.00169 -0.00224
Br2 -0.00448 0.00247 -0.00594
Br3 -0.00003 -0.00403 -0.00258
Br4 -0.00568 0.00341 -0.00904
Br5 0.03491 0.00919 0.05721
Br6 -0.00397 -0.00159 0.00058
Br7 0.00103 0.00264 -0.00483
Br8 0.00018 -0.00040 -0.00123
Br9 -0.00083 -0.00152 0.00123
Br10 -0.00284 -0.00101 0.00203

Br6 moved by 0.01500 0.00005 0.00002
Li1 0.00545 -0.01008 -0.00469
Li2 0.01262 0.00109 -0.00654
Li3 0.00152 -0.00172 0.00223
Li4 -0.00051 -0.00060 -0.00018
Cr1 0.00016 -0.00098 0.00068
Cr2 -0.00040 -0.00022 0.00015
Cr3 0.00698 0.00716 0.00753
Cr4 0.00089 0.00043 -0.00065
As1 -0.00207 -0.00110 -0.00098
As2 0.00105 -0.00034 -0.00074
Br1 0.00201 0.00132 0.00218
Br2 -0.00007 0.00017 -0.00055
Br3 0.00008 -0.00141 0.00033
Br4 0.00027 0.00090 0.00001
Br5 0.00865 0.00082 0.00132
Br6 -0.04954 0.00475 0.00088
Br7 0.00159 0.00054 0.00176
Br8 0.00140 0.00067 -0.00285
Br9 0.01034 -0.00015 -0.00086
Br10 -0.00040 -0.00124 0.00098

Br6 moved by -0.01500 -0.00005 -0.00002
Li1 -0.00533 0.01128 0.00391
Li2 -0.01338 -0.00096 0.00658
Li3 -0.00172 0.00256 -0.00191
Li4 -0.00005 -0.00038 -0.00003
Cr1 -0.00036 0.00016 0.00044
Cr2 0.00016 -0.00115 0.00005
Cr3 -0.00636 -0.00692 -0.00824
Cr4 -0.00001 0.00019 -0.00046
As1 0.00130 0.00153 0.00130
As2 0.00043 0.00107 0.00221
Br1 -0.00221 -0.00055 -0.00257
Br2 0.00043 -0.00193 0.00122
Br3 0.00011 -0.00126 -0.00019
Br4 0.00002 0.00169 0.00019
Br5 -0.00880 -0.00187 0.00015
Br6 0.04976 -0.00435 -0.00183
Br7 -0.00106 0.00062 -0.00474
Br8 -0.00122 -0.00075 0.00156
Br9 -0.01152 0.00180 0.00132
Br10 -0.00017 -0.00075 0.00103

Br6 moved by 0.00013 0.01500 0.00003
Li1 -0.01082 0.01985 0.00757
Li2 0.00007 0.00187 0.00037
Li3 -0.00293 0.00835 -0.00649
Li4 0.00014 -0.00097 -0.00121
Cr1 0.00026 0.00043 -0.00029
Cr2 0.00017 -0.00086 0.00026
Cr3 0.00927 0.01692 0.01196
Cr4 0.00055 -0.00237 0.00003
As1 -0.00226 -0.00220 -0.00215
As2 0.00070 0.00229 0.00342
Br1 -0.00016 -0.00043 -0.00053
Br2 0.00008 0.00276 -0.00260
Br3 -0.00002 0.00030 0.00107
Br4 -0.00027 0.00159 0.00242
Br5 0.00241 0.00418 0.00067
Br6 0.00351 -0.06919 -0.01478
Br7 0.00053 -0.00069 -0.00023
Br8 0.00115 0.00032 -0.00197
Br9 -0.00244 0.00374 0.00155
Br10 0.00010 0.01412 0.00094

Br6 moved by -0.00013 -0.01500 -0.00003
Li1 0.01172 -0.01963 -0.00885
Li2 0.00011 -0.00164 -0.00096
Li3 0.00253 -0.00723 0.00640
Li4 -0.00070 -0.00002 0.00100
Cr1 -0.00045 -0.00126 0.00143
Cr2 -0.00041 -0.00050 -0.00008
Cr3 -0.00822 -0.01621 -0.01218
Cr4 0.00037 0.00303 -0.00111
As1 0.00147 0.00259 0.00245
As2 0.00080 -0.00154 -0.00191
Br1 -0.00010 0.00117 0.00004
Br2 0.00025 -0.00457 0.00333
Br3 0.00021 -0.00298 -0.00092
Br4 0.00058 0.00099 -0.00226
Br5 -0.00258 -0.00509 0.00079
Br6 -0.00528 0.06939 0.01483
Br7 0.00004 0.00186 -0.00266
Br8 -0.00096 -0.00041 0.00069
Br9 0.00129 -0.00231 -0.00115
Br10 -0.00065 -0.01566 0.00110

Br6 moved by 0.00477 0.00346 0.01380
Li1 -0.00384 0.00831 0.00301
Li2 -0.00401 0.00014 0.00293
Li3 0.00131 -0.00243 0.00419
Li4 -0.00001 -0.00118 -0.00049
Cr1 0.00026 -0.00144 -0.00162
Cr2 0.00000 0.00067 -0.00100
Cr3 0.01141 0.01758 0.01735
Cr4 0.00033 -0.00049 0.00105
As1 -0.00302 -0.00244 -0.00312
As2 0.00063 0.00414 0.00430
Br1 0.00283 0.00183 0.00354
Br2 -0.00025 -0.00253 0.00164
Br3 0.00059 0.00007 0.00200
Br4 -0.00034 0.00193 0.00274
Br5 0.00396 0.00206 -0.00027
Br6 -0.01405 -0.02847 -0.04352
Br7 0.00342 -0.00058 0.00539
Br8 -0.00220 -0.00044 0.00343
Br9 0.00285 0.00089 -0.00126
Br10 0.00014 0.00239 -0.00030

Br6 moved by -0.00477 -0.00346 -0.01380
Li1 0.00413 -0.00701 -0.00371
Li2 0.00414 0.00010 -0.00353
Li3 -0.00161 0.00351 -0.00403
Li4 -0.00055 0.00020 0.00026
Cr1 -0.00048 0.00060 0.00276
Cr2 -0.00024 -0.00206 0.00120
Cr3 -0.01016 -0.01638 -0.01735
Cr4 0.00055 0.00111 -0.00208
As1 0.00222 0.00283 0.00338
As2 0.00087 -0.00331 -0.00275
Br1 -0.00297 -0.00105 -0.00389
Br2 0.00057 0.00076 -0.00096
Br3 -0.00040 -0.00273 -0.00184
Br4 0.00066 0.00062 -0.00257
Br5 -0.00409 -0.00292 0.00176
Br6 0.01258 0.02751 0.04272
Br7 -0.00299 0.00175 -0.00854
Br8 0.00242 0.00037 -0.00474
Br9 -0.00393 0.00050 0.00163
Br10 -0.00071 -0.00438 0.00229

Br7 moved by 0.01500 0.00005 0.00002
Li1 -0.00010 0.00051 -0.00008
Li2 -0.00016 0.00045 -0.00017
Li3 0.00134 0.00260 0.00200
Li4 0.00342 0.00487 -0.00147
Cr1 0.02598 0.00082 -0.01731
Cr2 0.01177 -0.00711 0.00876
Cr3 -0.00204 0.00072 0.00116
Cr4 -0.00004 -0.00050 -0.00035
As1 -0.00040 0.00057 -0.00208
As2 0.00611 -0.00176 0.00084
Br1 -0.00073 -0.00069 -0.00129
Br2 -0.00003 -0.00274 0.00149
Br3 -0.00004 -0.00065 0.00047
Br4 0.00709 -0.00125 0.00062
Br5 0.00009 0.00049 -0.00037
Br6 0.00096 0.00042 0.00290
Br7 -0.07138 0.00416 0.00680
Br8 0.01721 -0.00070 -0.00180
Br9 0.00110 0.00042 -0.00082
Br10 -0.00013 -0.00064 0.00070

Br7 moved by -0.01500 -0.00005 -0.00002
Li1 0.00027 0.00089 -0.00063
Li2 0.00028 -0.00022 -0.00039
Li3 -0.00155 -0.00171 -0.00161
Li4 -0.00399 -0.00603 0.00129
Cr1 -0.02440 -0.00175 0.01710
Cr2 -0.01218 0.00613 -0.00888
Cr3 0.00261 -0.00073 -0.00207
Cr4 0.00094 0.00112 -0.00072
As1 -0.00036 -0.00022 0.00245
As2 -0.00460 0.00251 0.00053
Br1 0.00047 0.00145 0.00089
Br2 0.00038 0.00099 -0.00084
Br3 0.00023 -0.00208 -0.00031
Br4 -0.00675 0.00370 -0.00044
Br5 -0.00018 -0.00134 0.00182
Br6 -0.00170 -0.00003 -0.00305
Br7 0.07027 -0.00327 -0.00809
Br8 -0.01707 0.00089 0.00044
Br9 -0.00221 0.00100 0.00121
Br10 -0.00045 -0.00129 0.00132

Br7 moved by 0.00013 0.01500 0.00003
Li1 -0.00003 0.00065 0.00042
Li2 0.00096 0.00052 0.00030
Li3 0.00177 0.00408 0.00226
Li4 0.00625 0.01122 -0.00307
Cr1 0.00128 0.00676 0.00176
Cr2 -0.01116 0.02143 -0.01728
Cr3 0.00007 0.00080 -0.00077
Cr4 0.00133 -0.00020 0.00093
As1 0.00022 0.00303 -0.00540
As2 0.00238 0.00009 0.00223
Br1 -0.00266 0.00174 0.00454
Br2 -0.00098 0.00024 -0.00092
Br3 -0.00116 0.01288 -0.00057
Br4 -0.00325 0.00389 0.00019
Br5 0.00033 0.00094 -0.00196
Br6 -0.00040 -0.00107 -0.00102
Br7 0.00414 -0.06874 0.01944
Br8 0.00175 0.00159 -0.00198
Br9 -0.00069 0.00071 0.00019
Br10 -0.00013 -0.00057 0.00071

Br7 moved by -0.00013 -0.01500 -0.00003
Li1 0.00020 0.00077 -0.00114
Li2 -0.00084 -0.00031 -0.00087
Li3 -0.00186 -0.00304 -0.00172
Li4 -0.00727 -0.01300 0.00313
Cr1 -0.00158 -0.00766 -0.00055
Cr2 0.01020 -0.02170 0.01646
Cr3 0.00052 -0.00083 -0.00017
Cr4 -0.00043 0.00084 -0.00202
As1 -0.00101 -0.00261 0.00568
As2 -0.00091 0.00067 -0.00067
Br1 0.00248 -0.00101 -0.00507
Br2 0.00129 -0.00201 0.00156
Br3 0.00132 -0.01523 0.00068
Br4 0.00362 -0.00135 -0.00002
Br5 -0.00044 -0.00181 0.00346
Br6 -0.00037 0.00146 0.00078
Br7 -0.00250 0.06914 -0.02174
Br8 -0.00153 -0.00168 0.00069
Br9 -0.00044 0.00072 0.00023
Br10 -0.00045 -0.00136 0.00131

Br7 moved by 0.00477 0.00346 0.01380
Li1 0.00004 0.00103 -0.00055
Li2 0.00033 0.00017 -0.00124
Li3 0.00073 0.00216 0.00154
Li4 0.00197 0.00286 -0.00134
Cr1 -0.00606 0.00283 0.01343
Cr2 0.00953 -0.01287 0.02041
Cr3 0.00096 -0.00076 -0.00158
Cr4 -0.00015 0.00079 -0.00211
As1 -0.00138 -0.00307 0.00519
As2 0.00118 0.00043 0.00410
Br1 -0.00279 0.00278 0.00503
Br2 0.00107 -0.00334 0.00089
Br3 -0.00045 0.00241 -0.00127
Br4 0.00263 0.00043 -0.00070
Br5 -0.00050 -0.00213 0.00391
Br6 0.00308 0.00106 0.00641
Br7 -0.01454 0.00434 -0.05089
Br8 0.00589 0.00069 -0.00446
Br9 -0.00107 0.00122 0.00159
Br10 -0.00045 -0.00105 0.00167

Br7 moved by -0.00477 -0.00346 -0.01380
Li1 0.00013 0.00038 -0.00016
Li2 -0.00021 0.00005 0.00067
Li3 -0.00082 -0.00108 -0.00103
Li4 -0.00247 -0.00374 0.00119
Cr1 0.00596 -0.00362 -0.01228
Cr2 -0.01008 0.01223 -0.02055
Cr3 -0.00037 0.00072 0.00061
Cr4 0.00104 -0.00016 0.00103
As1 0.00064 0.00356 -0.00494
As2 0.00017 0.00034 -0.00274
Br1 0.00267 -0.00213 -0.00562
Br2 -0.00073 0.00158 -0.00022
Br3 0.00065 -0.00508 0.00141
Br4 -0.00235 0.00216 0.00086
Br5 0.00038 0.00124 -0.00240
Br6 -0.00370 -0.00066 -0.00638
Br7 0.01494 -0.00432 0.04821
Br8 -0.00563 -0.00079 0.00314
Br9 -0.00007 0.00021 -0.00116
Br10 -0.00012 -0.00089 0.00036

Br8 moved by 0.01500 0.00005 0.00002
Li1 0.00022 0.00001 -0.00031
Li2 0.00000 0.00017 0.00014
Li3 0.00365 0.00046 -0.00292
Li4 -0.00019 -0.00063 0.00026
Cr1 0.01530 0.01018 0.00965
Cr2 0.02449 -0.00150 -0.01954
Cr3 -0.00030 0.00102 -0.00002
Cr4 -0.00220 -0.00108 0.00214
As1 0.00639 0.00260 -0.00080
As2 -0.00028 -0.00014 -0.00201
Br1 -0.00067 0.00188 0.00107
Br2 -0.00065 0.00051 -0.00123
Br3 0.00888 -0.00166 0.00091
Br4 0.00035 0.00179 0.00027
Br5 -0.00008 -0.00032 0.00064
Br6 0.00094 0.00123 -0.00332
Br7 0.01741 0.00192 -0.00154
Br8 -0.07527 -0.01598 0.01636
Br9 0.00026 0.00062 0.00074
Br10 0.00178 -0.00108 -0.00050

Br8 moved by -0.01500 -0.00005 -0.00002
Li1 -0.00005 0.00140 -0.00040
Li2 0.00013 0.00007 -0.00070
Li3 -0.00429 0.00038 0.00359
Li4 -0.00036 -0.00036 -0.00049
Cr1 -0.01571 -0.01149 -0.00884
Cr2 -0.02289 0.00025 0.01825
Cr3 0.00087 -0.00105 -0.00091
Cr4 0.00312 0.00171 -0.00321
As1 -0.00714 -0.00219 0.00099
As2 0.00179 0.00098 0.00359
Br1 0.00045 -0.00115 -0.00154
Br2 0.00096 -0.00231 0.00197
Br3 -0.00874 -0.00086 -0.00077
Br4 -0.00004 0.00082 -0.00007
Br5 -0.00001 -0.00055 0.00084
Br6 -0.00167 -0.00087 0.00312
Br7 -0.01686 -0.00106 -0.00148
Br8 0.07418 0.01632 -0.01612
Br9 -0.00138 0.00081 -0.00030
Br10 -0.00235 -0.00086 0.00250

Br8 moved by 0.00013 0.01500 0.00003
Li1 -0.00005 0.00079 -0.00022
Li2 0.00045 0.00014 -0.00042
Li3 -0.00038 -0.00001 0.00075
Li4 -0.00004 -0.00106 -0.00023
Cr1 0.01520 0.02881 0.02284
Cr2 -0.00101 0.00356 0.00041
Cr3 -0.00011 -0.00006 -0.00214
Cr4 0.00090 0.00042 -0.00024
As1 -0.00128 0.00060 -0.00098
As2 -0.00039 0.00296 0.00610
Br1 0.00066 0.00097 0.00098
Br2 0.00182 0.00067 -0.00427
Br3 0.00062 0.00165 -0.00015
Br4 0.00064 0.00935 0.00005
Br5 -0.00003 -0.00075 0.00120
Br6 0.00034 0.00055 -0.00089
Br7 -0.00038 0.00223 -0.00080
Br8 -0.01592 -0.05116 -0.02514
Br9 -0.00049 0.00124 0.00140
Br10 -0.00056 -0.00087 0.00173

Br8 moved by -0.00013 -0.01500 -0.00003
Li1 0.00022 0.00062 -0.00049
Li2 -0.00033 0.00009 -0.00014
Li3 0.00023 0.00075 -0.00046
Li4 -0.00052 0.00006 0.00001
Cr1 -0.01636 -0.03097 -0.02307
Cr2 0.00057 -0.00493 -0.00006
Cr3 0.00068 0.00003 0.00120
Cr4 0.00001 0.00020 -0.00084
As1 0.00052 -0.00018 0.00134
As2 0.00184 -0.00221 -0.00463
Br1 -0.00092 -0.00023 -0.00148
Br2 -0.00145 -0.00244 0.00488
Br3 -0.00040 -0.00429 0.00029
Br4 -0.00039 -0.00688 0.00011
Br5 -0.00007 -0.00011 0.00027
Br6 -0.00109 -0.00018 0.00070
Br7 0.00092 -0.00107 -0.00213
Br8 0.01720 0.05263 0.02521
Br9 -0.00063 0.00018 -0.00100
Br10 -0.00002 -0.00105 0.00029

Br8 moved by 0.00477 0.00346 0.01380
Li1 0.00005 0.00121 -0.00088
Li2 0.00064 0.00025 -0.00086
Li3 -0.00020 0.00078 -0.00116
Li4 -0.00043 -0.00083 -0.00055
Cr1 0.01702 0.02875 0.03333
Cr2 -0.00902 0.00050 0.01344
Cr3 -0.00020 -0.00057 -0.00326
Cr4 0.00188 0.00035 -0.00149
As1 -0.00104 0.00040 0.00303
As2 -0.00077 0.00483 0.00822
Br1 0.00100 0.00296 0.00086
Br2 -0.00133 -0.00277 0.00354
Br3 0.00261 -0.00002 -0.00126
Br4 -0.00027 0.00323 -0.00124
Br5 0.00005 -0.00072 0.00143
Br6 -0.00184 -0.00063 0.00382
Br7 0.00450 0.00024 -0.00447
Br8 -0.01169 -0.03905 -0.05864
Br9 0.00020 0.00200 0.00323
Br10 -0.00114 -0.00093 0.00292

Br8 moved by -0.00477 -0.00346 -0.01380
Li1 0.00012 0.00020 0.00017
Li2 -0.00052 -0.00002 0.00029
Li3 -0.00001 0.00000 0.00146
Li4 -0.00014 -0.00016 0.00034
Cr1 -0.01835 -0.03179 -0.03373
Cr2 0.00881 -0.00184 -0.01320
Cr3 0.00079 0.00054 0.00232
Cr4 -0.00096 0.00026 0.00038
As1 0.00016 -0.00001 -0.00284
As2 0.00228 -0.00421 -0.00687
Br1 -0.00126 -0.00225 -0.00133
Br2 0.00172 0.00104 -0.00289
Br3 -0.00237 -0.00265 0.00137
Br4 0.00058 -0.00061 0.00143
Br5 -0.00014 -0.00015 0.00005
Br6 0.00106 0.00097 -0.00396
Br7 -0.00398 0.00096 0.00154
Br8 0.01293 0.04126 0.05904
Br9 -0.00126 -0.00054 -0.00270
Br10 0.00054 -0.00099 -0.00087

Br9 moved by 0.01500 0.00005 0.00002
Li1 0.00016 0.00083 0.00009
Li2 0.00210 -0.00215 0.00109
Li3 -0.00161 0.00065 0.00123
Li4 -0.00019 -0.00094 -0.00014
Cr1 -0.00232 -0.00165 0.00289
Cr2 -0.00092 0.00015 0.00032
Cr3 0.02307 -0.00088 -0.01853
Cr4 0.01393 0.00884 0.00822
As1 -0.00121 -0.00021 -0.00198
As2 0.00721 0.00260 0.00058
Br1 -0.00100 0.00185 -0.00218
Br2 -0.00030 0.00070 0.00125
Br3 0.00068 -0.00021 -0.00228
Br4 0.00014 0.00134 -0.00006
Br5 0.00031 -0.00017 0.00084
Br6 0.01061 -0.00187 0.00030
Br7 0.00191 0.00044 -0.00254
Br8 0.00092 0.00002 -0.00016
Br9 -0.06878 -0.00995 0.00983
Br10 0.01530 0.00061 0.00121

Br9 moved by -0.01500 -0.00005 -0.00002
Li1 0.00001 0.00058 -0.00080
Li2 -0.00197 0.00228 -0.00159
Li3 0.00141 0.00015 -0.00092
Li4 -0.00037 -0.00005 -0.00008
Cr1 0.00212 0.00084 -0.00176
Cr2 0.00067 -0.00151 -0.00012
Cr3 -0.02430 0.00082 0.01906
Cr4 -0.01287 -0.00780 -0.00901
As1 0.00042 0.00054 0.00220
As2 -0.00577 -0.00183 0.00102
Br1 0.00083 -0.00107 0.00165
Br2 0.00064 -0.00245 -0.00055
Br3 -0.00051 -0.00245 0.00242
Br4 0.00015 0.00125 0.00023
Br5 -0.00041 -0.00071 0.00063
Br6 -0.01126 0.00203 -0.00050
Br7 -0.00139 0.00072 -0.00039
Br8 -0.00072 -0.00012 -0.00117
Br9 0.06916 0.01102 -0.01120
Br10 -0.01584 -0.00224 0.00087

Br9 moved by 0.00013 0.01500 0.00003
Li1 0.00013 -0.00020 -0.00063
Li2 -0.00164 0.00472 -0.00237
Li3 0.00028 0.00070 -0.00024
Li4 -0.00041 -0.00047 -0.00022
Cr1 0.00055 0.00021 0.00107
Cr2 -0.00019 -0.00082 -0.00157
Cr3 -0.00083 0.00623 -0.00111
Cr4 0.01361 0.02491 0.01859
As1 -0.00175 0.00259 0.00498
As2 -0.00053 -0.00031 -0.00053
Br1 0.00267 0.00184 -0.00698
Br2 0.00117 0.00032 0.00127
Br3 0.00074 -0.00096 -0.00074
Br4 0.00022 0.00095 0.00072
Br5 0.00020 0.00926 0.00068
Br6 -0.00127 0.00320 -0.00030
Br7 0.00000 0.00057 -0.00083
Br8 0.00001 0.00049 0.00065
Br9 -0.01202 -0.05420 -0.01407
Br10 -0.00091 0.00099 0.00165

Br9 moved by -0.00013 -0.01500 -0.00003
Li1 0.00004 0.00163 -0.00009
Li2 0.00199 -0.00495 0.00209
Li3 -0.00055 0.00010 0.00062
Li4 -0.00015 -0.00051 0.00001
Cr1 -0.00076 -0.00103 0.00006
Cr2 -0.00006 -0.00054 0.00177
Cr3 0.00159 -0.00626 0.00005
Cr4 -0.01190 -0.02308 -0.01849
As1 0.00099 -0.00216 -0.00464
As2 0.00200 0.00107 0.00197
Br1 -0.00292 -0.00108 0.00661
Br2 -0.00078 -0.00208 -0.00053
Br3 -0.00055 -0.00171 0.00087
Br4 0.00007 0.00163 -0.00054
Br5 -0.00026 -0.01001 0.00081
Br6 0.00051 -0.00284 0.00012
Br7 0.00055 0.00059 -0.00212
Br8 0.00019 -0.00058 -0.00194
Br9 0.00970 0.05473 0.01299
Br10 0.00032 -0.00292 0.00037

Br9 moved by 0.00477 0.00346 0.01380
Li1 -0.00010 0.00031 -0.00104
Li2 0.00298 -0.00498 0.00517
Li3 0.00149 0.00062 -0.00208
Li4 -0.00031 -0.00027 -0.00082
Cr1 0.00080 -0.00055 -0.00008
Cr2 -0.00057 -0.00115 -0.00246
Cr3 -0.00931 0.00031 0.01419
Cr4 0.01706 0.02697 0.03037
As1 -0.00169 0.00405 0.00654
As2 0.00080 0.00027 0.00347
Br1 -0.00245 -0.00213 0.00377
Br2 0.00103 0.00177 0.00036
Br3 -0.00061 -0.00192 0.00387
Br4 0.00028 0.00101 0.00092
Br5 -0.00038 0.00213 -0.00017
Br6 0.00184 0.00152 -0.00141
Br7 -0.00019 0.00051 0.00002
Br8 0.00078 0.00117 0.00228
Br9 -0.01547 -0.02841 -0.06101
Br10 0.00404 -0.00125 -0.00188

Br9 moved by -0.00477 -0.00346 -0.01380
Li1 0.00028 0.00111 0.00032
Li2 -0.00281 0.00507 -0.00574
Li3 -0.00178 0.00018 0.00246
Li4 -0.00025 -0.00072 0.00060
Cr1 -0.00101 -0.00025 0.00125
Cr2 0.00031 -0.00021 0.00267
Cr3 0.00982 -0.00037 -0.01517
Cr4 -0.01517 -0.02442 -0.03011
As1 0.00088 -0.00352 -0.00610
As2 0.00077 0.00051 -0.00189
Br1 0.00217 0.00281 -0.00418
Br2 -0.00064 -0.00350 0.00034
Br3 0.00082 -0.00073 -0.00379
Br4 0.00001 0.00157 -0.00075
Br5 0.00028 -0.00303 0.00165
Br6 -0.00264 -0.00114 0.00125
Br7 0.00076 0.00063 -0.00299
Br8 -0.00064 -0.00130 -0.00369
Br9 0.01349 0.02801 0.05997
Br10 -0.00461 -0.00071 0.00391

Br10 moved by 0.01500 0.00005 0.00002
Li1 0.00334 0.00592 -0.00229
Li2 -0.00007 0.00011 -0.00077
Li3 0.00153 0.00300 0.00272
Li4 -0.00047 -0.00066 0.00013
Cr1 -0.00057 -0.00119 0.00063
Cr2 -0.00295 0.00022 0.00222
Cr3 0.01270 -0.00705 0.00839
Cr4 0.02290 0.00153 -0.01553
As1 0.00492 -0.00194 -0.00022
As2 -0.00011 0.00109 -0.00128
Br1 -0.00056 -0.00106 0.00051
Br2 -0.00062 -0.00213 -0.00074
Br3 0.00140 -0.00088 0.00262
Br4 0.00020 0.00235 -0.00098
Br5 0.00705 -0.00224 0.00151
Br6 -0.00049 0.00065 0.00030
Br7 0.00043 0.00074 -0.00174
Br8 0.00216 -0.00033 -0.00219
Br9 0.01502 -0.00017 -0.00025
Br10 -0.06582 0.00203 0.00695

Br10 moved by -0.01500 -0.00005 -0.00002
Li1 -0.00319 -0.00437 0.00154
Li2 0.00019 0.00013 0.00020
Li3 -0.00176 -0.00226 -0.00241
Li4 -0.00009 -0.00032 -0.00034
Cr1 0.00037 0.00037 0.00050
Cr2 0.00270 -0.00159 -0.00204
Cr3 -0.01198 0.00666 -0.00900
Cr4 -0.02362 -0.00083 0.01574
As1 -0.00573 0.00236 0.00064
As2 0.00157 -0.00028 0.00270
Br1 0.00033 0.00178 -0.00093
Br2 0.00101 0.00034 0.00137
Br3 -0.00122 -0.00181 -0.00252
Br4 0.00008 0.00022 0.00118
Br5 -0.00719 0.00153 -0.00003
Br6 -0.00025 -0.00021 -0.00051
Br7 0.00011 0.00043 -0.00120
Br8 -0.00198 0.00024 0.00092
Br9 -0.01613 0.00131 0.00074
Br10 0.06678 -0.00367 -0.00654

Br10 moved by 0.00013 0.01500 0.00003
Li1 0.00672 0.01325 -0.00482
Li2 -0.00007 -0.00071 -0.00054
Li3 0.00196 0.00565 0.00407
Li4 -0.00044 -0.00058 0.00059
Cr1 0.00034 -0.00114 0.00192
Cr2 -0.00017 0.00023 -0.00047
Cr3 -0.01091 0.02092 -0.01706
Cr4 0.00273 0.00762 0.00001
As1 0.00083 -0.00019 0.00181
As2 0.00183 0.00276 -0.00412
Br1 -0.00102 0.00079 -0.00081
Br2 -0.00225 0.00096 0.00598
Br3 -0.00014 -0.00255 -0.00089
Br4 0.00062 0.00289 -0.00257
Br5 -0.00263 0.00262 0.00094
Br6 -0.00066 0.01490 -0.00004
Br7 0.00059 0.00098 -0.00177
Br8 0.00001 0.00004 -0.00061
Br9 0.00098 0.00265 -0.00107
Br10 0.00169 -0.07108 0.01946

Br10 moved by -0.00013 -0.01500 -0.00003
Li1 -0.00613 -0.01105 0.00376
Li2 0.00019 0.00092 -0.00003
Li3 -0.00231 -0.00511 -0.00402
Li4 -0.00012 -0.00041 -0.00080
Cr1 -0.00054 0.00030 -0.00078
Cr2 -0.00010 -0.00158 0.00068
Cr3 0.01215 -0.02193 0.01710
Cr4 -0.00173 -0.00692 -0.00118
As1 -0.00159 0.00060 -0.00156
As2 -0.00035 -0.00200 0.00564
Br1 0.00084 -0.00005 0.00042
Br2 0.00255 -0.00272 -0.00519
Br3 0.00036 -0.00013 0.00106
Br4 -0.00031 -0.00029 0.00272
Br5 0.00246 -0.00344 0.00053
Br6 -0.00006 -0.01488 -0.00014
Br7 -0.00005 0.00019 -0.00117
Br8 0.00020 -0.00013 -0.00069
Br9 -0.00213 -0.00122 0.00148
Br10 -0.00331 0.06987 -0.01787

Br10 moved by 0.00477 0.00346 0.01380
Li1 0.00164 0.00295 -0.00170
Li2 -0.00021 0.00008 0.00068
Li3 0.00161 0.00379 0.00352
Li4 -0.00028 -0.00022 -0.00034
Cr1 -0.00072 0.00010 -0.00114
Cr2 0.00076 -0.00143 -0.00109
Cr3 0.01075 -0.01330 0.02009
Cr4 -0.00493 0.00349 0.01179
As1 -0.00092 0.00025 0.00265
As2 -0.00005 -0.00246 0.00534
Br1 0.00050 -0.00158 -0.00068
Br2 -0.00272 0.00243 0.00636
Br3 0.00309 -0.00002 0.00547
Br4 -0.00034 -0.00074 0.00341
Br5 0.00238 -0.00116 -0.00005
Br6 -0.00050 0.00367 -0.00122
Br7 0.00011 0.00045 -0.00080
Br8 -0.00065 0.00055 0.00106
Br9 0.00484 0.00152 -0.00333
Br10 -0.01435 0.00162 -0.05003

Br10 moved by -0.00477 -0.00346 -0.01380
Li1 -0.00153 -0.00167 0.00095
Li2 0.00033 0.00015 -0.00124
Li3 -0.00201 -0.00341 -0.00353
Li4 -0.00028 -0.00077 0.00012
Cr1 0.00052 -0.00093 0.00227
Cr2 -0.00103 0.00008 0.00133
Cr3 -0.00987 0.01255 -0.02064
Cr4 0.00574 -0.00289 -0.01284
As1 0.00025 0.00015 -0.00224
As2 0.00149 0.00314 -0.00379
Br1 -0.00071 0.00229 0.00025
Br2 0.00295 -0.00409 -0.00551
Br3 -0.00301 -0.00269 -0.00550
Br4 0.00065 0.00336 -0.00328
Br5 -0.00246 0.00029 0.00154
Br6 -0.00025 -0.00329 0.00103
Br7 0.00043 0.00072 -0.00214
Br8 0.00086 -0.00065 -0.00237
Br9 -0.00602 -0.00008 0.00376
Br10 0.01393 -0.00225 0.05185
```

### The stretched cell

Its vectors, as rows in Å, are:

```
6.5290  0.0294  0.0125
0.0776  8.0364  0.0279
3.2486  2.3890  9.4246
```

It returned this stress in GPa, positive in tension:

```
0.2609  0.0002  0.0006
0.0002  0.2590  0.0004
0.0006  0.0004  0.2620
```

So its pressure is -0.2617 GPa from the relaxed cell's 0.0011, at a volume +1.20% from it. The largest force left on an atom is 1.5 meV/Å. Its displaced cells returned these forces in eV/Å, with the shifts in Å:

```
at rest
Li1 0.00006 0.00074 -0.00036
Li2 0.00019 0.00006 -0.00017
Li3 -0.00017 0.00039 0.00016
Li4 -0.00027 -0.00053 -0.00012
Cr1 -0.00011 -0.00041 0.00057
Cr2 -0.00014 -0.00065 0.00010
Cr3 0.00027 -0.00004 -0.00047
Cr4 0.00045 0.00033 -0.00054
As1 -0.00037 0.00026 0.00017
As2 0.00070 0.00025 0.00070
Br1 -0.00017 0.00029 -0.00019
Br2 0.00012 -0.00071 0.00029
Br3 0.00017 -0.00121 0.00008
Br4 0.00013 0.00119 0.00006
Br5 -0.00004 -0.00039 0.00076
Br6 -0.00037 0.00008 -0.00010
Br7 0.00024 0.00050 -0.00143
Br8 0.00011 0.00003 -0.00062
Br9 -0.00055 0.00068 0.00013
Br10 -0.00025 -0.00087 0.00100

Li1 moved by 0.01500 0.00007 0.00003
Li1 -0.03642 0.00664 0.00166
Li2 0.00206 0.00162 0.00067
Li3 0.00046 0.00028 0.00122
Li4 0.00288 -0.00107 -0.00380
Cr1 0.00012 0.00015 0.00043
Cr2 -0.00021 -0.00096 0.00023
Cr3 -0.00228 0.00010 -0.00263
Cr4 0.00310 -0.00217 0.00095
As1 -0.00092 0.00011 -0.00021
As2 0.00098 -0.00001 0.00125
Br1 0.00022 -0.00018 -0.00007
Br2 -0.00029 -0.00041 -0.00006
Br3 -0.00006 -0.00082 0.00028
Br4 0.00239 0.00033 -0.00018
Br5 0.02102 0.00061 0.00473
Br6 0.00454 -0.00953 -0.00282
Br7 0.00005 0.00039 -0.00140
Br8 0.00024 -0.00010 -0.00067
Br9 -0.00047 0.00074 -0.00010
Br10 0.00259 0.00426 0.00052

Li1 moved by -0.01500 -0.00007 -0.00003
Li1 0.03471 -0.00521 -0.00318
Li2 -0.00167 -0.00148 -0.00100
Li3 -0.00078 0.00050 -0.00088
Li4 -0.00338 0.00000 0.00346
Cr1 -0.00031 -0.00099 0.00071
Cr2 -0.00007 -0.00034 -0.00004
Cr3 0.00280 -0.00020 0.00168
Cr4 -0.00217 0.00278 -0.00201
As1 0.00019 0.00042 0.00056
As2 0.00041 0.00050 0.00016
Br1 -0.00055 0.00075 -0.00032
Br2 0.00054 -0.00101 0.00064
Br3 0.00040 -0.00159 -0.00011
Br4 -0.00212 0.00209 0.00049
Br5 -0.01944 -0.00141 -0.00272
Br6 -0.00523 0.00991 0.00270
Br7 0.00044 0.00059 -0.00146
Br8 -0.00001 0.00016 -0.00057
Br9 -0.00064 0.00062 0.00037
Br10 -0.00308 -0.00613 0.00153

Li1 moved by 0.00014 0.01500 0.00005
Li1 0.00646 -0.03502 -0.00936
Li2 -0.00144 -0.00033 0.00090
Li3 -0.00034 0.00330 -0.00019
Li4 -0.00073 -0.00170 0.00016
Cr1 0.00065 -0.00099 -0.00009
Cr2 0.00090 -0.00045 -0.00052
Cr3 0.00008 0.00450 -0.00023
Cr4 0.00340 -0.00088 -0.00215
As1 -0.00119 0.00069 0.00079
As2 0.00075 0.00000 0.00088
Br1 -0.00015 -0.00026 -0.00036
Br2 0.00011 -0.00032 0.00054
Br3 0.00000 -0.00182 -0.00056
Br4 -0.00091 0.00423 0.00445
Br5 -0.00020 0.00204 0.00062
Br6 -0.00999 0.01818 0.00620
Br7 0.00007 0.00044 -0.00098
Br8 -0.00056 0.00011 0.00015
Br9 -0.00042 -0.00029 -0.00014
Br10 0.00352 0.00852 -0.00009

Li1 moved by -0.00014 -0.01500 -0.00005
Li1 -0.00506 0.03600 0.00766
Li2 0.00180 0.00044 -0.00124
Li3 0.00000 -0.00252 0.00051
Li4 0.00018 0.00065 -0.00039
Cr1 -0.00087 0.00014 0.00123
Cr2 -0.00117 -0.00085 0.00072
Cr3 0.00044 -0.00460 -0.00070
Cr4 -0.00252 0.00156 0.00108
As1 0.00046 -0.00017 -0.00044
As2 0.00064 0.00049 0.00051
Br1 -0.00019 0.00084 -0.00002
Br2 0.00014 -0.00111 0.00006
Br3 0.00035 -0.00061 0.00072
Br4 0.00116 -0.00178 -0.00422
Br5 -0.00006 -0.00282 0.00087
Br6 0.00857 -0.01684 -0.00586
Br7 0.00042 0.00056 -0.00189
Br8 0.00079 -0.00005 -0.00137
Br9 -0.00068 0.00164 0.00040
Br10 -0.00439 -0.01101 0.00238

Li1 moved by 0.00475 0.00350 0.01379
Li1 -0.00781 -0.01331 -0.03461
Li2 0.00001 0.00095 0.00153
Li3 -0.00033 0.00117 -0.00197
Li4 -0.00273 -0.00061 -0.00208
Cr1 0.00140 -0.00309 0.00377
Cr2 0.00010 -0.00105 0.00157
Cr3 -0.00020 0.00091 0.00139
Cr4 0.00123 -0.00142 0.00141
As1 0.00027 -0.00016 0.00091
As2 0.00117 0.00003 0.00119
Br1 -0.00038 -0.00003 -0.00080
Br2 -0.00007 0.00002 -0.00030
Br3 0.00025 -0.00232 -0.00012
Br4 -0.00146 0.00831 0.02288
Br5 0.01238 0.00117 0.00495
Br6 -0.00445 0.00772 0.00317
Br7 0.00037 0.00120 -0.00181
Br8 0.00006 0.00015 -0.00102
Br9 -0.00009 0.00023 -0.00073
Br10 0.00029 0.00011 0.00069

Li1 moved by -0.00475 -0.00350 -0.01379
Li1 0.00724 0.01485 0.03573
Li2 0.00038 -0.00083 -0.00188
Li3 0.00001 -0.00039 0.00231
Li4 0.00219 -0.00044 0.00185
Cr1 -0.00161 0.00227 -0.00266
Cr2 -0.00038 -0.00025 -0.00138
Cr3 0.00071 -0.00099 -0.00237
Cr4 -0.00031 0.00206 -0.00251
As1 -0.00101 0.00069 -0.00056
As2 0.00021 0.00046 0.00020
Br1 0.00004 0.00060 0.00042
Br2 0.00033 -0.00144 0.00089
Br3 0.00009 -0.00009 0.00029
Br4 0.00196 -0.00616 -0.02453
Br5 -0.01198 -0.00199 -0.00341
Br6 0.00362 -0.00744 -0.00342
Br7 0.00012 -0.00021 -0.00105
Br8 0.00017 -0.00010 -0.00021
Br9 -0.00101 0.00113 0.00101
Br10 -0.00075 -0.00176 0.00129

Li2 moved by 0.01500 0.00007 0.00003
Li1 0.00195 -0.00090 -0.00079
Li2 -0.02624 -0.00301 0.00764
Li3 -0.00124 0.00173 -0.00101
Li4 -0.00028 -0.00069 0.00079
Cr1 -0.00239 -0.00221 -0.00082
Cr2 0.00188 -0.00134 0.00080
Cr3 0.00592 -0.00071 0.00162
Cr4 -0.00151 0.00012 -0.00311
As1 -0.00060 0.00016 0.00068
As2 0.00040 0.00068 0.00102
Br1 0.00554 0.00258 -0.00470
Br2 -0.00040 0.00057 0.00035
Br3 0.00006 -0.00224 -0.00072
Br4 -0.00009 0.00136 0.00037
Br5 0.00299 0.00417 0.00420
Br6 0.01280 0.00008 -0.00867
Br7 0.00005 0.00136 -0.00127
Br8 0.00004 0.00041 -0.00007
Br9 0.00148 -0.00109 0.00291
Br10 -0.00035 -0.00105 0.00078

Li2 moved by -0.01500 -0.00007 -0.00003
Li1 -0.00181 0.00237 0.00006
Li2 0.02596 0.00295 -0.00764
Li3 0.00090 -0.00094 0.00133
Li4 -0.00026 -0.00037 -0.00103
Cr1 0.00219 0.00139 0.00195
Cr2 -0.00214 0.00004 -0.00061
Cr3 -0.00539 0.00067 -0.00256
Cr4 0.00240 0.00054 0.00202
As1 -0.00013 0.00037 -0.00033
As2 0.00098 -0.00018 0.00037
Br1 -0.00620 -0.00194 0.00466
Br2 0.00065 -0.00199 0.00025
Br3 0.00028 -0.00019 0.00088
Br4 0.00036 0.00101 -0.00027
Br5 -0.00304 -0.00502 -0.00273
Br6 -0.01261 0.00017 0.00785
Br7 0.00045 -0.00037 -0.00160
Br8 0.00018 -0.00035 -0.00117
Br9 -0.00258 0.00250 -0.00266
Br10 -0.00016 -0.00070 0.00122

Li2 moved by 0.00014 0.01500 0.00005
Li1 0.00163 0.00033 0.00018
Li2 -0.00258 -0.02231 -0.00470
Li3 0.00068 0.00043 -0.00048
Li4 -0.00071 -0.00033 0.00196
Cr1 -0.00106 -0.00069 0.00189
Cr2 -0.00153 0.00102 -0.00167
Cr3 -0.00248 0.00023 0.00051
Cr4 0.00161 0.00741 -0.00009
As1 -0.00074 0.00041 0.00035
As2 0.00186 0.00165 0.00109
Br1 -0.00060 0.00095 0.00013
Br2 0.00124 -0.00430 0.00157
Br3 -0.00005 -0.00252 -0.00058
Br4 -0.00045 0.00140 -0.00074
Br5 0.00468 0.00925 0.00825
Br6 0.00077 0.00205 -0.00090
Br7 0.00057 0.00090 -0.00161
Br8 0.00016 0.00004 -0.00051
Br9 -0.00274 0.00579 -0.00581
Br10 -0.00024 -0.00174 0.00118

Li2 moved by -0.00014 -0.01500 -0.00005
Li1 -0.00152 0.00116 -0.00089
Li2 0.00360 0.02262 0.00518
Li3 -0.00101 0.00034 0.00081
Li4 0.00018 -0.00073 -0.00221
Cr1 0.00083 -0.00015 -0.00077
Cr2 0.00126 -0.00234 0.00189
Cr3 0.00301 -0.00036 -0.00145
Cr4 -0.00072 -0.00678 -0.00100
As1 0.00000 0.00012 -0.00001
As2 -0.00046 -0.00113 0.00032
Br1 0.00032 -0.00036 -0.00057
Br2 -0.00098 0.00287 -0.00096
Br3 0.00038 0.00009 0.00073
Br4 0.00073 0.00097 0.00085
Br5 -0.00510 -0.01064 -0.00727
Br6 -0.00163 -0.00190 0.00074
Br7 -0.00008 0.00010 -0.00126
Br8 0.00007 0.00002 -0.00073
Br9 0.00141 -0.00394 0.00578
Br10 -0.00027 0.00000 0.00082

Li2 moved by 0.00475 0.00350 0.01379
Li1 0.00177 0.00111 0.00083
Li2 -0.00143 -0.01028 -0.01704
Li3 -0.00067 -0.00021 0.00153
Li4 -0.00052 -0.00034 0.00249
Cr1 -0.00087 0.00039 0.00288
Cr2 0.00091 -0.00164 0.00188
Cr3 0.00207 0.00022 -0.00517
Cr4 -0.00157 0.00156 -0.00613
As1 -0.00134 0.00003 0.00048
As2 0.00076 0.00152 0.00094
Br1 -0.00348 -0.00051 0.00452
Br2 0.00021 0.00054 0.00033
Br3 -0.00020 -0.00243 -0.00154
Br4 -0.00033 0.00123 -0.00120
Br5 0.00546 0.00833 0.00976
Br6 -0.00165 0.00115 0.00196
Br7 0.00037 0.00135 -0.00256
Br8 0.00046 0.00001 -0.00110
Br9 0.00076 -0.00069 0.00502
Br10 -0.00069 -0.00136 0.00212

Li2 moved by -0.00475 -0.00350 -0.01379
Li1 -0.00166 0.00039 -0.00154
Li2 0.00231 0.01109 0.01697
Li3 0.00035 0.00099 -0.00119
Li4 -0.00002 -0.00073 -0.00274
Cr1 0.00063 -0.00122 -0.00174
Cr2 -0.00120 0.00034 -0.00168
Cr3 -0.00150 -0.00033 0.00420
Cr4 0.00248 -0.00092 0.00504
As1 0.00059 0.00050 -0.00013
As2 0.00066 -0.00097 0.00049
Br1 0.00301 0.00111 -0.00483
Br2 0.00007 -0.00199 0.00028
Br3 0.00054 -0.00001 0.00168
Br4 0.00060 0.00114 0.00130
Br5 -0.00585 -0.00985 -0.00867
Br6 0.00084 -0.00099 -0.00212
Br7 0.00011 -0.00035 -0.00030
Br8 -0.00022 0.00005 -0.00014
Br9 -0.00189 0.00211 -0.00475
Br10 0.00017 -0.00038 -0.00012

Li3 moved by 0.01500 0.00007 0.00003
Li1 0.00067 0.00058 -0.00071
Li2 -0.00088 0.00091 -0.00057
Li3 -0.01499 0.00805 -0.00746
Li4 0.00085 -0.00100 -0.00090
Cr1 -0.00311 -0.00231 -0.00034
Cr2 0.00555 0.00050 0.00113
Cr3 0.00400 0.00014 0.00014
Cr4 -0.00147 -0.00076 -0.00138
As1 -0.00122 0.00011 0.00061
As2 0.00058 0.00011 0.00118
Br1 0.00007 0.00051 -0.00011
Br2 0.00021 -0.00061 0.00007
Br3 0.00378 -0.00856 0.00558
Br4 0.00001 0.00137 0.00043
Br5 0.00001 -0.00035 0.00119
Br6 0.00127 -0.00219 0.00124
Br7 0.00151 0.00179 -0.00197
Br8 0.00405 -0.00032 -0.00205
Br9 -0.00225 0.00110 0.00235
Br10 0.00136 0.00091 0.00157

Li3 moved by -0.01500 -0.00007 -0.00003
Li1 -0.00057 0.00091 0.00001
Li2 0.00126 -0.00080 0.00024
Li3 0.01434 -0.00735 0.00831
Li4 -0.00138 -0.00006 0.00064
Cr1 0.00287 0.00147 0.00148
Cr2 -0.00581 -0.00181 -0.00093
Cr3 -0.00352 -0.00023 -0.00108
Cr4 0.00240 0.00143 0.00031
As1 0.00048 0.00042 -0.00026
As2 0.00082 0.00038 0.00021
Br1 -0.00039 0.00008 -0.00028
Br2 0.00003 -0.00081 0.00052
Br3 -0.00345 0.00632 -0.00562
Br4 0.00026 0.00100 -0.00032
Br5 -0.00010 -0.00042 0.00033
Br6 -0.00204 0.00236 -0.00144
Br7 -0.00105 -0.00084 -0.00094
Br8 -0.00343 0.00032 0.00048
Br9 0.00114 0.00025 -0.00209
Br10 -0.00187 -0.00264 0.00045

Li3 moved by 0.00014 0.01500 0.00005
Li1 -0.00005 0.00365 -0.00021
Li2 0.00151 0.00010 -0.00128
Li3 0.00758 -0.02243 0.00794
Li4 -0.00025 0.00230 -0.00017
Cr1 -0.00290 0.00026 0.00251
Cr2 -0.00159 -0.00462 0.00069
Cr3 -0.00032 -0.00380 -0.00026
Cr4 -0.00250 0.00037 0.00120
As1 0.00041 -0.00009 -0.00038
As2 0.00103 0.00011 0.00045
Br1 0.00002 0.00071 -0.00044
Br2 0.00030 -0.00060 -0.00005
Br3 -0.00542 0.01062 -0.00746
Br4 0.00045 0.00000 0.00020
Br5 0.00000 -0.00152 0.00066
Br6 -0.00204 0.00693 -0.00358
Br7 0.00186 0.00316 -0.00203
Br8 0.00017 -0.00020 -0.00010
Br9 -0.00031 0.00106 0.00022
Br10 0.00207 0.00399 0.00208

Li3 moved by -0.00014 -0.01500 -0.00005
Li1 0.00017 -0.00216 -0.00048
Li2 -0.00114 0.00002 0.00095
Li3 -0.00766 0.02310 -0.00763
Li4 -0.00028 -0.00336 -0.00009
Cr1 0.00270 -0.00108 -0.00140
Cr2 0.00130 0.00332 -0.00047
Cr3 0.00088 0.00371 -0.00070
Cr4 0.00338 0.00028 -0.00227
As1 -0.00114 0.00062 0.00073
As2 0.00035 0.00038 0.00094
Br1 -0.00035 -0.00014 0.00005
Br2 -0.00005 -0.00082 0.00064
Br3 0.00542 -0.01269 0.00717
Br4 -0.00019 0.00237 -0.00008
Br5 -0.00009 0.00075 0.00085
Br6 0.00143 -0.00704 0.00370
Br7 -0.00148 -0.00237 -0.00097
Br8 0.00002 0.00029 -0.00112
Br9 -0.00079 0.00029 0.00005
Br10 -0.00248 -0.00550 0.00013

Li3 moved by 0.00475 0.00350 0.01379
Li1 0.00121 0.00105 -0.00283
Li2 -0.00092 -0.00025 0.00132
Li3 -0.01021 0.00468 -0.02565
Li4 0.00083 -0.00038 -0.00236
Cr1 -0.00301 0.00096 0.00416
Cr2 0.00115 -0.00153 0.00616
Cr3 0.00158 -0.00091 0.00512
Cr4 -0.00297 0.00098 0.00298
As1 0.00129 0.00050 0.00056
As2 0.00209 0.00032 0.00088
Br1 -0.00041 0.00018 -0.00113
Br2 -0.00025 -0.00036 -0.00084
Br3 0.00522 -0.00965 0.00764
Br4 -0.00038 0.00123 0.00074
Br5 -0.00028 -0.00014 0.00124
Br6 0.00134 -0.00429 0.00397
Br7 0.00228 0.00264 -0.00187
Br8 -0.00150 0.00046 -0.00131
Br9 0.00008 0.00047 -0.00164
Br10 0.00289 0.00402 0.00286

Li3 moved by -0.00475 -0.00350 -0.01379
Li1 -0.00108 0.00045 0.00211
Li2 0.00129 0.00037 -0.00166
Li3 0.00995 -0.00420 0.02580
Li4 -0.00137 -0.00069 0.00211
Cr1 0.00282 -0.00180 -0.00304
Cr2 -0.00148 0.00024 -0.00598
Cr3 -0.00101 0.00082 -0.00603
Cr4 0.00385 -0.00033 -0.00403
As1 -0.00202 0.00003 -0.00022
As2 -0.00071 0.00018 0.00051
Br1 0.00008 0.00040 0.00075
Br2 0.00050 -0.00106 0.00142
Br3 -0.00506 0.00757 -0.00767
Br4 0.00065 0.00114 -0.00063
Br5 0.00019 -0.00064 0.00028
Br6 -0.00203 0.00426 -0.00403
Br7 -0.00192 -0.00186 -0.00115
Br8 0.00178 -0.00040 0.00008
Br9 -0.00119 0.00089 0.00191
Br10 -0.00325 -0.00539 -0.00053

Li4 moved by 0.01500 0.00007 0.00003
Li1 0.00318 0.00027 -0.00396
Li2 0.00018 -0.00038 -0.00032
Li3 0.00094 0.00040 0.00096
Li4 -0.04374 0.00687 0.00087
Cr1 0.00285 -0.00308 0.00233
Cr2 -0.00293 -0.00037 -0.00221
Cr3 0.00017 -0.00025 -0.00047
Cr4 0.00059 0.00076 -0.00070
As1 0.00009 -0.00016 0.00055
As2 0.00000 0.00007 0.00044
Br1 -0.00040 0.00049 -0.00040
Br2 0.00042 -0.00112 0.00069
Br3 0.00712 -0.01361 -0.00262
Br4 0.02741 0.00431 0.00500
Br5 0.00204 -0.00054 0.00099
Br6 -0.00061 0.00048 0.00014
Br7 0.00343 0.00603 -0.00163
Br8 0.00020 0.00028 -0.00085
Br9 -0.00047 0.00055 0.00011
Br10 -0.00045 -0.00102 0.00109

Li4 moved by -0.01500 -0.00007 -0.00003
Li1 -0.00308 0.00123 0.00332
Li2 0.00019 0.00049 -0.00002
Li3 -0.00128 0.00038 -0.00065
Li4 0.04551 -0.00782 -0.00035
Cr1 -0.00310 0.00229 -0.00122
Cr2 0.00268 -0.00092 0.00242
Cr3 0.00038 0.00016 -0.00047
Cr4 0.00029 -0.00010 -0.00038
As1 -0.00084 0.00070 -0.00021
As2 0.00139 0.00042 0.00096
Br1 0.00007 0.00009 0.00001
Br2 -0.00017 -0.00030 -0.00010
Br3 -0.00686 0.01090 0.00269
Br4 -0.02931 -0.00194 -0.00542
Br5 -0.00213 -0.00025 0.00041
Br6 -0.00013 -0.00032 -0.00036
Br7 -0.00294 -0.00488 -0.00129
Br8 0.00003 -0.00023 -0.00039
Br9 -0.00063 0.00081 0.00016
Br10 -0.00005 -0.00072 0.00090

Li4 moved by 0.00014 0.01500 0.00005
Li1 -0.00045 -0.00044 -0.00001
Li2 0.00003 0.00026 0.00005
Li3 -0.00064 0.00322 -0.00023
Li4 0.00608 -0.03841 -0.00631
Cr1 0.00264 -0.00174 -0.00110
Cr2 -0.00009 0.00445 0.00049
Cr3 0.00106 0.00013 -0.00096
Cr4 0.00120 -0.00008 -0.00094
As1 -0.00034 0.00035 0.00061
As2 -0.00006 0.00076 0.00120
Br1 -0.00020 0.00034 0.00021
Br2 0.00017 -0.00124 0.00036
Br3 -0.01234 0.01794 0.00633
Br4 0.00082 0.00295 -0.00043
Br5 -0.00054 0.00216 0.00241
Br6 -0.00049 -0.00039 -0.00068
Br7 0.00459 0.01057 -0.00208
Br8 -0.00002 -0.00056 -0.00082
Br9 -0.00099 0.00068 0.00052
Br10 -0.00041 -0.00095 0.00140

Li4 moved by -0.00014 -0.01500 -0.00005
Li1 0.00058 0.00191 -0.00071
Li2 0.00034 -0.00015 -0.00039
Li3 0.00031 -0.00245 0.00055
Li4 -0.00812 0.03805 0.00692
Cr1 -0.00283 0.00088 0.00222
Cr2 -0.00016 -0.00574 -0.00031
Cr3 -0.00053 -0.00022 0.00002
Cr4 -0.00030 0.00075 -0.00014
As1 -0.00040 0.00018 -0.00026
As2 0.00144 -0.00026 0.00019
Br1 -0.00013 0.00024 -0.00060
Br2 0.00009 -0.00019 0.00023
Br3 0.01350 -0.02174 -0.00672
Br4 -0.00032 -0.00056 0.00058
Br5 0.00047 -0.00296 -0.00096
Br6 -0.00026 0.00057 0.00047
Br7 -0.00371 -0.00883 -0.00102
Br8 0.00025 0.00062 -0.00040
Br9 -0.00010 0.00068 -0.00026
Br10 -0.00010 -0.00080 0.00060

Li4 moved by 0.00475 0.00350 0.01379
Li1 -0.00241 0.00060 -0.00232
Li2 0.00097 0.00187 0.00169
Li3 -0.00064 0.00103 -0.00166
Li4 -0.01172 -0.01310 -0.02365
Cr1 0.00110 -0.00211 0.00228
Cr2 -0.00077 0.00045 0.00180
Cr3 0.00036 -0.00029 0.00086
Cr4 0.00183 -0.00218 0.00231
As1 0.00018 0.00016 0.00067
As2 0.00115 -0.00020 0.00145
Br1 -0.00005 0.00023 -0.00079
Br2 -0.00043 -0.00050 -0.00032
Br3 -0.00397 0.00632 0.00334
Br4 0.01553 0.00314 0.00502
Br5 -0.00150 0.00302 0.01238
Br6 -0.00056 -0.00092 -0.00025
Br7 0.00129 0.00230 -0.00172
Br8 0.00045 -0.00014 -0.00127
Br9 -0.00064 0.00056 -0.00045
Br10 -0.00015 -0.00027 0.00063

Li4 moved by -0.00475 -0.00350 -0.01379
Li1 0.00253 0.00088 0.00158
Li2 -0.00060 -0.00175 -0.00202
Li3 0.00030 -0.00025 0.00197
Li4 0.01180 0.01200 0.02214
Cr1 -0.00134 0.00129 -0.00112
Cr2 0.00052 -0.00176 -0.00156
Cr3 0.00018 0.00020 -0.00179
Cr4 -0.00093 0.00281 -0.00337
As1 -0.00091 0.00036 -0.00032
As2 0.00025 0.00069 -0.00005
Br1 -0.00029 0.00034 0.00040
Br2 0.00068 -0.00091 0.00090
Br3 0.00436 -0.00879 -0.00310
Br4 -0.01577 -0.00071 -0.00487
Br5 0.00131 -0.00365 -0.00976
Br6 -0.00019 0.00108 0.00003
Br7 -0.00084 -0.00139 -0.00116
Br8 -0.00022 0.00019 0.00003
Br9 -0.00046 0.00080 0.00071
Br10 -0.00036 -0.00146 0.00136

Cr1 moved by 0.01500 0.00007 0.00003
Li1 0.00027 0.00149 0.00101
Li2 -0.00211 -0.00086 0.00004
Li3 -0.00315 -0.00236 -0.00126
Li4 0.00268 0.00216 -0.00050
Cr1 -0.11311 -0.01687 0.00818
Cr2 0.01023 -0.00463 0.00557
Cr3 0.00601 -0.00336 0.00122
Cr4 -0.00199 0.00156 -0.00167
As1 0.00774 -0.00418 0.00222
As2 0.03744 0.00503 -0.02265
Br1 0.01507 0.01346 0.00551
Br2 0.00043 -0.00066 0.00033
Br3 0.00031 -0.00099 -0.00030
Br4 0.00489 -0.00755 0.00552
Br5 -0.00009 -0.00146 0.00074
Br6 -0.00011 0.00046 0.00014
Br7 0.02337 0.00205 -0.01556
Br8 0.01553 0.01578 0.00942
Br9 -0.00268 0.00140 0.00162
Br10 -0.00072 -0.00046 0.00042

Cr1 moved by -0.01500 -0.00007 -0.00003
Li1 -0.00015 -0.00001 -0.00173
Li2 0.00249 0.00099 -0.00039
Li3 0.00283 0.00316 0.00159
Li4 -0.00323 -0.00324 0.00027
Cr1 0.11341 0.01520 -0.00646
Cr2 -0.01048 0.00350 -0.00535
Cr3 -0.00550 0.00331 -0.00219
Cr4 0.00289 -0.00093 0.00056
As1 -0.00894 0.00503 -0.00213
As2 -0.03404 -0.00436 0.02242
Br1 -0.01568 -0.01334 -0.00626
Br2 -0.00016 -0.00074 0.00024
Br3 0.00006 -0.00140 0.00048
Br4 -0.00474 0.00984 -0.00532
Br5 0.00000 0.00071 0.00079
Br6 -0.00065 -0.00028 -0.00034
Br7 -0.02473 -0.00087 0.01397
Br8 -0.01522 -0.01522 -0.01033
Br9 0.00166 -0.00004 -0.00140
Br10 0.00021 -0.00129 0.00160

Cr1 moved by 0.00014 0.01500 0.00005
Li1 0.00063 0.00018 -0.00330
Li2 -0.00164 -0.00020 0.00141
Li3 -0.00210 0.00105 0.00215
Li4 -0.00291 -0.00179 -0.00072
Cr1 -0.01672 -0.10539 -0.01267
Cr2 0.00583 0.00492 -0.00367
Cr3 0.00404 -0.00578 0.00056
Cr4 0.00169 0.00339 -0.00559
As1 -0.00773 0.01389 -0.00654
As2 0.00070 0.00529 0.00266
Br1 0.01259 0.02811 0.01343
Br2 0.00017 -0.00213 0.00141
Br3 0.00045 -0.00407 -0.00040
Br4 -0.00554 0.02420 -0.01269
Br5 0.00107 -0.00069 0.00165
Br6 -0.00092 0.00095 -0.00124
Br7 0.00183 0.00785 -0.00043
Br8 0.01134 0.03041 0.02171
Br9 -0.00174 0.00139 0.00026
Br10 -0.00104 -0.00158 0.00200

Cr1 moved by -0.00014 -0.01500 -0.00005
Li1 -0.00052 0.00130 0.00259
Li2 0.00202 0.00033 -0.00175
Li3 0.00176 -0.00028 -0.00181
Li4 0.00238 0.00074 0.00047
Cr1 0.01649 0.10442 0.01313
Cr2 -0.00610 -0.00626 0.00392
Cr3 -0.00346 0.00570 -0.00147
Cr4 -0.00077 -0.00275 0.00442
As1 0.00639 -0.01256 0.00622
As2 0.00043 -0.00484 -0.00109
Br1 -0.01376 -0.02852 -0.01493
Br2 0.00009 0.00075 -0.00083
Br3 -0.00009 0.00166 0.00054
Br4 0.00636 -0.02293 0.01386
Br5 -0.00116 -0.00009 -0.00012
Br6 0.00017 -0.00078 0.00103
Br7 -0.00129 -0.00678 -0.00252
Br8 -0.01014 -0.02893 -0.02161
Br9 0.00068 -0.00002 -0.00002
Br10 0.00052 -0.00017 0.00000

Cr1 moved by 0.00475 0.00350 0.01379
Li1 0.00013 0.00023 0.00280
Li2 -0.00224 0.00093 0.00269
Li3 -0.00241 0.00147 0.00361
Li4 0.00168 -0.00152 0.00115
Cr1 -0.03254 -0.04152 -0.10581
Cr2 0.00926 0.00208 -0.00726
Cr3 0.00499 -0.00238 0.00711
Cr4 -0.00084 -0.00290 0.00215
As1 0.00271 -0.00638 0.00790
As2 -0.00951 0.00029 0.01305
Br1 0.01414 0.02478 0.01861
Br2 0.00040 -0.00141 0.00092
Br3 0.00002 -0.00092 0.00121
Br4 0.00548 -0.01092 0.01195
Br5 -0.00027 -0.00068 -0.00095
Br6 -0.00031 -0.00040 -0.00238
Br7 -0.00696 0.00373 0.01178
Br8 0.01618 0.03366 0.03336
Br9 0.00063 0.00152 -0.00090
Br10 -0.00052 0.00033 -0.00099

Cr1 moved by -0.00475 -0.00350 -0.01379
Li1 -0.00001 0.00124 -0.00352
Li2 0.00261 -0.00081 -0.00305
Li3 0.00206 -0.00068 -0.00327
Li4 -0.00222 0.00046 -0.00139
Cr1 0.03255 0.04030 0.10707
Cr2 -0.00957 -0.00342 0.00755
Cr3 -0.00452 0.00231 -0.00813
Cr4 0.00178 0.00362 -0.00325
As1 -0.00374 0.00732 -0.00790
As2 0.01097 0.00018 -0.01160
Br1 -0.01565 -0.02609 -0.02049
Br2 -0.00015 0.00000 -0.00034
Br3 0.00033 -0.00151 -0.00107
Br4 -0.00506 0.01280 -0.01160
Br5 0.00019 -0.00012 0.00249
Br6 -0.00044 0.00057 0.00215
Br7 0.00727 -0.00268 -0.01464
Br8 -0.01475 -0.03127 -0.03313
Br9 -0.00169 -0.00016 0.00112
Br10 0.00002 -0.00209 0.00302

Cr2 moved by 0.01500 0.00007 0.00003
Li1 -0.00002 0.00177 -0.00033
Li2 0.00219 -0.00138 0.00064
Li3 0.00552 -0.00112 0.00001
Li4 -0.00306 -0.00044 0.00012
Cr1 0.01019 0.00536 0.00579
Cr2 -0.11635 0.00455 -0.00215
Cr3 -0.00212 -0.00161 -0.00174
Cr4 0.00643 0.00354 0.00106
As1 0.03344 -0.00397 -0.02099
As2 0.01181 0.00796 0.00585
Br1 -0.00033 0.00018 -0.00019
Br2 0.01329 -0.01459 0.00911
Br3 0.01016 0.01040 0.01018
Br4 0.00023 0.00079 -0.00034
Br5 -0.00028 -0.00049 -0.00083
Br6 -0.00067 0.00038 0.00013
Br7 0.01205 -0.01003 0.00749
Br8 0.02181 -0.00106 -0.01662
Br9 -0.00129 0.00064 -0.00004
Br10 -0.00297 -0.00091 0.00288

Cr2 moved by -0.01500 -0.00007 -0.00003
Li1 0.00013 -0.00030 -0.00039
Li2 -0.00184 0.00146 -0.00098
Li3 -0.00587 0.00191 0.00030
Li4 0.00255 -0.00061 -0.00038
Cr1 -0.01043 -0.00637 -0.00461
Cr2 0.11642 -0.00521 0.00258
Cr3 0.00265 0.00157 0.00078
Cr4 -0.00557 -0.00293 -0.00219
As1 -0.03215 0.00431 0.01981
As2 -0.01081 -0.00779 -0.00473
Br1 0.00003 0.00039 -0.00020
Br2 -0.01328 0.01364 -0.00894
Br3 -0.00984 -0.01250 -0.00973
Br4 0.00006 0.00157 0.00047
Br5 0.00019 -0.00030 0.00236
Br6 -0.00008 -0.00022 -0.00031
Br7 -0.01143 0.01057 -0.01002
Br8 -0.02345 0.00092 0.01680
Br9 0.00018 0.00072 0.00032
Br10 0.00255 -0.00084 -0.00095

Cr2 moved by 0.00014 0.01500 0.00005
Li1 -0.00025 0.00095 -0.00073
Li2 -0.00049 0.00171 -0.00143
Li3 0.00108 -0.00361 -0.00019
Li4 -0.00002 0.00457 -0.00027
Cr1 -0.00410 0.00526 0.00359
Cr2 0.00415 -0.10538 0.00470
Cr3 -0.00115 0.00217 0.00425
Cr4 -0.00354 -0.00593 -0.00079
As1 0.00030 0.00486 -0.00182
As2 0.00974 0.01873 0.00988
Br1 0.00013 -0.00072 -0.00135
Br2 -0.01422 0.02907 -0.01836
Br3 0.01171 0.02456 0.01659
Br4 0.00097 -0.00082 0.00050
Br5 0.00076 -0.00096 0.00233
Br6 0.00005 -0.00009 0.00124
Br7 -0.00549 0.02069 -0.01684
Br8 -0.00053 0.00434 -0.00029
Br9 0.00026 0.00053 -0.00064
Br10 0.00065 0.00002 -0.00037

Cr2 moved by -0.00014 -0.01500 -0.00005
Li1 0.00037 0.00053 0.00002
Li2 0.00086 -0.00163 0.00108
Li3 -0.00139 0.00438 0.00049
Li4 -0.00046 -0.00562 0.00005
Cr1 0.00385 -0.00606 -0.00240
Cr2 -0.00427 0.10441 -0.00453
Cr3 0.00171 -0.00225 -0.00529
Cr4 0.00447 0.00660 -0.00027
As1 -0.00127 -0.00430 0.00235
As2 -0.00912 -0.01937 -0.00938
Br1 -0.00045 0.00127 0.00096
Br2 0.01356 -0.02958 0.01773
Br3 -0.01060 -0.02591 -0.01534
Br4 -0.00068 0.00319 -0.00042
Br5 -0.00086 0.00019 -0.00081
Br6 -0.00080 0.00027 -0.00142
Br7 0.00671 -0.02089 0.01501
Br8 0.00088 -0.00430 -0.00107
Br9 -0.00138 0.00082 0.00091
Br10 -0.00112 -0.00178 0.00233

Cr2 moved by 0.00475 0.00350 0.01379
Li1 0.00009 0.00054 0.00114
Li2 0.00131 -0.00167 0.00177
Li3 0.00287 -0.00051 0.00566
Li4 -0.00322 0.00107 0.00224
Cr1 0.00723 -0.00074 -0.00529
Cr2 -0.03780 -0.01897 -0.10849
Cr3 -0.00181 0.00429 0.00413
Cr4 0.00318 0.00074 0.00704
As1 -0.00936 0.00229 0.01030
As2 0.00968 0.01757 0.01426
Br1 -0.00058 0.00057 -0.00008
Br2 0.01021 -0.01484 0.01613
Br3 0.01727 0.02448 0.02330
Br4 -0.00003 -0.00001 0.00117
Br5 -0.00018 -0.00061 -0.00133
Br6 -0.00032 0.00036 -0.00087
Br7 0.01041 -0.01339 0.01897
Br8 -0.00960 0.00095 0.01280
Br9 -0.00042 -0.00089 -0.00225
Br10 0.00106 -0.00125 -0.00056

Cr2 moved by -0.00475 -0.00350 -0.01379
Li1 0.00003 0.00095 -0.00185
Li2 -0.00094 0.00174 -0.00211
Li3 -0.00314 0.00129 -0.00533
Li4 0.00271 -0.00211 -0.00247
Cr1 -0.00751 -0.00005 0.00654
Cr2 0.03754 0.01733 0.10880
Cr3 0.00240 -0.00448 -0.00516
Cr4 -0.00236 -0.00008 -0.00819
As1 0.00874 -0.00173 -0.00989
As2 -0.00917 -0.01850 -0.01392
Br1 0.00026 -0.00001 -0.00032
Br2 -0.01045 0.01428 -0.01611
Br3 -0.01591 -0.02511 -0.02191
Br4 0.00031 0.00238 -0.00107
Br5 0.00008 -0.00017 0.00284
Br6 -0.00043 -0.00015 0.00070
Br7 -0.00960 0.01360 -0.02148
Br8 0.00969 -0.00098 -0.01409
Br9 -0.00067 0.00228 0.00254
Br10 -0.00153 -0.00051 0.00250

Cr3 moved by 0.01500 0.00007 0.00003
Li1 -0.00250 0.00060 0.00008
Li2 0.00587 -0.00277 0.00051
Li3 0.00360 -0.00026 0.00046
Li4 -0.00037 0.00027 -0.00019
Cr1 0.00563 0.00327 0.00286
Cr2 -0.00252 -0.00205 -0.00097
Cr3 -0.11851 0.01348 0.00510
Cr4 0.01052 0.00549 0.00419
As1 0.00985 0.00722 0.00461
As2 0.03473 -0.00445 -0.02270
Br1 0.01505 -0.01562 0.00819
Br2 -0.00012 -0.00091 0.00020
Br3 0.00009 -0.00087 0.00102
Br4 0.00019 0.00157 -0.00137
Br5 -0.00011 -0.00019 0.00067
Br6 0.00564 0.00769 0.00623
Br7 -0.00206 0.00024 0.00013
Br8 -0.00043 -0.00038 -0.00089
Br9 0.02362 -0.00063 -0.01835
Br10 0.01184 -0.01173 0.01024

Cr3 moved by -0.01500 -0.00007 -0.00003
Li1 0.00259 0.00088 -0.00077
Li2 -0.00547 0.00282 -0.00086
Li3 -0.00393 0.00105 -0.00011
Li4 -0.00016 -0.00132 -0.00005
Cr1 -0.00581 -0.00406 -0.00168
Cr2 0.00225 0.00073 0.00120
Cr3 0.11872 -0.01397 -0.00635
Cr4 -0.00961 -0.00467 -0.00531
As1 -0.01021 -0.00640 -0.00400
As2 -0.03535 0.00509 0.02570
Br1 -0.01511 0.01570 -0.00819
Br2 0.00036 -0.00051 0.00040
Br3 0.00025 -0.00154 -0.00088
Br4 0.00008 0.00081 0.00146
Br5 0.00000 -0.00056 0.00084
Br6 -0.00642 -0.00777 -0.00665
Br7 0.00247 0.00076 -0.00296
Br8 0.00068 0.00043 -0.00036
Br9 -0.02287 0.00208 0.01720
Br10 -0.01247 0.01044 -0.00862

Cr3 moved by 0.00014 0.01500 0.00005
Li1 0.00014 0.00528 -0.00052
Li2 -0.00044 0.00034 0.00028
Li3 0.00007 -0.00337 0.00013
Li4 -0.00047 -0.00034 -0.00036
Cr1 -0.00337 -0.00609 0.00065
Cr2 -0.00178 0.00156 0.00491
Cr3 0.01301 -0.09576 0.01336
Cr4 -0.00358 0.00503 0.00226
As1 0.00892 0.01690 0.00902
As2 0.00084 0.00567 -0.00216
Br1 -0.01479 0.03263 -0.01963
Br2 0.00038 -0.00211 -0.00027
Br3 0.00085 -0.00115 0.00102
Br4 0.00068 0.00058 0.00125
Br5 0.00024 -0.00272 0.00070
Br6 0.00532 0.01476 0.01011
Br7 0.00094 0.00131 -0.00266
Br8 0.00116 -0.00002 -0.00159
Br9 -0.00121 0.00719 -0.00084
Br10 -0.00690 0.02028 -0.01565

Cr3 moved by -0.00014 -0.01500 -0.00005
Li1 -0.00006 -0.00381 -0.00021
Li2 0.00082 -0.00021 -0.00061
Li3 -0.00042 0.00415 0.00021
Li4 -0.00006 -0.00071 0.00011
Cr1 0.00313 0.00525 0.00048
Cr2 0.00149 -0.00286 -0.00463
Cr3 -0.01300 0.09552 -0.01460
Cr4 0.00449 -0.00442 -0.00337
As1 -0.00898 -0.01545 -0.00788
As2 0.00080 -0.00524 0.00334
Br1 0.01548 -0.03310 0.02052
Br2 -0.00014 0.00072 0.00087
Br3 -0.00051 -0.00128 -0.00088
Br4 -0.00040 0.00179 -0.00114
Br5 -0.00035 0.00195 0.00084
Br6 -0.00658 -0.01529 -0.01103
Br7 -0.00049 -0.00030 -0.00019
Br8 -0.00092 0.00008 0.00035
Br9 0.00000 -0.00581 0.00121
Br10 0.00569 -0.02101 0.01665

Cr3 moved by 0.00475 0.00350 0.01379
Li1 -0.00271 0.00197 0.00224
Li2 0.00374 0.00015 -0.00543
Li3 0.00160 -0.00051 0.00557
Li4 -0.00035 -0.00069 0.00124
Cr1 0.00252 0.00032 0.00819
Cr2 -0.00246 0.00386 0.00484
Cr3 -0.02876 -0.00483 -0.10003
Cr4 0.00760 0.00016 -0.00624
As1 0.00846 0.01614 0.01285
As2 -0.00931 0.00122 0.01280
Br1 0.00976 -0.01632 0.01923
Br2 0.00021 -0.00091 0.00094
Br3 -0.00011 -0.00151 -0.00080
Br4 0.00036 0.00149 -0.00206
Br5 -0.00048 -0.00137 0.00183
Br6 0.00883 0.01503 0.01499
Br7 0.00116 0.00032 -0.00277
Br8 0.00059 -0.00163 -0.00344
Br9 -0.01015 0.00133 0.01486
Br10 0.00952 -0.01426 0.02118

Cr3 moved by -0.00475 -0.00350 -0.01379
Li1 0.00281 -0.00050 -0.00296
Li2 -0.00339 -0.00001 0.00508
Li3 -0.00198 0.00130 -0.00526
Li4 -0.00019 -0.00037 -0.00149
Cr1 -0.00268 -0.00115 -0.00698
Cr2 0.00217 -0.00505 -0.00457
Cr3 0.02915 0.00458 0.09900
Cr4 -0.00664 0.00046 0.00508
As1 -0.00841 -0.01438 -0.01156
As2 0.01056 -0.00081 -0.01149
Br1 -0.00970 0.01611 -0.01919
Br2 0.00005 -0.00049 -0.00035
Br3 0.00044 -0.00095 0.00092
Br4 -0.00008 0.00089 0.00217
Br5 0.00039 0.00060 -0.00030
Br6 -0.01027 -0.01607 -0.01606
Br7 -0.00070 0.00069 -0.00005
Br8 -0.00037 0.00166 0.00219
Br9 0.00924 0.00012 -0.01457
Br10 -0.01039 0.01334 -0.01961

Cr4 moved by 0.01500 0.00007 0.00003
Li1 0.00268 0.00369 -0.00117
Li2 -0.00178 0.00129 -0.00202
Li3 -0.00209 -0.00253 -0.00214
Li4 -0.00012 0.00022 0.00114
Cr1 -0.00254 0.00086 -0.00033
Cr2 0.00592 -0.00477 0.00212
Cr3 0.01038 -0.00426 0.00481
Cr4 -0.11047 -0.01710 0.00499
As1 0.03446 0.00377 -0.02377
As2 0.00992 -0.00556 0.00399
Br1 -0.00022 0.00028 -0.00018
Br2 0.01638 0.01612 0.01038
Br3 0.00034 -0.00101 0.00003
Br4 0.00016 -0.00023 0.00082
Br5 0.00446 -0.00692 0.00567
Br6 0.00006 0.00019 -0.00039
Br7 -0.00025 0.00137 -0.00211
Br8 -0.00254 0.00051 0.00170
Br9 0.01257 0.01272 0.00962
Br10 0.02267 0.00135 -0.01314

Cr4 moved by -0.01500 -0.00007 -0.00003
Li1 -0.00254 -0.00217 0.00045
Li2 0.00214 -0.00116 0.00166
Li3 0.00176 0.00329 0.00245
Li4 -0.00042 -0.00127 -0.00137
Cr1 0.00234 -0.00166 0.00149
Cr2 -0.00614 0.00343 -0.00187
Cr3 -0.00984 0.00399 -0.00577
Cr4 0.11113 0.01833 -0.00684
As1 -0.03723 -0.00335 0.02579
As2 -0.00810 0.00577 -0.00232
Br1 -0.00012 0.00029 -0.00019
Br2 -0.01588 -0.01701 -0.00939
Br3 0.00000 -0.00143 0.00011
Br4 0.00010 0.00259 -0.00073
Br5 -0.00450 0.00627 -0.00425
Br6 -0.00083 -0.00005 0.00016
Br7 0.00074 -0.00037 -0.00077
Br8 0.00266 -0.00046 -0.00287
Br9 -0.01376 -0.01182 -0.00966
Br10 -0.02152 -0.00321 0.01393

Cr4 moved by 0.00014 0.01500 0.00005
Li1 -0.00238 -0.00043 -0.00110
Li2 -0.00009 0.00717 -0.00058
Li3 -0.00128 0.00043 0.00123
Li4 0.00018 -0.00093 -0.00287
Cr1 0.00110 0.00265 -0.00414
Cr2 0.00317 -0.00699 0.00106
Cr3 0.00544 0.00463 -0.00357
Cr4 -0.01809 -0.10189 -0.01790
As1 -0.00026 0.00535 0.00240
As2 -0.00673 0.01351 -0.00633
Br1 -0.00034 -0.00106 0.00062
Br2 0.01675 0.03490 0.02035
Br3 -0.00036 -0.00031 -0.00117
Br4 0.00122 0.00092 0.00117
Br5 -0.00438 0.01463 -0.00869
Br6 -0.00027 -0.00263 -0.00033
Br7 -0.00057 -0.00001 -0.00051
Br8 -0.00123 0.00019 -0.00008
Br9 0.00702 0.02337 0.01830
Br10 0.00110 0.00648 0.00214

Cr4 moved by -0.00014 -0.01500 -0.00005
Li1 0.00249 0.00191 0.00038
Li2 0.00045 -0.00704 0.00022
Li3 0.00096 0.00037 -0.00091
Li4 -0.00071 -0.00012 0.00261
Cr1 -0.00133 -0.00349 0.00535
Cr2 -0.00349 0.00569 -0.00087
Cr3 -0.00492 -0.00468 0.00258
Cr4 0.01846 0.10257 0.01683
As1 -0.00020 -0.00478 -0.00227
As2 0.00870 -0.01375 0.00840
Br1 0.00001 0.00160 -0.00100
Br2 -0.01543 -0.03508 -0.01843
Br3 0.00071 -0.00212 0.00133
Br4 -0.00095 0.00146 -0.00107
Br5 0.00388 -0.01463 0.00947
Br6 -0.00049 0.00279 0.00014
Br7 0.00107 0.00100 -0.00237
Br8 0.00142 -0.00015 -0.00114
Br9 -0.00896 -0.02327 -0.01918
Br10 -0.00165 -0.00829 -0.00007

Cr4 moved by 0.00475 0.00350 0.01379
Li1 0.00168 -0.00011 0.00109
Li2 -0.00285 0.00254 -0.00574
Li3 -0.00181 0.00107 0.00305
Li4 -0.00027 -0.00076 0.00263
Cr1 -0.00162 -0.00394 0.00340
Cr2 0.00405 -0.00370 0.00817
Cr3 0.00903 0.00233 -0.00736
Cr4 -0.03325 -0.04464 -0.10396
As1 -0.01106 0.00141 0.01370
As2 0.00473 -0.00652 0.00905
Br1 -0.00023 0.00008 0.00108
Br2 0.01947 0.03145 0.02797
Br3 -0.00004 -0.00192 -0.00238
Br4 -0.00012 0.00146 -0.00150
Br5 0.00507 -0.00866 0.01124
Br6 -0.00030 -0.00005 0.00118
Br7 0.00006 0.00203 -0.00342
Br8 0.00141 0.00047 -0.00161
Br9 0.01251 0.02533 0.02975
Br10 -0.00646 0.00209 0.01364

Cr4 moved by -0.00475 -0.00350 -0.01379
Li1 -0.00155 0.00159 -0.00180
Li2 0.00321 -0.00243 0.00538
Li3 0.00150 -0.00029 -0.00273
Li4 -0.00027 -0.00028 -0.00286
Cr1 0.00138 0.00305 -0.00225
Cr2 -0.00425 0.00237 -0.00786
Cr3 -0.00846 -0.00238 0.00635
Cr4 0.03362 0.04520 0.10267
As1 0.01022 -0.00087 -0.01343
As2 -0.00306 0.00663 -0.00732
Br1 -0.00010 0.00048 -0.00146
Br2 -0.01789 -0.03071 -0.02588
Br3 0.00039 -0.00051 0.00255
Br4 0.00037 0.00094 0.00158
Br5 -0.00532 0.00834 -0.00998
Br6 -0.00045 0.00022 -0.00137
Br7 0.00042 -0.00101 0.00052
Br8 -0.00122 -0.00043 0.00041
Br9 -0.01469 -0.02601 -0.03080
Br10 0.00615 -0.00390 -0.01172

As1 moved by 0.01500 0.00007 0.00003
Li1 -0.00050 -0.00008 0.00073
Li2 -0.00005 -0.00029 -0.00105
Li3 -0.00102 0.00116 0.00207
Li4 0.00019 -0.00051 0.00030
Cr1 0.00843 -0.00770 0.00310
Cr2 0.03168 0.00001 -0.02036
Cr3 0.01015 0.00872 0.00299
Cr4 0.03730 0.00012 -0.02522
As1 -0.10294 -0.00203 0.04604
As2 -0.00136 0.00062 0.00021
Br1 0.00244 0.00018 0.00168
Br2 0.00725 -0.00059 0.00167
Br3 0.00089 -0.00086 0.00005
Br4 -0.00127 0.00389 -0.00259
Br5 0.00034 -0.00076 0.00060
Br6 -0.00198 -0.00175 -0.00185
Br7 0.00019 0.00118 -0.00265
Br8 0.00673 -0.00093 -0.00328
Br9 -0.00138 -0.00060 -0.00056
Br10 0.00493 0.00020 -0.00188

As1 moved by -0.01500 -0.00007 -0.00003
Li1 0.00061 0.00156 -0.00146
Li2 0.00042 0.00043 0.00071
Li3 0.00070 -0.00038 -0.00174
Li4 -0.00073 -0.00055 -0.00056
Cr1 -0.00828 0.00650 -0.00173
Cr2 -0.03387 -0.00110 0.02216
Cr3 -0.00989 -0.00914 -0.00413
Cr4 -0.03443 0.00066 0.02248
As1 0.10205 0.00285 -0.04562
As2 0.00279 -0.00015 0.00114
Br1 -0.00276 0.00042 -0.00207
Br2 -0.00700 -0.00074 -0.00110
Br3 -0.00056 -0.00161 0.00004
Br4 0.00154 -0.00156 0.00275
Br5 -0.00042 -0.00007 0.00098
Br6 0.00123 0.00188 0.00162
Br7 0.00024 -0.00007 -0.00025
Br8 -0.00655 0.00096 0.00217
Br9 0.00034 0.00206 0.00084
Br10 -0.00541 -0.00197 0.00377

As1 moved by 0.00014 0.01500 0.00005
Li1 -0.00011 0.00117 -0.00087
Li2 0.00009 0.00021 -0.00043
Li3 -0.00032 0.00004 0.00058
Li4 -0.00069 -0.00044 -0.00010
Cr1 -0.00442 0.01241 -0.00829
Cr2 -0.00396 0.00393 0.00232
Cr3 0.00681 0.01571 0.00945
Cr4 0.00415 0.00534 -0.00185
As1 -0.00335 -0.05395 -0.00218
As2 0.00146 0.00280 0.00072
Br1 0.00019 0.00762 -0.00019
Br2 0.00062 0.00163 -0.00002
Br3 -0.00023 0.00066 0.00318
Br4 0.00113 -0.00131 0.00226
Br5 0.00043 0.00081 -0.00127
Br6 -0.00163 -0.00218 -0.00184
Br7 0.00063 0.00331 -0.00583
Br8 0.00247 0.00040 -0.00131
Br9 -0.00099 0.00307 0.00382
Br10 -0.00226 -0.00124 0.00188

As1 moved by -0.00014 -0.01500 -0.00005
Li1 0.00022 0.00031 0.00015
Li2 0.00031 -0.00008 0.00009
Li3 0.00000 0.00074 -0.00025
Li4 0.00016 -0.00061 -0.00015
Cr1 0.00472 -0.01402 0.01004
Cr2 0.00388 -0.00531 -0.00230
Cr3 -0.00685 -0.01668 -0.01108
Cr4 -0.00345 -0.00475 0.00097
As1 0.00268 0.05642 0.00257
As2 -0.00007 -0.00228 0.00065
Br1 -0.00053 -0.00733 -0.00019
Br2 -0.00036 -0.00301 0.00060
Br3 0.00057 -0.00306 -0.00298
Br4 -0.00085 0.00368 -0.00213
Br5 -0.00052 -0.00157 0.00278
Br6 0.00088 0.00235 0.00163
Br7 -0.00015 -0.00230 0.00301
Br8 -0.00234 -0.00034 0.00009
Br9 -0.00012 -0.00171 -0.00359
Br10 0.00183 -0.00049 0.00009

As1 moved by 0.00475 0.00350 0.01379
Li1 -0.00051 0.00115 0.00058
Li2 0.00056 0.00014 -0.00040
Li3 -0.00007 0.00004 0.00124
Li4 0.00012 -0.00010 0.00029
Cr1 0.00359 -0.00570 0.00807
Cr2 -0.00951 -0.00121 0.01089
Cr3 0.00855 0.01363 0.01149
Cr4 -0.01009 0.00374 0.01252
As1 0.00903 -0.01486 -0.06537
As2 -0.00031 0.00097 0.00535
Br1 0.00181 0.00173 0.00185
Br2 0.00387 -0.00035 -0.00074
Br3 -0.00107 0.00113 0.00341
Br4 -0.00071 0.00311 -0.00274
Br5 -0.00095 -0.00155 0.00203
Br6 -0.00215 -0.00299 -0.00325
Br7 -0.00170 -0.00373 0.00413
Br8 0.00195 -0.00119 0.00181
Br9 -0.00281 0.00520 0.00654
Br10 0.00040 0.00082 0.00231

As1 moved by -0.00475 -0.00350 -0.01379
Li1 0.00063 0.00034 -0.00130
Li2 -0.00018 -0.00002 0.00007
Li3 -0.00026 0.00074 -0.00091
Li4 -0.00066 -0.00094 -0.00054
Cr1 -0.00357 0.00447 -0.00659
Cr2 0.00917 -0.00011 -0.01079
Cr3 -0.00873 -0.01489 -0.01331
Cr4 0.01115 -0.00300 -0.01346
As1 -0.00949 0.01689 0.06616
As2 0.00178 -0.00041 -0.00399
Br1 -0.00217 -0.00109 -0.00226
Br2 -0.00359 -0.00105 0.00132
Br3 0.00139 -0.00349 -0.00318
Br4 0.00100 -0.00079 0.00289
Br5 0.00087 0.00079 -0.00051
Br6 0.00142 0.00318 0.00307
Br7 0.00212 0.00468 -0.00693
Br8 -0.00171 0.00125 -0.00286
Br9 0.00178 -0.00393 -0.00642
Br10 -0.00092 -0.00262 -0.00044

As2 moved by 0.01500 0.00007 0.00003
Li1 0.00035 0.00079 0.00005
Li2 -0.00010 0.00121 -0.00032
Li3 -0.00030 0.00073 0.00163
Li4 -0.00095 -0.00127 0.00079
Cr1 0.03469 -0.00060 -0.02201
Cr2 0.01133 0.00897 0.00431
Cr3 0.03628 -0.00035 -0.02408
Cr4 0.00930 -0.00726 0.00243
As1 -0.00244 0.00106 -0.00045
As2 -0.10471 -0.00278 0.04449
Br1 0.00717 0.00038 0.00104
Br2 0.00259 -0.00079 0.00225
Br3 -0.00160 -0.00326 -0.00217
Br4 0.00070 0.00057 0.00004
Br5 -0.00132 0.00197 -0.00139
Br6 -0.00009 0.00001 -0.00034
Br7 0.00538 0.00206 -0.00308
Br8 -0.00094 -0.00107 -0.00158
Br9 0.00581 -0.00058 -0.00188
Br10 -0.00114 0.00017 0.00027

As2 moved by -0.01500 -0.00007 -0.00003
Li1 -0.00022 0.00069 -0.00076
Li2 0.00049 -0.00113 -0.00005
Li3 -0.00005 0.00006 -0.00133
Li4 0.00044 0.00021 -0.00104
Cr1 -0.03683 -0.00041 0.02483
Cr2 -0.01128 -0.00985 -0.00386
Cr3 -0.03376 0.00010 0.02152
Cr4 -0.00873 0.00827 -0.00373
As1 0.00172 -0.00053 0.00077
As2 0.10600 0.00294 -0.04317
Br1 -0.00751 0.00011 -0.00143
Br2 -0.00236 -0.00064 -0.00169
Br3 0.00197 0.00093 0.00241
Br4 -0.00045 0.00186 0.00001
Br5 0.00123 -0.00271 0.00289
Br6 -0.00065 0.00022 0.00021
Br7 -0.00494 -0.00106 0.00035
Br8 0.00112 0.00100 0.00029
Br9 -0.00688 0.00195 0.00203
Br10 0.00070 -0.00203 0.00176

As2 moved by 0.00014 0.01500 0.00005
Li1 -0.00019 0.00050 -0.00044
Li2 0.00058 0.00143 0.00065
Li3 -0.00030 0.00026 0.00033
Li4 -0.00045 -0.00002 -0.00066
Cr1 0.00494 0.00467 -0.00251
Cr2 0.00810 0.01895 0.01273
Cr3 -0.00437 0.00549 0.00085
Cr4 -0.00542 0.01429 -0.00942
As1 -0.00002 0.00279 0.00016
As2 -0.00283 -0.06093 -0.00413
Br1 0.00067 0.00239 0.00013
Br2 0.00000 0.00736 0.00013
Br3 -0.00083 -0.00360 -0.00176
Br4 0.00070 0.00248 -0.00184
Br5 0.00074 -0.00227 0.00235
Br6 -0.00103 0.00190 0.00350
Br7 -0.00188 0.00029 -0.00056
Br8 -0.00053 0.00262 0.00395
Br9 0.00172 -0.00007 -0.00062
Br10 0.00040 0.00145 -0.00282

As2 moved by -0.00014 -0.01500 -0.00005
Li1 0.00031 0.00098 -0.00027
Li2 -0.00026 -0.00136 -0.00106
Li3 -0.00004 0.00053 -0.00001
Li4 -0.00008 -0.00104 0.00042
Cr1 -0.00495 -0.00540 0.00346
Cr2 -0.00770 -0.01916 -0.01170
Cr3 0.00472 -0.00548 -0.00160
Cr4 0.00582 -0.01294 0.00777
As1 -0.00072 -0.00230 0.00018
As2 0.00406 0.05933 0.00534
Br1 -0.00100 -0.00184 -0.00052
Br2 0.00024 -0.00848 0.00045
Br3 0.00118 0.00119 0.00194
Br4 -0.00043 -0.00012 0.00196
Br5 -0.00084 0.00151 -0.00084
Br6 0.00029 -0.00174 -0.00373
Br7 0.00227 0.00068 -0.00231
Br8 0.00076 -0.00258 -0.00513
Br9 -0.00273 0.00141 0.00088
Br10 -0.00089 -0.00321 0.00477

As2 moved by 0.00475 0.00350 0.01379
Li1 0.00059 0.00086 0.00003
Li2 0.00046 0.00105 0.00000
Li3 0.00021 0.00025 0.00076
Li4 -0.00077 -0.00019 0.00075
Cr1 -0.00848 0.00254 0.01144
Cr2 0.01045 0.01619 0.01492
Cr3 -0.01192 -0.00120 0.01310
Cr4 0.00476 -0.00557 0.00717
As1 -0.00137 0.00109 0.00478
As2 0.00686 -0.01988 -0.07036
Br1 0.00406 0.00092 -0.00150
Br2 0.00213 0.00103 0.00243
Br3 -0.00141 -0.00421 -0.00332
Br4 -0.00088 0.00016 0.00129
Br5 -0.00104 0.00198 -0.00198
Br6 -0.00169 0.00280 0.00382
Br7 0.00150 0.00222 0.00118
Br8 -0.00297 0.00528 0.00734
Br9 0.00166 -0.00097 0.00211
Br10 -0.00214 -0.00436 0.00603

As2 moved by -0.00475 -0.00350 -0.01379
Li1 -0.00047 0.00061 -0.00075
Li2 -0.00015 -0.00104 -0.00039
Li3 -0.00054 0.00055 -0.00043
Li4 0.00024 -0.00088 -0.00100
Cr1 0.00816 -0.00343 -0.01040
Cr2 -0.00992 -0.01609 -0.01370
Cr3 0.01261 0.00116 -0.01392
Cr4 -0.00413 0.00664 -0.00859
As1 0.00063 -0.00063 -0.00445
As2 -0.00603 0.01868 0.07107
Br1 -0.00441 -0.00035 0.00111
Br2 -0.00188 -0.00252 -0.00184
Br3 0.00176 0.00183 0.00350
Br4 0.00115 0.00221 -0.00117
Br5 0.00094 -0.00274 0.00349
Br6 0.00096 -0.00269 -0.00410
Br7 -0.00097 -0.00121 -0.00390
Br8 0.00310 -0.00513 -0.00843
Br9 -0.00276 0.00234 -0.00200
Br10 0.00170 0.00266 -0.00411

Br1 moved by 0.01500 0.00007 0.00003
Li1 0.00044 0.00076 -0.00072
Li2 0.00623 -0.00047 -0.00581
Li3 0.00007 0.00057 -0.00023
Li4 -0.00050 -0.00056 0.00009
Cr1 0.01539 0.01298 0.00850
Cr2 -0.00032 -0.00036 -0.00037
Cr3 0.01521 -0.01498 0.00851
Cr4 0.00040 0.00015 -0.00054
As1 0.00224 0.00061 0.00137
As2 0.00802 0.00112 0.00258
Br1 -0.04987 0.00118 -0.01668
Br2 0.00173 -0.00196 0.00091
Br3 0.00035 -0.00070 -0.00036
Br4 0.00199 0.00134 0.00356
Br5 -0.00004 -0.00038 0.00069
Br6 0.00167 0.00010 0.00224
Br7 -0.00033 -0.00198 -0.00351
Br8 -0.00048 0.00082 0.00062
Br9 -0.00151 0.00350 -0.00284
Br10 -0.00067 -0.00176 0.00200

Br1 moved by -0.01500 -0.00007 -0.00003
Li1 -0.00033 0.00073 0.00001
Li2 -0.00553 0.00052 0.00506
Li3 -0.00039 0.00020 0.00056
Li4 -0.00003 -0.00049 -0.00034
Cr1 -0.01535 -0.01333 -0.00696
Cr2 0.00005 -0.00094 0.00056
Cr3 -0.01494 0.01541 -0.00990
Cr4 0.00050 0.00051 -0.00052
As1 -0.00296 -0.00013 -0.00102
As2 -0.00665 -0.00042 -0.00119
Br1 0.04924 -0.00170 0.01669
Br2 -0.00145 0.00048 -0.00032
Br3 0.00000 -0.00171 0.00051
Br4 -0.00170 0.00103 -0.00338
Br5 -0.00005 -0.00038 0.00085
Br6 -0.00245 0.00007 -0.00249
Br7 0.00082 0.00297 0.00065
Br8 0.00069 -0.00074 -0.00185
Br9 0.00040 -0.00217 0.00312
Br10 0.00017 0.00005 -0.00003

Br1 moved by 0.00014 0.01500 0.00005
Li1 -0.00040 0.00020 -0.00041
Li2 0.00247 0.00068 -0.00199
Li3 0.00005 0.00082 -0.00015
Li4 -0.00007 -0.00048 -0.00027
Cr1 0.01370 0.02838 0.01718
Cr2 -0.00025 -0.00163 0.00070
Cr3 -0.01580 0.03334 -0.02146
Cr4 0.00046 -0.00098 -0.00042
As1 -0.00049 0.00788 -0.00011
As2 0.00090 0.00237 0.00082
Br1 0.00116 -0.07976 0.00707
Br2 -0.00105 0.00226 -0.00041
Br3 0.00054 0.00099 -0.00118
Br4 -0.00091 0.00078 -0.00175
Br5 -0.00086 0.00175 0.00255
Br6 0.00056 -0.00071 0.00137
Br7 -0.00081 0.00179 0.00120
Br8 0.00163 0.00064 0.00155
Br9 0.00087 0.00213 -0.00358
Br10 -0.00169 -0.00047 -0.00071

Br1 moved by -0.00014 -0.01500 -0.00005
Li1 0.00052 0.00128 -0.00030
Li2 -0.00214 -0.00059 0.00170
Li3 -0.00038 -0.00003 0.00047
Li4 -0.00046 -0.00058 0.00002
Cr1 -0.01312 -0.02823 -0.01499
Cr2 -0.00004 0.00036 -0.00050
Cr3 0.01540 -0.03240 0.01937
Cr4 0.00046 0.00168 -0.00067
As1 -0.00025 -0.00707 0.00046
As2 0.00050 -0.00188 0.00057
Br1 -0.00132 0.07806 -0.00741
Br2 0.00132 -0.00375 0.00101
Br3 -0.00022 -0.00346 0.00137
Br4 0.00115 0.00161 0.00182
Br5 0.00079 -0.00255 -0.00108
Br6 -0.00129 0.00090 -0.00155
Br7 0.00131 -0.00079 -0.00403
Br8 -0.00136 -0.00055 -0.00276
Br9 -0.00198 -0.00078 0.00382
Br10 0.00113 -0.00125 0.00266

Br1 moved by 0.00475 0.00350 0.01379
Li1 0.00019 0.00047 -0.00109
Li2 -0.00167 0.00039 0.00372
Li3 0.00004 0.00032 -0.00094
Li4 -0.00048 -0.00015 -0.00071
Cr1 0.01373 0.02411 0.02183
Cr2 -0.00022 -0.00185 0.00048
Cr3 0.00875 -0.01542 0.01876
Cr4 0.00044 0.00070 0.00056
As1 0.00214 0.00205 0.00195
As2 0.00420 0.00125 -0.00045
Br1 -0.03118 -0.01188 -0.06642
Br2 0.00055 -0.00028 0.00045
Br3 -0.00006 -0.00196 0.00113
Br4 0.00371 0.00112 0.00561
Br5 -0.00060 0.00163 0.00265
Br6 0.00253 -0.00033 0.00382
Br7 -0.00125 0.00440 0.00304
Br8 0.00148 0.00155 0.00067
Br9 -0.00224 -0.00454 0.00459
Br10 -0.00006 -0.00160 0.00035

Br1 moved by -0.00475 -0.00350 -0.01379
Li1 -0.00007 0.00102 0.00039
Li2 0.00218 -0.00028 -0.00414
Li3 -0.00037 0.00045 0.00127
Li4 -0.00005 -0.00090 0.00047
Cr1 -0.01280 -0.02313 -0.01931
Cr2 -0.00007 0.00055 -0.00028
Cr3 -0.00863 0.01606 -0.02014
Cr4 0.00047 -0.00005 -0.00165
As1 -0.00287 -0.00160 -0.00160
As2 -0.00278 -0.00080 0.00184
Br1 0.02993 0.00978 0.06509
Br2 -0.00032 -0.00113 0.00013
Br3 0.00039 -0.00049 -0.00097
Br4 -0.00333 0.00124 -0.00534
Br5 0.00054 -0.00244 -0.00118
Br6 -0.00338 0.00052 -0.00414
Br7 0.00170 -0.00330 -0.00579
Br8 -0.00121 -0.00142 -0.00190
Br9 0.00117 0.00597 -0.00436
Br10 -0.00048 -0.00009 0.00163

Br2 moved by 0.01500 0.00007 0.00003
Li1 -0.00035 0.00074 -0.00043
Li2 -0.00033 0.00115 -0.00018
Li3 -0.00008 0.00057 -0.00033
Li4 0.00003 -0.00049 -0.00084
Cr1 0.00019 -0.00039 0.00075
Cr2 0.01326 -0.01484 0.01049
Cr3 0.00003 0.00021 -0.00036
Cr4 0.01645 0.01613 0.01010
As1 0.00675 0.00059 0.00167
As2 0.00317 0.00016 0.00206
Br1 0.00141 -0.00087 0.00004
Br2 -0.04147 -0.00182 -0.02710
Br3 0.00166 -0.00176 0.00236
Br4 0.00029 0.00119 0.00018
Br5 0.00233 -0.00007 0.00478
Br6 -0.00061 -0.00007 -0.00036
Br7 0.00001 -0.00061 -0.00012
Br8 -0.00067 0.00167 -0.00247
Br9 -0.00099 0.00167 0.00096
Br10 -0.00106 -0.00319 -0.00119

Br2 moved by -0.01500 -0.00007 -0.00003
Li1 0.00047 0.00075 -0.00028
Li2 0.00071 -0.00105 -0.00015
Li3 -0.00026 0.00022 0.00065
Li4 -0.00056 -0.00057 0.00060
Cr1 -0.00040 -0.00045 0.00037
Cr2 -0.01330 0.01306 -0.00983
Cr3 0.00051 -0.00030 -0.00057
Cr4 -0.01580 -0.01604 -0.01166
As1 -0.00750 -0.00026 -0.00132
As2 -0.00178 0.00038 -0.00067
Br1 -0.00177 0.00151 -0.00042
Br2 0.04178 0.00162 0.02773
Br3 -0.00129 -0.00067 -0.00215
Br4 -0.00002 0.00117 -0.00008
Br5 -0.00245 -0.00071 -0.00335
Br6 -0.00014 0.00022 0.00017
Br7 0.00046 0.00157 -0.00273
Br8 0.00091 -0.00160 0.00123
Br9 -0.00010 -0.00034 -0.00071
Br10 0.00055 0.00146 0.00319

Br2 moved by 0.00014 0.01500 0.00005
Li1 0.00035 0.00114 0.00023
Li2 0.00148 -0.00354 0.00168
Li3 -0.00007 0.00049 0.00047
Li4 -0.00067 -0.00105 0.00035
Cr1 -0.00007 -0.00187 0.00015
Cr2 -0.01377 0.02820 -0.01760
Cr3 0.00008 -0.00148 -0.00027
Cr4 0.01649 0.03468 0.01835
As1 -0.00023 0.00259 -0.00005
As2 0.00061 0.00802 0.00068
Br1 -0.00140 0.00333 -0.00007
Br2 -0.00163 -0.07921 -0.00030
Br3 0.00134 -0.00218 0.00156
Br4 -0.00075 0.00264 0.00034
Br5 -0.00175 -0.00112 -0.00203
Br6 0.00058 0.00353 -0.00285
Br7 -0.00158 0.00156 -0.00369
Br8 0.00148 0.00153 -0.00355
Br9 0.00100 0.00183 0.00212
Br10 -0.00149 0.00090 0.00447

Br2 moved by -0.00014 -0.01500 -0.00005
Li1 -0.00023 0.00036 -0.00095
Li2 -0.00110 0.00363 -0.00200
Li3 -0.00027 0.00028 -0.00014
Li4 0.00014 -0.00001 -0.00061
Cr1 -0.00017 0.00100 0.00098
Cr2 0.01434 -0.03045 0.01892
Cr3 0.00047 0.00134 -0.00068
Cr4 -0.01664 -0.03529 -0.02069
As1 -0.00051 -0.00206 0.00039
As2 0.00077 -0.00782 0.00072
Br1 0.00103 -0.00267 -0.00032
Br2 0.00208 0.08033 0.00107
Br3 -0.00102 -0.00026 -0.00142
Br4 0.00100 -0.00024 -0.00020
Br5 0.00168 0.00031 0.00358
Br6 -0.00129 -0.00330 0.00258
Br7 0.00211 -0.00060 0.00085
Br8 -0.00123 -0.00146 0.00233
Br9 -0.00214 -0.00049 -0.00189
Br10 0.00098 -0.00264 -0.00251

Br2 moved by 0.00475 0.00350 0.01379
Li1 -0.00032 0.00106 -0.00079
Li2 0.00036 0.00074 -0.00004
Li3 -0.00032 0.00016 -0.00090
Li4 0.00010 -0.00057 -0.00099
Cr1 0.00003 0.00029 0.00089
Cr2 0.00936 -0.01534 0.01680
Cr3 0.00007 -0.00082 0.00042
Cr4 0.01764 0.03009 0.02600
As1 0.00317 0.00066 -0.00080
As2 0.00326 0.00191 0.00267
Br1 0.00063 -0.00005 0.00004
Br2 -0.03801 -0.01841 -0.06399
Br3 0.00314 -0.00204 0.00401
Br4 -0.00005 0.00219 0.00128
Br5 0.00370 -0.00018 0.00620
Br6 -0.00093 -0.00157 0.00105
Br7 0.00082 -0.00071 -0.00112
Br8 -0.00132 -0.00336 0.00289
Br9 0.00047 0.00205 0.00037
Br10 -0.00177 0.00388 0.00603

Br2 moved by -0.00475 -0.00350 -0.01379
Li1 0.00045 0.00043 0.00006
Li2 0.00000 -0.00061 -0.00032
Li3 -0.00002 0.00062 0.00123
Li4 -0.00063 -0.00048 0.00074
Cr1 -0.00025 -0.00112 0.00025
Cr2 -0.00915 0.01327 -0.01606
Cr3 0.00049 0.00073 -0.00136
Cr4 -0.01812 -0.03156 -0.02854
As1 -0.00392 -0.00010 0.00115
As2 -0.00188 -0.00134 -0.00129
Br1 -0.00094 0.00062 -0.00042
Br2 0.03918 0.02003 0.06565
Br3 -0.00269 -0.00041 -0.00373
Br4 0.00029 0.00022 -0.00114
Br5 -0.00391 -0.00060 -0.00485
Br6 0.00019 0.00176 -0.00126
Br7 -0.00031 0.00165 -0.00175
Br8 0.00153 0.00336 -0.00408
Br9 -0.00161 -0.00077 -0.00011
Br10 0.00131 -0.00575 -0.00417

Br3 moved by 0.01500 0.00007 0.00003
Li1 -0.00017 0.00057 -0.00015
Li2 0.00007 -0.00016 -0.00048
Li3 0.00344 -0.00513 0.00594
Li4 0.00677 -0.01326 -0.00372
Cr1 0.00002 -0.00015 0.00030
Cr2 0.00985 0.01034 0.01189
Cr3 0.00018 0.00065 -0.00092
Cr4 0.00062 -0.00021 -0.00070
As1 0.00036 -0.00011 -0.00128
As2 -0.00110 -0.00076 -0.00019
Br1 0.00001 0.00067 -0.00060
Br2 0.00158 0.00044 0.00264
Br3 -0.03785 0.00612 -0.01472
Br4 0.00709 0.00166 0.00046
Br5 -0.00008 -0.00063 0.00098
Br6 -0.00038 -0.00003 0.00047
Br7 0.00011 -0.00071 -0.00169
Br8 0.00854 0.00055 -0.00110
Br9 0.00000 0.00126 -0.00090
Br10 0.00094 -0.00112 0.00377

Br3 moved by -0.01500 -0.00007 -0.00003
Li1 0.00029 0.00092 -0.00056
Li2 0.00030 0.00028 0.00015
Li3 -0.00377 0.00573 -0.00545
Li4 -0.00722 0.01247 0.00354
Cr1 -0.00023 -0.00066 0.00085
Cr2 -0.01015 -0.01197 -0.01197
Cr3 0.00034 -0.00072 -0.00002
Cr4 0.00028 0.00086 -0.00037
As1 -0.00110 0.00067 0.00166
As2 0.00249 0.00123 0.00156
Br1 -0.00034 -0.00011 0.00021
Br2 -0.00136 -0.00187 -0.00210
Br3 0.03805 -0.00831 0.01492
Br4 -0.00676 0.00089 -0.00034
Br5 -0.00001 -0.00015 0.00053
Br6 -0.00037 0.00019 -0.00068
Br7 0.00037 0.00175 -0.00117
Br8 -0.00828 -0.00069 -0.00018
Br9 -0.00108 0.00010 0.00117
Br10 -0.00144 -0.00063 -0.00173

Br3 moved by 0.00014 0.01500 0.00005
Li1 0.00045 0.00014 -0.00155
Li2 -0.00084 -0.00124 -0.00081
Li3 -0.00740 0.01189 -0.00928
Li4 -0.01298 0.01997 0.00754
Cr1 0.00010 -0.00330 0.00154
Cr2 0.01099 0.02404 0.01649
Cr3 0.00060 0.00002 -0.00091
Cr4 0.00066 0.00123 -0.00162
As1 -0.00001 0.00211 0.00208
As2 -0.00141 -0.00214 -0.00129
Br1 0.00034 0.00253 -0.00175
Br2 -0.00037 -0.00163 -0.00011
Br3 0.00787 -0.07754 -0.01522
Br4 0.00114 0.00606 -0.00040
Br5 -0.00018 0.00049 0.00349
Br6 -0.00044 0.00169 0.00097
Br7 0.00082 0.01383 -0.00111
Br8 0.00002 0.00293 0.00025
Br9 0.00049 0.00100 -0.00090
Br10 0.00018 -0.00209 0.00260

Br3 moved by -0.00014 -0.01500 -0.00005
Li1 -0.00033 0.00135 0.00083
Li2 0.00121 0.00136 0.00048
Li3 0.00745 -0.01148 0.01010
Li4 0.01164 -0.01969 -0.00727
Cr1 -0.00034 0.00244 -0.00041
Cr2 -0.01189 -0.02641 -0.01727
Cr3 -0.00007 -0.00012 -0.00001
Cr4 0.00024 -0.00057 0.00054
As1 -0.00075 -0.00160 -0.00175
As2 0.00280 0.00264 0.00268
Br1 -0.00065 -0.00193 0.00132
Br2 0.00066 0.00024 0.00075
Br3 -0.00649 0.07550 0.01541
Br4 -0.00081 -0.00364 0.00052
Br5 0.00008 -0.00126 -0.00195
Br6 -0.00030 -0.00151 -0.00119
Br7 -0.00035 -0.01317 -0.00181
Br8 0.00022 -0.00287 -0.00147
Br9 -0.00158 0.00037 0.00116
Br10 -0.00071 0.00034 -0.00065

Br3 moved by 0.00475 0.00350 0.01379
Li1 0.00026 -0.00004 -0.00068
Li2 -0.00081 -0.00089 -0.00162
Li3 0.00451 -0.00560 0.00740
Li4 -0.00342 0.00606 0.00297
Cr1 -0.00036 -0.00143 0.00205
Cr2 0.01427 0.02241 0.02294
Cr3 0.00118 0.00107 -0.00209
Cr4 0.00054 -0.00077 -0.00301
As1 -0.00008 0.00335 0.00271
As2 -0.00244 -0.00229 -0.00228
Br1 -0.00039 -0.00025 0.00081
Br2 0.00249 0.00076 0.00371
Br3 -0.02322 -0.02952 -0.04364
Br4 0.00348 0.00334 -0.00121
Br5 -0.00019 0.00071 0.00378
Br6 -0.00016 0.00126 0.00187
Br7 0.00067 0.00283 -0.00273
Br8 0.00352 0.00075 -0.00200
Br9 -0.00222 0.00031 0.00410
Br10 0.00237 -0.00209 0.00694

Br3 moved by -0.00475 -0.00350 -0.01379
Li1 -0.00015 0.00153 -0.00002
Li2 0.00119 0.00103 0.00129
Li3 -0.00463 0.00599 -0.00687
Li4 0.00281 -0.00703 -0.00326
Cr1 0.00017 0.00060 -0.00097
Cr2 -0.01542 -0.02533 -0.02395
Cr3 -0.00066 -0.00113 0.00116
Cr4 0.00039 0.00143 0.00192
As1 -0.00069 -0.00290 -0.00241
As2 0.00385 0.00279 0.00371
Br1 0.00007 0.00082 -0.00119
Br2 -0.00231 -0.00221 -0.00321
Br3 0.02430 0.02899 0.04473
Br4 -0.00316 -0.00098 0.00130
Br5 0.00007 -0.00145 -0.00224
Br6 -0.00059 -0.00110 -0.00210
Br7 -0.00019 -0.00176 -0.00010
Br8 -0.00333 -0.00067 0.00081
Br9 0.00109 0.00103 -0.00382
Br10 -0.00280 0.00034 -0.00478

Br4 moved by 0.01500 0.00007 0.00003
Li1 0.00234 -0.00030 -0.00272
Li2 -0.00004 -0.00053 -0.00045
Li3 -0.00030 0.00071 -0.00044
Li4 0.02915 -0.00026 0.00738
Cr1 0.00471 -0.00630 0.00607
Cr2 -0.00005 0.00016 -0.00030
Cr3 0.00033 0.00050 -0.00039
Cr4 0.00047 0.00142 -0.00109
As1 -0.00178 0.00127 -0.00053
As2 0.00127 0.00081 -0.00074
Br1 0.00168 -0.00077 0.00325
Br2 0.00028 -0.00158 0.00028
Br3 0.00706 -0.00037 0.00107
Br4 -0.05452 0.00833 -0.01601
Br5 0.00290 -0.00065 0.00606
Br6 -0.00025 -0.00034 -0.00058
Br7 0.00722 -0.00300 -0.00025
Br8 0.00029 0.00058 -0.00124
Br9 -0.00056 0.00074 0.00027
Br10 -0.00019 -0.00044 0.00039

Br4 moved by -0.01500 -0.00007 -0.00003
Li1 -0.00219 0.00176 0.00186
Li2 0.00041 0.00065 0.00012
Li3 -0.00005 0.00007 0.00076
Li4 -0.02759 -0.00082 -0.00704
Cr1 -0.00490 0.00556 -0.00502
Cr2 -0.00021 -0.00147 0.00054
Cr3 0.00022 -0.00059 -0.00055
Cr4 0.00042 -0.00076 0.00002
As1 0.00103 -0.00072 0.00085
As2 0.00013 -0.00033 0.00215
Br1 -0.00203 0.00136 -0.00369
Br2 -0.00003 0.00016 0.00030
Br3 -0.00679 -0.00222 -0.00093
Br4 0.05280 -0.00598 0.01582
Br5 -0.00297 -0.00012 -0.00450
Br6 -0.00049 0.00051 0.00037
Br7 -0.00682 0.00417 -0.00266
Br8 -0.00007 -0.00057 0.00001
Br9 -0.00054 0.00062 0.00000
Br10 -0.00032 -0.00130 0.00160

Br4 moved by 0.00014 0.01500 0.00005
Li1 -0.00084 0.00368 0.00709
Li2 0.00036 0.00026 -0.00023
Li3 0.00002 -0.00079 0.00044
Li4 0.00305 0.00116 0.00051
Cr1 -0.00907 0.02371 -0.01571
Cr2 -0.00052 -0.00263 -0.00057
Cr3 0.00066 -0.00064 -0.00012
Cr4 -0.00095 0.00008 0.00029
As1 0.00235 -0.00226 0.00198
As2 0.00004 0.00156 -0.00053
Br1 0.00004 -0.00015 -0.00014
Br2 0.00013 0.00071 0.00100
Br3 0.00059 0.00361 0.00107
Br4 0.00728 -0.03960 0.01036
Br5 -0.00082 -0.00104 -0.00108
Br6 -0.00077 0.00039 0.00066
Br7 -0.00231 0.00315 -0.00221
Br8 0.00056 0.00773 -0.00086
Br9 -0.00050 0.00036 -0.00011
Br10 0.00072 0.00067 -0.00183

Br4 moved by -0.00014 -0.01500 -0.00005
Li1 0.00093 -0.00230 -0.00788
Li2 0.00001 -0.00014 -0.00010
Li3 -0.00035 0.00158 -0.00012
Li4 -0.00376 -0.00228 -0.00082
Cr1 0.00836 -0.02350 0.01586
Cr2 0.00024 0.00135 0.00076
Cr3 -0.00010 0.00056 -0.00081
Cr4 0.00186 0.00056 -0.00135
As1 -0.00307 0.00276 -0.00162
As2 0.00132 -0.00106 0.00193
Br1 -0.00034 0.00071 -0.00021
Br2 0.00012 -0.00214 -0.00043
Br3 -0.00027 -0.00609 -0.00093
Br4 -0.00621 0.04102 -0.00909
Br5 0.00070 0.00028 0.00254
Br6 0.00001 -0.00023 -0.00086
Br7 0.00275 -0.00214 -0.00066
Br8 -0.00034 -0.00754 -0.00042
Br9 -0.00061 0.00100 0.00037
Br10 -0.00125 -0.00242 0.00385

Br4 moved by 0.00475 0.00350 0.01379
Li1 0.00009 0.00512 0.02432
Li2 0.00046 -0.00081 -0.00145
Li3 0.00019 0.00034 0.00058
Li4 0.01447 -0.00060 0.00571
Cr1 0.00432 -0.00890 0.01165
Cr2 -0.00057 -0.00043 0.00094
Cr3 -0.00092 0.00109 -0.00231
Cr4 0.00084 0.00165 -0.00257
As1 -0.00264 0.00205 -0.00211
As2 0.00073 -0.00101 0.00162
Br1 0.00357 -0.00179 0.00560
Br2 0.00030 -0.00043 0.00154
Br3 0.00280 -0.00021 -0.00064
Br4 -0.02977 0.00310 -0.05529
Br5 0.00545 -0.00163 0.00964
Br6 -0.00054 0.00220 0.00204
Br7 0.00242 0.00000 -0.00220
Br8 0.00045 0.00185 -0.00219
Br9 -0.00070 0.00117 0.00087
Br10 -0.00092 -0.00277 0.00423

Br4 moved by -0.00475 -0.00350 -0.01379
Li1 -0.00018 -0.00343 -0.02331
Li2 -0.00009 0.00092 0.00110
Li3 -0.00052 0.00044 -0.00024
Li4 -0.01450 -0.00053 -0.00598
Cr1 -0.00469 0.00844 -0.01081
Cr2 0.00031 -0.00086 -0.00077
Cr3 0.00147 -0.00120 0.00137
Cr4 0.00006 -0.00099 0.00149
As1 0.00190 -0.00151 0.00246
As2 0.00064 0.00152 -0.00022
Br1 -0.00404 0.00245 -0.00619
Br2 -0.00003 -0.00103 -0.00099
Br3 -0.00250 -0.00220 0.00081
Br4 0.02996 -0.00121 0.05401
Br5 -0.00543 0.00086 -0.00796
Br6 -0.00021 -0.00202 -0.00224
Br7 -0.00192 0.00095 -0.00065
Br8 -0.00022 -0.00183 0.00097
Br9 -0.00040 0.00019 -0.00061
Br10 0.00040 0.00102 -0.00222

Br5 moved by 0.01500 0.00007 0.00003
Li1 0.01950 0.00048 0.00574
Li2 0.00318 0.00501 0.00380
Li3 -0.00010 0.00043 -0.00012
Li4 0.00181 -0.00103 -0.00216
Cr1 -0.00016 0.00070 0.00004
Cr2 -0.00038 0.00016 -0.00017
Cr3 0.00021 0.00025 -0.00102
Cr4 0.00491 -0.00387 0.00465
As1 0.00001 0.00075 -0.00108
As2 -0.00057 0.00104 -0.00013
Br1 -0.00015 -0.00052 -0.00059
Br2 0.00253 -0.00247 0.00409
Br3 0.00014 -0.00133 -0.00001
Br4 0.00306 0.00037 0.00515
Br5 -0.04846 -0.00062 -0.01774
Br6 0.00758 0.00233 0.00059
Br7 0.00039 0.00083 -0.00196
Br8 0.00007 0.00004 -0.00051
Br9 -0.00020 0.00096 -0.00037
Br10 0.00666 -0.00353 0.00181

Br5 moved by -0.01500 -0.00007 -0.00003
Li1 -0.02097 0.00104 -0.00700
Li2 -0.00285 -0.00480 -0.00407
Li3 -0.00022 0.00035 0.00046
Li4 -0.00238 -0.00002 0.00200
Cr1 -0.00005 -0.00153 0.00109
Cr2 0.00010 -0.00146 0.00037
Cr3 0.00032 -0.00033 0.00004
Cr4 -0.00402 0.00441 -0.00563
As1 -0.00074 -0.00021 0.00141
As2 0.00198 -0.00056 0.00154
Br1 -0.00017 0.00109 0.00021
Br2 -0.00227 0.00104 -0.00345
Br3 0.00021 -0.00108 0.00017
Br4 -0.00282 0.00200 -0.00509
Br5 0.04992 -0.00018 0.01952
Br6 -0.00826 -0.00199 -0.00078
Br7 0.00009 0.00016 -0.00090
Br8 0.00016 0.00001 -0.00073
Br9 -0.00090 0.00043 0.00064
Br10 -0.00711 0.00162 0.00023

Br5 moved by 0.00014 0.01500 0.00005
Li1 0.00132 0.00317 0.00051
Li2 0.00493 0.01030 0.00597
Li3 -0.00012 -0.00075 0.00071
Li4 -0.00040 0.00203 0.00293
Cr1 -0.00120 -0.00068 0.00069
Cr2 -0.00024 -0.00121 0.00002
Cr3 0.00047 -0.00238 -0.00101
Cr4 -0.00595 0.01463 -0.01079
As1 -0.00070 0.00145 -0.00129
As2 0.00301 -0.00165 0.00292
Br1 -0.00018 0.00244 0.00149
Br2 0.00047 -0.00145 0.00062
Br3 -0.00007 -0.00033 0.00112
Br4 -0.00006 0.00051 -0.00093
Br5 -0.00108 -0.04387 0.00018
Br6 0.00092 0.00456 0.00097
Br7 0.00107 0.00177 -0.00372
Br8 0.00025 -0.00028 -0.00091
Br9 -0.00031 0.00958 0.00044
Br10 -0.00214 0.00213 0.00010

Br5 moved by -0.00014 -0.01500 -0.00005
Li1 -0.00109 -0.00166 -0.00116
Li2 -0.00423 -0.00960 -0.00579
Li3 -0.00021 0.00152 -0.00038
Li4 -0.00011 -0.00306 -0.00317
Cr1 0.00098 -0.00013 0.00042
Cr2 -0.00005 -0.00009 0.00017
Cr3 0.00008 0.00228 0.00007
Cr4 0.00722 -0.01469 0.01041
As1 -0.00001 -0.00093 0.00163
As2 -0.00165 0.00216 -0.00154
Br1 -0.00015 -0.00185 -0.00186
Br2 -0.00025 0.00004 -0.00008
Br3 0.00042 -0.00209 -0.00098
Br4 0.00037 0.00184 0.00111
Br5 0.00005 0.04328 0.00000
Br6 -0.00165 -0.00436 -0.00116
Br7 -0.00056 -0.00078 0.00084
Br8 -0.00002 0.00034 -0.00033
Br9 -0.00078 -0.00835 -0.00011
Br10 0.00166 -0.00390 0.00190

Br5 moved by 0.00475 0.00350 0.01379
Li1 0.00988 0.00108 0.00485
Li2 0.00549 0.01136 0.00897
Li3 0.00025 0.00005 0.00056
Li4 0.00064 0.00135 0.00998
Cr1 -0.00040 0.00069 -0.00148
Cr2 -0.00170 0.00095 -0.00195
Cr3 0.00022 -0.00056 0.00036
Cr4 0.00498 -0.00616 0.00991
As1 -0.00049 -0.00118 0.00125
As2 -0.00113 0.00154 -0.00148
Br1 -0.00025 0.00221 0.00161
Br2 0.00476 -0.00410 0.00655
Br3 0.00030 0.00143 0.00260
Br4 0.00579 -0.00095 0.00890
Br5 -0.03273 -0.01032 -0.05063
Br6 0.00293 0.00173 -0.00080
Br7 -0.00041 -0.00148 0.00170
Br8 0.00002 0.00037 -0.00001
Br9 -0.00030 0.00276 -0.00084
Br10 0.00217 -0.00079 -0.00004

Br5 moved by -0.00475 -0.00350 -0.01379
Li1 -0.01023 0.00045 -0.00562
Li2 -0.00480 -0.01048 -0.00889
Li3 -0.00058 0.00074 -0.00025
Li4 -0.00109 -0.00253 -0.01129
Cr1 0.00018 -0.00152 0.00262
Cr2 0.00142 -0.00223 0.00215
Cr3 0.00032 0.00047 -0.00127
Cr4 -0.00392 0.00648 -0.01072
As1 -0.00023 0.00169 -0.00089
As2 0.00252 -0.00106 0.00288
Br1 -0.00009 -0.00159 -0.00196
Br2 -0.00438 0.00261 -0.00578
Br3 0.00005 -0.00387 -0.00246
Br4 -0.00564 0.00334 -0.00897
Br5 0.03251 0.00921 0.05257
Br6 -0.00365 -0.00157 0.00058
Br7 0.00092 0.00248 -0.00458
Br8 0.00022 -0.00032 -0.00123
Br9 -0.00080 -0.00139 0.00109
Br10 -0.00270 -0.00093 0.00202

Br6 moved by 0.01500 0.00007 0.00003
Li1 0.00492 -0.00857 -0.00407
Li2 0.01244 0.00112 -0.00589
Li3 0.00150 -0.00132 0.00184
Li4 -0.00050 -0.00064 -0.00021
Cr1 0.00016 -0.00096 0.00066
Cr2 -0.00043 -0.00022 0.00015
Cr3 0.00633 0.00603 0.00653
Cr4 0.00089 0.00042 -0.00065
As1 -0.00198 -0.00098 -0.00091
As2 0.00098 -0.00041 -0.00067
Br1 0.00191 0.00120 0.00211
Br2 -0.00012 0.00025 -0.00048
Br3 0.00017 -0.00127 0.00034
Br4 0.00025 0.00080 -0.00005
Br5 0.00786 0.00076 0.00131
Br6 -0.04654 0.00391 0.00108
Br7 0.00138 0.00049 0.00149
Br8 0.00132 0.00064 -0.00264
Br9 0.00984 -0.00013 -0.00090
Br10 -0.00038 -0.00112 0.00096

Br6 moved by -0.01500 -0.00007 -0.00003
Li1 -0.00485 0.00986 0.00331
Li2 -0.01296 -0.00110 0.00612
Li3 -0.00181 0.00214 -0.00153
Li4 -0.00003 -0.00042 -0.00003
Cr1 -0.00039 0.00013 0.00045
Cr2 0.00017 -0.00108 0.00004
Cr3 -0.00574 -0.00588 -0.00727
Cr4 0.00000 0.00023 -0.00046
As1 0.00124 0.00152 0.00127
As2 0.00041 0.00088 0.00204
Br1 -0.00221 -0.00060 -0.00245
Br2 0.00037 -0.00165 0.00106
Br3 0.00018 -0.00115 -0.00018
Br4 0.00001 0.00158 0.00017
Br5 -0.00799 -0.00170 0.00022
Br6 0.04676 -0.00372 -0.00201
Br7 -0.00090 0.00050 -0.00440
Br8 -0.00111 -0.00058 0.00140
Br9 -0.01100 0.00170 0.00123
Br10 -0.00012 -0.00069 0.00103

Br6 moved by 0.00014 0.01500 0.00005
Li1 -0.00940 0.01770 0.00654
Li2 0.00025 0.00204 0.00047
Li3 -0.00251 0.00754 -0.00564
Li4 0.00014 -0.00101 -0.00123
Cr1 0.00027 0.00044 -0.00031
Cr2 0.00017 -0.00082 0.00031
Cr3 0.00822 0.01531 0.01046
Cr4 0.00060 -0.00237 -0.00004
As1 -0.00220 -0.00200 -0.00202
As2 0.00059 0.00207 0.00327
Br1 -0.00014 -0.00051 -0.00044
Br2 -0.00004 0.00270 -0.00231
Br3 0.00005 0.00039 0.00101
Br4 -0.00029 0.00149 0.00242
Br5 0.00215 0.00405 0.00069
Br6 0.00284 -0.06381 -0.01355
Br7 0.00045 -0.00073 -0.00022
Br8 0.00108 0.00032 -0.00181
Br9 -0.00229 0.00358 0.00147
Br10 0.00010 0.01363 0.00097

Br6 moved by -0.00014 -0.01500 -0.00005
Li1 0.01017 -0.01733 -0.00777
Li2 0.00018 -0.00192 -0.00083
Li3 0.00204 -0.00645 0.00557
Li4 -0.00067 -0.00005 0.00098
Cr1 -0.00048 -0.00127 0.00145
Cr2 -0.00043 -0.00047 -0.00012
Cr3 -0.00724 -0.01471 -0.01074
Cr4 0.00032 0.00305 -0.00104
As1 0.00144 0.00251 0.00235
As2 0.00082 -0.00157 -0.00186
Br1 -0.00023 0.00107 0.00001
Br2 0.00028 -0.00415 0.00295
Br3 0.00029 -0.00281 -0.00085
Br4 0.00057 0.00088 -0.00233
Br5 -0.00230 -0.00486 0.00083
Br6 -0.00453 0.06380 0.01357
Br7 0.00006 0.00173 -0.00260
Br8 -0.00086 -0.00027 0.00058
Br9 0.00117 -0.00221 -0.00120
Br10 -0.00058 -0.01500 0.00106

Br6 moved by 0.00475 0.00350 0.01379
Li1 -0.00318 0.00738 0.00291
Li2 -0.00338 0.00017 0.00291
Li3 0.00104 -0.00177 0.00372
Li4 -0.00001 -0.00121 -0.00050
Cr1 0.00028 -0.00143 -0.00168
Cr2 0.00004 0.00065 -0.00100
Cr3 0.01012 0.01548 0.01564
Cr4 0.00036 -0.00049 0.00098
As1 -0.00289 -0.00224 -0.00292
As2 0.00050 0.00381 0.00410
Br1 0.00269 0.00171 0.00341
Br2 -0.00023 -0.00211 0.00130
Br3 0.00067 0.00013 0.00194
Br4 -0.00036 0.00181 0.00268
Br5 0.00357 0.00201 -0.00023
Br6 -0.01301 -0.02644 -0.03980
Br7 0.00299 -0.00055 0.00492
Br8 -0.00203 -0.00025 0.00321
Br9 0.00272 0.00087 -0.00128
Br10 0.00014 0.00243 -0.00031

Br6 moved by -0.00475 -0.00350 -0.01379
Li1 0.00341 -0.00602 -0.00361
Li2 0.00378 -0.00005 -0.00328
Li3 -0.00143 0.00281 -0.00358
Li4 -0.00052 0.00015 0.00024
Cr1 -0.00052 0.00059 0.00282
Cr2 -0.00030 -0.00198 0.00120
Cr3 -0.00896 -0.01445 -0.01572
Cr4 0.00052 0.00114 -0.00201
As1 0.00213 0.00274 0.00322
As2 0.00091 -0.00324 -0.00265
Br1 -0.00294 -0.00110 -0.00371
Br2 0.00046 0.00069 -0.00073
Br3 -0.00032 -0.00254 -0.00176
Br4 0.00065 0.00053 -0.00258
Br5 -0.00369 -0.00278 0.00177
Br6 0.01157 0.02539 0.03905
Br7 -0.00260 0.00155 -0.00798
Br8 0.00229 0.00033 -0.00447
Br9 -0.00377 0.00046 0.00152
Br10 -0.00064 -0.00423 0.00229

Br7 moved by 0.01500 0.00007 0.00003
Li1 -0.00014 0.00056 -0.00010
Li2 -0.00001 0.00039 -0.00004
Li3 0.00112 0.00209 0.00162
Li4 0.00292 0.00356 -0.00110
Cr1 0.02481 0.00095 -0.01643
Cr2 0.01151 -0.00663 0.00833
Cr3 -0.00200 0.00069 0.00114
Cr4 -0.00004 -0.00049 -0.00036
As1 -0.00038 0.00063 -0.00198
As2 0.00588 -0.00188 0.00075
Br1 -0.00077 -0.00075 -0.00128
Br2 -0.00010 -0.00255 0.00143
Br3 0.00004 -0.00059 0.00045
Br4 0.00717 -0.00147 0.00065
Br5 0.00011 0.00044 -0.00024
Br6 0.00077 0.00026 0.00252
Br7 -0.06860 0.00535 0.00650
Br8 0.01681 -0.00049 -0.00178
Br9 0.00104 0.00044 -0.00077
Br10 -0.00011 -0.00054 0.00068

Br7 moved by -0.01500 -0.00007 -0.00003
Li1 0.00025 0.00092 -0.00061
Li2 0.00038 -0.00027 -0.00030
Li3 -0.00143 -0.00123 -0.00125
Li4 -0.00346 -0.00476 0.00087
Cr1 -0.02330 -0.00188 0.01628
Cr2 -0.01194 0.00571 -0.00844
Cr3 0.00254 -0.00077 -0.00207
Cr4 0.00094 0.00114 -0.00072
As1 -0.00034 -0.00017 0.00239
As2 -0.00446 0.00237 0.00052
Br1 0.00040 0.00133 0.00094
Br2 0.00034 0.00115 -0.00087
Br3 0.00031 -0.00188 -0.00028
Br4 -0.00685 0.00371 -0.00054
Br5 -0.00019 -0.00120 0.00173
Br6 -0.00151 -0.00008 -0.00270
Br7 0.06748 -0.00464 -0.00776
Br8 -0.01663 0.00081 0.00047
Br9 -0.00212 0.00091 0.00103
Br10 -0.00040 -0.00121 0.00132

Br7 moved by 0.00014 0.01500 0.00005
Li1 -0.00004 0.00068 0.00046
Li2 0.00105 0.00045 0.00035
Li3 0.00121 0.00325 0.00156
Li4 0.00499 0.00882 -0.00232
Cr1 0.00145 0.00686 0.00166
Cr2 -0.01071 0.02072 -0.01665
Cr3 0.00000 0.00076 -0.00078
Cr4 0.00131 -0.00018 0.00093
As1 0.00024 0.00307 -0.00534
As2 0.00230 0.00002 0.00212
Br1 -0.00264 0.00157 0.00449
Br2 -0.00099 0.00036 -0.00091
Br3 -0.00114 0.01247 -0.00042
Br4 -0.00335 0.00382 0.00010
Br5 0.00028 0.00089 -0.00181
Br6 -0.00037 -0.00113 -0.00091
Br7 0.00536 -0.06410 0.01873
Br8 0.00180 0.00151 -0.00197
Br9 -0.00065 0.00061 0.00006
Br10 -0.00009 -0.00049 0.00067

Br7 moved by -0.00014 -0.01500 -0.00005
Li1 0.00016 0.00081 -0.00118
Li2 -0.00068 -0.00034 -0.00069
Li3 -0.00141 -0.00226 -0.00108
Li4 -0.00591 -0.01057 0.00231
Cr1 -0.00176 -0.00777 -0.00044
Cr2 0.00974 -0.02094 0.01587
Cr3 0.00056 -0.00086 -0.00017
Cr4 -0.00041 0.00086 -0.00203
As1 -0.00099 -0.00254 0.00566
As2 -0.00091 0.00048 -0.00067
Br1 0.00236 -0.00101 -0.00495
Br2 0.00120 -0.00178 0.00144
Br3 0.00145 -0.01458 0.00055
Br4 0.00370 -0.00148 0.00000
Br5 -0.00038 -0.00168 0.00337
Br6 -0.00040 0.00131 0.00066
Br7 -0.00385 0.06430 -0.02092
Br8 -0.00154 -0.00146 0.00073
Br9 -0.00046 0.00076 0.00022
Br10 -0.00042 -0.00126 0.00133

Br7 moved by 0.00475 0.00350 0.01379
Li1 0.00000 0.00109 -0.00058
Li2 0.00048 0.00009 -0.00115
Li3 0.00013 0.00118 0.00091
Li4 0.00187 0.00258 -0.00105
Cr1 -0.00570 0.00277 0.01329
Cr2 0.00910 -0.01218 0.01996
Cr3 0.00093 -0.00078 -0.00162
Cr4 -0.00012 0.00082 -0.00211
As1 -0.00131 -0.00300 0.00512
As2 0.00105 0.00034 0.00387
Br1 -0.00281 0.00262 0.00495
Br2 0.00100 -0.00313 0.00081
Br3 -0.00040 0.00246 -0.00124
Br4 0.00263 0.00027 -0.00073
Br5 -0.00042 -0.00195 0.00371
Br6 0.00274 0.00092 0.00589
Br7 -0.01360 0.00500 -0.04861
Br8 0.00587 0.00073 -0.00446
Br9 -0.00099 0.00112 0.00138
Br10 -0.00042 -0.00097 0.00168

Br7 moved by -0.00475 -0.00350 -0.01379
Li1 0.00012 0.00040 -0.00013
Li2 -0.00011 0.00002 0.00081
Li3 -0.00034 -0.00017 -0.00045
Li4 -0.00235 -0.00356 0.00086
Cr1 0.00558 -0.00357 -0.01214
Cr2 -0.00967 0.01158 -0.02009
Cr3 -0.00037 0.00068 0.00063
Cr4 0.00102 -0.00016 0.00102
As1 0.00061 0.00360 -0.00483
As2 0.00021 0.00017 -0.00260
Br1 0.00258 -0.00214 -0.00548
Br2 -0.00077 0.00173 -0.00023
Br3 0.00075 -0.00487 0.00139
Br4 -0.00237 0.00211 0.00082
Br5 0.00031 0.00115 -0.00215
Br6 -0.00337 -0.00072 -0.00589
Br7 0.01398 -0.00505 0.04604
Br8 -0.00558 -0.00068 0.00319
Br9 -0.00013 0.00025 -0.00109
Br10 -0.00009 -0.00078 0.00033

Br8 moved by 0.01500 0.00007 0.00003
Li1 0.00019 0.00007 -0.00029
Li2 0.00012 0.00011 0.00022
Li3 0.00338 0.00047 -0.00276
Li4 -0.00018 -0.00067 0.00024
Cr1 0.01519 0.01007 0.00942
Cr2 0.02341 -0.00143 -0.01868
Cr3 -0.00029 0.00099 -0.00003
Cr4 -0.00213 -0.00098 0.00211
As1 0.00627 0.00260 -0.00077
As2 -0.00032 -0.00032 -0.00202
Br1 -0.00075 0.00178 0.00108
Br2 -0.00068 0.00065 -0.00131
Br3 0.00856 -0.00131 0.00094
Br4 0.00032 0.00169 0.00025
Br5 -0.00009 -0.00025 0.00064
Br6 0.00085 0.00104 -0.00311
Br7 0.01695 0.00186 -0.00139
Br8 -0.07261 -0.01591 0.01544
Br9 0.00011 0.00051 0.00045
Br10 0.00173 -0.00100 -0.00043

Br8 moved by -0.01500 -0.00007 -0.00003
Li1 -0.00008 0.00142 -0.00042
Li2 0.00025 0.00002 -0.00055
Li3 -0.00410 0.00037 0.00341
Li4 -0.00035 -0.00039 -0.00050
Cr1 -0.01561 -0.01139 -0.00860
Cr2 -0.02186 0.00025 0.01743
Cr3 0.00083 -0.00109 -0.00091
Cr4 0.00305 0.00163 -0.00319
As1 -0.00698 -0.00209 0.00101
As2 0.00174 0.00089 0.00349
Br1 0.00043 -0.00122 -0.00150
Br2 0.00089 -0.00209 0.00196
Br3 -0.00826 -0.00097 -0.00079
Br4 -0.00004 0.00072 -0.00013
Br5 0.00000 -0.00052 0.00089
Br6 -0.00158 -0.00089 0.00290
Br7 -0.01646 -0.00117 -0.00155
Br8 0.07158 0.01639 -0.01519
Br9 -0.00121 0.00086 -0.00016
Br10 -0.00222 -0.00075 0.00240

Br8 moved by 0.00014 0.01500 0.00005
Li1 -0.00008 0.00082 -0.00020
Li2 0.00057 0.00007 -0.00032
Li3 -0.00042 0.00012 0.00075
Li4 -0.00001 -0.00113 -0.00024
Cr1 0.01492 0.02853 0.02262
Cr2 -0.00108 0.00367 0.00037
Cr3 -0.00013 -0.00008 -0.00212
Cr4 0.00092 0.00048 -0.00024
As1 -0.00125 0.00066 -0.00090
As2 -0.00038 0.00284 0.00605
Br1 0.00059 0.00089 0.00099
Br2 0.00176 0.00079 -0.00434
Br3 0.00088 0.00170 -0.00009
Br4 0.00066 0.00875 -0.00007
Br5 -0.00003 -0.00070 0.00121
Br6 0.00024 0.00037 -0.00071
Br7 -0.00025 0.00199 -0.00083
Br8 -0.01587 -0.05018 -0.02481
Br9 -0.00054 0.00121 0.00123
Br10 -0.00049 -0.00083 0.00166

Br8 moved by -0.00014 -0.01500 -0.00005
Li1 0.00019 0.00066 -0.00051
Li2 -0.00020 0.00005 -0.00001
Li3 0.00016 0.00061 -0.00047
Li4 -0.00052 0.00006 -0.00001
Cr1 -0.01611 -0.03071 -0.02284
Cr2 0.00063 -0.00498 -0.00003
Cr3 0.00068 -0.00001 0.00117
Cr4 -0.00001 0.00017 -0.00084
As1 0.00053 -0.00014 0.00129
As2 0.00176 -0.00236 -0.00469
Br1 -0.00096 -0.00032 -0.00143
Br2 -0.00148 -0.00220 0.00486
Br3 -0.00050 -0.00410 0.00025
Br4 -0.00042 -0.00652 0.00017
Br5 -0.00006 -0.00007 0.00031
Br6 -0.00099 -0.00021 0.00051
Br7 0.00074 -0.00101 -0.00204
Br8 0.01717 0.05182 0.02494
Br9 -0.00056 0.00015 -0.00096
Br10 -0.00003 -0.00091 0.00035

Br8 moved by 0.00475 0.00350 0.01379
Li1 0.00002 0.00125 -0.00086
Li2 0.00076 0.00017 -0.00076
Li3 -0.00020 0.00083 -0.00110
Li4 -0.00039 -0.00090 -0.00056
Cr1 0.01671 0.02844 0.03304
Cr2 -0.00856 0.00054 0.01310
Cr3 -0.00023 -0.00061 -0.00323
Cr4 0.00185 0.00041 -0.00151
As1 -0.00104 0.00045 0.00294
As2 -0.00075 0.00474 0.00813
Br1 0.00093 0.00285 0.00088
Br2 -0.00142 -0.00261 0.00345
Br3 0.00258 0.00021 -0.00117
Br4 -0.00025 0.00294 -0.00125
Br5 0.00005 -0.00069 0.00147
Br6 -0.00172 -0.00065 0.00359
Br7 0.00436 0.00012 -0.00442
Br8 -0.01162 -0.03851 -0.05726
Br9 -0.00005 0.00187 0.00274
Br10 -0.00102 -0.00088 0.00280

Br8 moved by -0.00475 -0.00350 -0.01379
Li1 0.00010 0.00024 0.00015
Li2 -0.00039 -0.00005 0.00042
Li3 -0.00011 -0.00006 0.00140
Li4 -0.00015 -0.00016 0.00032
Cr1 -0.01804 -0.03147 -0.03340
Cr2 0.00833 -0.00182 -0.01286
Cr3 0.00078 0.00051 0.00227
Cr4 -0.00093 0.00022 0.00039
As1 0.00021 0.00005 -0.00270
As2 0.00218 -0.00438 -0.00689
Br1 -0.00130 -0.00231 -0.00129
Br2 0.00171 0.00124 -0.00289
Br3 -0.00219 -0.00263 0.00129
Br4 0.00052 -0.00052 0.00136
Br5 -0.00014 -0.00009 0.00006
Br6 0.00094 0.00079 -0.00375
Br7 -0.00389 0.00091 0.00156
Br8 0.01289 0.04084 0.05771
Br9 -0.00100 -0.00048 -0.00237
Br10 0.00049 -0.00086 -0.00078

Br9 moved by 0.01500 0.00007 0.00003
Li1 0.00014 0.00087 0.00009
Li2 0.00222 -0.00208 0.00113
Li3 -0.00185 0.00065 0.00136
Li4 -0.00018 -0.00097 -0.00014
Cr1 -0.00227 -0.00160 0.00288
Cr2 -0.00088 0.00018 0.00027
Cr3 0.02262 -0.00080 -0.01810
Cr4 0.01372 0.00850 0.00801
As1 -0.00124 -0.00018 -0.00192
As2 0.00701 0.00242 0.00042
Br1 -0.00109 0.00174 -0.00215
Br2 -0.00033 0.00088 0.00120
Br3 0.00070 -0.00016 -0.00217
Br4 0.00012 0.00124 -0.00012
Br5 0.00030 -0.00013 0.00085
Br6 0.01009 -0.00183 0.00029
Br7 0.00182 0.00039 -0.00241
Br8 0.00077 0.00003 -0.00033
Br9 -0.06666 -0.00973 0.00962
Br10 0.01499 0.00057 0.00123

Br9 moved by -0.01500 -0.00007 -0.00003
Li1 -0.00002 0.00062 -0.00079
Li2 -0.00185 0.00210 -0.00142
Li3 0.00154 0.00014 -0.00105
Li4 -0.00035 -0.00008 -0.00011
Cr1 0.00205 0.00078 -0.00174
Cr2 0.00060 -0.00147 -0.00007
Cr3 -0.02387 0.00068 0.01860
Cr4 -0.01265 -0.00744 -0.00880
As1 0.00049 0.00063 0.00219
As2 -0.00565 -0.00191 0.00108
Br1 0.00081 -0.00114 0.00168
Br2 0.00057 -0.00228 -0.00059
Br3 -0.00037 -0.00224 0.00232
Br4 0.00014 0.00113 0.00022
Br5 -0.00039 -0.00067 0.00066
Br6 -0.01075 0.00180 -0.00050
Br7 -0.00134 0.00061 -0.00045
Br8 -0.00054 0.00002 -0.00094
Br9 0.06707 0.01073 -0.01111
Br10 -0.01547 -0.00202 0.00083

Br9 moved by 0.00014 0.01500 0.00005
Li1 0.00012 -0.00022 -0.00062
Li2 -0.00149 0.00467 -0.00214
Li3 0.00023 0.00078 -0.00029
Li4 -0.00040 -0.00053 -0.00021
Cr1 0.00059 0.00027 0.00108
Cr2 -0.00018 -0.00078 -0.00158
Cr3 -0.00086 0.00646 -0.00115
Cr4 0.01315 0.02420 0.01807
As1 -0.00173 0.00266 0.00501
As2 -0.00052 -0.00045 -0.00050
Br1 0.00265 0.00174 -0.00721
Br2 0.00115 0.00047 0.00123
Br3 0.00075 -0.00089 -0.00060
Br4 0.00020 0.00086 0.00065
Br5 0.00020 0.00864 0.00067
Br6 -0.00121 0.00297 -0.00029
Br7 0.00002 0.00042 -0.00087
Br8 -0.00006 0.00056 0.00060
Br9 -0.01172 -0.05280 -0.01342
Br10 -0.00088 0.00094 0.00159

Br9 moved by -0.00014 -0.01500 -0.00005
Li1 0.00000 0.00171 -0.00009
Li2 0.00209 -0.00503 0.00208
Li3 -0.00060 0.00001 0.00064
Li4 -0.00013 -0.00052 -0.00004
Cr1 -0.00082 -0.00110 0.00006
Cr2 -0.00010 -0.00052 0.00179
Cr3 0.00158 -0.00656 0.00008
Cr4 -0.01145 -0.02236 -0.01799
As1 0.00100 -0.00213 -0.00464
As2 0.00190 0.00096 0.00185
Br1 -0.00300 -0.00116 0.00691
Br2 -0.00085 -0.00188 -0.00058
Br3 -0.00041 -0.00153 0.00075
Br4 0.00007 0.00151 -0.00055
Br5 -0.00026 -0.00929 0.00086
Br6 0.00045 -0.00282 0.00010
Br7 0.00047 0.00057 -0.00201
Br8 0.00029 -0.00050 -0.00183
Br9 0.00944 0.05330 0.01223
Br10 0.00035 -0.00269 0.00041

Br9 moved by 0.00475 0.00350 0.01379
Li1 -0.00011 0.00032 -0.00102
Li2 0.00300 -0.00489 0.00509
Li3 0.00142 0.00063 -0.00204
Li4 -0.00029 -0.00031 -0.00081
Cr1 0.00076 -0.00050 -0.00009
Cr2 -0.00055 -0.00112 -0.00239
Cr3 -0.00908 0.00036 0.01413
Cr4 0.01667 0.02622 0.02984
As1 -0.00164 0.00413 0.00656
As2 0.00065 0.00010 0.00321
Br1 -0.00257 -0.00235 0.00385
Br2 0.00099 0.00192 0.00031
Br3 -0.00047 -0.00175 0.00371
Br4 0.00027 0.00090 0.00089
Br5 -0.00035 0.00202 -0.00010
Br6 0.00170 0.00143 -0.00138
Br7 -0.00013 0.00037 -0.00009
Br8 0.00053 0.00113 0.00191
Br9 -0.01480 -0.02741 -0.05968
Br10 0.00400 -0.00123 -0.00188

Br9 moved by -0.00475 -0.00350 -0.01379
Li1 0.00023 0.00117 0.00030
Li2 -0.00259 0.00490 -0.00544
Li3 -0.00179 0.00015 0.00240
Li4 -0.00024 -0.00075 0.00057
Cr1 -0.00098 -0.00031 0.00126
Cr2 0.00025 -0.00017 0.00260
Cr3 0.00955 -0.00048 -0.01513
Cr4 -0.01479 -0.02368 -0.02960
As1 0.00087 -0.00350 -0.00608
As2 0.00082 0.00043 -0.00173
Br1 0.00218 0.00286 -0.00421
Br2 -0.00071 -0.00329 0.00030
Br3 0.00083 -0.00065 -0.00361
Br4 0.00000 0.00147 -0.00079
Br5 0.00025 -0.00282 0.00162
Br6 -0.00250 -0.00126 0.00121
Br7 0.00064 0.00061 -0.00281
Br8 -0.00035 -0.00111 -0.00325
Br9 0.01285 0.02695 0.05851
Br10 -0.00451 -0.00055 0.00389

Br10 moved by 0.01500 0.00007 0.00003
Li1 0.00290 0.00477 -0.00178
Li2 0.00009 0.00008 -0.00061
Li3 0.00145 0.00264 0.00238
Li4 -0.00047 -0.00068 0.00010
Cr1 -0.00057 -0.00119 0.00063
Cr2 -0.00290 0.00025 0.00222
Cr3 0.01248 -0.00660 0.00792
Cr4 0.02177 0.00161 -0.01468
As1 0.00480 -0.00183 -0.00030
As2 -0.00023 0.00094 -0.00129
Br1 -0.00058 -0.00114 0.00054
Br2 -0.00067 -0.00193 -0.00079
Br3 0.00136 -0.00079 0.00236
Br4 0.00019 0.00217 -0.00093
Br5 0.00682 -0.00227 0.00154
Br6 -0.00050 0.00052 0.00027
Br7 0.00039 0.00067 -0.00171
Br8 0.00208 -0.00021 -0.00204
Br9 0.01470 -0.00021 -0.00027
Br10 -0.06309 0.00320 0.00644

Br10 moved by -0.01500 -0.00007 -0.00003
Li1 -0.00279 -0.00317 0.00105
Li2 0.00028 0.00004 0.00027
Li3 -0.00178 -0.00191 -0.00208
Li4 -0.00007 -0.00037 -0.00034
Cr1 0.00035 0.00036 0.00050
Cr2 0.00263 -0.00156 -0.00203
Cr3 -0.01179 0.00615 -0.00855
Cr4 -0.02244 -0.00089 0.01485
As1 -0.00557 0.00236 0.00075
As2 0.00160 -0.00038 0.00261
Br1 0.00025 0.00168 -0.00090
Br2 0.00095 0.00049 0.00132
Br3 -0.00102 -0.00164 -0.00224
Br4 0.00007 0.00019 0.00106
Br5 -0.00695 0.00164 -0.00001
Br6 -0.00024 -0.00029 -0.00049
Br7 0.00010 0.00033 -0.00116
Br8 -0.00187 0.00027 0.00082
Br9 -0.01578 0.00130 0.00062
Br10 0.06406 -0.00465 -0.00601

Br10 moved by 0.00014 0.01500 0.00005
Li1 0.00542 0.01085 -0.00374
Li2 0.00001 -0.00081 -0.00043
Li3 0.00155 0.00502 0.00338
Li4 -0.00042 -0.00061 0.00060
Cr1 0.00030 -0.00114 0.00192
Cr2 -0.00021 0.00026 -0.00049
Cr3 -0.01040 0.02017 -0.01629
Cr4 0.00291 0.00774 -0.00004
As1 0.00077 -0.00015 0.00175
As2 0.00178 0.00258 -0.00408
Br1 -0.00105 0.00067 -0.00077
Br2 -0.00226 0.00107 0.00595
Br3 -0.00003 -0.00241 -0.00080
Br4 0.00057 0.00274 -0.00256
Br5 -0.00260 0.00264 0.00096
Br6 -0.00065 0.01423 -0.00001
Br7 0.00057 0.00089 -0.00175
Br8 0.00001 0.00007 -0.00061
Br9 0.00087 0.00248 -0.00115
Br10 0.00285 -0.06631 0.01817

Br10 moved by -0.00014 -0.01500 -0.00005
Li1 -0.00495 -0.00867 0.00274
Li2 0.00036 0.00091 0.00008
Li3 -0.00198 -0.00446 -0.00332
Li4 -0.00012 -0.00045 -0.00084
Cr1 -0.00052 0.00029 -0.00077
Cr2 -0.00009 -0.00155 0.00071
Cr3 0.01160 -0.02122 0.01629
Cr4 -0.00192 -0.00701 -0.00112
As1 -0.00148 0.00066 -0.00145
As2 -0.00039 -0.00208 0.00549
Br1 0.00076 -0.00009 0.00044
Br2 0.00246 -0.00248 -0.00526
Br3 0.00040 -0.00002 0.00099
Br4 -0.00029 -0.00035 0.00263
Br5 0.00244 -0.00338 0.00056
Br6 -0.00008 -0.01441 -0.00018
Br7 -0.00009 0.00011 -0.00112
Br8 0.00023 -0.00002 -0.00064
Br9 -0.00200 -0.00112 0.00142
Br10 -0.00433 0.06530 -0.01665

Br10 moved by 0.00475 0.00350 0.01379
Li1 0.00167 0.00307 -0.00143
Li2 -0.00010 0.00003 0.00078
Li3 0.00119 0.00291 0.00277
Li4 -0.00028 -0.00023 -0.00038
Cr1 -0.00070 0.00011 -0.00115
Cr2 0.00074 -0.00140 -0.00117
Cr3 0.01037 -0.01259 0.01971
Cr4 -0.00454 0.00349 0.01164
As1 -0.00103 0.00034 0.00248
As2 -0.00003 -0.00254 0.00519
Br1 0.00045 -0.00164 -0.00067
Br2 -0.00277 0.00258 0.00632
Br3 0.00296 0.00008 0.00513
Br4 -0.00029 -0.00074 0.00319
Br5 0.00228 -0.00114 -0.00001
Br6 -0.00051 0.00349 -0.00124
Br7 0.00007 0.00034 -0.00075
Br8 -0.00059 0.00057 0.00100
Br9 0.00473 0.00142 -0.00337
Br10 -0.01363 0.00183 -0.04806

Br10 moved by -0.00475 -0.00350 -0.01379
Li1 -0.00161 -0.00169 0.00068
Li2 0.00046 0.00009 -0.00112
Li3 -0.00166 -0.00250 -0.00277
Li4 -0.00025 -0.00083 0.00012
Cr1 0.00048 -0.00094 0.00228
Cr2 -0.00103 0.00011 0.00141
Cr3 -0.00953 0.01179 -0.02027
Cr4 0.00534 -0.00286 -0.01269
As1 0.00039 0.00017 -0.00204
As2 0.00139 0.00297 -0.00374
Br1 -0.00076 0.00218 0.00029
Br2 0.00291 -0.00389 -0.00557
Br3 -0.00271 -0.00253 -0.00514
Br4 0.00058 0.00315 -0.00313
Br5 -0.00235 0.00035 0.00155
Br6 -0.00024 -0.00332 0.00104
Br7 0.00042 0.00066 -0.00213
Br8 0.00083 -0.00052 -0.00226
Br9 -0.00589 -0.00004 0.00366
Br10 0.01324 -0.00238 0.04982
```

### The modes' shifts

Each relaxed mode's eigenvector was applied to the two cells' dynamical matrices, which gives its frequency in each to first order and keeps the modes paired. The bulk modulus from the two cells is 0.5394/0.02400 = 22.5 GPa. For the highest mode the slope is (394.28 − 379.67)/0.5394 = 27.09 cm⁻¹ per GPa, and its Grüneisen parameter, the modulus times the slope over the frequency, is 22.5 × 27.09/387.0 = 1.57. An error bar is half the difference between the slopes from squeezing and from stretching, so it holds both the noise and the curvature.

| cm⁻¹ | Symmetry | Squeezed | Stretched | Slope (cm⁻¹ per GPa) | Grüneisen parameter | Kinetic energy and motion |
| --- | --- | --- | --- | --- | --- | --- |
| 41.29 | A | 42.42 | 40.29 | 3.96 ± 0.13 | 2.16 | Br 87% |
| 49.47 | A | 49.99 | 49.00 | 1.84 ± 0.06 | 0.84 | Br 91% |
| 54.18 | A | 54.75 | 53.70 | 1.95 ± 0.10 | 0.81 | Br 88% |
| 55.45 | A | 56.14 | 54.85 | 2.40 ± 0.09 | 0.97 | Br 86% |
| 63.65 | A | 64.37 | 63.01 | 2.53 ± 0.06 | 0.89 | Br 84% |
| 65.34 | A | 66.11 | 64.68 | 2.65 ± 0.13 | 0.91 | Br 89% |
| 67.62 | A | 68.58 | 66.73 | 3.44 ± 0.04 | 1.14 | Br 86% |
| 70.75 | A | 71.77 | 69.83 | 3.60 ± 0.07 | 1.14 | Br 82% |
| 73.97 | A | 74.90 | 73.10 | 3.33 ± 0.01 | 1.01 | Br 88% |
| 76.45 | A | 77.47 | 75.57 | 3.53 ± 0.13 | 1.04 | Br 84% |
| 80.74 | A | 81.47 | 80.06 | 2.61 ± 0.02 | 0.73 | Br 84% |
| 83.93 | A | 84.98 | 82.93 | 3.81 ± 0.03 | 1.02 | Br 86% |
| 88.24 | A | 89.32 | 87.23 | 3.87 ± 0.02 | 0.99 | Br 87% |
| 88.86 | A | 89.86 | 87.90 | 3.65 ± 0.04 | 0.92 | Br 80%, Cr 16% |
| 92.32 | A | 93.06 | 91.62 | 2.67 ± 0.01 | 0.65 | Br 82% |
| 94.91 | A | 96.02 | 93.85 | 4.01 ± 0.02 | 0.95 | Br 84% |
| 96.14 | A | 96.78 | 95.53 | 2.33 ± 0.01 | 0.54 | Br 51%, As 35% |
| 97.94 | A | 99.00 | 96.92 | 3.85 ± 0.04 | 0.88 | Br 81% |
| 101.70 | A | 102.56 | 100.87 | 3.13 ± 0.04 | 0.69 | Br 54%, As 37% |
| 104.64 | A | 105.51 | 103.80 | 3.19 ± 0.04 | 0.68 | As 48%, Br 40% |
| 110.19 | A | 111.39 | 109.02 | 4.41 ± 0.07 | 0.90 | Br 51%, As 41% |
| 111.27 | A | 112.38 | 110.19 | 4.06 ± 0.08 | 0.82 | Br 78%, As 16% |
| 114.56 | A | 115.67 | 113.50 | 4.03 ± 0.03 | 0.79 | Br 71%, As 23% |
| 116.36 | A | 117.45 | 115.31 | 3.98 ± 0.04 | 0.77 | Br 67%, As 18% |
| 122.09 | A | 123.74 | 120.48 | 6.04 ± 0.09 | 1.11 | Br 58%, As 38% |
| 126.31 | A | 127.43 | 125.21 | 4.11 ± 0.09 | 0.73 | Br 88% |
| 130.21 | A | 131.98 | 128.51 | 6.44 ± 0.08 | 1.11 | Br 64%, As 19% |
| 133.96 | A | 135.42 | 132.54 | 5.34 ± 0.09 | 0.90 | Br 91% |
| 136.58 | A | 137.56 | 135.64 | 3.55 ± 0.05 | 0.58 | Br 89% |
| 137.30 | A | 138.18 | 136.45 | 3.21 ± 0.03 | 0.53 | Br 83% |
| 142.19 | A | 143.77 | 140.68 | 5.72 ± 0.07 | 0.90 | Br 87% |
| 150.79 | A | 152.74 | 148.97 | 6.99 ± 0.06 | 1.04 | Li 34%, Br 32%, As 22% |
| 155.23 | A | 156.43 | 154.07 | 4.38 ± 0.07 | 0.63 | Br 53%, As 29% |
| 162.63 | A | 164.36 | 160.99 | 6.26 ± 0.02 | 0.86 | Li 43%, Br 42%; stretches Li–Br |
| 175.37 | A | 178.61 | 172.39 | 11.53 ± 0.16 | 1.48 | Li 58%, Cr 24%; stretches Li–Br |
| 183.26 | A | 186.34 | 180.28 | 11.25 ± 0.13 | 1.38 | Cr 61%, Li 16%; stretches Cr–As |
| 187.46 | A | 190.98 | 184.00 | 12.95 ± 0.29 | 1.55 | Cr 72%, Br 16%; stretches Cr–As |
| 195.79 | A | 198.75 | 192.85 | 10.94 ± 0.29 | 1.26 | Cr 73%, Br 18%; stretches Cr–As |
| 206.73 | A | 212.34 | 201.29 | 20.48 ± 0.29 | 2.23 | Li 63%, Cr 23%; stretches Li–Br |
| 210.50 | A | 212.93 | 208.09 | 8.98 ± 0.22 | 0.96 | Cr 80%, Br 16% |
| 214.60 | A | 217.56 | 211.69 | 10.88 ± 0.23 | 1.14 | Cr 71%, Br 16%; stretches Cr–As |
| 223.19 | A | 225.13 | 221.26 | 7.18 ± 0.20 | 0.72 | Cr 72%, Br 22% |
| 226.31 | A | 229.04 | 223.64 | 10.00 ± 0.19 | 0.99 | Cr 58%, Br 18% |
| 227.74 | A | 229.67 | 225.82 | 7.13 ± 0.18 | 0.70 | Cr 74%, Br 19% |
| 238.08 | A | 243.75 | 232.64 | 20.61 ± 0.20 | 1.95 | Li 62%, Cr 18%; stretches Li–Br |
| 241.80 | A | 244.32 | 239.29 | 9.32 ± 0.24 | 0.87 | Cr 61%, As 21%; stretches Cr–As |
| 243.50 | A | 245.28 | 241.71 | 6.61 ± 0.21 | 0.61 | Cr 70% |
| 252.81 | A | 255.25 | 250.42 | 8.94 ± 0.16 | 0.79 | Cr 63%, Li 20%, Br 15% |
| 261.62 | A | 264.97 | 258.39 | 12.20 ± 0.18 | 1.05 | Cr 43%, Li 34%, As 16%; stretches Cr–As and Li–Br |
| 269.41 | A | 271.14 | 267.75 | 6.29 ± 0.05 | 0.52 | Li 86%; stretches Li–Br |
| 283.37 | A | 291.04 | 275.97 | 27.95 ± 0.32 | 2.22 | Li 84%; stretches Li–Br |
| 295.65 | A | 299.97 | 291.00 | 16.62 ± 1.10 | 1.26 | Li 90%; stretches Li–Br |
| 311.57 | A | 318.19 | 305.07 | 24.33 ± 0.52 | 1.76 | Li 94%; stretches Li–Br |
| 323.00 | A | 329.99 | 316.08 | 25.78 ± 0.65 | 1.79 | Li 93%; stretches Li–Br |
| 330.60 | A | 336.55 | 324.56 | 22.23 ± 0.83 | 1.51 | Li 93%; stretches Li–Br |
| 367.95 | A | 375.20 | 360.71 | 26.86 ± 0.77 | 1.64 | Li 97%; stretches Li–Br |
| 386.98 | A | 394.28 | 379.67 | 27.09 ± 0.83 | 1.57 | Li 96%; stretches Li–Br |

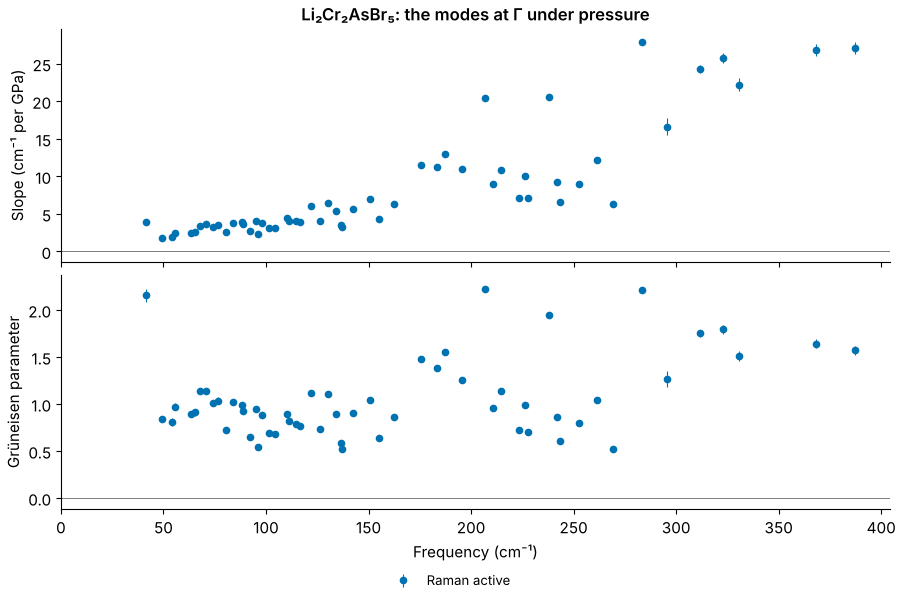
The slope with pressure (top) and the Grüneisen parameter (bottom) of each mode at Γ of polymorph S634 of Li2Cr2AsBr5. An error bar is half the difference between the slopes from squeezing and from stretching.

The error bars are numerical, and rounded up. They leave out the functional's own error, which is usually the larger, and all effects of temperature.


```
Our DFT code, r²SCAN+rVV10+U with spin, the forces in the squeezed cell: 20 atoms (P1 at rest), 5×4×3 k-points, 500 eV, 5 s (median of 121 runs) on one NVIDIA H100 GPU
Our DFT code, r²SCAN+rVV10+U with spin, the forces in the stretched cell: 20 atoms (P1 at rest), 5×4×3 k-points, 500 eV, 5 s (median of 121 runs) on one NVIDIA H100 GPU
```

## The linear electro-optic effect: polymorph S634 of Li2Cr2AsBr5

The modes are from r²SCAN+rVV10 with a Hubbard U of 3.8 eV on Cr, and the response to a field from HSE06, in our DFT code. The log of the vibrations tells of the spins and the U.

A field changes the inverse of ε∞ by r times the field, which is the linear electro-optic effect. In a field too fast for the crystal to change its shape, r has two parts. The electrons' is −4d/n⁴ along a principal axis, from the second-harmonic tensor d that was calculated for the second harmonics, in HSE06. In pm/V, with the light's pairs xx, yy, zz, yz, xz and xy as rows and the field along x, y and z as columns, it is:

```
 0.314  -0.019   0.268
 0.183  -0.108  -0.103
 0.454  -0.067   0.392
 0.273  -0.100  -0.064
 0.379   0.183   0.321
-0.021   0.124   0.195
```

The ions' part comes from modes that both carry a dipole p and have a Raman tensor R. A field E moves the mode by p·E/ω², which changes ε∞ by 4πR/V times that. The dipoles and tensors are those calculated for the infrared and Raman spectra. Each mode gives the following to r₁₁, the largest entry of the whole, and to its own largest entry, in pm/V:

| cm⁻¹ | Symmetry | Size of p (e/√amu) | Size of R (Å²/√amu) | To r₁₁ | Its largest |
| --- | --- | --- | --- | --- | --- |
| 41.3 | A | 0.0653 | 0.467 | -0.0174 | 0.2766 |
| 49.5 | A | 0.0497 | 0.632 | -0.0204 | 0.1881 |
| 54.2 | A | 0.0570 | 0.716 | 0.1627 | 0.1745 |
| 55.5 | A | 0.0322 | 0.355 | 0.0164 | 0.0568 |
| 63.7 | A | 0.0583 | 1.165 | 0.0891 | 0.3127 |
| 65.3 | A | 0.0344 | 1.012 | -0.0028 | 0.1165 |
| 67.6 | A | 0.0260 | 1.683 | 0.0199 | 0.1449 |
| 70.8 | A | 0.0402 | 1.273 | 0.0109 | 0.2579 |
| 74.0 | A | 0.0434 | 0.850 | 0.0202 | 0.1081 |
| 76.5 | A | 0.0637 | 1.369 | 0.0890 | 0.1930 |
| 80.7 | A | 0.0769 | 2.911 | 0.5185 | 0.5185 |
| 83.9 | A | 0.0592 | 1.459 | 0.0406 | 0.3275 |
| 88.2 | A | 0.0389 | 1.317 | 0.0742 | 0.0757 |
| 88.9 | A | 0.1775 | 1.220 | -0.0532 | 0.3738 |
| 92.3 | A | 0.0696 | 2.305 | 0.3084 | 0.3084 |
| 94.9 | A | 0.0991 | 0.896 | -0.0069 | 0.1201 |
| 96.1 | A | 0.0440 | 1.476 | -0.0526 | 0.0549 |
| 97.9 | A | 0.0472 | 2.812 | 0.0895 | 0.1913 |
| 101.7 | A | 0.1545 | 0.850 | 0.0124 | 0.2337 |
| 104.6 | A | 0.0994 | 1.050 | 0.0612 | 0.1528 |
| 110.2 | A | 0.1988 | 1.482 | -0.0955 | 0.3457 |
| 111.3 | A | 0.0927 | 2.172 | 0.0731 | 0.2418 |
| 114.6 | A | 0.0980 | 1.277 | 0.0992 | 0.0992 |
| 116.4 | A | 0.1303 | 0.736 | -0.0044 | 0.1542 |
| 122.1 | A | 0.2307 | 1.756 | 0.0673 | 0.2714 |
| 126.3 | A | 0.1084 | 0.574 | -0.0072 | 0.0361 |
| 130.2 | A | 0.0944 | 1.892 | 0.0935 | 0.0935 |
| 134.0 | A | 0.1184 | 0.694 | -0.0016 | 0.0498 |
| 136.6 | A | 0.0460 | 2.609 | 0.0061 | 0.1651 |
| 137.3 | A | 0.1435 | 2.159 | 0.0949 | 0.3368 |
| 142.2 | A | 0.0728 | 3.191 | 0.0019 | 0.2681 |
| 150.8 | A | 0.1301 | 1.031 | 0.0102 | 0.1240 |
| 155.2 | A | 0.3240 | 1.000 | -0.0214 | 0.1571 |
| 162.6 | A | 0.5301 | 1.278 | -0.1724 | 0.3074 |
| 175.4 | A | 0.3000 | 1.551 | -0.1444 | 0.2498 |
| 183.3 | A | 0.4346 | 1.680 | -0.1111 | 0.1879 |
| 187.5 | A | 0.1916 | 2.171 | -0.0577 | 0.1579 |
| 195.8 | A | 0.2115 | 2.441 | 0.0413 | 0.1599 |
| 206.7 | A | 0.5160 | 1.092 | -0.0105 | 0.1958 |
| 210.5 | A | 0.2098 | 2.781 | 0.0040 | 0.1285 |
| 214.6 | A | 0.2643 | 1.931 | -0.0005 | 0.1503 |
| 223.2 | A | 0.1791 | 2.481 | 0.0666 | 0.0976 |
| 226.3 | A | 0.5584 | 1.403 | 0.1634 | 0.1634 |
| 227.7 | A | 0.3721 | 3.740 | -0.2207 | 0.3130 |
| 238.1 | A | 0.7610 | 1.039 | -0.1025 | 0.1528 |
| 241.8 | A | 0.2936 | 2.033 | -0.0096 | 0.1821 |
| 243.5 | A | 0.2578 | 1.695 | 0.0397 | 0.0756 |
| 252.8 | A | 0.4560 | 1.467 | 0.0622 | 0.2393 |
| 261.6 | A | 0.4317 | 0.909 | 0.0017 | 0.1213 |
| 269.4 | A | 0.4870 | 2.831 | -0.0887 | 0.3360 |
| 283.4 | A | 0.3565 | 1.104 | 0.0197 | 0.1100 |
| 295.6 | A | 0.4583 | 1.320 | 0.0232 | 0.1623 |
| 311.6 | A | 0.3539 | 1.453 | 0.0081 | 0.0988 |
| 323.0 | A | 0.3413 | 0.798 | -0.0126 | 0.0371 |
| 330.6 | A | 0.7408 | 0.570 | 0.0162 | 0.0475 |
| 367.9 | A | 0.6264 | 0.844 | -0.0001 | 0.0397 |
| 387.0 | A | 0.2535 | 2.693 | -0.0067 | 0.0775 |

Together with the electrons' part, the tensor at zero strain is:

```
 1.498   0.159  -0.510
 0.182   0.116  -0.839
 1.017  -0.368   0.412
 0.494   0.013  -0.092
 0.354   0.376   1.023
-0.127   0.058   0.393
```

So r₁₁ is 0.314 from the electrons plus 1.184 from the ions, or 1.498 pm/V. The estimate for d gives an error of 0.002, an error of 0.239 Å² in each atom's Raman slopes 0.042, the tests of the frequencies 0.003 and the error of ε∞ 0.038, which is 0.057 in quadrature. A slow field also strains the crystal, which adds a part that isn't included. The light's frequency is taken as zero.

The error bars are numerical, and rounded up. They leave out the functional's own error, which is usually the larger, and all effects of temperature.

## Photoelasticity: polymorph S634 of Li2Cr2AsBr5

The modes are from r²SCAN+rVV10 with a Hubbard U of 3.8 eV on Cr, and the response to a field from HSE06, in our DFT code. The log of the vibrations tells of the spins and the U.

A strain changes the refractive indices. The photoelastic tensor p is the slope of the inverse of ε∞ against the strain.

The relaxed cell was strained in each of the six ways, in both senses, with the atoms held at their fractional places. The stress in GPa, positive in tension, and the forces in eV/Å are from r²SCAN+rVV10 with a Hubbard U of 3.8 eV on Cr on a mesh of 6×5×4 k-points. ε∞ is from HSE06 on a mesh of 3×3×2. Shears are engineering strains, and tensors are listed as xx, yy, zz, yz, xz and xy. Our DFT code returned:

```
strain xx +1%
stress 0.6987 0.2011 0.2413 0.0034 -0.0665 -0.0053
ε∞ 6.306516 4.101646 4.381238 0.000174 0.177884 0.005185
Li1 0.02822 0.00269 0.00869
Li2 0.00479 0.00282 -0.00924
Li3 0.00647 0.00058 -0.00793
Li4 -0.03940 -0.00199 -0.01033
Cr1 0.00444 0.00921 0.00010
Cr2 -0.00774 -0.00940 0.00686
Cr3 0.00529 0.00313 -0.00076
Cr4 -0.00266 -0.00740 0.00692
As1 0.00283 0.00878 -0.00457
As2 -0.00085 -0.01018 -0.00146
Br1 0.01147 0.03248 -0.00650
Br2 -0.00442 -0.03110 -0.00140
Br3 -0.00633 -0.00239 -0.00239
Br4 0.03694 0.00530 0.00370
Br5 -0.02155 -0.00003 0.00150
Br6 -0.01907 0.00100 0.01382
Br7 0.03208 0.01230 -0.02969
Br8 0.02180 -0.01505 -0.03317
Br9 -0.02194 0.01186 0.03709
Br10 -0.03038 -0.01261 0.02875

strain xx -1%
stress -0.7556 -0.2146 -0.2585 -0.0026 0.0839 0.0081
ε∞ 6.162663 4.160504 4.430630 0.001318 0.194316 0.004791
Li1 -0.03351 -0.00181 -0.00999
Li2 -0.00588 -0.00380 0.01026
Li3 -0.00711 -0.00040 0.00903
Li4 0.04567 0.00197 0.01155
Cr1 -0.00394 -0.01133 0.00197
Cr2 0.00812 0.00933 -0.00606
Cr3 -0.00588 -0.00408 -0.00083
Cr4 0.00291 0.00930 -0.00912
As1 -0.00366 -0.00878 0.00494
As2 0.00239 0.01090 0.00245
Br1 -0.01189 -0.03411 0.00711
Br2 0.00396 0.03314 0.00140
Br3 0.00634 0.00142 0.00206
Br4 -0.04246 -0.00348 -0.00518
Br5 0.02549 -0.00143 0.00071
Br6 0.02155 -0.00092 -0.01532
Br7 -0.03638 -0.01257 0.03180
Br8 -0.02545 0.01545 0.03504
Br9 0.02521 -0.01116 -0.04037
Br10 0.03454 0.01236 -0.03144

strain yy +1%
stress 0.2006 0.6015 0.2496 0.0139 0.0635 -0.0040
ε∞ 6.153780 4.115223 4.374989 0.003910 0.186353 0.007835
Li1 -0.01924 0.01240 0.01383
Li2 -0.01000 -0.01086 -0.01597
Li3 -0.00646 0.00747 -0.00242
Li4 0.02461 -0.02028 -0.01262
Cr1 0.00266 0.00011 0.02074
Cr2 -0.00031 0.00991 0.00688
Cr3 0.00509 -0.00235 -0.00352
Cr4 0.01103 0.00681 -0.00719
As1 -0.00425 -0.03916 -0.00156
As2 0.00497 0.04565 0.00375
Br1 0.00179 0.09348 -0.00666
Br2 -0.00374 -0.10059 -0.00435
Br3 -0.01908 -0.03586 -0.00062
Br4 -0.01520 0.04483 -0.01819
Br5 0.01730 -0.01487 0.02380
Br6 0.01156 0.02458 0.00321
Br7 -0.01211 0.03563 -0.02553
Br8 -0.01740 -0.04974 -0.03552
Br9 0.01646 0.03245 0.03812
Br10 0.01233 -0.03957 0.02381

strain yy -1%
stress -0.2150 -0.6457 -0.2651 -0.0138 -0.0712 0.0057
ε∞ 6.304161 4.146958 4.436545 -0.002367 0.187345 0.002203
Li1 0.02066 -0.01223 -0.01551
Li2 0.01131 0.01050 0.01782
Li3 0.00668 -0.00733 0.00281
Li4 -0.02654 0.02122 0.01411
Cr1 -0.00356 -0.00125 -0.02070
Cr2 -0.00012 -0.00985 -0.00684
Cr3 -0.00504 0.00135 0.00203
Cr4 -0.01011 -0.00534 0.00620
As1 0.00362 0.04391 0.00208
As2 -0.00424 -0.05015 -0.00299
Br1 -0.00139 -0.09844 0.00666
Br2 0.00355 0.10552 0.00475
Br3 0.02161 0.03591 0.00037
Br4 0.01553 -0.04613 0.01988
Br5 -0.01856 0.01474 -0.02513
Br6 -0.01335 -0.02567 -0.00299
Br7 0.01407 -0.03814 0.02527
Br8 0.01886 0.05357 0.03686
Br9 -0.01900 -0.03350 -0.04072
Br10 -0.01398 0.04131 -0.02398

strain zz +1%
stress 0.2395 0.2478 0.6265 -0.0039 -0.0054 0.0032
ε∞ 6.196728 4.099677 4.386589 0.001230 0.184597 0.005105
Li1 0.00301 -0.00334 -0.03701
Li2 -0.00543 -0.00489 -0.01107
Li3 -0.00083 0.00228 -0.00375
Li4 -0.00242 0.00016 0.01754
Cr1 0.01140 -0.00366 0.00973
Cr2 0.00324 0.00755 0.00896
Cr3 -0.00625 -0.00264 -0.00096
Cr4 -0.00712 0.00523 0.00120
As1 0.00219 -0.01574 0.00272
As2 0.00215 0.01677 -0.00261
Br1 0.00903 0.04823 -0.01454
Br2 -0.00207 -0.04855 -0.00400
Br3 -0.00536 -0.02668 -0.00739
Br4 -0.00585 0.02782 0.02742
Br5 0.00804 -0.01107 -0.00056
Br6 -0.00014 0.01815 0.01134
Br7 0.01348 0.01633 -0.05612
Br8 0.00744 -0.02378 -0.06800
Br9 -0.01166 0.01370 0.07395
Br10 -0.01284 -0.01586 0.05314

strain zz -1%
stress -0.2602 -0.2668 -0.6582 0.0052 0.0068 -0.0015
ε∞ 6.263934 4.162517 4.425123 0.000216 0.189345 0.004904
Li1 -0.00418 0.00503 0.04269
Li2 0.00622 0.00440 0.01113
Li3 0.00069 -0.00226 0.00392
Li4 0.00326 -0.00070 -0.02176
Cr1 -0.01193 0.00287 -0.00712
Cr2 -0.00365 -0.00871 -0.00746
Cr3 0.00686 0.00205 -0.00135
Cr4 0.00824 -0.00408 -0.00396
As1 -0.00327 0.01723 -0.00272
As2 -0.00106 -0.01778 0.00389
Br1 -0.00957 -0.05100 0.01464
Br2 0.00152 0.05163 0.00396
Br3 0.00593 0.02721 0.00723
Br4 0.00610 -0.02808 -0.03207
Br5 -0.00874 0.01087 0.00455
Br6 0.00034 -0.01946 -0.01120
Br7 -0.01410 -0.01726 0.05676
Br8 -0.00789 0.02536 0.06913
Br9 0.01158 -0.01352 -0.07583
Br10 0.01368 0.01622 -0.05444

strain yz +2%
stress -0.0047 0.0020 -0.0323 0.5473 -0.0084 0.1288
ε∞ 6.228517 4.134263 4.410121 0.013430 0.186038 0.004885
Li1 -0.00690 0.03548 -0.00193
Li2 -0.00558 -0.02291 -0.00311
Li3 0.01341 -0.00282 0.00362
Li4 0.01343 -0.03417 -0.00172
Cr1 -0.00544 0.03367 0.00972
Cr2 0.01324 -0.00042 0.00568
Cr3 -0.00159 0.01201 0.00955
Cr4 0.00305 -0.00066 -0.00553
As1 -0.00565 0.00216 -0.06064
As2 0.01163 -0.00042 0.06032
Br1 0.04884 -0.01715 0.10481
Br2 -0.05904 0.00454 -0.11095
Br3 -0.04152 0.00546 -0.04272
Br4 0.01305 -0.04185 0.04844
Br5 -0.00637 0.04477 -0.02147
Br6 0.02205 -0.00351 0.02825
Br7 0.03773 -0.06559 0.04248
Br8 -0.02351 -0.08017 -0.05682
Br9 0.01656 0.07958 0.03207
Br10 -0.03738 0.05201 -0.04005

strain yz -2%
stress -0.0167 -0.0536 -0.0142 -0.5455 -0.0083 -0.1269
ε∞ 6.231735 4.127877 4.403503 -0.011923 0.185906 0.004938
Li1 0.00732 -0.03520 0.00162
Li2 0.00738 0.02351 0.00568
Li3 -0.01270 0.00226 -0.00394
Li4 -0.01370 0.03477 0.00150
Cr1 0.00498 -0.03443 -0.01102
Cr2 -0.01337 0.00012 -0.00632
Cr3 0.00089 -0.01377 -0.01037
Cr4 -0.00328 0.00175 0.00533
As1 0.00547 0.00499 0.06062
As2 -0.01088 -0.00653 -0.05936
Br1 -0.04788 0.00539 -0.10375
Br2 0.05869 0.00741 0.11169
Br3 0.04365 -0.00125 0.04524
Br4 -0.01125 0.03826 -0.04449
Br5 0.00340 -0.04464 0.01707
Br6 -0.02390 0.00033 -0.03013
Br7 -0.03387 0.05996 -0.03745
Br8 0.02729 0.08682 0.06333
Br9 -0.02158 -0.08320 -0.04002
Br10 0.03334 -0.04654 0.03477

strain xz +2%
stress -0.1830 0.1248 -0.0364 0.0006 0.5993 0.0053
ε∞ 6.125417 4.143668 4.418071 -0.004014 0.243747 0.005318
Li1 0.01515 -0.00067 0.01115
Li2 -0.01934 -0.02116 -0.01310
Li3 -0.02074 0.01579 0.00091
Li4 -0.01389 -0.00070 -0.00693
Cr1 -0.02655 -0.01451 0.01683
Cr2 -0.00853 0.03465 0.00197
Cr3 0.01853 -0.01957 -0.00781
Cr4 0.04372 0.02249 -0.01022
As1 -0.00699 -0.01148 0.00619
As2 0.00266 0.02095 0.00492
Br1 -0.01324 0.05325 0.01955
Br2 -0.00203 -0.06333 -0.00138
Br3 -0.00248 -0.04833 -0.01290
Br4 0.01722 0.01989 -0.00956
Br5 -0.01155 -0.00655 0.01114
Br6 0.02229 0.03416 -0.00038
Br7 -0.07397 0.03136 0.03220
Br8 -0.07782 -0.02752 0.02355
Br9 0.08747 0.01956 -0.03374
Br10 0.07008 -0.03828 -0.03241

strain xz -2%
stress 0.1184 -0.1444 -0.0123 0.0007 -0.5791 -0.0028
ε∞ 6.349657 4.118949 4.397583 0.005327 0.125848 0.004262
Li1 -0.01787 0.00127 -0.01088
Li2 0.01915 0.02033 0.01327
Li3 0.01969 -0.01596 0.00124
Li4 0.01618 0.00072 0.00613
Cr1 0.02668 0.01144 -0.01403
Cr2 0.00852 -0.03505 -0.00158
Cr3 -0.01865 0.01845 0.00583
Cr4 -0.04274 -0.02019 0.00631
As1 0.00486 0.01599 -0.00510
As2 -0.00142 -0.02492 -0.00367
Br1 0.01133 -0.05797 -0.01753
Br2 0.00166 0.06878 0.00171
Br3 0.00390 0.04946 0.01249
Br4 -0.01848 -0.01917 0.01062
Br5 0.01238 0.00544 -0.01107
Br6 -0.02050 -0.03446 -0.00088
Br7 0.06681 -0.03271 -0.02509
Br8 0.07182 0.02925 -0.01636
Br9 -0.08036 -0.01960 0.02424
Br10 -0.06295 0.03891 0.02435

strain xy +2%
stress -0.0338 -0.0267 -0.0030 0.1275 -0.0019 0.4876
ε∞ 6.230282 4.126405 4.402641 0.003773 0.185410 0.043744
Li1 0.00037 -0.03699 0.00018
Li2 0.00743 -0.01899 -0.00953
Li3 0.00545 -0.00854 0.01247
Li4 -0.00166 0.04631 0.00384
Cr1 0.03653 0.01087 -0.00224
Cr2 -0.02907 -0.01082 0.02539
Cr3 0.01789 0.02573 -0.01397
Cr4 -0.02767 0.01626 0.00853
As1 -0.00038 -0.00147 -0.01753
As2 0.00087 -0.00198 0.01984
Br1 0.08577 -0.00559 0.04844
Br2 -0.08801 0.00043 -0.05907
Br3 -0.00927 -0.03268 -0.03671
Br4 0.01163 -0.02770 0.01228
Br5 0.00046 0.03053 -0.00411
Br6 0.00028 0.01998 0.02483
Br7 0.02978 -0.02611 0.03194
Br8 -0.03670 -0.03549 -0.03119
Br9 0.02436 0.03405 0.02468
Br10 -0.02805 0.02222 -0.03809

strain xy -2%
stress -0.0070 -0.0074 -0.0126 -0.1280 -0.0100 -0.4858
ε∞ 6.235074 4.136363 4.409693 -0.002570 0.187686 -0.034045
Li1 0.00076 0.03689 -0.00185
Li2 -0.00619 0.01846 0.01108
Li3 -0.00475 0.00810 -0.01118
Li4 -0.00020 -0.04507 -0.00240
Cr1 -0.03592 -0.01389 0.00364
Cr2 0.02942 0.01059 -0.02453
Cr3 -0.01858 -0.02628 0.01178
Cr4 0.02701 -0.01433 -0.01091
As1 -0.00034 0.00718 0.01784
As2 -0.00018 -0.00363 -0.01938
Br1 -0.08577 -0.00169 -0.04821
Br2 0.08843 0.00740 0.05941
Br3 0.01086 0.03205 0.03652
Br4 -0.00949 0.02777 -0.01069
Br5 -0.00326 -0.03141 0.00298
Br6 -0.00108 -0.01945 -0.02504
Br7 -0.02804 0.02564 -0.03191
Br8 0.03875 0.03877 0.03293
Br9 -0.02796 -0.03496 -0.02725
Br10 0.02655 -0.02211 0.03716
```

For the strain xx, ε∞ xx has the slope (6.306516 − 6.162663)/0.02 = 7.1927. The slope of the inverse is −ε∞⁻¹ (slope) ε∞⁻¹. Here and for the indices, ε∞ is the unstrained one of the permittivity's run, from a mesh of 5×4×3, whose xx, yy, zz, yz, xz and xy are 6.2812, 4.1419, 4.4455, 0.0048, 0.1850, 0.0068. With the light's pairs xx, yy, zz, yz, xz and xy as rows and the strains as columns, and averaged over the symmetry, p with the atoms held is:

```
-0.184   0.191   0.085   0.002   0.149   0.003
 0.172   0.093   0.183  -0.009  -0.036   0.015
 0.122   0.156   0.097  -0.008  -0.017   0.009
 0.003  -0.017  -0.003  -0.034   0.013  -0.006
 0.033  -0.011   0.002   0.000  -0.111   0.002
-0.001  -0.011  -0.001   0.001  -0.001  -0.075
```

The strain's forces shift the atoms by the inverse of the force constants times those forces, and the Raman tensors turn the shifts into a further change of ε∞, 4π/V times their product. That adds:

```
 0.105  -0.027   0.086   0.014  -0.113   0.006
 0.052   0.216   0.093  -0.005   0.055  -0.010
 0.048   0.034   0.125   0.002  -0.010  -0.005
-0.002   0.015   0.000   0.048   0.000   0.011
-0.041   0.017  -0.020   0.001   0.054   0.002
 0.004   0.014   0.005  -0.003   0.003   0.032
```

So the whole tensor is:

```
-0.080   0.164   0.171   0.016   0.036   0.009
 0.223   0.308   0.276  -0.014   0.018   0.004
 0.171   0.190   0.222  -0.006  -0.027   0.003
 0.000  -0.002  -0.004   0.014   0.013   0.006
-0.007   0.006  -0.018   0.002  -0.057   0.004
 0.003   0.003   0.005  -0.002   0.001  -0.043
```

The strain yy was repeated from a mesh of 5×4×3, which returned these values of ε∞ for its two senses:

```
6.205002 4.125727 4.414116 0.008104 0.184520 0.009686
6.357584 4.158877 4.477339 0.001695 0.184812 0.004078
```

Its largest entry is p₂₂ = 0.308. The tests of the frequencies move the ions' part by up to 0.0005, and an error of 1% in every Raman tensor, half of the largest change that the finer mesh made in a tensor's square, by up to 0.0026. That repeat moves its column by up to 0.0043. In quadrature, and rounded up, that is ±0.006. The cutoff and the size of the strains weren't tested.

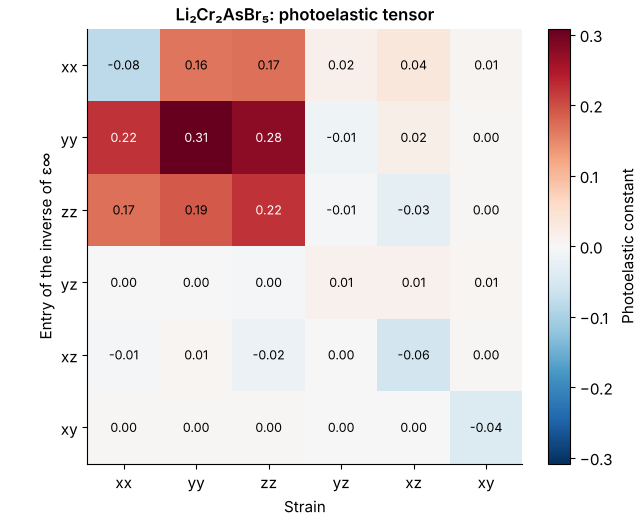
The photoelastic constants of polymorph S634 of Li2Cr2AsBr5, with the atoms free: the change of each entry of the inverse of ε∞ for each strain.

The same stresses and forces give the elastic constants in GPa, with the atoms free:

```
54.7  16.7  14.9  -1.8   0.5  -2.2
16.7  30.1  13.8  -0.1  -3.4  -0.8
14.9  13.8  41.3  -1.9   3.8   0.1
-1.8  -0.1  -1.9   8.9   0.7  -0.9
 0.5  -3.4   3.8   0.7  14.0   0.3
-2.2  -0.8   0.1  -0.9   0.3  12.2
```

Their inverse gives the strains for a pressure of 1 GPa as -0.7852, -2.2768, -1.3877, -0.5012, -0.1170, -0.3251%. Through p, ε∞ then changes by 0.22191, 0.21569 and 0.17191 along x, y and z, and over 2n that is 0.04427, 0.05299 and 0.04077 in the index for each GPa.

Sound bends light in proportion to n⁶p²/ρv³. The density ρ is 4032 kg/m³, and the speed v of a compression along each axis, taken as √(C/ρ) with that axis's own constant, is 3683, 2730 and 3201 m/s. With the light's polarisation as rows and the sound's direction as columns, the figures in 10⁻¹⁵ s³/kg are:

```
 7.84  81.22  54.73
17.61  82.31  40.97
12.72  38.77  32.78
```

That leaves out the coupling to shear waves along an axis of low symmetry.

The error bars are numerical, and rounded up. They leave out the functional's own error, which is usually the larger, and all effects of temperature.


These are this log's own runs. The modes and the unstrained crystal's tensors are from those of the earlier logs, whose wall times name their builds.

```
Our DFT code, r²SCAN+rVV10+U with spin, the stress and forces of a strained cell: 20 atoms (P1 at rest), 6×5×4 k-points, 500 eV, 32 s (median of 12 runs) on one NVIDIA H100 GPU
Our DFT code, HSE06 with spin, ε∞ of a strained cell: 20 atoms (P1 at rest), 3×3×2 k-points, 500 eV, 141 s (median of 12 runs) on one NVIDIA H100 GPU
Our DFT code, HSE06 with spin, ε∞ of a strained cell, from a finer mesh: 20 atoms (P1 at rest), 5×4×3 k-points, 500 eV, 7.4 min (median of 2 runs) on one NVIDIA H100 GPU
```

## Thermal expansion and heat capacity of polymorph S634

The phonons here are calculated in the learned interatomic potential that was used for the structure search.

A harmonic crystal doesn't expand. A real one does because its frequencies change with strain, so that straining it can lower the phonons' free energy at the cost of some elastic energy. Two routes are taken. The first expands to first order about the static structure, which gives every direction. The second finds the least of the free energy over several volumes, which also gives the bulk modulus against temperature, but it keeps the static shape of the cell at each volume. Neither includes the change of frequency that the phonons' own amplitudes bring.

### Polymorph S634

The structure (P1, 20 atoms) was taken from DFT and relaxed again in the learned potential, since phonons need a structure at rest in the forces that are used. Its volume went from 23.412 to 23.278 Å³ per atom, a change of −0.6%, and the furthest that an atom moved within the cell was 0.062 Å. The conventional cell is then a = 6.334, b = 7.957 and c = 10.024 Å, with α = 76.2°, β = 72.0° and γ = 89.5°.

The force constants come from moving each of the 20 atoms of the primitive cell by ±0.02 Å along three axes, in a supercell of 1740 atoms whose shortest repeat is 36.0 Å. On a mesh of 12×10×8 wave vectors, which avoids Γ, the frequencies reach 11.87 THz and average 4.97 THz. The lowest is 0.16 THz, so none is imaginary.

The mesh's modes are spread as follows, per atom of the crystal. Each mode is divided among the elements by their shares of its kinetic energy.

| Frequency (THz) | All | Li | Cr | As | Br |
| --- | --- | --- | --- | --- | --- |
| 0.00 to 0.40 | 0.0026 | 0.0001 | 0.0005 | 0.0003 | 0.0018 |
| 0.40 to 0.79 | 0.0261 | 0.0006 | 0.0043 | 0.0032 | 0.0181 |
| 0.79 to 1.19 | 0.0706 | 0.0015 | 0.0104 | 0.0075 | 0.0513 |
| 1.19 to 1.58 | 0.1005 | 0.0028 | 0.0103 | 0.0064 | 0.0810 |
| 1.58 to 1.98 | 0.1911 | 0.0071 | 0.0090 | 0.0065 | 0.1685 |
| 1.98 to 2.37 | 0.2054 | 0.0074 | 0.0151 | 0.0091 | 0.1737 |
| 2.37 to 2.77 | 0.2074 | 0.0064 | 0.0199 | 0.0131 | 0.1681 |
| 2.77 to 3.16 | 0.1817 | 0.0042 | 0.0213 | 0.0134 | 0.1428 |
| 3.16 to 3.56 | 0.1699 | 0.0040 | 0.0191 | 0.0115 | 0.1353 |
| 3.56 to 3.96 | 0.1533 | 0.0043 | 0.0173 | 0.0258 | 0.1060 |
| 3.96 to 4.35 | 0.2172 | 0.0057 | 0.0131 | 0.0478 | 0.1506 |
| 4.35 to 4.75 | 0.1769 | 0.0066 | 0.0086 | 0.0355 | 0.1262 |
| 4.75 to 5.14 | 0.1449 | 0.0396 | 0.0144 | 0.0239 | 0.0670 |
| 5.14 to 5.54 | 0.0266 | 0.0165 | 0.0024 | 0.0024 | 0.0052 |
| 5.54 to 5.93 | 0.0257 | 0.0152 | 0.0020 | 0.0033 | 0.0052 |
| 5.93 to 6.33 | 0.0500 | 0.0045 | 0.0358 | 0.0015 | 0.0081 |
| 6.33 to 6.73 | 0.0935 | 0.0458 | 0.0319 | 0.0039 | 0.0120 |
| 6.73 to 7.12 | 0.1642 | 0.0384 | 0.0870 | 0.0202 | 0.0186 |
| 7.12 to 7.52 | 0.1682 | 0.0225 | 0.1018 | 0.0272 | 0.0168 |
| 7.52 to 7.91 | 0.1541 | 0.0255 | 0.0929 | 0.0194 | 0.0163 |
| 7.91 to 8.31 | 0.1196 | 0.0228 | 0.0694 | 0.0167 | 0.0107 |
| 8.31 to 8.70 | 0.0068 | 0.0054 | 0.0008 | 0.0002 | 0.0003 |
| 8.70 to 9.10 | 0.0436 | 0.0356 | 0.0049 | 0.0010 | 0.0021 |
| 9.10 to 9.49 | 0.0757 | 0.0682 | 0.0032 | 0.0001 | 0.0043 |
| 9.49 to 9.89 | 0.0404 | 0.0369 | 0.0013 | 0.0001 | 0.0021 |
| 9.89 to 10.29 | 0.0698 | 0.0640 | 0.0018 | 0.0001 | 0.0039 |
| 10.29 to 10.68 | 0.0141 | 0.0130 | 0.0004 | 0.0000 | 0.0006 |
| 10.68 to 11.08 | 0.0291 | 0.0276 | 0.0004 | 0.0000 | 0.0010 |
| 11.08 to 11.47 | 0.0209 | 0.0200 | 0.0003 | 0.0000 | 0.0006 |
| 11.47 to 11.87 | 0.0500 | 0.0477 | 0.0004 | 0.0000 | 0.0018 |

#### Heat capacity and entropy

With x = hν/kT, a mode adds k·x²eˣ/(eˣ − 1)² to the heat capacity, k[x/(eˣ − 1) − ln(1 − e⁻ˣ)] to the entropy, and hν/2 + kT ln(1 − e⁻ˣ) to the free energy. These are averaged over the mesh, and given per atom. The mean square frequency is 32.40 THz², which corresponds to a Debye temperature of (h/k)·√(5⟨ν²⟩/3) = 353 K.

| T (K) | Free energy (meV) | Energy (meV) | Entropy (k) | Cv (k) | Cv (J/(g K)) |
| --- | --- | --- | --- | --- | --- |
| 0 | 30.86 | 30.86 | 0.0000 | 0.0000 | 0.0000 |
| 30 | 30.68 | 31.27 | 0.2286 | 0.4914 | 0.0690 |
| 40 | 30.41 | 31.82 | 0.4078 | 0.7657 | 0.1075 |
| 50 | 29.98 | 32.59 | 0.6064 | 1.0196 | 0.1431 |
| 75 | 28.11 | 35.38 | 1.1240 | 1.5425 | 0.2165 |
| 100 | 25.15 | 39.13 | 1.6227 | 1.9215 | 0.2697 |
| 125 | 21.15 | 43.58 | 2.0819 | 2.1885 | 0.3072 |
| 150 | 16.21 | 48.50 | 2.4985 | 2.3762 | 0.3335 |
| 200 | 3.84 | 59.29 | 3.2172 | 2.6068 | 0.3659 |
| 250 | −11.34 | 70.82 | 3.8138 | 2.7334 | 0.3837 |
| 300 | −28.89 | 82.77 | 4.3193 | 2.8086 | 0.3943 |
| 350 | −48.46 | 94.99 | 4.7561 | 2.8565 | 0.4010 |
| 400 | −69.80 | 107.37 | 5.1398 | 2.8886 | 0.4055 |
| 450 | −92.69 | 119.86 | 5.4814 | 2.9112 | 0.4086 |
| 500 | −116.99 | 132.44 | 5.7890 | 2.9275 | 0.4109 |
| 600 | −169.25 | 157.77 | 6.3249 | 2.9492 | 0.4140 |
| 700 | −225.76 | 183.25 | 6.7806 | 2.9625 | 0.4159 |
| 800 | −285.94 | 208.82 | 7.1768 | 2.9712 | 0.4171 |
| 900 | −349.32 | 234.45 | 7.5271 | 2.9772 | 0.4179 |
| 1000 | −415.56 | 260.12 | 7.8410 | 2.9815 | 0.4185 |

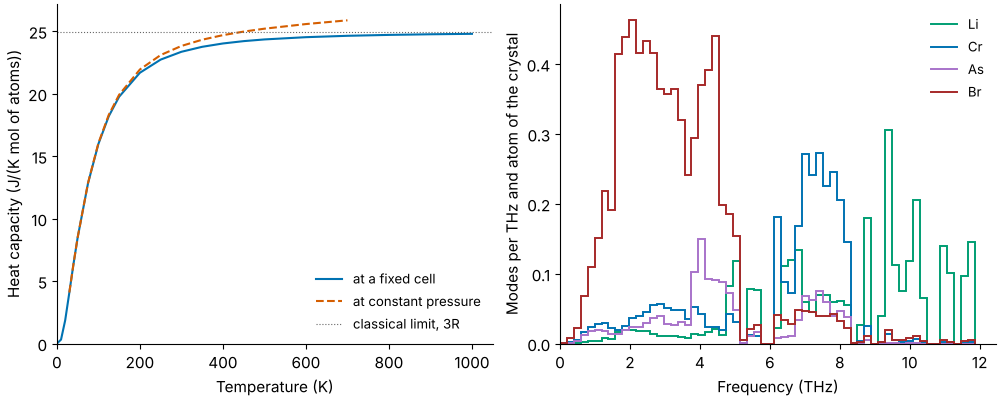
The lattice's heat capacity in S634 (left), and the density of the phonons from which it comes, divided among the elements by their shares of each mode's kinetic energy (right). The curve at constant pressure ends before the strain from warming passes 1.7% in the mean or 3% in one direction.

#### Stiffness

The cell was strained by ±0.6% in each of the six Voigt directions, with shears as engineering strains, and its atoms were relaxed each time. x, y and z are the Cartesian axes in which the conventional cell's unit vectors are a = (1.000, 0.000, 0.000), b = (0.008, 1.000, 0.000), c = (0.308, 0.236, 0.922). Stresses are in GPa, and positive in tension.

| Strain | xx | yy | zz | yz | xz | xy | Energy (meV/atom) | Largest shift (Å) |
| --- | --- | --- | --- | --- | --- | --- | --- | --- |
| +xx | 0.382 | 0.115 | 0.108 | −0.011 | 0.014 | −0.011 | 0.167 | 0.018 |
| −xx | −0.392 | −0.121 | −0.113 | 0.011 | −0.012 | 0.012 | 0.171 | 0.017 |
| +yy | 0.115 | 0.190 | 0.088 | −0.004 | −0.023 | −0.003 | 0.084 | 0.016 |
| −yy | −0.121 | −0.200 | −0.093 | 0.004 | 0.025 | 0.003 | 0.087 | 0.016 |
| +zz | 0.107 | 0.088 | 0.279 | −0.013 | 0.031 | 0.000 | 0.123 | 0.013 |
| −zz | −0.113 | −0.093 | −0.291 | 0.014 | −0.032 | 0.000 | 0.127 | 0.013 |
| +yz | −0.011 | −0.004 | −0.015 | 0.059 | 0.002 | −0.004 | 0.026 | 0.011 |
| −yz | 0.010 | 0.004 | 0.012 | −0.059 | 0.000 | 0.004 | 0.026 | 0.011 |
| +xz | 0.012 | −0.024 | 0.030 | 0.001 | 0.095 | 0.000 | 0.042 | 0.016 |
| −xz | −0.014 | 0.024 | −0.033 | −0.002 | −0.094 | 0.001 | 0.041 | 0.017 |
| +xy | −0.013 | −0.004 | 0.000 | −0.004 | 0.000 | 0.088 | 0.039 | 0.014 |
| −xy | 0.010 | 0.002 | 0.000 | 0.004 | 0.000 | −0.088 | 0.039 | 0.014 |

Each column of the stiffness is the difference between two such stresses over 0.012. So C₁₁ = (0.382 − (−0.392))/0.012 = 64.5 GPa. Making the matrix symmetric and giving it the relaxed structure's symmetry changes no entry by more than 0.1 GPa.

| C (GPa) | xx | yy | zz | yz | xz | xy |
| --- | --- | --- | --- | --- | --- | --- |
| xx | 64.5 | 19.7 | 18.4 | −1.8 | 2.1 | −1.9 |
| yy | 19.7 | 32.5 | 15.1 | −0.7 | −4.0 | −0.5 |
| zz | 18.4 | 15.1 | 47.5 | −2.2 | 5.2 | 0.0 |
| yz | −1.8 | −0.7 | −2.2 | 9.8 | 0.2 | −0.6 |
| xz | 2.1 | −4.0 | 5.2 | 0.2 | 15.7 | −0.1 |
| xy | −1.9 | −0.5 | 0.0 | −0.6 | −0.1 | 14.7 |

Its least eigenvalue is 9.4 GPa, so it resists every strain. Its inverse is the compliance S, and one over the sum of S's upper left nine entries is the static bulk modulus under even pressure, 25.2 GPa.

#### Grüneisen parameters

The force constants were calculated again in each of the twelve strained cells. A mode with eigenvector e and angular frequency ω then has γᵢ = −⟨e|∂D/∂εᵢ|e⟩/(2ω²) = −∂ln ω/∂εᵢ, where D is the dynamical matrix, and its volume parameter is the mean of γ along x, y and z. The optical modes at Γ are these. Modes within 0.005 THz share their mean. No separate long-range electric term is added to the phonons, so the splitting of longitudinal from transverse optical modes is missing at Γ and rough near it.

| Mode | THz | Mostly | γ xx | γ yy | γ zz | γ volume |
| --- | --- | --- | --- | --- | --- | --- |
| 4 | 1.31 | Br 88% | 0.81 | 2.13 | 2.06 | 1.67 |
| 5 | 1.61 | Br 93% | 0.43 | 0.45 | 1.76 | 0.88 |
| 6 | 1.73 | Br 91% | 0.00 | 0.78 | 0.13 | 0.31 |
| 7 | 1.77 | Br 90% | 0.23 | 0.56 | 1.43 | 0.74 |
| 8 | 2.04 | Br 85% | 1.76 | 0.36 | 0.49 | 0.87 |
| 9 | 2.04 | Br 87% | 0.45 | 0.90 | 0.91 | 0.75 |
| 10 | 2.15 | Br 89% | 0.92 | 1.22 | 1.31 | 1.15 |
| 11 | 2.29 | Br 85% | 0.79 | 1.19 | 0.43 | 0.80 |
| 12 | 2.37 | Br 90% | 1.76 | 0.74 | 1.15 | 1.22 |
| 13 | 2.43 | Br 86% | 1.00 | 1.29 | 0.95 | 1.08 |
| 14 | 2.62 | Br 73% | 0.38 | 0.39 | 0.27 | 0.35 |
| 15 | 2.66 | Br 92% | 1.02 | 0.72 | 1.19 | 0.98 |
| 16 | 2.79 | Br 72% | 0.58 | 0.46 | 0.68 | 0.57 |
| 17 | 2.88 | Br 91% | 0.92 | 1.05 | 1.10 | 1.02 |
| 18 | 3.06 | Br 84% | 0.69 | 0.61 | 0.68 | 0.66 |
| 19 | 3.09 | Br 75% | 0.74 | 0.68 | 0.66 | 0.69 |
| 20 | 3.15 | Br 74% | 0.67 | 0.18 | 0.83 | 0.56 |
| 21 | 3.22 | Br 88% | 0.67 | 0.58 | 0.84 | 0.70 |
| 22 | 3.33 | Br 70% | 0.92 | 0.65 | 1.03 | 0.87 |
| 23 | 3.46 | Br 72% | 0.52 | 0.69 | 0.49 | 0.57 |
| 24 | 3.60 | Br 77% | 0.51 | 0.67 | 0.77 | 0.65 |
| 25 | 3.85 | Br 56% | 1.28 | 0.94 | 1.10 | 1.11 |
| 26 | 3.95 | Br 56% | 0.77 | 0.60 | 0.94 | 0.77 |
| 27 | 4.00 | Br 57% | 1.26 | 0.84 | 1.19 | 1.10 |
| 28 | 4.07 | Br 84% | 1.24 | 0.54 | 0.60 | 0.79 |
| 29 | 4.19 | Br 64% | 0.95 | 0.93 | 1.14 | 1.00 |
| 30 | 4.22 | Br 84% | 1.03 | 0.63 | 0.79 | 0.82 |
| 31 | 4.37 | Br 76% | 0.86 | 0.67 | 0.80 | 0.78 |
| 32 | 4.41 | Br 84% | 0.83 | 0.51 | 0.62 | 0.65 |
| 33 | 4.52 | Br 68% | 0.78 | 0.83 | 0.55 | 0.72 |
| 34 | 4.68 | Br 42% | 0.90 | 1.39 | 1.24 | 1.18 |
| 35 | 4.71 | Br 62% | 0.73 | 0.86 | 0.76 | 0.78 |
| 36 | 4.95 | Br 53% | 1.69 | 0.64 | 0.66 | 1.00 |
| 37 | 5.17 | Br 48% | 1.33 | 0.72 | 1.12 | 1.06 |
| 38 | 5.34 | Li 67% | 0.87 | 2.15 | 1.17 | 1.40 |
| 39 | 6.29 | Cr 78% | 1.67 | 0.39 | 0.56 | 0.87 |
| 40 | 6.48 | Li 68% | 1.29 | 2.06 | 3.26 | 2.20 |
| 41 | 6.69 | Cr 49% | 0.94 | 0.84 | 0.97 | 0.92 |
| 42 | 6.74 | Cr 57% | 0.91 | 0.77 | 0.72 | 0.80 |
| 43 | 6.87 | Cr 54% | 0.83 | 0.76 | 0.86 | 0.82 |
| 44 | 6.89 | Cr 41% | 1.46 | 1.87 | 1.42 | 1.58 |
| 45 | 7.09 | Cr 70% | 0.98 | 0.65 | 1.06 | 0.89 |
| 46 | 7.34 | Cr 54% | 0.81 | 0.66 | 1.00 | 0.82 |
| 47 | 7.39 | Cr 63% | 1.15 | 0.66 | 1.17 | 0.99 |
| 48 | 7.48 | Cr 47% | 0.91 | 1.21 | 0.84 | 0.99 |
| 49 | 7.62 | Cr 59% | 1.87 | 0.45 | 0.83 | 1.05 |
| 50 | 7.80 | Cr 70% | 0.76 | 0.61 | 0.76 | 0.71 |
| 51 | 8.02 | Cr 59% | 0.94 | 0.50 | 0.62 | 0.69 |
| 52 | 8.08 | Cr 44% | 1.38 | 1.18 | 1.13 | 1.23 |
| 53 | 8.25 | Cr 68% | 0.80 | 0.63 | 0.47 | 0.63 |
| 54 | 8.76 | Li 79% | 1.67 | 2.47 | 1.66 | 1.93 |
| 55 | 9.31 | Li 87% | 2.03 | 0.89 | 1.89 | 1.61 |
| 56 | 9.43 | Li 93% | 1.59 | 2.00 | 1.52 | 1.71 |
| 57 | 9.71 | Li 92% | 1.56 | 2.64 | 1.56 | 1.92 |
| 58 | 10.10 | Li 91% | 1.39 | 2.09 | 1.59 | 1.69 |
| 59 | 11.04 | Li 96% | 1.47 | 2.32 | 1.38 | 1.72 |
| 60 | 11.55 | Li 95% | 1.19 | 2.14 | 1.02 | 1.45 |

Over the whole mesh, with the branches numbered by frequency at each wave vector:

| Branch | Range (THz) | Mean γ | Its standard deviation | Heat capacity at 300 K (k) | Mostly |
| --- | --- | --- | --- | --- | --- |
| 1 | 0.16 to 1.32 | 0.74 | 0.75 | 0.998 | Br 73% |
| 2 | 0.19 to 1.41 | 1.13 | 0.44 | 0.998 | Br 74% |
| 3 | 0.31 to 1.53 | 1.28 | 0.55 | 0.997 | Br 78% |
| 4 | 1.13 to 1.66 | 1.14 | 0.47 | 0.996 | Br 79% |
| 5 | 1.46 to 1.79 | 0.77 | 0.20 | 0.994 | Br 90% |
| 6 | 1.65 to 1.84 | 0.55 | 0.25 | 0.994 | Br 89% |
| 7 | 1.75 to 1.95 | 0.68 | 0.26 | 0.993 | Br 88% |
| 8 | 1.85 to 2.04 | 0.80 | 0.22 | 0.992 | Br 86% |
| 9 | 1.93 to 2.15 | 0.85 | 0.17 | 0.991 | Br 85% |
| 10 | 2.04 to 2.22 | 0.92 | 0.21 | 0.990 | Br 85% |
| 11 | 2.12 to 2.38 | 0.93 | 0.14 | 0.989 | Br 84% |
| 12 | 2.20 to 2.45 | 0.94 | 0.13 | 0.989 | Br 84% |
| 13 | 2.29 to 2.53 | 0.86 | 0.14 | 0.987 | Br 83% |
| 14 | 2.37 to 2.71 | 0.85 | 0.17 | 0.986 | Br 82% |
| 15 | 2.47 to 2.76 | 0.80 | 0.17 | 0.985 | Br 81% |
| 16 | 2.56 to 2.84 | 0.74 | 0.14 | 0.984 | Br 79% |
| 17 | 2.66 to 2.95 | 0.79 | 0.15 | 0.983 | Br 78% |
| 18 | 2.75 to 3.05 | 0.79 | 0.14 | 0.982 | Br 76% |
| 19 | 2.90 to 3.16 | 0.83 | 0.11 | 0.981 | Br 80% |
| 20 | 3.03 to 3.22 | 0.76 | 0.14 | 0.979 | Br 80% |
| 21 | 3.17 to 3.32 | 0.74 | 0.13 | 0.978 | Br 81% |
| 22 | 3.24 to 3.47 | 0.71 | 0.13 | 0.976 | Br 78% |
| 23 | 3.32 to 3.61 | 0.67 | 0.15 | 0.974 | Br 79% |
| 24 | 3.49 to 3.74 | 0.70 | 0.13 | 0.973 | Br 77% |
| 25 | 3.60 to 3.87 | 0.85 | 0.20 | 0.970 | Br 68% |
| 26 | 3.77 to 3.96 | 0.91 | 0.14 | 0.968 | Br 64% |
| 27 | 3.87 to 4.04 | 0.97 | 0.09 | 0.967 | Br 64% |
| 28 | 4.01 to 4.13 | 0.95 | 0.10 | 0.965 | Br 61% |
| 29 | 4.12 to 4.21 | 0.85 | 0.10 | 0.964 | Br 71% |
| 30 | 4.17 to 4.31 | 0.87 | 0.09 | 0.962 | Br 78% |
| 31 | 4.29 to 4.42 | 0.91 | 0.11 | 0.961 | Br 74% |
| 32 | 4.37 to 4.46 | 0.75 | 0.14 | 0.959 | Br 78% |
| 33 | 4.47 to 4.61 | 0.83 | 0.15 | 0.957 | Br 75% |
| 34 | 4.58 to 4.70 | 0.95 | 0.08 | 0.956 | Br 60% |
| 35 | 4.71 to 4.93 | 1.11 | 0.09 | 0.952 | Br 45% |
| 36 | 4.88 to 5.01 | 0.94 | 0.07 | 0.950 | Br 54% |
| 37 | 4.99 to 5.17 | 1.07 | 0.12 | 0.947 | Li 44% |
| 38 | 5.35 to 5.69 | 1.20 | 0.09 | 0.937 | Li 62% |
| 39 | 6.17 to 6.30 | 0.99 | 0.10 | 0.921 | Cr 72% |
| 40 | 6.42 to 6.56 | 1.50 | 0.33 | 0.915 | Li 47% |
| 41 | 6.59 to 6.76 | 1.67 | 0.38 | 0.910 | Li 50% |
| 42 | 6.72 to 6.90 | 1.25 | 0.38 | 0.907 | Cr 43% |
| 43 | 6.83 to 7.04 | 1.00 | 0.27 | 0.903 | Cr 53% |
| 44 | 6.90 to 7.13 | 0.92 | 0.12 | 0.900 | Cr 63% |
| 45 | 7.09 to 7.26 | 0.86 | 0.13 | 0.897 | Cr 62% |
| 46 | 7.18 to 7.36 | 0.86 | 0.08 | 0.894 | Cr 61% |
| 47 | 7.36 to 7.46 | 0.89 | 0.07 | 0.891 | Cr 61% |
| 48 | 7.44 to 7.65 | 0.90 | 0.10 | 0.888 | Cr 55% |
| 49 | 7.53 to 7.75 | 0.85 | 0.10 | 0.884 | Cr 59% |
| 50 | 7.68 to 7.86 | 0.79 | 0.10 | 0.881 | Cr 62% |
| 51 | 7.81 to 8.03 | 0.78 | 0.10 | 0.877 | Cr 63% |
| 52 | 7.95 to 8.15 | 0.86 | 0.18 | 0.873 | Cr 60% |
| 53 | 8.08 to 8.32 | 0.85 | 0.18 | 0.868 | Cr 55% |
| 54 | 8.66 to 8.79 | 1.82 | 0.08 | 0.852 | Li 82% |
| 55 | 9.27 to 9.40 | 1.74 | 0.06 | 0.834 | Li 89% |
| 56 | 9.42 to 9.66 | 1.77 | 0.08 | 0.828 | Li 91% |
| 57 | 9.72 to 10.19 | 1.71 | 0.11 | 0.813 | Li 91% |
| 58 | 10.08 to 10.33 | 1.61 | 0.06 | 0.803 | Li 92% |
| 59 | 10.99 to 11.15 | 1.69 | 0.08 | 0.775 | Li 95% |
| 60 | 11.54 to 11.87 | 1.38 | 0.04 | 0.753 | Li 95% |

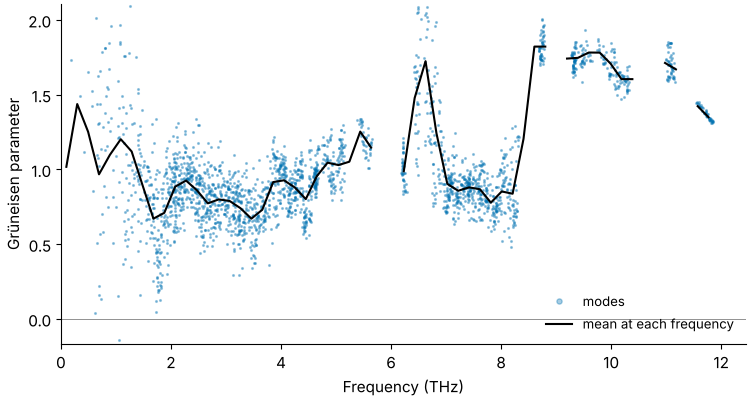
The volume Grüneisen parameters of 2,500 modes of S634 picked at random from the mesh, of which 6 lie outside the plot. A positive one softens as the crystal swells. Modes with a negative one hold 0.3% of the heat capacity at 300 K.

#### Expansion to first order

Warming at a fixed cell builds up a thermal pressure, positive in compression, whose slope with temperature is Σ c·γᵢ/V over the modes, where c is a mode's heat capacity. Letting the cell yield turns that into α = S·Σ c·γ/V. At 300 K, Cv = 2.8086 k per atom and V = 23.278 Å³ per atom, so Cv/V = 1.6658 MPa/K.

| Direction | γ, weighted by heat capacity | Thermal pressure's slope (MPa/K) | α (10⁻⁶/K) |
| --- | --- | --- | --- |
| xx | 0.959 | 1.598 | 7.98 |
| yy | 1.006 | 1.675 | 37.83 |
| zz | 0.986 | 1.642 | 20.26 |
| yz | 0.057 | 0.095 | 18.52 |
| xz | −0.007 | −0.012 | 0.79 |
| xy | −0.021 | −0.034 | 0.81 |

The first three add up to a volume coefficient of 66.1×10⁻⁶/K, and the shears are engineering strains. The tensor's principal values are 8.0, 16.3, 41.8×10⁻⁶/K. Zero-point motion alone swells the static cell by 0.93% in volume. The heat capacity at constant pressure adds T·V·α·C·α, which is 0.0562 k per atom at 300 K.

| T (K) | γ = αBV/Cv | α along a (10⁻⁶/K) | along b | along c | α volume | Volume over the static one (%) | Cp (J/(K mol of atoms)) |
| --- | --- | --- | --- | --- | --- | --- | --- |
| 30 | 0.982 | −0.31 | 8.46 | 4.09 | 11.36 | 0.947 | 4.087 |
| 40 | 0.940 | 0.36 | 11.59 | 6.17 | 16.93 | 0.961 | 6.370 |
| 50 | 0.924 | 1.16 | 14.30 | 8.20 | 22.17 | 0.980 | 8.486 |
| 75 | 0.927 | 3.11 | 19.99 | 12.76 | 33.65 | 1.051 | 12.856 |
| 100 | 0.944 | 4.61 | 24.60 | 16.28 | 42.67 | 1.147 | 16.041 |
| 125 | 0.959 | 5.66 | 28.20 | 18.76 | 49.38 | 1.262 | 18.305 |
| 150 | 0.971 | 6.38 | 30.92 | 20.49 | 54.28 | 1.392 | 19.914 |
| 200 | 0.986 | 7.25 | 34.50 | 22.59 | 60.48 | 1.681 | 21.936 |
| 250 | 0.995 | 7.71 | 36.57 | 23.72 | 63.97 | 1.992 | 23.092 |
| 300 | 1.000 | 7.98 | 37.83 | 24.38 | 66.07 | 2.318 | 23.819 |
| 350 | 1.003 | 8.15 | 38.65 | 24.80 | 67.41 | 2.652 | 24.317 |
| 400 | 1.005 | 8.27 | 39.21 | 25.08 | 68.32 | 2.991 | 24.683 |
| 450 | 1.007 | 8.35 | 39.60 | 25.28 | 68.96 | 3.335 | 24.968 |
| 500 | 1.008 | 8.40 | 39.89 | 25.42 | 69.43 | 3.681 | 25.200 |
| 600 | 1.009 | 8.48 | 40.27 | 25.61 | 70.05 | 4.378 | 25.571 |
| 700 | 1.010 | 8.53 | 40.50 | 25.72 | 70.42 | 5.081 | 25.869 |

Under 30 K the mesh is too coarse for the few modes that count. By 800 K the strain from warming has passed 1.7% in the mean or 3% in one direction, and a theory of first order gives no value.

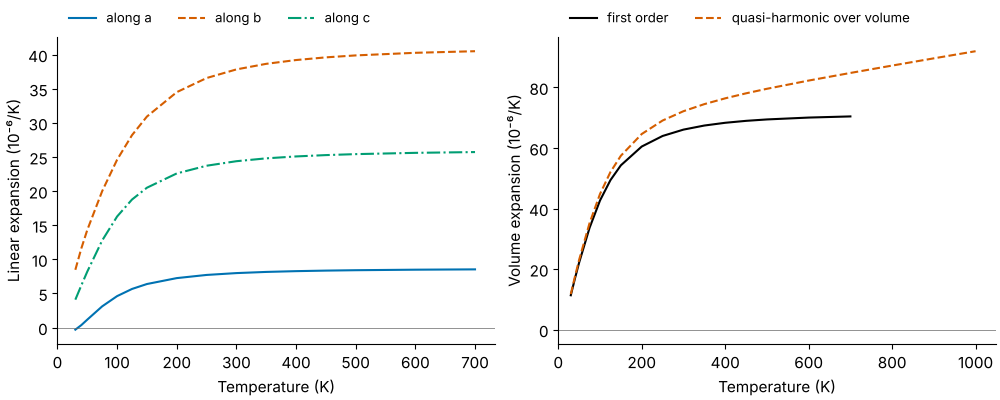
The coefficients of thermal expansion of S634, along the conventional cell's axes to first order (left) and of its volume (right). The first-order curves end before the strain from warming passes 1.7% in the mean or 3% in one direction. The quasi-harmonic curve ends where its least free energy leaves the volumes in the fit, or at 1,000 K.

#### The quasi-harmonic approximation over volume

At each of these volumes the cell's shape and the atoms were relaxed in the static potential, and the phonons were calculated again. Energies are in meV per atom, the static one being measured from the static minimum.

| Change (%) | Volume (Å³/atom) | Static energy | Static pressure (GPa) | Lowest mode (THz) | Mean (THz) | Phonons' free energy at 0 K | 300 K | 600 K | 900 K | In the fit |
| --- | --- | --- | --- | --- | --- | --- | --- | --- | --- | --- |
| −3.5 | 22.463 | 2.44 | 0.998 | 0.18 | 5.180 | 32.13 | −25.79 | −163.41 | −340.67 | yes |
| −2.0 | 22.813 | 0.77 | 0.541 | 0.17 | 5.088 | 31.57 | −27.15 | −165.97 | −344.47 | yes |
| −1.0 | 23.045 | 0.19 | 0.261 | 0.17 | 5.031 | 31.21 | −28.03 | −167.62 | −346.91 | yes |
| 0.0 | 23.278 | 0.00 | 0.000 | 0.17 | 4.974 | 30.86 | −28.89 | −169.25 | −349.32 | yes |
| 1.0 | 23.511 | 0.18 | −0.243 | 0.16 | 4.920 | 30.52 | −29.73 | −170.84 | −351.69 | yes |
| 2.0 | 23.744 | 0.70 | −0.470 | 0.16 | 4.867 | 30.19 | −30.56 | −172.41 | −354.02 | yes |
| 3.5 | 24.093 | 2.07 | −0.781 | 0.16 | 4.790 | 29.72 | −31.79 | −174.73 | −357.46 | yes |
| 5.0 | 24.442 | 4.08 | −1.059 | 0.15 | 4.717 | 29.26 | −32.99 | −177.02 | −360.86 | yes |
| 7.0 | 24.908 | 7.64 | −1.383 | 0.15 | 4.624 | 28.69 | −34.53 | −179.97 | −365.25 | yes |
| 9.5 | 25.490 | 13.30 | −1.725 | 0.15 | 4.517 | 28.02 | −36.40 | −183.54 | −370.56 | yes |

The static energy is fitted by a third-order Birch–Murnaghan curve, which gives the calculated pressures within 0.01 GPa, and the phonons' free energy by a parabola, which misses it at 300 K by at most 0.014 meV per atom. Their sum F is least at the equilibrium volume. There B = V·∂²F/∂V², α = (∂s/∂V)/B with s the entropy, and Cp = Cv + T·V·B·α².

| T (K) | Volume (Å³/atom) | B (GPa) | α volume (10⁻⁶/K) | The same to first order | Cp (J/(K mol of atoms)) |
| --- | --- | --- | --- | --- | --- |
| 0 | 23.4983 | 24.4 | 0.0 | 0.0 | 0.000 |
| 50 | 23.5097 | 24.4 | 23.1 | 22.2 | 8.575 |
| 75 | 23.5263 | 24.3 | 35.2 | 33.6 | 12.973 |
| 100 | 23.5505 | 24.1 | 44.8 | 42.7 | 16.173 |
| 125 | 23.5793 | 24.0 | 52.1 | 49.4 | 18.441 |
| 150 | 23.6111 | 23.8 | 57.4 | 54.3 | 20.048 |
| 200 | 23.6837 | 23.4 | 64.6 | 60.5 | 22.062 |
| 250 | 23.7631 | 23.0 | 69.1 | 64.0 | 23.213 |
| 300 | 23.8471 | 22.6 | 72.1 | 66.1 | 23.941 |
| 350 | 23.9349 | 22.2 | 74.5 | 67.4 | 24.444 |
| 400 | 24.0257 | 21.8 | 76.4 | 68.3 | 24.818 |
| 450 | 24.1187 | 21.4 | 78.1 | 69.0 | 25.115 |
| 500 | 24.2140 | 21.0 | 79.6 | 69.4 | 25.363 |
| 600 | 24.4107 | 20.2 | 82.3 | 70.0 | 25.773 |
| 700 | 24.6150 | 19.5 | 84.8 | 70.4 | 26.122 |
| 800 | 24.8276 | 18.7 | 87.2 | none | 26.441 |
| 900 | 25.0485 | 18.0 | 89.6 | none | 26.746 |
| 1000 | 25.2770 | 17.3 | 92.0 | none | 27.043 |

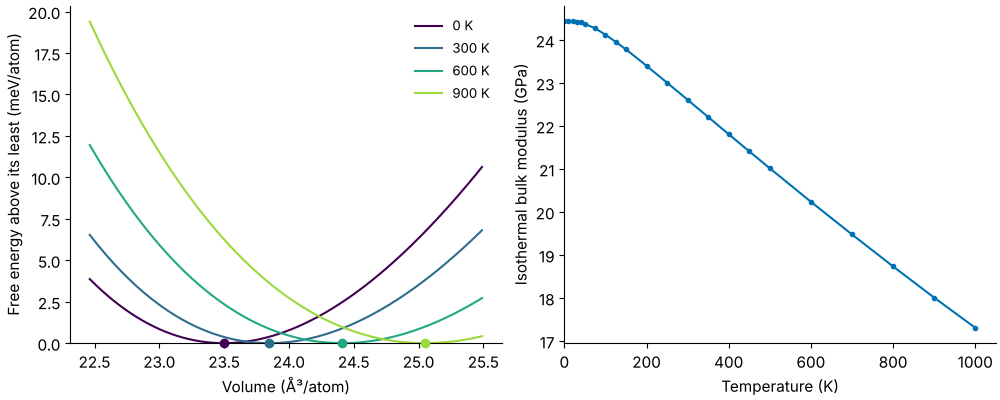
The fitted quasi-harmonic free energy of S634 against volume, each curve measured from its own lowest value, with a dot on each minimum that lies inside the range (left). The bulk modulus is the curvature at the minimum (right).

#### Error bars

The first-order calculation was repeated with a supercell of 740 atoms, a mesh of 8×6×6 and strains of ±1.0%. Its lowest mode is 0.25 THz. At 300 K the two runs give the following.

| Run | α along a (10⁻⁶/K) | along b | along c | α volume | γ = αBV/Cv | Static B (GPa) | Cp (J/(K mol of atoms)) | Entropy (J/(K mol of atoms)) |
| --- | --- | --- | --- | --- | --- | --- | --- | --- |
| Main | 7.98 | 37.83 | 24.38 | 66.07 | 1.00 | 25.21 | 23.82 | 35.91 |
| Repeated | 7.80 | 38.62 | 24.44 | 65.87 | 1.00 | 25.21 | 23.82 | 35.91 |

The fit over volume was repeated without an outer volume.

| Fit | B (GPa) | α volume (10⁻⁶/K) |
| --- | --- | --- |
| All volumes | 22.61 | 72.15 |
| Without the smallest | 22.58 | 72.13 |
| Without the largest | 22.66 | 71.94 |

The potential was tested against r²SCAN+rVV10 (with moments over 0.3 μB pointing up on 4 Cr and down on 2 As, and U = 2.10 eV on Cr, from the calculation of U) in a cell of 20 atoms of S634, at rest and with every atom moved at random by about 0.06 Å along each axis, one way and then the opposite way. The part of the forces that changes sign is harmonic, and the part that keeps its sign is anharmonic.

| Part | DFT's rms force (eV/Å) | The potential's over DFT's, by least squares | Rms miss |
| --- | --- | --- | --- |
| Harmonic | 0.3872 | 0.92 | 9% |
| Anharmonic | 0.0770 | 0.96 | 8% |

Scaling each set of constants to match DFT gives a further row. The expansion goes as the cubic constants over the square of the harmonic ones, γ as their plain ratio, B as the harmonic ones, and the entropy as −1.5R times their logarithm.

| Value | Source | Arithmetic | Change |
| --- | --- | --- | --- |
| Volume expansion, first order (10⁻⁶/K) | supercell, mesh and strain | 65.87 − 66.07 | −0.20 |
| Volume expansion, first order (10⁻⁶/K) | the two theories | 72.15 − 66.07 | 6.08 |
| Volume expansion, first order (10⁻⁶/K) | the potential against DFT | 66.07 × (0.92²/0.96 − 1) | −7.82 |
| Volume expansion, quasi-harmonic over volume (10⁻⁶/K) | the two theories | 66.07 − 72.15 | −6.08 |
| Volume expansion, quasi-harmonic over volume (10⁻⁶/K) | the fit's range | 71.94 − 72.15 | −0.21 |
| Volume expansion, quasi-harmonic over volume (10⁻⁶/K) | the potential against DFT | 72.15 × (0.92²/0.96 − 1) | −8.54 |
| Grüneisen parameter, αBV/Cv | supercell, mesh and strain | 1.00 − 1.00 | 0.00 |
| Grüneisen parameter, αBV/Cv | the two theories | 6.08 × 0.0151, which is BV/Cv in 10⁶ K | 0.09 |
| Grüneisen parameter, αBV/Cv | the potential against DFT | 1.00 × (0.92/0.96 − 1) | −0.04 |
| Cp (J/(K mol of atoms)) | supercell, mesh and strain | 23.82 − 23.82 | 0.00 |
| Cp (J/(K mol of atoms)) | the expansion's bar | 2 × 9.91/66.07 × 0.47, which is Cp − Cv | 0.14 |
| Vibrational entropy (J/(K mol of atoms)) | supercell, mesh and strain | 35.91 − 35.91 | 0.00 |
| Vibrational entropy (J/(K mol of atoms)) | the potential against DFT | 1.5R × ln 0.92 | −1.04 |
| Static bulk modulus (GPa) | supercell, mesh and strain | 25.21 − 25.21 | 0.00 |
| Static bulk modulus (GPa) | the potential against DFT | 25.21 × (1/0.92 − 1) | 2.19 |
| Bulk modulus, quasi-harmonic over volume (GPa) | the fit's range | 22.66 − 22.61 | 0.05 |
| Bulk modulus, quasi-harmonic over volume (GPa) | the potential against DFT | 22.61 × (1/0.92 − 1) | 1.97 |

A value's bar is the root of the sum of the squares of its changes, and at least one in the last place that is printed.

### The polymorph's values

| At 300 K | Value | Error bar | The bar covers |
| --- | --- | --- | --- |
| Volume expansion, first order (10⁻⁶/K) | 66.1 | ±9.9 | supercell, mesh and strain; the two theories; the potential against DFT |
| Volume expansion, quasi-harmonic over volume (10⁻⁶/K) | 72.1 | ±10.5 | the two theories; the fit's range; the potential against DFT |
| Grüneisen parameter, αBV/Cv | 1.00 | ±0.10 | supercell, mesh and strain; the two theories; the potential against DFT |
| Cp (J/(K mol of atoms)) | 23.82 | ±0.14 | supercell, mesh and strain; the expansion's bar |
| Vibrational entropy (J/(K mol of atoms)) | 35.91 | ±1.04 | supercell, mesh and strain; the potential against DFT |
| Static bulk modulus (GPa) | 25.2 | ±2.2 | supercell, mesh and strain; the potential against DFT |
| Bulk modulus, quasi-harmonic over volume (GPa) | 22.6 | ±2.0 | the fit's range; the potential against DFT |
| Cp (J/(g K)) | 0.402 | ±0.002 | supercell, mesh and strain; the expansion's bar |
| Debye temperature of the hot limit, from the mean square frequency (K) | 353 | not calculated | nothing |

The linear expansion of S634 at 300 K, to first order and in 10⁻⁶/K, is:

| Run | Along a | Along b | Along c | Least principal value | Middle | Greatest |
| --- | --- | --- | --- | --- | --- | --- |
| Main | 8.0 | 37.8 | 24.4 | 8.0 | 16.3 | 41.8 |
| Repeated with other settings | 7.8 | 38.6 | 24.4 | 7.5 | 16.1 | 42.3 |

As a test, six supercells were drawn from the harmonic phonons' own distribution of displacements, with zero-point motion. This is the rms force that the harmonic constants miss in them, as a share of the whole, at the first of 100, 300 and 600 K where it passes 40%. The test's supercell is smaller than the phonons', and has harmonic constants of its own. A large share need not shift an element's mean frequency much.

| T (K) | All atoms of S634 | Li | Cr | As | Br |
| --- | --- | --- | --- | --- | --- |
| 300 | 32% | 51% | 25% | 21% | 34% |
| 600 | 44% | 66% | 33% | 28% | 46% |

No bar covers anharmonicity beyond the quasi-harmonic level or the functional's error. The test against DFT enters only as overall ratios of the forces in a fixed cell, and strains nothing, so the potential's error can be far over these bars, most of all in the bulk modulus. The potential has no spins, so magnetic order, its heat capacity and its coupling to the lattice are left out. In S634 44% of the rms force at 600 K isn't harmonic, so its values at that temperature and above are rough. For Li in S634 51% of the rms force isn't harmonic at 300 K, so that element's motion is rough from there. No separate long-range electric term is added to the phonons, so the splitting of longitudinal from transverse optical modes is missing at Γ and rough near it. Values above room temperature assume that the phase survives.

## Thermal conductivity of the lattice of polymorph S634

The phonons here are calculated in the learned interatomic potential that was used for the structure search.

Phonons carry heat in two ways. Each mode travels as a particle until it is scattered, which gives κ = Σ c·v·v·τ/V from its heat capacity c, group velocity v and lifetime τ. Where branches lie closer together than their widths, heat also passes between them like a wave. That second part, the coherence, comes from the terms of the Green–Kubo formula that join two different branches at one wave vector, each weighted by a Lorentzian of their difference in frequency with the sum of their widths. It is negligible in simple crystals, but its share grows with temperature, and it can dominate in large or soft cells. Both need the modes' widths, and so the cubic part of the energy.

### Polymorph S634

The structure (20 atoms in the primitive cell) is at rest in the potential, and its harmonic constants come from a supercell of 1740 atoms.

#### How anharmonic it is

Six supercells were drawn at each temperature from the harmonic phonons' own distribution of displacements, with zero-point motion and without modes under 0.3 THz. The measure is the rms of the force that the harmonic constants miss, over the rms of the whole force. The test's supercell is smaller than the phonons', and has harmonic constants of its own. Perturbation theory is taken here to be rough where that passes 0.4.

| T (K) | All atoms | Li | Cr | As | Br |
| --- | --- | --- | --- | --- | --- |
| 100 | 0.224 | 0.346 | 0.162 | 0.174 | 0.243 |
| 300 | 0.320 | 0.510 | 0.245 | 0.212 | 0.336 |
| 600 | 0.445 | 0.659 | 0.330 | 0.282 | 0.458 |

#### Third-order force constants

Each atom of the primitive cell was moved by ±0.03 Å along each axis, together with each atom within 6.38 Å of it, in a supercell of 120 atoms. That took 34,560 supercells. From the force F on a third atom, Φ = −[F(+,+) − F(+,−) − F(−,+) + F(−,−)]/(4h²), where h is the step. The constants were kept for the 23,778 ordered sets of three atoms, the first in the primitive cell, that all lie within that range of one another. They should not depend on the order of the three, and averaging over the orders changed them by 1.84%. They should also sum to zero over any one atom, since moving the whole crystal costs nothing. The cut-off breaks that rule slightly, and restoring it changed them by 2.24%.

#### Widths

A mode decays into two others, or merges with one, at a rate given by the golden rule, and its width is that rate over 2π. The sum runs over a mesh of 378 wave vectors, of which 190 are distinct, with tetrahedra for the conservation of energy. Natural isotopes add a width that doesn't depend on temperature. Widths here are full widths in THz, and a lifetime is τ = 1/(2π × width). These are the optical modes at Γ. The rule fails for a mode that is wider than its frequency, and overstates the isotopes' width in a flat branch. No separate long-range electric term is added to the phonons, so the splitting of longitudinal from transverse optical modes is missing at Γ and rough near it.

| Mode | THz | Width at 100 K | 300 K | 600 K | From isotopes | Lifetime at 300 K (ps) |
| --- | --- | --- | --- | --- | --- | --- |
| 4 | 1.31 | 0.0092 | 0.0370 | 0.0766 | 0.0001 | 4.29 |
| 5 | 1.61 | 0.0100 | 0.0429 | 0.0894 | 0.0009 | 3.63 |
| 6 | 1.73 | 0.0055 | 0.0220 | 0.0459 | 0.0010 | 6.91 |
| 7 | 1.77 | 0.0069 | 0.0264 | 0.0545 | 0.0007 | 5.88 |
| 8 | 2.04 | 0.0058 | 0.0215 | 0.0442 | 0.0006 | 7.21 |
| 9 | 2.04 | 0.0070 | 0.0257 | 0.0526 | 0.0008 | 6.02 |
| 10 | 2.15 | 0.0094 | 0.0355 | 0.0731 | 0.0007 | 4.40 |
| 11 | 2.29 | 0.0095 | 0.0358 | 0.0736 | 0.0006 | 4.37 |
| 12 | 2.37 | 0.0152 | 0.0616 | 0.1279 | 0.0007 | 2.56 |
| 13 | 2.43 | 0.0148 | 0.0534 | 0.1095 | 0.0005 | 2.95 |
| 14 | 2.62 | 0.0064 | 0.0230 | 0.0470 | 0.0004 | 6.80 |
| 15 | 2.66 | 0.0156 | 0.0609 | 0.1259 | 0.0006 | 2.59 |
| 16 | 2.79 | 0.0093 | 0.0350 | 0.0718 | 0.0004 | 4.49 |
| 17 | 2.88 | 0.0131 | 0.0493 | 0.1017 | 0.0009 | 3.17 |
| 18 | 3.06 | 0.0101 | 0.0364 | 0.0747 | 0.0005 | 4.31 |
| 19 | 3.09 | 0.0140 | 0.0507 | 0.1041 | 0.0005 | 3.11 |
| 20 | 3.15 | 0.0088 | 0.0311 | 0.0636 | 0.0007 | 5.00 |
| 21 | 3.22 | 0.0159 | 0.0581 | 0.1190 | 0.0009 | 2.70 |
| 22 | 3.33 | 0.0147 | 0.0552 | 0.1133 | 0.0007 | 2.85 |
| 23 | 3.46 | 0.0129 | 0.0482 | 0.0995 | 0.0009 | 3.24 |
| 24 | 3.60 | 0.0144 | 0.0479 | 0.0972 | 0.0009 | 3.26 |
| 25 | 3.85 | 0.0193 | 0.0719 | 0.1474 | 0.0018 | 2.16 |
| 26 | 3.95 | 0.0184 | 0.0660 | 0.1350 | 0.0005 | 2.40 |
| 27 | 4.00 | 0.0169 | 0.0606 | 0.1240 | 0.0019 | 2.55 |
| 28 | 4.07 | 0.0182 | 0.0655 | 0.1339 | 0.0023 | 2.35 |
| 29 | 4.19 | 0.0275 | 0.0946 | 0.1927 | 0.0015 | 1.66 |
| 30 | 4.22 | 0.0162 | 0.0553 | 0.1126 | 0.0014 | 2.80 |
| 31 | 4.37 | 0.0193 | 0.0655 | 0.1330 | 0.0024 | 2.34 |
| 32 | 4.41 | 0.0171 | 0.0544 | 0.1097 | 0.0041 | 2.72 |
| 33 | 4.52 | 0.0182 | 0.0607 | 0.1231 | 0.0048 | 2.43 |
| 34 | 4.68 | 0.0752 | 0.2627 | 0.5363 | 0.0019 | 0.601 |
| 35 | 4.71 | 0.0351 | 0.1213 | 0.2471 | 0.0000 | 1.31 |
| 36 | 4.95 | 0.0412 | 0.1332 | 0.2694 | 0.0091 | 1.12 |
| 37 | 5.17 | 0.0772 | 0.2549 | 0.5165 | 0.0000 | 0.624 |
| 38 | 5.34 | 0.1265 | 0.4179 | 0.8467 | 0.0000 | 0.381 |
| 39 | 6.29 | 0.0598 | 0.1715 | 0.3419 | 0.0010 | 0.923 |
| 40 | 6.48 | 0.2238 | 0.6653 | 1.3320 | 0.1792 | 0.188 |
| 41 | 6.69 | 0.0828 | 0.2391 | 0.4773 | 0.0346 | 0.582 |
| 42 | 6.74 | 0.0530 | 0.1486 | 0.2956 | 0.0248 | 0.918 |
| 43 | 6.87 | 0.0457 | 0.1311 | 0.2614 | 0.0080 | 1.14 |
| 44 | 6.89 | 0.0511 | 0.1631 | 0.3300 | 0.0482 | 0.753 |
| 45 | 7.09 | 0.0436 | 0.1224 | 0.2438 | 0.0111 | 1.19 |
| 46 | 7.34 | 0.0861 | 0.2510 | 0.5019 | 0.0057 | 0.620 |
| 47 | 7.39 | 0.0665 | 0.1863 | 0.3707 | 0.0070 | 0.823 |
| 48 | 7.48 | 0.0654 | 0.2056 | 0.4148 | 0.0268 | 0.685 |
| 49 | 7.62 | 0.0329 | 0.0933 | 0.1859 | 0.0066 | 1.59 |
| 50 | 7.80 | 0.0708 | 0.2192 | 0.4415 | 0.0119 | 0.689 |
| 51 | 8.02 | 0.0927 | 0.2685 | 0.5365 | 0.0080 | 0.575 |
| 52 | 8.08 | 0.1173 | 0.3279 | 0.6521 | 0.0146 | 0.465 |
| 53 | 8.25 | 0.0644 | 0.1679 | 0.3312 | 0.0177 | 0.857 |
| 54 | 8.76 | 0.1574 | 0.4492 | 0.8962 | 1.2263 | 0.0950 |
| 55 | 9.31 | 0.2011 | 0.5525 | 1.0959 | 1.2897 | 0.0864 |
| 56 | 9.43 | 0.1283 | 0.3561 | 0.7076 | 0.3079 | 0.240 |
| 57 | 9.71 | 0.1054 | 0.3027 | 0.6042 | 0.0000 | 0.526 |
| 58 | 10.10 | 0.2961 | 0.7668 | 1.5083 | 0.2545 | 0.156 |
| 59 | 11.04 | 0.2933 | 0.7237 | 1.4124 | 0.8650 | 0.100 |
| 60 | 11.55 | 0.1058 | 0.2465 | 0.4772 | 0.0550 | 0.528 |

Over the whole mesh at 300 K, with the branches numbered by frequency and the means weighted by heat capacity:

| Branch | Mean THz | Heat capacity (kJ/(m³ K)) | Mean speed (km/s) | Mean width (THz) | Particle conductivity (mW/(m K)) |
| --- | --- | --- | --- | --- | --- |
| 1 | 0.85 | 29.5 | 1.162 | 0.0159 | 210.4 |
| 2 | 1.04 | 29.5 | 1.160 | 0.0157 | 297.4 |
| 3 | 1.25 | 29.5 | 0.965 | 0.0218 | 199.3 |
| 4 | 1.43 | 29.5 | 0.743 | 0.0257 | 62.7 |
| 5 | 1.64 | 29.5 | 0.373 | 0.0246 | 12.2 |
| 6 | 1.74 | 29.5 | 0.341 | 0.0245 | 10.8 |
| 7 | 1.84 | 29.4 | 0.375 | 0.0274 | 11.6 |
| 8 | 1.95 | 29.4 | 0.333 | 0.0276 | 7.5 |
| 9 | 2.05 | 29.4 | 0.318 | 0.0296 | 6.9 |
| 10 | 2.14 | 29.4 | 0.286 | 0.0349 | 4.9 |
| 11 | 2.25 | 29.3 | 0.363 | 0.0388 | 7.1 |
| 12 | 2.33 | 29.3 | 0.344 | 0.0421 | 5.6 |
| 13 | 2.43 | 29.3 | 0.383 | 0.0410 | 7.0 |
| 14 | 2.53 | 29.3 | 0.453 | 0.0448 | 8.9 |
| 15 | 2.62 | 29.2 | 0.424 | 0.0422 | 8.7 |
| 16 | 2.71 | 29.2 | 0.448 | 0.0400 | 9.5 |
| 17 | 2.81 | 29.2 | 0.451 | 0.0442 | 8.7 |
| 18 | 2.91 | 29.1 | 0.494 | 0.0445 | 10.5 |
| 19 | 3.02 | 29.1 | 0.477 | 0.0498 | 8.7 |
| 20 | 3.14 | 29.0 | 0.481 | 0.0500 | 9.5 |
| 21 | 3.25 | 29.0 | 0.348 | 0.0519 | 4.7 |
| 22 | 3.36 | 29.0 | 0.458 | 0.0499 | 8.1 |
| 23 | 3.49 | 28.9 | 0.478 | 0.0531 | 8.2 |
| 24 | 3.62 | 28.8 | 0.524 | 0.0555 | 9.3 |
| 25 | 3.78 | 28.8 | 0.407 | 0.0670 | 5.3 |
| 26 | 3.88 | 28.7 | 0.315 | 0.0740 | 2.6 |
| 27 | 3.98 | 28.7 | 0.225 | 0.0741 | 1.4 |
| 28 | 4.07 | 28.6 | 0.178 | 0.0646 | 1.0 |
| 29 | 4.16 | 28.6 | 0.144 | 0.0645 | 0.6 |
| 30 | 4.25 | 28.5 | 0.181 | 0.0769 | 0.8 |
| 31 | 4.35 | 28.5 | 0.188 | 0.0892 | 0.8 |
| 32 | 4.42 | 28.4 | 0.135 | 0.0887 | 0.4 |
| 33 | 4.53 | 28.4 | 0.168 | 0.0717 | 0.7 |
| 34 | 4.63 | 28.3 | 0.151 | 0.0885 | 0.5 |
| 35 | 4.81 | 28.2 | 0.342 | 0.2719 | 0.8 |
| 36 | 4.94 | 28.2 | 0.194 | 0.1346 | 0.5 |
| 37 | 5.08 | 28.1 | 0.256 | 0.2940 | 0.4 |
| 38 | 5.54 | 27.8 | 0.565 | 0.4242 | 1.3 |
| 39 | 6.22 | 27.3 | 0.174 | 0.2765 | 0.3 |
| 40 | 6.47 | 27.1 | 0.235 | 0.4861 | 0.2 |
| 41 | 6.67 | 27.0 | 0.244 | 0.4105 | 0.3 |
| 42 | 6.79 | 26.9 | 0.259 | 0.3144 | 0.4 |
| 43 | 6.94 | 26.8 | 0.312 | 0.1902 | 0.9 |
| 44 | 7.05 | 26.7 | 0.241 | 0.1703 | 0.6 |
| 45 | 7.16 | 26.6 | 0.321 | 0.1718 | 1.2 |
| 46 | 7.29 | 26.5 | 0.330 | 0.1809 | 1.0 |
| 47 | 7.41 | 26.4 | 0.194 | 0.1971 | 0.3 |
| 48 | 7.52 | 26.3 | 0.293 | 0.2112 | 0.8 |
| 49 | 7.64 | 26.2 | 0.401 | 0.2160 | 1.3 |
| 50 | 7.76 | 26.1 | 0.384 | 0.2548 | 1.0 |
| 51 | 7.90 | 26.0 | 0.322 | 0.2594 | 0.6 |
| 52 | 8.03 | 25.9 | 0.344 | 0.2387 | 0.8 |
| 53 | 8.21 | 25.7 | 0.354 | 0.2778 | 0.7 |
| 54 | 8.73 | 25.3 | 0.156 | 1.2763 | 0.0 |
| 55 | 9.32 | 24.7 | 0.161 | 1.3441 | 0.0 |
| 56 | 9.51 | 24.5 | 0.275 | 0.7794 | 0.2 |
| 57 | 9.97 | 24.1 | 0.530 | 0.6847 | 0.8 |
| 58 | 10.24 | 23.8 | 0.362 | 1.0007 | 0.3 |
| 59 | 11.07 | 23.0 | 0.254 | 1.4239 | 0.1 |
| 60 | 11.71 | 22.3 | 0.351 | 0.8979 | 0.2 |

The heat capacity comes to 1.67 MJ/(m³ K), and the last column to 0.968 W/(m K). The mean mode moves at 0.37 km/s and has a width of 0.22 THz, against a mean spacing between branches of 11.87/60 = 0.20 THz. Weighted by the particle conductivity, the median speed is 1.57 km/s, the median lifetime 13 ps and the median mean free path 22 nm.

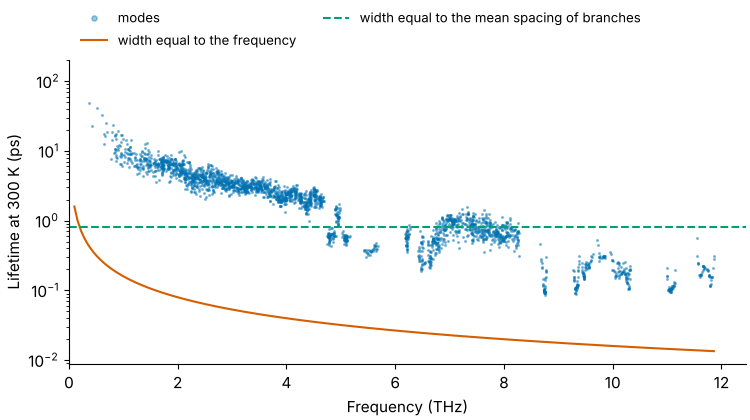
The lifetimes at 300 K of 2,500 modes of S634, picked at random from the mesh's distinct wave vectors. Modes below the dashed line overlap their neighbours, as do some above it where branches crowd. Below the solid line a mode would hardly oscillate, and none of those drawn lies there.

#### The conductivity

Conductivities are in W/(m K). x, y and z are the Cartesian axes in which the conventional cell's unit vectors are a = (1.000, 0.000, 0.000), b = (0.008, 1.000, 0.000), c = (0.308, 0.236, 0.922).

| T (K) | xx | yy | zz | yz | xz | xy | Mean as particles | Mean between branches | Mean in total | Width ÷ frequency, capped at 100%, mean by heat capacity |
| --- | --- | --- | --- | --- | --- | --- | --- | --- | --- | --- |
| 50 | 16.176 | 5.891 | 7.672 | −0.220 | 1.532 | −0.080 | 9.898 | 0.015 | 9.913 | 0.2% |
| 100 | 5.970 | 2.153 | 2.754 | −0.130 | 0.544 | −0.027 | 3.562 | 0.064 | 3.626 | 0.7% |
| 150 | 3.660 | 1.321 | 1.691 | −0.089 | 0.317 | −0.017 | 2.116 | 0.108 | 2.224 | 1.2% |
| 200 | 2.704 | 0.980 | 1.259 | −0.067 | 0.223 | −0.015 | 1.510 | 0.138 | 1.648 | 1.6% |
| 300 | 1.863 | 0.685 | 0.887 | −0.046 | 0.142 | −0.014 | 0.968 | 0.177 | 1.145 | 2.6% |
| 400 | 1.478 | 0.553 | 0.720 | −0.036 | 0.105 | −0.015 | 0.715 | 0.201 | 0.917 | 3.5% |
| 500 | 1.256 | 0.478 | 0.625 | −0.029 | 0.085 | −0.015 | 0.569 | 0.218 | 0.787 | 4.4% |
| 600 | 1.110 | 0.431 | 0.565 | −0.025 | 0.071 | −0.015 | 0.472 | 0.230 | 0.702 | 5.2% |
| 750 | 0.966 | 0.387 | 0.507 | −0.021 | 0.058 | −0.015 | 0.377 | 0.243 | 0.620 | 6.6% |
| 900 | 0.870 | 0.359 | 0.470 | −0.018 | 0.050 | −0.016 | 0.313 | 0.253 | 0.566 | 7.9% |

At 300 K the principal values are 0.674, 0.876 and 1.88, and the terms between branches give 15% of the mean. From 300 to 600 K the mean goes as T to the power −0.70, where particles with a classical heat capacity would give −1. The value at 50 K hangs on few modes, and is the least sure.

With the heat capacity C, the mean conductivity gives the diffusivity κ/C, which sets how fast a change of temperature spreads, and the effusivity √(κC), which sets how much heat a surface takes up.

| T (K) | κ (W/(m K)) | C (MJ/(m³ K)) | Diffusivity (mm²/s) | Effusivity (W √s/(m² K)) |
| --- | --- | --- | --- | --- |
| 100 | 3.63 | 1.14 | 3.18 | 2030 |
| 300 | 1.14 | 1.67 | 0.687 | 1380 |
| 600 | 0.702 | 1.75 | 0.402 | 1110 |

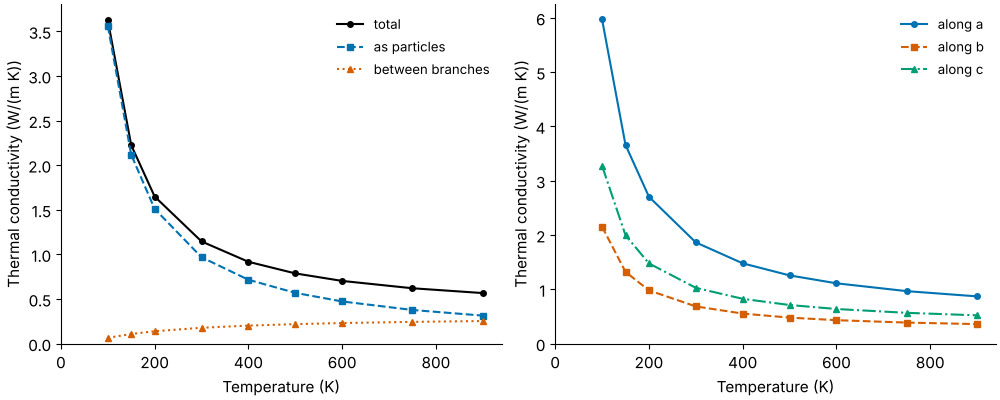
The lattice's thermal conductivity of S634, from the first run (on a mesh, with Lorentzian lines), as the mean over directions with its two parts (left), and in total along the conventional cell's axes (right).

#### Which phonons carry it

| Frequency (THz) | Particle conductivity at 300 K (mW/(m K)) |
| --- | --- |
| 0.00 to 0.59 | 185.5 |
| 0.59 to 1.19 | 459.3 |
| 1.19 to 1.78 | 145.4 |
| 1.78 to 2.37 | 46.3 |
| 2.37 to 2.97 | 52.3 |
| 2.97 to 3.56 | 40.5 |
| 3.56 to 4.15 | 19.5 |
| 4.15 to 4.75 | 3.6 |
| 4.75 to 5.34 | 1.8 |
| 5.34 to 5.93 | 1.3 |
| 5.93 to 6.53 | 0.5 |
| 6.53 to 7.12 | 2.3 |
| 7.12 to 7.71 | 4.6 |
| 7.71 to 8.31 | 3.2 |
| 8.31 to 8.90 | 0.0 |
| 8.90 to 9.49 | 0.1 |
| 9.49 to 10.09 | 0.9 |
| 10.09 to 10.68 | 0.3 |
| 10.68 to 11.27 | 0.1 |
| 11.27 to 11.87 | 0.2 |

| Mean free path up to (nm) | Share of the particle conductivity |
| --- | --- |
| 0.24 | 0.5% |
| 0.48 | 1.6% |
| 0.96 | 3.0% |
| 1.9 | 8.4% |
| 3.9 | 18.7% |
| 7.7 | 25.8% |
| 15 | 41.5% |
| 31 | 61.3% |
| 62 | 75.0% |
| 124 | 94.2% |

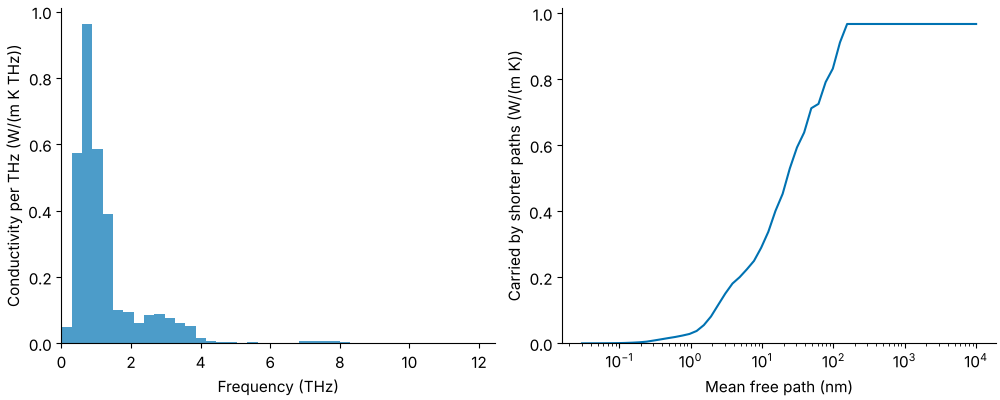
Which phonons of S634 carry the particle part of the conductivity at 300 K, by frequency (left) and accumulated over mean free path (right). Half of it comes from under 0.9 THz, and half from paths shorter than 22 nm.

Walls a distance L apart add a rate of about v/L to each mode. This is the mean conductivity with them, taking the terms between branches as unchanged, beside that of an isotopically pure crystal.

| T (K) | Large crystal | L = 10 nm | L = 30 nm | L = 100 nm | L = 1,000 nm | No isotopes |
| --- | --- | --- | --- | --- | --- | --- |
| 100 | 3.63 | 0.702 | 1.22 | 1.97 | 3.20 | 3.68 |
| 300 | 1.14 | 0.553 | 0.738 | 0.928 | 1.11 | 1.15 |
| 600 | 0.702 | 0.474 | 0.563 | 0.639 | 0.694 | 0.704 |

#### Convergence

At 300 K, as means over directions in W/(m K):

| Run | Wave vectors | Range of the constants (Å) | As particles | Between branches | Total |
| --- | --- | --- | --- | --- | --- |
| Main | 378 | 6.38 | 0.968 | 0.177 | 1.145 |
| Coarser mesh | 140 | 6.38 | 0.890 | 0.176 | 1.067 |
| Coarser mesh and shorter range | 140 | 5.23 | 0.832 | 0.177 | 1.009 |

The bar below also uses the test against r²SCAN+rVV10 that was made for the thermal expansion, in which the potential's harmonic forces were 0.92 times DFT's, and its anharmonic ones 0.96 times.

The runs' differences give an error bar on the mean at 300 K. Where the finer mesh gives more, what a mesh misses is taken to go as its spacing. The particle part goes as the harmonic constants to the power 3.5, over the square of the cubic ones, and the coherence roughly as the root of the harmonic ones. Scaling each set to match DFT's forces gives the last two rows.

| Source | Arithmetic | Change (W/(m K)) |
| --- | --- | --- |
| Mesh, carried on to an endless one | (1.145 − 1.067)/(∛(378/140) − 1) | 0.199 |
| Range of the constants | 1.009 − 1.067 | −0.058 |
| The potential against DFT, in the particle part | 0.968 × (0.96²/0.92^3.5 − 1) | 0.226 |
| The potential against DFT, in the coherence | 0.177 × (1/√0.92 − 1) | 0.008 |

The root of the sum of their squares is 0.307 W/(m K).

A finite mesh misses the longest sound waves, and relaxation times treat collisions that keep the crystal momentum as if they resisted the flow. Both tend to make the value too low, and leaving out four-phonon scattering and defects makes it too high.

### The polymorph's values

At 300 K the mean is 1.1 ± 0.3 W/(m K). That bar is the mean's alone, and covers the mesh and the range of the third-order constants, and the potential's difference from DFT. It doesn't cover the harmonic supercell's size, four-phonon scattering, the shift of frequencies with temperature or defects, which may matter more.

At 300 K S634 conducts 1.86, 0.685 and 1.03 W/(m K) along its conventional axes a, b and c. Half of its particle part comes from mean free paths under 22 nm, and grains of 30 nm would bring the mean down to 0.738 W/(m K).

The potential has no spins, so magnetic order, its heat capacity and its coupling to the lattice are left out. In S634 44% of the rms force at 600 K isn't harmonic, so its values at that temperature and above are rough. For Li in S634 51% of the rms force isn't harmonic at 300 K, so that element's motion is rough from there. No separate long-range electric term is added to the phonons, so the splitting of longitudinal from transverse optical modes is missing at Γ and rough near it. The values are for a perfect crystal, and assume that the phase survives at each temperature.



## Powder patterns and thermal motion of polymorph S634

DFT here is VASP in r²SCAN+rVV10.

The phonons here are calculated in the learned interatomic potential that was used for the structure search.

A powder pattern is how a laboratory would recognise the phase. The lines' places follow from the cell by Bragg's law, λ = 2d sin θ, and their strengths from the structure factor F = Σ f·exp(−2π² g·U·g)·exp(2πi g·r), summed over the atoms. Here g is the reciprocal vector of length 1/d, r an atom's place, U its tensor of mean square displacements, and f its scattering strength. For X-rays f starts at the atomic number and falls with sin θ/λ, and for neutrons it's a fixed length, which doesn't grow with the atomic number. Both come from standard tables for neutral, natural atoms. The wavelength is set to λ = 1.5406 Å (copper Kα₁) throughout.

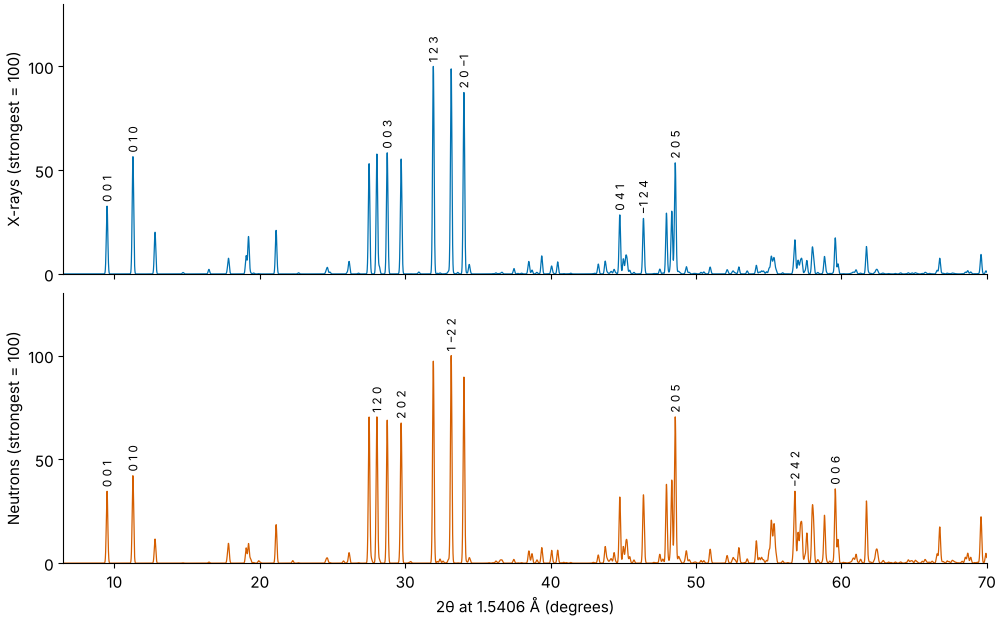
The calculated powder pattern of S634, for X-rays (top) and neutrons (bottom). Lines are given a full width of 0.12°, and some strong peaks are labelled, in the conventional cell of S634, by the reflection that adds the most at their top.

### Polymorph S634

DFT's static cell, in P1, has a = 6.341, b = 7.992 and c = 10.028 Å, with α = 76.5°, β = 71.8° and γ = 89.7°. The thermal strain comes from the learned potential's phonons in twelve strained cells. To first order it is the elastic compliance times Σ E·γ/V, where E is a mode's energy with its zero-point part, γ its Grüneisen tensor and V the volume. At 300 K that gives 0.28%, 1.34% and 0.83% along a, b and c. The cell then has a = 6.359, b = 8.100 and c = 10.112 Å, with α = 76.1°, β = 71.9° and γ = 89.7°, which is 2.3% larger in volume. The fractional coordinates are left as DFT's.

#### Thermal motion

An atom of mass m has U = Σ E·e·e*/(m·ω²), averaged over the mesh's wave vectors and summed over the branches, where E is a mode's energy with its zero-point part and e the atom's part of its eigenvector. These come from the learned potential's harmonic phonons, on a mesh of 12×10×8. A finite mesh misses a little of the longest waves' motion. At 300 K the distinct sites have the following, in Å², with B = 8π²U for the mean.

| Element and Wyckoff letter | x | y | z | Least U | Middle | Greatest | Mean U | B |
| --- | --- | --- | --- | --- | --- | --- | --- | --- |
| Li a | 0.2427 | 0.4884 | 0.5548 | 0.0225 | 0.0280 | 0.0334 | 0.0279 | 2.21 |
| Li a | 0.6396 | 0.6681 | 0.7838 | 0.0250 | 0.0361 | 0.0595 | 0.0402 | 3.17 |
| Li a | 0.0161 | 0.0089 | 0.4486 | 0.0231 | 0.0332 | 0.0532 | 0.0365 | 2.88 |
| Li a | 0.7384 | 0.5045 | 0.3495 | 0.0230 | 0.0277 | 0.0387 | 0.0298 | 2.35 |
| Cr a | 0.3462 | 0.8269 | 0.1213 | 0.0099 | 0.0112 | 0.0161 | 0.0124 | 0.98 |
| Cr a | 0.8446 | 0.0810 | 0.1131 | 0.0097 | 0.0113 | 0.0145 | 0.0118 | 0.93 |
| Cr a | 0.1366 | 0.9135 | 0.8109 | 0.0094 | 0.0113 | 0.0149 | 0.0118 | 0.93 |
| Cr a | 0.6329 | 0.1613 | 0.8048 | 0.0103 | 0.0116 | 0.0146 | 0.0122 | 0.96 |
| As a | 0.2415 | 0.0817 | 0.9618 | 0.0092 | 0.0117 | 0.0155 | 0.0121 | 0.96 |
| As a | 0.7401 | 0.9077 | 0.9632 | 0.0090 | 0.0113 | 0.0148 | 0.0117 | 0.92 |
| Br a | 0.2357 | 0.6482 | 0.9669 | 0.0127 | 0.0154 | 0.0196 | 0.0159 | 1.26 |
| Br a | 0.7394 | 0.3410 | 0.9538 | 0.0129 | 0.0151 | 0.0304 | 0.0195 | 1.54 |
| Br a | 0.9302 | 0.2613 | 0.2742 | 0.0134 | 0.0180 | 0.0309 | 0.0208 | 1.64 |
| Br a | 0.3942 | 0.5334 | 0.2884 | 0.0126 | 0.0237 | 0.0316 | 0.0226 | 1.79 |
| Br a | 0.5825 | 0.4565 | 0.6295 | 0.0126 | 0.0201 | 0.0282 | 0.0203 | 1.60 |
| Br a | 0.0539 | 0.7319 | 0.6404 | 0.0134 | 0.0168 | 0.0207 | 0.0170 | 1.34 |
| Br a | 0.9298 | 0.8089 | 0.2826 | 0.0115 | 0.0130 | 0.0194 | 0.0146 | 1.16 |
| Br a | 0.4335 | 0.0077 | 0.2771 | 0.0107 | 0.0144 | 0.0307 | 0.0186 | 1.47 |
| Br a | 0.5503 | 0.9771 | 0.6443 | 0.0113 | 0.0143 | 0.0221 | 0.0159 | 1.26 |
| Br a | 0.0526 | 0.1834 | 0.6386 | 0.0118 | 0.0130 | 0.0192 | 0.0147 | 1.16 |

| T (K) | Mean U of Li | Mean U of Cr | Mean U of As | Mean U of Br |
| --- | --- | --- | --- | --- |
| 0 | 0.0108 | 0.0021 | 0.0019 | 0.0025 |
| 100 | 0.0153 | 0.0046 | 0.0044 | 0.0064 |
| 200 | 0.0239 | 0.0082 | 0.0081 | 0.0121 |
| 300 | 0.0336 | 0.0121 | 0.0119 | 0.0180 |
| 400 | 0.0437 | 0.0159 | 0.0158 | 0.0239 |
| 600 | 0.0644 | 0.0237 | 0.0235 | 0.0357 |
| 900 | 0.0958 | 0.0355 | 0.0352 | 0.0535 |

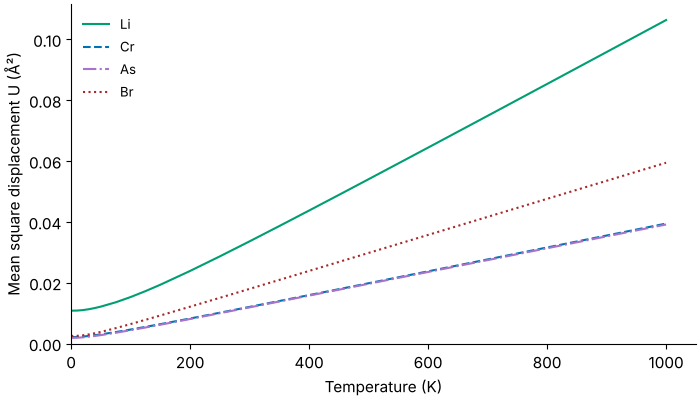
The harmonic mean square displacement along one direction in S634, averaged over directions and over each element's atoms. What remains at 0 K is zero-point motion.

#### The strongest X-ray line, worked through

For 1 2 3, d = 2.8001 Å, so 2θ = 31.94° and sin θ/λ = 0.1786 per Å. Each element's sum is over its atoms in the calculated cell of 20, and holds their phases and thermal factors.

| Element | f (electrons) | Sum, real part | Imaginary part |
| --- | --- | --- | --- |
| Li | 1.80 | −0.117 | −0.094 |
| Cr | 19.01 | −2.618 | 2.821 |
| As | 27.08 | −1.155 | 1.263 |
| Br | 28.73 | −5.585 | 6.848 |

Adding f times each sum gives |F| = 373.2 electrons. The line's strength is |F|² times the number of equivalent reflections, 2, times the Lorentz and polarisation factor (1 + cos²2θ)/(sin²θ·cos θ) = 23.6. Neutrons have the same form without the factor 1 + cos²2θ.

#### Lines

From 2θ = 3.1° to 70°, 146 distinct reflections reach 1% of the strongest for X-rays or for neutrons. Reflections that overlap are listed apart.

| h k l | d (Å) | 2θ (°) | Equivalents | X-ray F (electrons) | X-ray strength (strongest = 100) | Neutron F (fm) | Neutron strength (strongest = 100) |
| --- | --- | --- | --- | --- | --- | --- | --- |
| 0 0 1 | 9.3034 | 9.50 | 2 | 61.1 | 32.7 | 15.6 | 35.6 |
| 0 1 0 | 7.8394 | 11.28 | 2 | 95.5 | 56.6 | 20.4 | 43.4 |
| 0 1 1 | 6.9119 | 12.80 | 2 | 64.7 | 20.1 | 12.1 | 12.0 |
| 0 1 −1 | 5.3668 | 16.50 | 2 | 27.7 | 2.2 | 3.3 | 0.5 |
| 1 1 1 | 4.9815 | 17.79 | 2 | 24.6 | 1.5 | 8.0 | 2.7 |
| 1 −1 0 | 4.9631 | 17.86 | 2 | 53.2 | 6.9 | 14.2 | 8.5 |
| 0 0 2 | 4.6517 | 19.06 | 2 | 64.1 | 8.7 | 14.2 | 7.5 |
| 1 1 0 | 4.6125 | 19.23 | 2 | 92.8 | 18.0 | 16.3 | 9.6 |
| 1 −1 1 | 4.5798 | 19.37 | 2 | 16.7 | 0.6 | 7.6 | 2.1 |
| 1 0 −1 | 4.4522 | 19.93 | 2 | 8.8 | 0.2 | 5.8 | 1.2 |
| −1 1 1 | 4.2025 | 21.12 | 2 | 108.5 | 20.2 | 22.2 | 14.9 |
| 1 1 2 | 4.1997 | 21.14 | 2 | 21.8 | 0.8 | 11.9 | 4.3 |
| 0 2 1 | 3.9887 | 22.27 | 2 | 7.9 | 0.1 | 6.7 | 1.2 |
| 0 1 −2 | 3.6209 | 24.57 | 2 | 30.6 | 1.2 | 8.4 | 1.6 |
| 1 1 −1 | 3.6080 | 24.65 | 2 | 48.1 | 2.9 | 9.8 | 2.2 |
| 0 2 2 | 3.4559 | 25.76 | 2 | 6.0 | 0.0 | 7.2 | 1.1 |
| 1 −2 0 | 3.4059 | 26.14 | 2 | 73.9 | 6.0 | 16.1 | 5.2 |
| −1 2 1 | 3.2386 | 27.52 | 2 | 231.4 | 52.9 | 62.9 | 72.1 |
| 1 0 −2 | 3.2195 | 27.69 | 2 | 3.1 | 0.0 | 9.2 | 1.5 |
| 2 0 1 | 3.1793 | 28.04 | 2 | 34.0 | 1.1 | 2.2 | 0.1 |
| 1 2 0 | 3.1779 | 28.06 | 2 | 244.7 | 56.7 | 64.2 | 72.3 |
| 1 −2 1 | 3.1594 | 28.22 | 2 | 61.1 | 3.5 | 10.1 | 1.8 |
| 0 0 3 | 3.1011 | 28.76 | 2 | 255.0 | 58.4 | 65.0 | 70.8 |
| 2 0 2 | 3.0034 | 29.72 | 2 | 257.3 | 55.4 | 66.4 | 69.3 |
| 1 2 3 | 2.8001 | 31.94 | 2 | 373.2 | 100.0 | 85.3 | 99.9 |
| 1 −1 3 | 2.7612 | 32.40 | 2 | 26.3 | 0.5 | 12.3 | 2.0 |
| 2 1 0 | 2.7442 | 32.60 | 2 | 5.7 | 0.0 | 8.7 | 1.0 |
| 1 2 −1 | 2.7143 | 32.97 | 2 | 42.8 | 1.2 | 11.4 | 1.7 |
| 1 −2 2 | 2.6991 | 33.16 | 2 | 381.4 | 96.2 | 88.3 | 100.0 |
| 0 3 1 | 2.6986 | 33.17 | 2 | 63.9 | 2.7 | 14.7 | 2.8 |
| 2 0 −1 | 2.6316 | 34.04 | 2 | 374.1 | 87.5 | 86.9 | 92.1 |
| −2 1 1 | 2.6049 | 34.40 | 2 | 83.0 | 4.2 | 13.6 | 2.2 |
| −1 3 1 | 2.4500 | 36.65 | 2 | 38.9 | 0.8 | 11.5 | 1.4 |
| 2 1 −1 | 2.3975 | 37.48 | 2 | 71.4 | 2.6 | 12.0 | 1.5 |
| −1 2 3 | 2.3381 | 38.47 | 2 | 60.8 | 1.8 | 10.3 | 1.0 |
| 1 2 4 | 2.3359 | 38.51 | 2 | 94.2 | 4.2 | 21.2 | 4.4 |
| 1 3 0 | 2.3339 | 38.54 | 2 | 30.8 | 0.5 | 10.4 | 1.1 |
| 1 −3 1 | 2.3235 | 38.72 | 2 | 62.9 | 1.9 | 21.5 | 4.4 |
| 0 3 3 | 2.3040 | 39.06 | 2 | 36.1 | 0.6 | 12.9 | 1.6 |
| 1 3 3 | 2.2856 | 39.39 | 2 | 138.1 | 8.6 | 28.3 | 7.5 |
| −2 1 2 | 2.2481 | 40.08 | 2 | 87.6 | 3.4 | 25.8 | 6.0 |
| 2 0 −2 | 2.2261 | 40.49 | 2 | 116.8 | 5.8 | 26.9 | 6.4 |
| 1 −3 2 | 2.0888 | 43.28 | 2 | 113.7 | 4.8 | 22.3 | 3.9 |
| 0 3 −2 | 2.0672 | 43.76 | 2 | 130.7 | 6.1 | 32.2 | 8.0 |
| 2 3 2 | 2.0621 | 43.87 | 2 | 47.5 | 0.8 | 16.1 | 2.0 |
| 2 −3 0 | 2.0527 | 44.08 | 2 | 27.0 | 0.3 | 11.6 | 1.0 |
| 2 1 −2 | 2.0487 | 44.17 | 2 | 56.0 | 1.1 | 15.6 | 1.9 |
| 1 3 4 | 2.0402 | 44.37 | 2 | 75.7 | 2.0 | 24.7 | 4.6 |
| 0 4 1 | 2.0231 | 44.76 | 2 | 283.7 | 27.4 | 64.6 | 31.1 |
| 2 −3 1 | 2.0128 | 45.00 | 2 | 146.7 | 7.2 | 33.3 | 8.2 |
| 0 3 4 | 2.0057 | 45.17 | 2 | 148.5 | 7.4 | 33.2 | 8.1 |
| 3 0 3 | 2.0022 | 45.25 | 2 | 20.2 | 0.1 | 12.5 | 1.1 |
| 2 3 3 | 2.0019 | 45.26 | 2 | 131.8 | 5.8 | 32.9 | 7.9 |
| 0 4 2 | 1.9944 | 45.44 | 2 | 73.2 | 1.8 | 20.6 | 3.1 |
| 3 −1 0 | 1.9826 | 45.73 | 2 | 45.6 | 0.7 | 12.3 | 1.1 |
| −1 2 4 | 1.9560 | 46.38 | 2 | 287.2 | 25.9 | 68.1 | 32.5 |
| 1 2 5 | 1.9533 | 46.45 | 2 | 78.5 | 1.9 | 20.7 | 3.0 |
| 2 1 5 | 1.9121 | 47.51 | 2 | 84.5 | 2.1 | 24.2 | 3.9 |
| 2 3 0 | 1.9042 | 47.72 | 2 | 39.4 | 0.5 | 16.9 | 1.9 |
| 1 2 −3 | 1.8950 | 47.97 | 2 | 316.4 | 29.2 | 76.4 | 38.6 |
| 2 −3 2 | 1.8917 | 48.06 | 2 | 50.4 | 0.7 | 16.3 | 1.8 |
| 0 4 3 | 1.8844 | 48.26 | 2 | 89.7 | 2.3 | 23.7 | 3.7 |
| 2 0 −3 | 1.8821 | 48.32 | 2 | 52.0 | 0.8 | 16.3 | 1.7 |
| 3 2 2 | 1.8814 | 48.34 | 2 | 317.6 | 28.9 | 76.6 | 38.4 |
| 3 −2 1 | 1.8736 | 48.55 | 2 | 303.6 | 26.1 | 73.7 | 35.3 |
| 2 0 5 | 1.8722 | 48.59 | 2 | 333.4 | 31.5 | 81.0 | 42.5 |
| −2 3 2 | 1.8645 | 48.80 | 2 | 58.4 | 1.0 | 20.0 | 2.6 |
| 0 0 5 | 1.8607 | 48.91 | 2 | 41.1 | 0.5 | 14.3 | 1.3 |
| −3 1 1 | 1.8469 | 49.30 | 2 | 30.1 | 0.2 | 13.2 | 1.1 |
| 3 −2 0 | 1.8455 | 49.34 | 2 | 105.1 | 3.0 | 27.6 | 4.8 |
| 3 2 1 | 1.8389 | 49.53 | 2 | 52.6 | 0.7 | 14.7 | 1.4 |
| 1 1 −4 | 1.8110 | 50.34 | 2 | 53.4 | 0.7 | 14.5 | 1.3 |
| 1 −1 5 | 1.8046 | 50.54 | 2 | 56.3 | 0.8 | 13.5 | 1.1 |
| −1 3 4 | 1.7904 | 50.97 | 2 | 104.0 | 2.7 | 29.3 | 5.1 |
| 0 3 −3 | 1.7889 | 51.01 | 2 | 54.7 | 0.8 | 18.6 | 2.1 |
| 3 2 4 | 1.7531 | 52.13 | 2 | 60.0 | 0.9 | 17.5 | 1.8 |
| −3 2 1 | 1.7528 | 52.14 | 2 | 57.6 | 0.8 | 15.7 | 1.4 |
| 3 −1 4 | 1.7396 | 52.57 | 2 | 66.7 | 1.1 | 17.9 | 1.8 |
| 0 3 5 | 1.7358 | 52.69 | 2 | 35.7 | 0.3 | 13.4 | 1.0 |
| 0 4 4 | 1.7280 | 52.95 | 2 | 120.1 | 3.4 | 36.9 | 7.7 |
| 2 4 2 | 1.7107 | 53.52 | 2 | 79.7 | 1.4 | 19.5 | 2.1 |
| 2 4 3 | 1.6924 | 54.15 | 2 | 137.0 | 4.1 | 45.2 | 11.1 |
| −2 4 1 | 1.6866 | 54.35 | 2 | 53.7 | 0.6 | 17.6 | 1.7 |
| 1 1 6 | 1.6822 | 54.50 | 2 | 79.0 | 1.4 | 21.6 | 2.5 |
| −3 1 2 | 1.6783 | 54.64 | 2 | 79.9 | 1.4 | 17.4 | 1.6 |
| 3 1 5 | 1.6725 | 54.85 | 2 | 67.4 | 1.0 | 15.9 | 1.3 |
| 3 3 2 | 1.6674 | 55.03 | 2 | 112.1 | 2.7 | 34.0 | 6.1 |
| 2 −4 1 | 1.6638 | 55.16 | 2 | 138.9 | 4.1 | 42.9 | 9.7 |
| 0 4 −2 | 1.6627 | 55.20 | 2 | 151.0 | 4.8 | 48.9 | 12.6 |
| −1 2 5 | 1.6599 | 55.30 | 2 | 127.8 | 3.4 | 35.9 | 6.8 |
| 3 −3 1 | 1.6586 | 55.35 | 2 | 92.5 | 1.8 | 26.3 | 3.6 |
| 1 2 6 | 1.6574 | 55.39 | 2 | 156.9 | 5.2 | 52.7 | 14.5 |
| 3 −3 0 | 1.6544 | 55.50 | 2 | 95.4 | 1.9 | 28.7 | 4.3 |
| 2 1 6 | 1.6419 | 55.96 | 2 | 52.8 | 0.6 | 14.3 | 1.1 |
| 3 3 1 | 1.6226 | 56.68 | 2 | 56.8 | 0.6 | 14.7 | 1.1 |
| −3 2 2 | 1.6212 | 56.74 | 2 | 150.5 | 4.5 | 45.3 | 10.3 |
| −2 4 2 | 1.6193 | 56.81 | 2 | 212.3 | 8.9 | 57.6 | 16.7 |
| 3 2 5 | 1.6191 | 56.82 | 2 | 172.8 | 5.9 | 55.1 | 15.3 |
| 1 3 −3 | 1.6144 | 57.00 | 2 | 87.4 | 1.5 | 26.2 | 3.4 |
| 0 5 1 | 1.6140 | 57.01 | 2 | 124.7 | 3.1 | 37.4 | 7.0 |
| 0 5 2 | 1.6136 | 57.03 | 2 | 78.7 | 1.2 | 23.1 | 2.7 |
| 1 2 −4 | 1.6127 | 57.06 | 2 | 82.8 | 1.3 | 24.8 | 3.1 |
| 2 0 −4 | 1.6098 | 57.18 | 2 | 167.2 | 5.5 | 56.6 | 15.9 |
| 1 −2 5 | 1.6072 | 57.28 | 2 | 183.0 | 6.5 | 59.0 | 17.3 |
| 2 0 6 | 1.6020 | 57.48 | 2 | 73.1 | 1.0 | 24.5 | 3.0 |
| 0 1 6 | 1.5996 | 57.58 | 2 | 70.7 | 1.0 | 16.5 | 1.3 |
| 3 2 −1 | 1.5982 | 57.63 | 2 | 174.9 | 5.9 | 53.4 | 14.0 |
| 2 4 0 | 1.5889 | 58.00 | 2 | 246.1 | 11.5 | 70.2 | 24.0 |
| 3 −2 4 | 1.5866 | 58.09 | 2 | 179.2 | 6.1 | 59.0 | 16.9 |
| 2 −4 2 | 1.5797 | 58.37 | 2 | 60.3 | 0.7 | 18.3 | 1.6 |
| 4 0 1 | 1.5684 | 58.83 | 2 | 175.3 | 5.6 | 59.1 | 16.6 |
| −1 3 5 | 1.5682 | 58.84 | 2 | 108.7 | 2.2 | 33.6 | 5.4 |
| 3 −1 5 | 1.5670 | 58.89 | 2 | 41.9 | 0.3 | 14.7 | 1.0 |
| 4 0 3 | 1.5655 | 58.95 | 2 | 62.9 | 0.7 | 15.5 | 1.1 |
| 0 0 6 | 1.5506 | 59.58 | 2 | 265.7 | 12.6 | 75.8 | 26.8 |
| 1 5 1 | 1.5503 | 59.59 | 2 | 159.3 | 4.5 | 43.6 | 8.9 |
| 4 1 3 | 1.5496 | 59.62 | 2 | 51.4 | 0.5 | 17.3 | 1.4 |
| −1 5 2 | 1.5461 | 59.76 | 2 | 165.5 | 4.8 | 50.1 | 11.7 |
| 2 3 6 | 1.5228 | 60.77 | 2 | 58.8 | 0.6 | 17.1 | 1.3 |
| 4 −1 3 | 1.5211 | 60.85 | 2 | 56.6 | 0.5 | 20.3 | 1.9 |
| −2 4 3 | 1.5174 | 61.01 | 2 | 104.2 | 1.8 | 30.4 | 4.2 |
| −3 3 2 | 1.5103 | 61.33 | 2 | 31.6 | 0.2 | 15.5 | 1.1 |
| 4 0 4 | 1.5017 | 61.72 | 2 | 281.6 | 13.1 | 82.6 | 30.2 |
| 4 1 4 | 1.4991 | 61.84 | 2 | 75.2 | 0.9 | 18.2 | 1.5 |
| 1 5 0 | 1.4902 | 62.25 | 2 | 49.8 | 0.4 | 15.9 | 1.1 |
| 1 5 4 | 1.4876 | 62.37 | 2 | 93.1 | 1.4 | 32.7 | 4.7 |
| 1 −5 1 | 1.4858 | 62.45 | 2 | 87.9 | 1.2 | 31.1 | 4.2 |
| 0 5 4 | 1.4845 | 62.52 | 2 | 52.9 | 0.4 | 20.5 | 1.8 |
| −3 2 3 | 1.4768 | 62.88 | 2 | 33.6 | 0.2 | 15.3 | 1.0 |
| 2 5 3 | 1.4414 | 64.61 | 2 | 57.0 | 0.5 | 18.4 | 1.4 |
| −1 2 6 | 1.4321 | 65.08 | 2 | 59.6 | 0.5 | 17.0 | 1.2 |
| −2 5 2 | 1.4036 | 66.57 | 2 | 102.4 | 1.5 | 27.6 | 3.0 |
| 2 −5 1 | 1.4028 | 66.61 | 2 | 46.6 | 0.3 | 19.3 | 1.5 |
| 2 3 −3 | 1.4003 | 66.75 | 2 | 79.7 | 0.9 | 25.1 | 2.5 |
| 2 4 6 | 1.4000 | 66.76 | 2 | 200.1 | 5.6 | 54.4 | 11.7 |
| −2 4 4 | 1.3998 | 66.77 | 2 | 60.9 | 0.5 | 22.5 | 2.0 |
| 0 4 6 | 1.3991 | 66.81 | 2 | 66.0 | 0.6 | 22.5 | 2.0 |
| 2 0 7 | 1.3906 | 67.27 | 2 | 52.0 | 0.4 | 16.7 | 1.1 |
| 0 5 −2 | 1.3842 | 67.63 | 2 | 45.6 | 0.3 | 16.3 | 1.0 |
| 0 1 7 | 1.3683 | 68.52 | 2 | 77.7 | 0.8 | 26.7 | 2.7 |
| −2 3 5 | 1.3653 | 68.69 | 2 | 108.6 | 1.5 | 35.7 | 4.8 |
| 4 3 2 | 1.3618 | 68.90 | 2 | 80.8 | 0.8 | 25.0 | 2.4 |
| 4 −3 0 | 1.3503 | 69.57 | 2 | 107.9 | 1.5 | 36.2 | 4.9 |
| 2 5 0 | 1.3497 | 69.60 | 2 | 114.5 | 1.7 | 31.5 | 3.7 |
| 2 −4 4 | 1.3496 | 69.61 | 2 | 228.1 | 6.6 | 64.3 | 15.5 |
| −2 5 3 | 1.3439 | 69.94 | 2 | 106.8 | 1.4 | 35.6 | 4.7 |

### Limits

As a test, six supercells were drawn from the harmonic phonons' own distribution of displacements, with zero-point motion. This is the rms force that the harmonic constants miss in them, as a share of the whole, at the first of 100, 300 and 600 K where it passes 40%. The test's supercell is smaller than the phonons', and has harmonic constants of its own. A large share need not shift an element's mean frequency much.

| T (K) | All atoms of S634 | Li | Cr | As | Br |
| --- | --- | --- | --- | --- | --- |
| 300 | 32% | 51% | 25% | 21% | 34% |
| 600 | 44% | 66% | 33% | 28% | 46% |

Texture, absorption, anomalous scattering and diffuse scattering are left out. The neutron pattern is the nuclei's alone, with no magnetic lines. In S634 44% of the rms force at 600 K isn't harmonic, so its values at that temperature and above are rough. For Li in S634 51% of the rms force isn't harmonic at 300 K, so that element's motion is rough from there. No separate long-range electric term is added to the phonons, so the splitting of longitudinal from transverse optical modes is missing at Γ and rough near it.

## Optical properties of Li2Cr2AsBr5 in polymorph S634

It is one ordered structure, in space group P1.

#### Set-up

The cell has 20 atoms, and these vectors in Å, which fix the axes x, y and z and all fractional coordinates: a₁ = (6.3409, -0.0091, 0.0149); a₂ = (0.0511, 7.9922, -0.0207); a₃ = (3.1086, 2.3489, 9.2405). The ground state is that of r²SCAN+rVV10 in VASP, at 600 eV on a 4×3×3 mesh, with 168 valence electrons. A Hubbard U − J of 2.1 eV on the d shell of Cr is added, as calculated in VASP for this composition, chosen within the range tried to match HSE06's moment, and the structure is kept as it was relaxed, without a U and with the relaxation's own spins. The spins are in the lowest collinear order that was found for a cell of 20 atoms, with all parallel.

```
       N       E                     dE             d eps       ncg     rms          rms(c)
DAV:   1     0.374826038903E+04    0.37483E+04   -0.67423E+04 12304   0.398E+03
DAV:   2     0.758670740399E+03   -0.29896E+04   -0.27908E+04 12336   0.166E+03
DAV:   3    -0.122093379517E+03   -0.88076E+03   -0.82995E+03 14784   0.642E+02
DAV:   4    -0.289017615337E+03   -0.16692E+03   -0.15936E+03 15016   0.322E+02
DAV:   5    -0.310152640853E+03   -0.21135E+02   -0.20390E+02 16072   0.124E+02
DAV:   6    -0.312536427742E+03   -0.23838E+01   -0.22568E+01 15312   0.295E+01    0.376E+01
DAV:   7    -0.255234624072E+03    0.57302E+02   -0.74720E+01 14384   0.127E+02    0.174E+01
DAV:   8    -0.258395444430E+03   -0.31608E+01   -0.23331E+01 15136   0.393E+01    0.146E+01
DAV:   9    -0.258985337988E+03   -0.58989E+00   -0.25332E+00 14488   0.226E+01    0.103E+01
DAV:  10    -0.258881097623E+03    0.10424E+00   -0.27159E+00 14432   0.147E+01    0.378E+00
DAV:  11    -0.259249529844E+03   -0.36843E+00   -0.69512E-01 15096   0.672E+00    0.205E+00
DAV:  12    -0.259255809424E+03   -0.62796E-02   -0.72335E-02 15160   0.542E+00    0.112E+00
DAV:  13    -0.259252023996E+03    0.37854E-02   -0.61845E-02 15800   0.353E+00    0.430E-01
DAV:  14    -0.259250339425E+03    0.16846E-02   -0.12072E-02 14592   0.135E+00    0.158E-01
DAV:  15    -0.259250592454E+03   -0.25303E-03   -0.37618E-03 14824   0.366E-01    0.861E-02
DAV:  16    -0.259250575023E+03    0.17430E-04   -0.44538E-04 13912   0.215E-01    0.570E-02
DAV:  17    -0.259250592581E+03   -0.17558E-04   -0.30562E-04 13456   0.180E-01    0.260E-02
DAV:  18    -0.259250617478E+03   -0.24897E-04   -0.65574E-05 11552   0.102E-01    0.142E-02
DAV:  19    -0.259250637942E+03   -0.20464E-04   -0.36784E-05  8160   0.503E-02    0.927E-03
DAV:  20    -0.259250640513E+03   -0.25709E-05   -0.48702E-06  6408   0.494E-02
   1 F= -.25925064E+03 E0= -.25925064E+03  d E =-.603587E-32  mag=    12.0000
```

Its density was then held while many empty bands were found on other meshes. ε₂ is the sum of the squared dipoles of all the vertical transitions at each energy, integrated by tetrahedra, and ε₁ follows from it by the Kramers–Kronig relation. This treats electrons and holes as independent, so it has no excitons, no local fields and no transitions that need a phonon. These are the optical run's main settings.

```
ENCUT = 600
NBANDS = 232
ISMEAR = -5
SIGMA = 0.03
ISPIN = 2
LDAU = True
LDAUL = -1 2 -1 -1
LDAUU = 0.0 2.1 0.0 0.0
METAGGA = R2SCAN
LUSE_VDW = True
BPARAM = 11.95
CPARAM = 0.0093
ICHARG = 11
LOPTICS = True
OMEGAMAX = 120
NEDOS = 12001
CSHIFT = 1e-06
```

#### Convergence

On the 3×2×2 mesh VASP's real part begins with the static tensor:

```
  frequency dependent      REAL DIELECTRIC FUNCTION (independent particle, no local field effects) density-density
     E(ev)        X           Y           Z          XY          YZ          ZX
    0.000000    6.011405    5.218661    5.672614    0.029237    0.008148   -0.187209
```

On the 4×3×3 mesh VASP's real part begins with the static tensor:

```
  frequency dependent      REAL DIELECTRIC FUNCTION (independent particle, no local field effects) density-density
     E(ev)        X           Y           Z          XY          YZ          ZX
    0.000000    6.012117    5.173170    5.648017    0.033037    0.021051   -0.187946
```

| Mesh | Distinct points | Bands | Complete to (eV) | Least direct gap (eV) | ε₁(0) along x | Along y | Along z | Mean |
| --- | --- | --- | --- | --- | --- | --- | --- | --- |
| 3×2×2 | 8 | 240 | 24.54 | 1.374 | 6.011 | 5.219 | 5.673 | 5.634 |
| 4×3×3 | 19 | 240 | 24.35 | 1.374 | 6.012 | 5.173 | 5.648 | 5.611 |

A run is complete up to its top band's lowest level, measured from the valence top. VASP rounds the number of bands up to suit its processors, so two meshes can have unlike numbers. The finer mesh is the one used from here on. As a check, the static limit was also summed directly from the dipoles at the mesh's points, as ε = 1 + (8π e²/V) Σ w r²/ΔE, where r² is the squared dipole as a mean over x, y and z, with e² = 14.400 eV Å, V = 468.23 Å³ and w each point's weight with its spins. That gives 5.619, against 5.611 from VASP. Up to 22 eV, where both runs are complete, this sum is 5.594 on the coarser mesh and 5.573 on the finer. The table shows how this sum and the oscillator strengths build up with the transitions' energy.

| Up to (eV) | ε₁(0) so far | Electrons' worth of strength |
| --- | --- | --- |
| 2 | 1.292 | 0.33 |
| 3 | 2.061 | 1.88 |
| 4 | 2.632 | 4.24 |
| 5 | 3.093 | 7.30 |
| 6 | 3.442 | 10.91 |
| 7 | 3.748 | 15.28 |
| 8 | 4.018 | 20.47 |
| 9 | 4.336 | 28.29 |
| 10 | 4.622 | 37.05 |
| 12 | 5.100 | 56.47 |
| 14 | 5.350 | 70.52 |
| 16 | 5.455 | 78.44 |
| 18 | 5.512 | 83.97 |
| 20 | 5.549 | 88.49 |
| 22 | 5.573 | 91.99 |
| 24 | 5.587 | 94.58 |
| 26 | 5.596 | 96.43 |
| 28 | 5.600 | 97.55 |
| 30 | 5.601 | 97.84 |
| all | 5.619 | 112.09 |

A complete set of bands would give about the cell's 168 electrons, so 56 are missing, all in transitions above 24.35 eV. One electron's strength at the energy ΔE adds (4π e² ħ²/mV)/ΔE² = 2.94 eV²/ΔE² to the static permittivity. So the permittivity here is too low, by at most 56 × 2.94/24.35² = 0.28, and by less as far as those transitions lie higher.

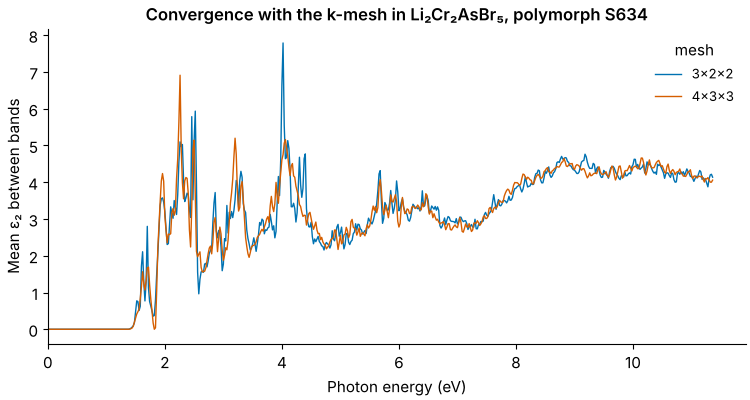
The mean ε₂ of transitions between bands on each k-mesh, as calculated, with no shift and no further smoothing.

#### The gap

The band edges were sought on the finer mesh and in a further run at the held density, at Γ and at the points where the band edges lay without a U. These are VASP's levels in eV round the gap, where the edges and the least direct gap lie.

```
 spin component 2
 k-point     1 :       0.0000    0.0000    0.0000
  band No.  band energies     occupation
     77       1.4840      1.00000
     78       1.9454      1.00000
     79       4.9375      0.00000
     80       4.9579      0.00000
 spin component 1
 k-point     1 :       0.0000    0.0000    0.0000
  band No.  band energies     occupation
     89       1.5982      1.00000
     90       1.6988      1.00000
     91       3.0725      0.00000
     92       3.2427      0.00000
```

So r²SCAN+rVV10+U has the valence top at Γ, spin 2 and the conduction bottom at Γ, spin 1, and its gap is 3.0725 − 1.9454 = 1.127 eV. The least direct gap is 1.374 eV, at Γ, spin 1.

A semilocal functional tends to make gaps too narrow, so the levels were calculated again in the hybrid HSE06, with no U. A gap needs fewer k-points than a spectrum does. It was run at 500 eV on a 2×2×2 mesh, with the points where the band edges lay without a U added at no weight where the mesh lacks them. r²SCAN+U was run first with the same settings and no rVV10, to give the starting orbitals and a gap to compare with.

```
 spin component 1
 k-point     1 :       0.0000    0.0000    0.0000
  band No.  band energies     occupation
     89       1.6117      1.00000
     90       1.7120      1.00000
     91       3.0873      0.00000
     92       3.2597      0.00000
 k-point     2 :       0.5000    0.0000    0.0000
  band No.  band energies     occupation
     89       1.6010      1.00000
     90       1.6605      1.00000
     91       3.2319      0.00000
     92       3.2693      0.00000
 k-point     3 :       0.0000    0.5000    0.0000
  band No.  band energies     occupation
     89       1.4783      1.00000
     90       1.6118      1.00000
     91       3.1307      0.00000
     92       3.3590      0.00000
 k-point     4 :       0.5000    0.5000    0.0000
  band No.  band energies     occupation
     89       1.6106      1.00000
     90       1.6627      1.00000
     91       3.2320      0.00000
     92       3.2679      0.00000
 k-point     5 :       0.0000    0.0000    0.5000
  band No.  band energies     occupation
     89       1.4199      1.00000
     90       1.6818      1.00000
     91       3.1805      0.00000
     92       3.2663      0.00000
 k-point     6 :       0.5000    0.0000    0.5000
  band No.  band energies     occupation
     89       1.6255      1.00000
     90       1.6912      1.00000
     91       3.2102      0.00000
     92       3.3525      0.00000
 k-point     7 :       0.0000    0.5000    0.5000
  band No.  band energies     occupation
     89       1.5743      1.00000
     90       1.6732      1.00000
     91       3.1481      0.00000
     92       3.3613      0.00000
 k-point     8 :       0.5000    0.5000    0.5000
  band No.  band energies     occupation
     89       1.5919      1.00000
     90       1.6456      1.00000
     91       3.2306      0.00000
     92       3.3692      0.00000
 k-point     9 :       0.0000    0.2500    0.0000
  band No.  band energies     occupation
     89       1.5723      1.00000
     90       1.6238      1.00000
     91       3.1061      0.00000
     92       3.3033      0.00000
 spin component 2
 k-point     1 :       0.0000    0.0000    0.0000
  band No.  band energies     occupation
     77       1.4953      1.00000
     78       1.9547      1.00000
     79       4.9674      0.00000
     80       4.9912      0.00000
 k-point     2 :       0.5000    0.0000    0.0000
  band No.  band energies     occupation
     77       1.4913      1.00000
     78       1.5638      1.00000
     79       4.7466      0.00000
     80       4.7915      0.00000
 k-point     3 :       0.0000    0.5000    0.0000
  band No.  band energies     occupation
     77       1.3239      1.00000
     78       1.9237      1.00000
     79       5.0370      0.00000
     80       5.0870      0.00000
 k-point     4 :       0.5000    0.5000    0.0000
  band No.  band energies     occupation
     77       1.4648      1.00000
     78       1.5754      1.00000
     79       4.7750      0.00000
     80       4.7915      0.00000
 k-point     5 :       0.0000    0.0000    0.5000
  band No.  band energies     occupation
     77       1.4599      1.00000
     78       1.9200      1.00000
     79       4.8737      0.00000
     80       5.0146      0.00000
 k-point     6 :       0.5000    0.0000    0.5000
  band No.  band energies     occupation
     77       1.5209      1.00000
     78       1.5977      1.00000
     79       4.7086      0.00000
     80       4.7423      0.00000
 k-point     7 :       0.0000    0.5000    0.5000
  band No.  band energies     occupation
     77       1.2515      1.00000
     78       1.8799      1.00000
     79       4.9941      0.00000
     80       5.0596      0.00000
 k-point     8 :       0.5000    0.5000    0.5000
  band No.  band energies     occupation
     77       1.4265      1.00000
     78       1.5310      1.00000
     79       4.7874      0.00000
     80       4.8435      0.00000
 k-point     9 :       0.0000    0.2500    0.0000
  band No.  band energies     occupation
     77       1.3821      1.00000
     78       1.9392      1.00000
     79       5.0079      0.00000
     80       5.0512      0.00000
```

Its gap is 3.0873 − 1.9547 = 1.133 eV, and its least direct gap among these few points 1.375 eV. The hybrid then took these settings and cycles.

```
ENCUT = 500
NBANDS = 104
ISPIN = 2
GGA = PE
LHFCALC = True
HFSCREEN = 0.20787
PRECFOCK = Fast
```

```
       N       E                     dE             d eps       ncg     rms          rms(c)
DAV:   1    -0.127855434450E+03   -0.12786E+03   -0.48041E+00  5304   0.167E+01    0.309E+00
DAV:   2    -0.127893741657E+03   -0.38307E-01   -0.23691E-01  6768   0.520E+00    0.236E+00
DAV:   3    -0.127883865540E+03    0.98761E-02   -0.17755E-02  5888   0.154E+00    0.172E+00
DAV:   4    -0.127876982009E+03    0.68835E-02   -0.65500E-03  5472   0.604E-01    0.122E+00
DAV:   5    -0.127873902261E+03    0.30797E-02   -0.38829E-03  4736   0.560E-01    0.867E-01
DAV:   6    -0.127872489440E+03    0.14128E-02   -0.17670E-03  3512   0.495E-01    0.617E-01
DAV:   7    -0.127871799423E+03    0.69002E-03   -0.11504E-03  3032   0.449E-01    0.447E-01
DAV:   8    -0.127871526321E+03    0.27310E-03   -0.12132E-03  2912   0.404E-01    0.327E-01
DAV:   9    -0.127871431566E+03    0.94755E-04   -0.79739E-04  2640   0.356E-01
   1 F= -.12787143E+03 E0= -.12787143E+03  d E =-.545559E-37  mag=    12.0000
```

These are its levels at every point that was run.

```
 spin component 1
 k-point     1 :       0.0000    0.0000    0.0000
  band No.  band energies     occupation
     89       1.2718      1.00000
     90       1.3639      1.00000
     91       3.2887      0.00000
     92       3.5193      0.00000
 k-point     2 :       0.5000    0.0000    0.0000
  band No.  band energies     occupation
     89       1.2248      1.00000
     90       1.2866      1.00000
     91       3.4753      0.00000
     92       3.5289      0.00000
 k-point     3 :       0.0000    0.5000    0.0000
  band No.  band energies     occupation
     89       1.0958      1.00000
     90       1.2623      1.00000
     91       3.3441      0.00000
     92       3.6359      0.00000
 k-point     4 :       0.5000    0.5000    0.0000
  band No.  band energies     occupation
     89       1.2343      1.00000
     90       1.2847      1.00000
     91       3.4769      0.00000
     92       3.5243      0.00000
 k-point     5 :       0.0000    0.0000    0.5000
  band No.  band energies     occupation
     89       1.0363      1.00000
     90       1.3285      1.00000
     91       3.3955      0.00000
     92       3.5260      0.00000
 k-point     6 :       0.5000    0.0000    0.5000
  band No.  band energies     occupation
     89       1.2569      1.00000
     90       1.3219      1.00000
     91       3.4589      0.00000
     92       3.6261      0.00000
 k-point     7 :       0.0000    0.5000    0.5000
  band No.  band energies     occupation
     89       1.2191      1.00000
     90       1.3259      1.00000
     91       3.3633      0.00000
     92       3.6397      0.00000
 k-point     8 :       0.5000    0.5000    0.5000
  band No.  band energies     occupation
     89       1.2155      1.00000
     90       1.2725      1.00000
     91       3.4752      0.00000
     92       3.6440      0.00000
 k-point     9 :       0.0000    0.2500    0.0000
  band No.  band energies     occupation
     89       1.2099      1.00000
     90       1.2758      1.00000
     91       3.3134      0.00000
     92       3.5672      0.00000
 spin component 2
 k-point     1 :       0.0000    0.0000    0.0000
  band No.  band energies     occupation
     77       1.1124      1.00000
     78       1.5921      1.00000
     79       5.0907      0.00000
     80       5.1133      0.00000
 k-point     2 :       0.5000    0.0000    0.0000
  band No.  band energies     occupation
     77       1.0979      1.00000
     78       1.1627      1.00000
     79       4.8181      0.00000
     80       4.8736      0.00000
 k-point     3 :       0.0000    0.5000    0.0000
  band No.  band energies     occupation
     77       0.9429      1.00000
     78       1.5565      1.00000
     79       5.1457      0.00000
     80       5.2478      0.00000
 k-point     4 :       0.5000    0.5000    0.0000
  band No.  band energies     occupation
     77       1.0720      1.00000
     78       1.1809      1.00000
     79       4.8585      0.00000
     80       4.8709      0.00000
 k-point     5 :       0.0000    0.0000    0.5000
  band No.  band energies     occupation
     77       1.0729      1.00000
     78       1.5555      1.00000
     79       4.9670      0.00000
     80       5.1417      0.00000
 k-point     6 :       0.5000    0.0000    0.5000
  band No.  band energies     occupation
     77       1.1293      1.00000
     78       1.2016      1.00000
     79       4.7799      0.00000
     80       4.8163      0.00000
 k-point     7 :       0.0000    0.5000    0.5000
  band No.  band energies     occupation
     77       0.8550      1.00000
     78       1.5104      1.00000
     79       5.1015      0.00000
     80       5.2003      0.00000
 k-point     8 :       0.5000    0.5000    0.5000
  band No.  band energies     occupation
     77       1.0329      1.00000
     78       1.1303      1.00000
     79       4.8695      0.00000
     80       4.9339      0.00000
 k-point     9 :       0.0000    0.2500    0.0000
  band No.  band energies     occupation
     77       1.0007      1.00000
     78       1.5742      1.00000
     79       5.1266      0.00000
     80       5.1810      0.00000
```

The valence top lies at Γ in spin 2 and the conduction bottom at Γ in spin 1, so the gap is 3.2887 − 1.5921 = 1.697 eV. Among these points the least direct gap is 1.925 eV, at Γ. At the same settings the hybrid thus changes the gap by +0.564 eV. Those settings, with no rVV10, a lower cutoff and fewer points, take the gap from r²SCAN+rVV10+U's 1.127 to 1.133 eV, which no error bar here covers. Against the gap of the spectrum's own bands, HSE06's lies 1.6966 − 1.1271 = 0.5695 eV higher. Moving all their empty levels up by that puts their least direct gap at 1.374 + 0.570 = 1.94 eV.

These are the gaps within each spin, from the levels of those two runs.

| Spin | r²SCAN+U (eV) | HSE06 (eV) | Change |
| --- | --- | --- | --- |
| 1 | 1.376 | 1.925 | +0.549 |
| 2 | 2.754 | 3.188 | +0.434 |

For an error bar both were run again on a 2×2×1 mesh. First r²SCAN+U, then HSE06:

```
 spin component 2
 k-point     1 :       0.0000    0.0000    0.0000
  band No.  band energies     occupation
     77       1.4947      1.00000
     78       1.9544      1.00000
     79       4.9769      0.00000
     80       4.9995      0.00000
 spin component 1
 k-point     1 :       0.0000    0.0000    0.0000
  band No.  band energies     occupation
     89       1.6127      1.00000
     90       1.7123      1.00000
     91       3.0946      0.00000
     92       3.2620      0.00000
```

```
 spin component 2
 k-point     1 :       0.0000    0.0000    0.0000
  band No.  band energies     occupation
     77       1.1082      1.00000
     78       1.5881      1.00000
     79       5.1006      0.00000
     80       5.1226      0.00000
 spin component 1
 k-point     1 :       0.0000    0.0000    0.0000
  band No.  band energies     occupation
     89       1.2652      1.00000
     90       1.3603      1.00000
     91       3.3014      0.00000
     92       3.5275      0.00000
```

Here the gaps are 3.0946 − 1.9544 = 1.140 eV and 3.3014 − 1.5881 = 1.713 eV, so the hybrid's change is +0.573 eV. HSE06's gaps on the two meshes differ by |1.6966 − 1.7133| = 0.0167 eV.

Heavy atoms' orbitals make up part of the band edges, so r²SCAN+U was also run with spinors and spin–orbit coupling, self-consistently on a 2×2×2 mesh with the points where the band edges lay without a U added, and with the spins along z. Without the coupling it gave edges that are already printed above. These are the edges with it, where each level holds one electron.

```
 k-point     1 :       0.0000    0.0000    0.0000
  band No.  band energies     occupation
    165       1.4657      1.00000
    166       1.6546      1.00000
    167       1.7382      1.00000
    168       1.9928      1.00000
    169       3.0901      0.00000
    170       3.2619      0.00000
    171       3.6149      0.00000
    172       3.8738      0.00000
```

The gap goes from 3.0873 − 1.9547 = 1.133 eV to 3.0901 − 1.9928 = 1.097 eV, a change of -0.035 eV. Added to HSE06's gap, that gives 1.66 eV. The spectrum below leaves the coupling out.

#### Which transitions are allowed

A transition's oscillator strength along an axis is f = ΔE |r|² / (ħ²/2m), with r the dipole between its two states, read from VASP's file WAVEDER. It is added up over degenerate levels, for one spin. ħ²/2m is 3.810 eV Å². Here and below, physical constants are CODATA's. V1 is the highest filled band and C1 the lowest empty one. Here a transition counts as allowed if f reaches 0.05 along some axis, as forbidden if it stays under 0.001, and as weak in between. These are the lowest at the points of the further run, among those from at most the 11 highest filled bands to at most the 7 lowest empty ones, with r²SCAN+rVV10+U's own energies.

At Γ:

| ΔE (eV) | Spin | From | To | r² along x, y, z (Å²) | f along x | f along y | f along z | Kind |
| --- | --- | --- | --- | --- | --- | --- | --- | --- |
| 1.374 | 1 | V1 (Cr d 46%, As p 26% and Br p 23%) | C1 (Cr d 85%) | 0.0026, 0.0006, 0.0031 | 0.0009 | 0.0002 | 0.0011 | weak |
| 1.474 | 1 | V2 (Cr d 41%, Br p 28% and As p 26%) | C1 (Cr d 85%) | 0.0131, 0.0042, 0.0032 | 0.0051 | 0.0016 | 0.0012 | weak |
| 1.544 | 1 | V1 (Cr d 46%, As p 26% and Br p 23%) | C2 (Cr d 78% and Br p 15%) | 0.0034, 0.1920, 0.0000 | 0.0014 | 0.0778 | 0.0000 | allowed |
| 1.645 | 1 | V2 (Cr d 41%, Br p 28% and As p 26%) | C2 (Cr d 78% and Br p 15%) | 0.7631, 0.0059, 0.0086 | 0.3294 | 0.0026 | 0.0037 | allowed |
| 1.894 | 1 | V3 (Br p 46%, Cr d 32% and As p 20%) | C1 (Cr d 85%) | 0.0317, 0.0076, 0.0184 | 0.0158 | 0.0038 | 0.0092 | weak |
| 1.898 | 1 | V1 (Cr d 46%, As p 26% and Br p 23%) | C3 (Cr d 69% and Br p 20%) | 0.0813, 0.0485, 1.0602 | 0.0405 | 0.0242 | 0.5282 | allowed |
| 1.999 | 1 | V2 (Cr d 41%, Br p 28% and As p 26%) | C3 (Cr d 69% and Br p 20%) | 0.0036, 0.7801, 0.0026 | 0.0019 | 0.4093 | 0.0014 | allowed |
| 2.065 | 1 | V3 (Br p 46%, Cr d 32% and As p 20%) | C2 (Cr d 78% and Br p 15%) | 0.7886, 0.0032, 0.8067 | 0.4273 | 0.0017 | 0.4371 | allowed |
| 2.157 | 1 | V1 (Cr d 46%, As p 26% and Br p 23%) | C4 (Cr d 59%, Br p 20% and As p 16%) | 0.0072, 0.0046, 0.0479 | 0.0041 | 0.0026 | 0.0271 | weak |
| 2.177 | 1 | V4 (Cr d 55%, As p 21% and Br p 21%) | C1 (Cr d 85%) | 0.0000, 0.2422, 0.0080 | 0.0000 | 0.1384 | 0.0046 | allowed |
| 2.258 | 1 | V2 (Cr d 41%, Br p 28% and As p 26%) | C4 (Cr d 59%, Br p 20% and As p 16%) | 0.0005, 0.0182, 0.0010 | 0.0003 | 0.0108 | 0.0006 | weak |
| 2.329 | 1 | V1 (Cr d 46%, As p 26% and Br p 23%) | C5 (Cr d 54%, As p 25% and Br p 16%) | 0.0038, 0.4572, 0.0190 | 0.0023 | 0.2796 | 0.0116 | allowed |

At (-0.5, 0, -0.5):

| ΔE (eV) | Spin | From | To | r² along x, y, z (Å²) | f along x | f along y | f along z | Kind |
| --- | --- | --- | --- | --- | --- | --- | --- | --- |
| 1.517 | 1 | V1 (Cr d 50%, As p 25% and Br p 20%) | C1 (Cr d 82% and Br p 12%) | 0.0118, 0.0322, 0.0626 | 0.0047 | 0.0128 | 0.0249 | weak |
| 1.583 | 1 | V2 (Cr d 50%, As p 26% and Br p 19%) | C1 (Cr d 82% and Br p 12%) | 0.0384, 0.0273, 0.2103 | 0.0159 | 0.0113 | 0.0874 | allowed |
| 1.660 | 1 | V1 (Cr d 50%, As p 25% and Br p 20%) | C2 (Cr d 79% and Br p 13%) | 0.0776, 0.0036, 0.0324 | 0.0338 | 0.0015 | 0.0141 | weak |
| 1.726 | 1 | V2 (Cr d 50%, As p 26% and Br p 19%) | C2 (Cr d 79% and Br p 13%) | 0.0005, 0.0004, 0.0218 | 0.0002 | 0.0002 | 0.0099 | weak |
| 2.061 | 1 | V1 (Cr d 50%, As p 25% and Br p 20%) | C3 (Cr d 60%, As p 17% and Br p 17%) | 0.1192, 0.1103, 0.3687 | 0.0645 | 0.0597 | 0.1995 | allowed |
| 2.127 | 1 | V2 (Cr d 50%, As p 26% and Br p 19%) | C3 (Cr d 60%, As p 17% and Br p 17%) | 0.2226, 0.3211, 0.4184 | 0.1243 | 0.1793 | 0.2336 | allowed |
| 2.208 | 1 | V1 (Cr d 50%, As p 25% and Br p 20%) | C4 (Cr d 62%, Br p 19% and As p 14%) | 0.0006, 0.2360, 0.2741 | 0.0003 | 0.1368 | 0.1589 | allowed |
| 2.218 | 1 | V3 (Cr d 52%, Br p 25% and As p 18%) | C1 (Cr d 82% and Br p 12%) | 0.0315, 0.0249, 0.0024 | 0.0184 | 0.0145 | 0.0014 | weak |
| 2.274 | 1 | V2 (Cr d 50%, As p 26% and Br p 19%) | C4 (Cr d 62%, Br p 19% and As p 14%) | 0.0771, 0.0322, 0.3206 | 0.0460 | 0.0192 | 0.1914 | allowed |
| 2.289 | 1 | V4 (Cr d 56%, Br p 22% and As p 18%) | C1 (Cr d 82% and Br p 12%) | 0.0379, 0.0283, 0.0481 | 0.0228 | 0.0170 | 0.0289 | weak |
| 2.314 | 1 | V1 (Cr d 50%, As p 25% and Br p 20%) | C5 (Cr d 61%, As p 17% and Br p 16%) | 0.0398, 0.0000, 0.0019 | 0.0242 | 0.0000 | 0.0012 | weak |
| 2.361 | 1 | V3 (Cr d 52%, Br p 25% and As p 18%) | C2 (Cr d 79% and Br p 13%) | 0.0056, 0.0040, 0.0364 | 0.0034 | 0.0025 | 0.0225 | weak |

At (0, 0.25, 0):

| ΔE (eV) | Spin | From | To | r² along x, y, z (Å²) | f along x | f along y | f along z | Kind |
| --- | --- | --- | --- | --- | --- | --- | --- | --- |
| 1.482 | 1 | V1 (Cr d 45%, As p 26% and Br p 24%) | C1 (Cr d 85%) | 0.0055, 0.0176, 0.0063 | 0.0021 | 0.0068 | 0.0024 | weak |
| 1.535 | 1 | V2 (Cr d 49%, As p 25% and Br p 20%) | C1 (Cr d 85%) | 0.0043, 0.0074, 0.0276 | 0.0017 | 0.0030 | 0.0111 | weak |
| 1.678 | 1 | V1 (Cr d 45%, As p 26% and Br p 24%) | C2 (Cr d 78% and Br p 15%) | 0.4533, 0.0070, 0.0236 | 0.1996 | 0.0031 | 0.0104 | allowed |
| 1.731 | 1 | V2 (Cr d 49%, As p 25% and Br p 20%) | C2 (Cr d 78% and Br p 15%) | 0.1615, 0.0023, 0.0042 | 0.0734 | 0.0010 | 0.0019 | allowed |
| 1.956 | 1 | V3 (Br p 42%, Cr d 34% and As p 20%) | C1 (Cr d 85%) | 0.1051, 0.0084, 0.0426 | 0.0539 | 0.0043 | 0.0219 | allowed |
| 1.999 | 1 | V1 (Cr d 45%, As p 26% and Br p 24%) | C3 (Cr d 68% and Br p 20%) | 0.0200, 0.4063, 0.2451 | 0.0105 | 0.2132 | 0.1286 | allowed |
| 2.053 | 1 | V2 (Cr d 49%, As p 25% and Br p 20%) | C3 (Cr d 68% and Br p 20%) | 0.0154, 0.4639, 0.3283 | 0.0083 | 0.2499 | 0.1768 | allowed |
| 2.152 | 1 | V3 (Br p 42%, Cr d 34% and As p 20%) | C2 (Cr d 78% and Br p 15%) | 0.8887, 0.0050, 0.7619 | 0.5019 | 0.0028 | 0.4303 | allowed |
| 2.171 | 1 | V1 (Cr d 45%, As p 26% and Br p 24%) | C4 (Cr d 59%, As p 18% and Br p 17%) | 0.0236, 0.0168, 0.0012 | 0.0135 | 0.0096 | 0.0007 | weak |
| 2.224 | 1 | V4 (Cr d 59%, As p 20% and Br p 18%) | C1 (Cr d 85%) | 0.0070, 0.1221, 0.0013 | 0.0041 | 0.0713 | 0.0008 | allowed |
| 2.225 | 1 | V2 (Cr d 49%, As p 25% and Br p 20%) | C4 (Cr d 59%, As p 18% and Br p 17%) | 0.0419, 0.1487, 0.1487 | 0.0245 | 0.0868 | 0.0868 | allowed |
| 2.255 | 1 | V1 (Cr d 45%, As p 26% and Br p 24%) | C5 (Cr d 57%, As p 21% and Br p 17%) | 0.1091, 0.3208, 0.1004 | 0.0646 | 0.1899 | 0.0594 | allowed |

The lowest transition, at Γ, goes from Cr d 46%, As p 26% and Br p 23% to Cr d 85%. It is weak, with f = 0.001 along z. The lowest allowed one at the points listed lies 0.170 eV higher, at Γ.

#### The spectrum

These are rows of VASP's imaginary part, every 0.1 eV and then every 0.5, on the 4×3×3 mesh, from just under the gap, before any shift.

```
  frequency dependent IMAGINARY DIELECTRIC FUNCTION (independent particle, no local field effects) density-density
     E(ev)      X         Y         Z        XY        YZ        ZX
    1.100000    0.000000    0.000000    0.000000    0.000000    0.000000    0.000000
    1.200000    0.000000    0.000000    0.000000    0.000000    0.000000    0.000000
    1.300000    0.000000    0.000000    0.000000    0.000000    0.000000    0.000000
    1.400000    0.002536    0.006387    0.006505    0.000088   -0.002601    0.000453
    1.500000    0.155240    0.326269    0.395248   -0.011812   -0.050064   -0.064824
    1.600000    1.409339    0.771060    1.273277    0.027410    0.042285   -0.623189
    1.700000    3.347592    0.362056    1.278222   -0.130726    0.248458   -1.433643
    1.800000    0.346640    0.014810    0.114324   -0.001187    0.003800   -0.180882
    1.900000    0.851957    1.464257    6.270635    0.370817    0.250523    2.064425
    2.000000    1.051528    5.209123    2.906753    1.061401    0.901401    1.329496
    2.100000    1.348661    4.583160    1.837994   -0.006214   -0.590431    0.132960
    2.200000    4.626163    2.816492    5.080037   -0.757565   -0.996564    0.411402
    2.300000    6.068244    2.138571    4.108635   -0.406806   -0.849548   -1.779043
    2.400000    6.842608    0.762011    3.754586   -0.509717   -0.114211   -1.696200
    2.500000   10.138142    1.244022    4.533106   -0.339193    0.291170   -4.911518
    2.600000    4.021978    0.468461    2.201846    0.001410    0.075024   -2.604726
    2.700000    2.888117    0.695514    1.358530   -0.036072    0.129352   -0.602585
    2.800000    3.353667    1.272653    1.391530   -0.007403    0.072949   -0.281930
    2.900000    3.021125    1.794231    1.381726    0.546607    0.022862   -0.420600
    3.000000    2.217565    1.693950    1.705575    0.373851    0.005190   -0.511525
    3.100000    4.605575    2.227767    1.705165    0.008981   -0.020134   -1.301386
    3.200000   10.121927    2.330098    3.403405   -0.042112   -0.130007   -3.395196
    3.300000    6.964840    1.557739    3.260716   -0.180943    0.052899   -0.618650
    3.400000    3.259681    1.270417    2.228807    0.048505    0.009323    0.136133
    3.500000    2.532104    1.487442    2.707371    0.110283    0.155028    0.050835
    3.600000    2.564254    1.727039    3.415206    0.229205    0.313197    0.520701
    3.700000    3.587891    1.870229    2.922769    0.077316   -0.061003    0.287711
    3.800000    3.217922    3.121437    3.630581   -0.472786   -0.056028    0.488034
    3.900000    3.951083    4.461592    3.821948   -0.322479    0.031508    1.163169
    4.000000    6.485262    3.317379    4.035924   -0.259744    0.197397    1.073763
    4.100000    6.180314    3.829040    4.105491    0.758212   -0.048520    0.733292
    4.200000    4.751233    3.614893    3.726902    0.896110    0.090411    0.587772
    4.300000    3.889799    2.748146    3.508536    0.117214    0.078882    0.142841
    4.400000    3.104814    3.163832    3.217271   -0.118571    0.168149    0.518612
    4.500000    2.658513    3.240816    3.131796   -0.174067   -0.299072    0.673923
    4.600000    2.576781    2.873775    2.624329   -0.005375   -0.221576    0.642701
    4.700000    2.295651    2.300853    2.505138    0.068940    0.003029    0.286692
    4.800000    1.984502    2.433870    2.341421    0.183665    0.090887    0.165665
    4.900000    2.409145    2.545924    3.250789    0.126215    0.229300    0.178254
    5.000000    2.159899    2.683738    2.754698   -0.115362   -0.065634    0.143816
    5.100000    2.183813    2.952975    3.271562    0.071555   -0.131099    0.239431
    5.200000    2.809830    2.933013    3.266784    0.120780   -0.024853    0.178367
    5.300000    2.107181    2.561353    3.296452    0.005981    0.041968    0.042981
    5.400000    2.287036    2.421457    3.153637    0.018669    0.118821   -0.025168
    5.500000    2.467960    2.704587    3.215385    0.122355    0.110238    0.063866
    5.600000    2.854069    3.155499    4.240561   -0.018710    0.025333    0.440749
    5.700000    3.462176    3.664112    4.413177    0.547636    0.171977    0.590360
    5.800000    2.729623    3.488970    3.446594    0.092128   -0.115382    0.353825
    5.900000    2.895890    4.076100    3.319846    0.196305    0.419292    0.127203
    6.000000    2.534529    2.986302    2.708716    0.060740    0.033794    0.120957
    6.100000    3.003084    3.261127    3.147176   -0.145074   -0.196578    0.032733
    6.200000    2.830821    3.461910    3.217806   -0.187829   -0.200741    0.099627
    6.300000    3.011902    3.632646    3.339512   -0.148611   -0.187296    0.161749
    6.400000    3.331940    3.796814    3.378413   -0.209497   -0.123861    0.396497
    6.500000    3.191678    3.515989    3.295901   -0.009113   -0.188647    0.205457
    6.600000    2.879061    3.485529    3.194233    0.014264    0.072407    0.217383
    6.700000    2.602406    3.304763    2.634708   -0.010073    0.130842    0.033285
    6.800000    2.530830    2.725186    2.808382    0.068970    0.220049    0.120811
    6.900000    2.532108    2.787295    2.688246    0.093195    0.112096    0.080577
    7.000000    2.588002    2.971771    2.659622    0.070663    0.068930   -0.047777
    7.100000    2.566134    2.787467    2.586531    0.109048    0.056293   -0.027750
    7.200000    3.025403    2.907271    2.809350    0.182433    0.126182   -0.116212
    7.300000    2.962575    2.877363    2.817116    0.119015    0.210984   -0.146695
    7.400000    2.813772    2.945364    2.807772    0.025754    0.224626   -0.028904
    7.500000    2.937833    3.047398    3.092238   -0.013666    0.241478   -0.103868
    7.600000    3.101193    3.128316    3.269921    0.028186    0.252006   -0.117583
    7.700000    3.299115    3.484116    3.528200    0.028912    0.252545   -0.021146
    7.800000    3.621987    3.835907    3.550857    0.029050    0.310700   -0.185069
    7.900000    3.520141    3.983024    3.580297   -0.061943    0.222660    0.086234
    8.000000    3.589772    4.339964    4.018640    0.037978    0.249067    0.173910
    8.100000    3.697698    4.469835    4.179746   -0.018297   -0.061435    0.115542
    8.200000    3.895983    4.366087    4.189928    0.027095   -0.044492    0.134770
    8.300000    3.705322    4.111743    4.025784    0.083017    0.083376    0.050986
    8.400000    3.970439    4.305376    4.170826   -0.010815    0.062178    0.245535
    8.500000    4.079915    4.484705    4.399496   -0.066147    0.084030    0.102025
    8.600000    3.827261    4.471151    4.369736    0.013048    0.025512    0.116106
    8.700000    4.090542    4.639081    4.565391   -0.047607   -0.082244    0.139797
    8.800000    4.153566    4.859832    4.565387   -0.184872   -0.072518    0.183733
    8.900000    3.988857    4.994807    4.441288   -0.062373    0.018084    0.169506
    9.000000    3.894557    4.793206    4.251144   -0.198528   -0.004071    0.107299
    9.100000    4.024903    4.895673    4.231489   -0.010162   -0.014106    0.058532
    9.200000    3.775231    4.794610    4.019055   -0.113495    0.020168   -0.007316
    9.300000    3.863735    4.686759    4.056019   -0.067717    0.092349    0.024227
    9.400000    4.041988    4.858104    4.168678    0.077986   -0.023117   -0.049325
    9.500000    3.968052    4.673116    4.020090   -0.000162    0.030847   -0.017205
    9.600000    3.997013    4.526655    4.144332   -0.144712   -0.115165    0.021523
    9.700000    3.900483    4.303246    3.947135   -0.126761   -0.033491    0.007147
    9.800000    4.142799    4.345143    4.454957   -0.123886   -0.149457    0.076567
    9.900000    4.126178    4.511921    4.270513   -0.099474   -0.060411    0.181399
   10.000000    4.309954    4.633826    4.324568   -0.202327   -0.233957    0.177275
   10.100000    4.204807    4.518815    4.414208   -0.137375   -0.079797    0.155253
   10.200000    4.432084    4.352408    4.119237    0.009624   -0.030748    0.144711
   10.300000    4.586798    4.327585    4.366050    0.088416   -0.061565    0.052196
   10.400000    4.606697    4.484964    4.557096    0.053345   -0.216047    0.080883
   10.500000    4.423549    4.511084    4.454664   -0.106582   -0.213049    0.071914
   10.600000    4.529974    4.502219    4.473595   -0.037924   -0.213727    0.152303
   10.700000    4.355449    4.211979    4.345706    0.027018   -0.083021    0.068962
   10.800000    4.411154    4.357445    4.380253   -0.026436    0.048300    0.031020
   10.900000    4.178911    4.209262    4.098467   -0.045181    0.032167    0.056384
   11.000000    4.192762    4.214163    4.067622   -0.037373    0.027604    0.120734
   11.100000    4.304497    3.918147    4.123425   -0.012700    0.014774    0.138083
   11.200000    4.082913    4.051266    4.144997   -0.058995   -0.112271    0.125704
   11.300000    4.028165    4.145484    3.961938   -0.087500   -0.071063    0.198474
   11.500000    3.596277    3.791290    3.619678    0.049417    0.001241    0.112502
   12.000000    3.481330    3.460597    3.392964    0.016490   -0.009860    0.006065
   12.500000    2.942659    2.971274    2.967329    0.001913   -0.018057    0.015601
   13.000000    2.527610    2.393652    2.454296   -0.038292   -0.002169   -0.056448
   13.500000    2.220444    2.089798    2.019008    0.010887    0.009475   -0.031458
   14.000000    1.694970    1.648871    1.548885   -0.007019   -0.028570    0.004864
   14.500000    1.477483    1.454751    1.380990    0.002265   -0.021342    0.008900
   15.000000    1.205780    1.179944    1.268618    0.016687    0.022738   -0.000258
   15.500000    1.055027    1.065943    1.036997    0.029819   -0.003001    0.003118
   16.000000    0.906508    0.875743    0.900320    0.002074    0.002870   -0.021037
   16.500000    0.786794    0.782835    0.865286    0.007167   -0.000606   -0.000268
   17.000000    0.745456    0.722734    0.783195   -0.000306    0.021681   -0.032372
   17.500000    0.666475    0.718572    0.707762   -0.016813   -0.006020   -0.020731
   18.000000    0.658917    0.651526    0.635317   -0.019159   -0.004374   -0.062698
   18.500000    0.626176    0.598066    0.584375   -0.001014   -0.005731   -0.035063
   19.000000    0.544530    0.608227    0.519962    0.005601    0.020765   -0.038915
   19.500000    0.493713    0.528922    0.502525   -0.007815    0.011599   -0.024441
   20.000000    0.436618    0.478194    0.462300    0.002215    0.015174   -0.016586
   20.500000    0.401881    0.416119    0.402911   -0.002212   -0.004099   -0.015158
   21.000000    0.379697    0.396367    0.380506    0.012468   -0.000897   -0.013528
   21.500000    0.363148    0.344257    0.346743    0.003722   -0.005079   -0.009391
   22.000000    0.319825    0.299964    0.319862    0.005786   -0.007075   -0.008380
   22.500000    0.320527    0.258950    0.316663   -0.001213   -0.014685    0.003665
   23.000000    0.258232    0.242572    0.267130   -0.002499   -0.009498    0.006635
   23.500000    0.248422    0.215113    0.247360    0.000290   -0.009576    0.001534
   24.000000    0.219955    0.198117    0.204660    0.000796   -0.001997   -0.010250
```

Every transition under 30 eV was moved up by the 0.570 eV that brings the gap to HSE06's, with its dipole kept, and ε₁ was found again. That takes the mean static permittivity from 5.61 to 5.11, with principal values from 4.75 to 5.49.

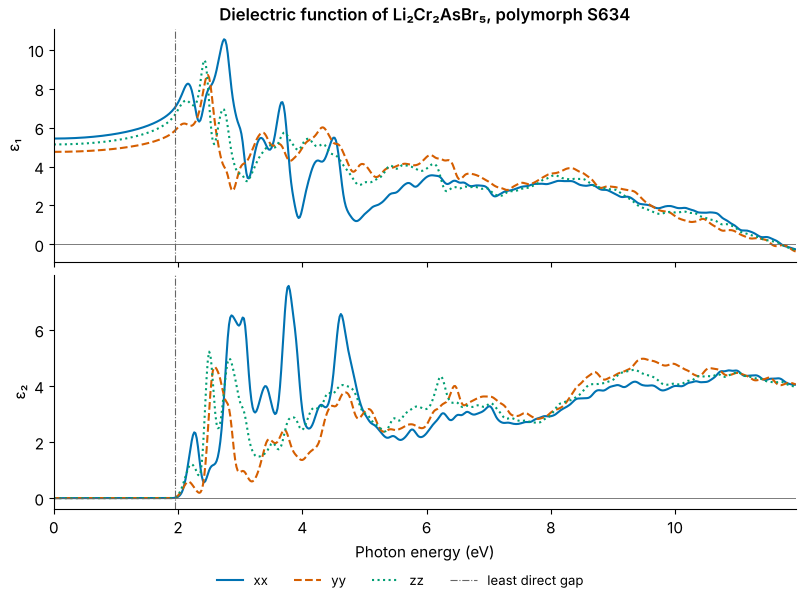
The real (top) and imaginary (bottom) diagonal parts of the dielectric tensor from independent transitions in r²SCAN+rVV10+U, moved up by 0.57 eV to HSE06's gap, smoothed by 0.05 eV.

The table gives the tensor that results, in the axes above, each value as a mean over 0.02 eV. The complex index is n + ik = √ε, the absorption coefficient is α = 4πk/λ, and the reflectance face on is |(√ε − 1)/(√ε + 1)|². In the table n, k and α are those of the mean of the tensor's diagonal, and R is the mean over its three principal polarisations.

| Energy (eV) | ε₁ xx | ε₁ yy | ε₁ zz | ε₁ xy | ε₁ xz | ε₁ yz | ε₂ xx | ε₂ yy | ε₂ zz | ε₂ xy | ε₂ xz | ε₂ yz | n | k | α (1/µm) | R (%) |
| --- | --- | --- | --- | --- | --- | --- | --- | --- | --- | --- | --- | --- | --- | --- | --- | --- |
| 0.0 | 5.44 | 4.75 | 5.13 | 0.03 | -0.14 | 0.02 | 0.00 | 0.00 | 0.00 | 0.00 | 0.00 | 0.00 | 2.260 | 0.000 | 0.00 | 14.9 |
| 0.5 | 5.49 | 4.79 | 5.18 | 0.03 | -0.15 | 0.02 | 0.00 | 0.00 | 0.00 | 0.00 | 0.00 | 0.00 | 2.270 | 0.000 | 0.00 | 15.1 |
| 1.0 | 5.68 | 4.92 | 5.35 | 0.03 | -0.17 | 0.02 | 0.00 | 0.00 | 0.00 | 0.00 | 0.00 | 0.00 | 2.305 | 0.000 | 0.00 | 15.6 |
| 1.1 | 5.74 | 4.95 | 5.40 | 0.03 | -0.18 | 0.02 | 0.00 | 0.00 | 0.00 | 0.00 | 0.00 | 0.00 | 2.316 | 0.000 | 0.00 | 15.7 |
| 1.2 | 5.80 | 5.00 | 5.46 | 0.03 | -0.19 | 0.02 | 0.00 | 0.00 | 0.00 | 0.00 | 0.00 | 0.00 | 2.328 | 0.000 | 0.00 | 15.9 |
| 1.3 | 5.88 | 5.05 | 5.53 | 0.03 | -0.19 | 0.02 | 0.00 | 0.00 | 0.00 | 0.00 | 0.00 | 0.00 | 2.343 | 0.000 | 0.00 | 16.1 |
| 1.4 | 5.97 | 5.11 | 5.62 | 0.04 | -0.21 | 0.02 | 0.00 | 0.00 | 0.00 | 0.00 | 0.00 | 0.00 | 2.360 | 0.000 | 0.00 | 16.3 |
| 1.5 | 6.08 | 5.19 | 5.72 | 0.04 | -0.22 | 0.02 | 0.00 | 0.00 | 0.00 | 0.00 | 0.00 | 0.00 | 2.379 | 0.000 | 0.00 | 16.6 |
| 1.6 | 6.21 | 5.27 | 5.84 | 0.04 | -0.24 | 0.02 | 0.00 | 0.00 | 0.00 | 0.00 | 0.00 | 0.00 | 2.402 | 0.000 | 0.00 | 17.0 |
| 1.7 | 6.36 | 5.38 | 5.98 | 0.04 | -0.26 | 0.03 | 0.00 | 0.00 | 0.00 | 0.00 | 0.00 | 0.00 | 2.430 | 0.000 | 0.00 | 17.4 |
| 1.8 | 6.56 | 5.51 | 6.17 | 0.05 | -0.29 | 0.03 | 0.00 | 0.00 | 0.00 | 0.00 | 0.00 | 0.00 | 2.466 | 0.000 | 0.00 | 17.8 |
| 1.9 | 6.82 | 5.69 | 6.43 | 0.05 | -0.34 | 0.03 | 0.00 | 0.00 | 0.00 | 0.00 | 0.00 | 0.00 | 2.513 | 0.000 | 0.00 | 18.5 |
| 2.0 | 7.24 | 6.01 | 6.89 | 0.05 | -0.43 | 0.02 | 0.01 | 0.03 | 0.03 | 0.00 | 0.00 | -0.01 | 2.591 | 0.005 | 0.10 | 19.6 |
| 2.1 | 7.97 | 6.24 | 7.37 | 0.03 | -0.66 | 0.10 | 0.26 | 0.46 | 0.63 | -0.08 | -0.17 | -0.01 | 2.684 | 0.084 | 1.78 | 20.8 |
| 2.2 | 8.11 | 5.92 | 7.01 | 0.18 | -0.47 | 0.06 | 1.91 | 0.69 | 1.59 | 0.15 | -0.90 | -0.08 | 2.661 | 0.263 | 5.86 | 20.9 |
| 2.3 | 5.99 | 6.31 | 6.94 | 0.15 | 0.60 | 0.07 | 2.82 | 0.30 | 1.19 | -0.16 | -1.44 | 0.23 | 2.548 | 0.282 | 6.57 | 20.5 |
| 2.4 | 6.91 | 7.66 | 9.76 | 0.39 | 1.35 | 0.11 | 0.00 | 0.01 | 0.05 | 0.00 | 0.01 | -0.01 | 2.848 | 0.004 | 0.09 | 22.7 |
| 2.5 | 8.15 | 9.72 | 7.07 | 0.76 | 0.00 | 0.87 | 1.18 | 2.95 | 7.18 | 0.91 | 2.56 | 1.28 | 2.953 | 0.639 | 16.18 | 27.5 |
| 2.6 | 8.55 | 5.55 | 4.97 | -0.98 | -1.98 | -1.43 | 1.05 | 4.32 | 2.17 | 0.68 | 0.82 | 0.42 | 2.568 | 0.490 | 12.90 | 22.4 |
| 2.7 | 10.32 | 3.79 | 7.29 | -0.90 | -2.04 | -0.82 | 2.18 | 4.67 | 2.85 | -0.32 | 0.13 | -0.84 | 2.736 | 0.590 | 16.15 | 24.1 |
| 2.8 | 11.10 | 4.44 | 6.53 | -0.20 | -3.25 | -0.30 | 6.40 | 3.74 | 5.35 | -0.51 | -1.87 | -0.86 | 2.859 | 0.902 | 25.61 | 25.9 |
| 2.9 | 7.49 | 2.57 | 4.59 | -0.13 | -1.12 | 0.65 | 5.84 | 1.11 | 4.47 | -0.41 | -1.63 | -0.62 | 2.353 | 0.809 | 23.77 | 19.3 |
| 3.0 | 5.78 | 4.18 | 3.57 | 0.25 | -0.81 | 0.62 | 4.16 | 0.75 | 2.47 | -0.31 | -0.97 | -0.07 | 2.196 | 0.560 | 17.03 | 16.4 |
| 3.1 | 1.53 | 4.06 | 2.37 | 0.41 | 1.46 | 0.22 | 5.29 | 0.78 | 2.38 | -0.11 | -2.84 | 0.25 | 1.805 | 0.780 | 24.49 | 18.8 |
| 3.2 | 3.96 | 4.92 | 3.66 | 0.27 | 1.80 | 0.15 | 2.78 | 0.52 | 1.55 | -0.01 | -1.46 | 0.09 | 2.082 | 0.389 | 12.61 | 16.6 |
| 3.3 | 5.69 | 5.70 | 4.50 | 0.33 | 1.32 | 0.14 | 3.40 | 1.00 | 1.49 | 0.01 | -0.23 | 0.19 | 2.339 | 0.420 | 14.05 | 17.5 |
| 3.4 | 5.71 | 6.05 | 4.96 | 0.49 | 0.27 | -0.05 | 4.43 | 1.92 | 1.63 | -0.07 | -0.59 | 0.08 | 2.424 | 0.549 | 18.91 | 19.6 |
| 3.5 | 4.95 | 5.15 | 5.41 | 0.11 | 0.40 | 0.10 | 3.60 | 2.06 | 2.27 | 0.66 | -0.55 | 0.09 | 2.343 | 0.564 | 20.01 | 18.8 |
| 3.6 | 6.47 | 5.27 | 4.99 | -0.36 | 0.10 | 0.01 | 2.84 | 1.94 | 1.57 | 0.18 | -0.49 | 0.00 | 2.402 | 0.441 | 16.09 | 18.3 |
| 3.7 | 7.83 | 4.97 | 5.93 | -0.23 | -0.17 | -0.03 | 5.94 | 2.72 | 2.06 | -0.06 | -1.39 | 0.01 | 2.592 | 0.689 | 25.85 | 22.2 |
| 3.8 | 2.15 | 4.07 | 4.94 | -0.05 | 2.32 | 0.21 | 7.86 | 1.92 | 2.92 | -0.06 | -2.22 | 0.01 | 2.163 | 0.979 | 37.69 | 23.9 |
| 3.9 | 1.26 | 4.54 | 4.69 | 0.14 | 2.04 | 0.11 | 6.56 | 1.60 | 3.17 | -0.14 | -0.28 | 0.08 | 2.079 | 0.908 | 35.88 | 22.8 |
| 4.0 | 1.83 | 4.97 | 5.18 | 0.14 | 1.47 | 0.15 | 2.59 | 1.24 | 2.18 | 0.08 | 0.16 | 0.07 | 2.057 | 0.487 | 19.75 | 16.1 |
| 4.1 | 3.19 | 5.37 | 5.53 | 0.10 | 1.49 | 0.14 | 2.35 | 1.64 | 2.90 | 0.18 | 0.28 | 0.18 | 2.227 | 0.516 | 21.44 | 16.8 |
| 4.2 | 4.30 | 5.53 | 5.05 | -0.18 | 0.89 | -0.17 | 2.82 | 1.74 | 3.31 | 0.14 | 0.32 | 0.28 | 2.299 | 0.571 | 24.30 | 18.2 |
| 4.3 | 4.16 | 6.13 | 5.16 | -0.26 | 1.22 | -0.16 | 3.64 | 2.02 | 3.16 | -0.11 | 0.60 | -0.18 | 2.353 | 0.625 | 27.23 | 19.4 |
| 4.4 | 4.54 | 5.54 | 4.84 | -0.03 | 1.04 | 0.14 | 3.10 | 3.13 | 4.17 | -0.48 | 0.48 | 0.07 | 2.349 | 0.738 | 32.93 | 20.0 |
| 4.5 | 5.66 | 4.67 | 4.64 | 0.40 | 0.76 | 0.18 | 3.98 | 3.13 | 3.45 | -0.30 | 0.95 | 0.25 | 2.355 | 0.747 | 34.08 | 20.1 |
| 4.6 | 4.42 | 5.30 | 4.39 | 0.83 | -0.13 | -0.07 | 7.27 | 3.54 | 3.93 | -0.06 | 0.46 | 0.31 | 2.398 | 1.024 | 47.76 | 24.0 |
| 4.7 | 1.73 | 4.46 | 3.85 | 0.35 | 0.35 | -0.07 | 5.39 | 3.62 | 3.85 | 0.77 | 0.91 | -0.02 | 2.096 | 1.023 | 48.71 | 21.6 |
| 4.8 | 1.33 | 3.48 | 3.48 | -0.54 | -0.35 | -0.02 | 4.64 | 3.41 | 3.97 | 0.66 | 0.13 | 0.03 | 1.953 | 1.026 | 49.93 | 21.1 |
| 4.9 | 1.20 | 4.06 | 2.87 | -0.42 | 0.32 | -0.11 | 3.43 | 2.69 | 3.66 | 0.05 | -0.07 | 0.07 | 1.864 | 0.874 | 43.42 | 18.4 |
| 5.0 | 1.71 | 4.11 | 3.32 | -0.23 | 0.45 | -0.37 | 2.75 | 3.13 | 2.87 | -0.19 | 0.46 | -0.14 | 1.906 | 0.765 | 38.78 | 16.0 |
| 5.1 | 1.89 | 3.64 | 3.07 | 0.04 | 0.07 | 0.05 | 2.35 | 3.34 | 2.66 | -0.12 | 0.53 | -0.22 | 1.853 | 0.751 | 38.80 | 14.7 |
| 5.2 | 1.97 | 3.37 | 3.39 | 0.10 | -0.17 | 0.16 | 2.52 | 2.71 | 2.58 | 0.10 | 0.51 | -0.20 | 1.846 | 0.705 | 37.16 | 14.4 |
| 5.3 | 2.19 | 3.75 | 3.47 | 0.06 | -0.18 | 0.15 | 2.28 | 2.32 | 2.32 | 0.10 | 0.21 | -0.03 | 1.875 | 0.615 | 33.02 | 13.5 |
| 5.4 | 2.64 | 3.94 | 4.14 | -0.08 | -0.12 | 0.08 | 2.15 | 2.53 | 2.55 | 0.14 | 0.06 | 0.09 | 1.986 | 0.607 | 33.23 | 14.5 |
| 5.5 | 2.47 | 3.89 | 3.58 | -0.14 | 0.17 | -0.06 | 2.27 | 2.36 | 3.03 | 0.11 | 0.23 | 0.21 | 1.937 | 0.660 | 36.79 | 14.6 |
| 5.6 | 2.93 | 4.00 | 4.23 | 0.03 | 0.02 | -0.07 | 1.94 | 2.42 | 2.68 | -0.08 | 0.19 | -0.08 | 2.014 | 0.582 | 33.06 | 14.4 |
| 5.7 | 3.17 | 3.93 | 3.94 | -0.01 | -0.18 | 0.11 | 2.17 | 2.62 | 2.96 | 0.10 | 0.48 | -0.01 | 2.022 | 0.639 | 36.93 | 15.2 |
| 5.8 | 2.78 | 3.96 | 3.96 | 0.01 | -0.09 | 0.19 | 2.46 | 2.60 | 3.23 | 0.16 | -0.02 | 0.16 | 2.009 | 0.687 | 40.41 | 15.6 |
| 5.9 | 3.15 | 4.09 | 3.70 | -0.07 | 0.14 | 0.07 | 2.16 | 2.49 | 3.26 | -0.06 | 0.06 | 0.14 | 2.018 | 0.653 | 39.06 | 15.3 |
| 6.0 | 3.53 | 4.62 | 3.89 | 0.07 | 0.13 | -0.01 | 2.28 | 2.55 | 3.11 | 0.05 | 0.02 | 0.13 | 2.100 | 0.630 | 38.32 | 16.1 |
| 6.1 | 3.61 | 4.78 | 4.25 | -0.07 | 0.23 | -0.07 | 2.62 | 3.17 | 3.47 | 0.12 | 0.12 | 0.15 | 2.173 | 0.710 | 43.91 | 17.7 |
| 6.2 | 3.61 | 4.52 | 4.04 | 0.11 | 0.34 | -0.08 | 2.63 | 2.88 | 4.22 | 0.04 | 0.48 | 0.04 | 2.151 | 0.754 | 47.38 | 18.0 |
| 6.3 | 2.95 | 4.17 | 2.47 | -0.17 | -0.18 | -0.17 | 2.95 | 3.15 | 3.57 | 0.31 | 0.30 | -0.10 | 1.967 | 0.819 | 52.31 | 17.3 |
| 6.4 | 3.26 | 4.62 | 2.96 | -0.19 | -0.10 | 0.15 | 2.62 | 3.61 | 3.25 | 0.08 | 0.38 | -0.07 | 2.051 | 0.771 | 49.99 | 17.2 |
| 6.5 | 3.27 | 3.27 | 2.97 | -0.28 | -0.25 | -0.13 | 3.20 | 3.93 | 3.71 | -0.05 | -0.03 | 0.27 | 1.997 | 0.905 | 59.60 | 18.5 |
| 6.6 | 3.51 | 3.75 | 3.36 | -0.30 | -0.07 | -0.31 | 2.97 | 3.13 | 3.24 | 0.03 | -0.06 | -0.02 | 2.032 | 0.767 | 51.29 | 17.0 |
| 6.7 | 2.99 | 3.69 | 2.96 | -0.24 | 0.08 | -0.14 | 3.00 | 3.45 | 3.22 | -0.17 | 0.06 | -0.29 | 1.970 | 0.818 | 55.56 | 16.9 |
| 6.8 | 3.10 | 3.55 | 3.02 | -0.04 | 0.09 | 0.03 | 3.04 | 3.63 | 3.35 | -0.27 | 0.15 | -0.19 | 1.983 | 0.842 | 58.00 | 17.4 |
| 6.9 | 3.01 | 3.39 | 2.77 | -0.03 | 0.06 | 0.14 | 3.08 | 3.70 | 3.29 | -0.15 | 0.15 | -0.13 | 1.949 | 0.861 | 60.24 | 17.4 |
| 7.0 | 2.96 | 3.28 | 2.98 | 0.13 | -0.03 | 0.10 | 3.27 | 3.50 | 3.37 | -0.14 | 0.30 | -0.14 | 1.955 | 0.864 | 61.33 | 17.5 |
| 7.1 | 2.39 | 3.07 | 2.53 | 0.17 | -0.07 | 0.31 | 2.76 | 3.51 | 3.25 | 0.07 | 0.37 | -0.14 | 1.845 | 0.861 | 61.92 | 16.5 |
| 7.2 | 2.57 | 2.93 | 2.43 | 0.05 | -0.23 | 0.29 | 2.62 | 3.29 | 3.11 | 0.01 | 0.14 | 0.08 | 1.823 | 0.825 | 60.17 | 15.8 |
| 7.3 | 2.83 | 2.68 | 2.83 | 0.07 | -0.12 | 0.18 | 2.71 | 3.18 | 2.79 | -0.02 | 0.10 | 0.10 | 1.843 | 0.786 | 58.13 | 15.3 |
| 7.4 | 2.88 | 3.08 | 2.74 | 0.04 | -0.18 | 0.09 | 2.64 | 3.03 | 2.82 | 0.06 | 0.15 | 0.14 | 1.865 | 0.759 | 56.94 | 15.1 |
| 7.5 | 2.97 | 3.24 | 2.82 | 0.03 | -0.25 | 0.04 | 2.66 | 2.93 | 2.76 | 0.10 | -0.06 | 0.10 | 1.885 | 0.738 | 56.08 | 15.0 |
| 7.6 | 3.04 | 3.16 | 2.97 | 0.01 | -0.19 | 0.13 | 2.83 | 3.16 | 2.92 | 0.03 | -0.11 | 0.13 | 1.912 | 0.776 | 59.78 | 15.8 |
| 7.7 | 3.16 | 3.19 | 3.05 | 0.05 | -0.14 | 0.14 | 2.74 | 2.95 | 2.74 | 0.18 | -0.09 | 0.13 | 1.917 | 0.733 | 57.18 | 15.2 |
| 7.8 | 3.02 | 3.27 | 3.08 | -0.10 | -0.04 | 0.14 | 2.78 | 2.75 | 2.59 | 0.11 | -0.06 | 0.16 | 1.905 | 0.710 | 56.17 | 14.8 |
| 7.9 | 3.09 | 3.46 | 3.35 | -0.11 | -0.01 | 0.12 | 3.00 | 2.89 | 2.88 | 0.13 | -0.12 | 0.17 | 1.963 | 0.744 | 59.57 | 15.9 |
| 8.0 | 3.20 | 3.70 | 3.54 | -0.14 | -0.01 | 0.06 | 2.96 | 3.12 | 2.91 | 0.01 | -0.12 | 0.22 | 2.009 | 0.745 | 60.44 | 16.4 |
| 8.1 | 3.35 | 3.74 | 3.66 | -0.06 | 0.03 | -0.01 | 3.01 | 3.18 | 3.35 | 0.00 | -0.10 | 0.23 | 2.045 | 0.777 | 63.80 | 17.2 |
| 8.2 | 3.24 | 3.83 | 3.41 | -0.10 | 0.11 | 0.01 | 3.24 | 3.27 | 3.40 | -0.01 | -0.09 | 0.25 | 2.037 | 0.811 | 67.41 | 17.6 |
| 8.3 | 3.22 | 3.91 | 3.26 | -0.09 | 0.07 | -0.03 | 3.32 | 3.59 | 3.55 | 0.05 | -0.04 | 0.23 | 2.047 | 0.851 | 71.62 | 18.2 |
| 8.4 | 3.17 | 3.91 | 3.42 | -0.07 | 0.23 | -0.16 | 3.60 | 3.98 | 3.66 | 0.04 | -0.13 | 0.28 | 2.077 | 0.901 | 76.74 | 19.2 |
| 8.5 | 3.05 | 3.75 | 3.45 | -0.02 | 0.26 | -0.18 | 3.51 | 4.02 | 3.66 | 0.00 | 0.14 | 0.25 | 2.059 | 0.905 | 77.99 | 19.1 |
| 8.6 | 2.97 | 3.40 | 3.18 | -0.11 | 0.08 | -0.38 | 3.54 | 4.35 | 4.04 | -0.03 | 0.14 | 0.13 | 2.034 | 0.977 | 85.20 | 19.9 |
| 8.7 | 3.08 | 3.21 | 2.93 | -0.06 | 0.06 | -0.18 | 3.85 | 4.70 | 4.10 | -0.02 | 0.13 | -0.05 | 2.035 | 1.035 | 91.30 | 20.8 |
| 8.8 | 2.78 | 2.85 | 2.90 | -0.05 | 0.00 | -0.12 | 3.85 | 4.30 | 4.11 | 0.00 | 0.08 | -0.08 | 1.977 | 1.034 | 92.22 | 20.4 |
| 8.9 | 2.89 | 3.06 | 2.90 | -0.15 | 0.12 | -0.10 | 3.90 | 4.21 | 4.17 | 0.03 | 0.03 | 0.08 | 2.000 | 1.023 | 92.28 | 20.4 |
| 9.0 | 2.63 | 2.94 | 2.81 | -0.12 | -0.02 | -0.14 | 3.96 | 4.26 | 4.12 | -0.01 | 0.21 | 0.08 | 1.971 | 1.043 | 95.15 | 20.5 |
| 9.1 | 2.44 | 2.84 | 2.72 | -0.11 | 0.05 | -0.19 | 4.12 | 4.51 | 4.53 | -0.12 | 0.14 | 0.02 | 1.974 | 1.111 | 102.44 | 21.7 |
| 9.2 | 2.50 | 2.82 | 2.51 | -0.14 | 0.02 | -0.22 | 3.92 | 4.55 | 4.50 | -0.01 | 0.12 | -0.05 | 1.956 | 1.105 | 103.00 | 21.4 |
| 9.3 | 2.40 | 2.75 | 2.26 | -0.19 | 0.02 | -0.10 | 4.11 | 4.57 | 4.56 | -0.13 | 0.14 | -0.05 | 1.940 | 1.138 | 107.24 | 21.9 |
| 9.4 | 2.05 | 2.56 | 1.92 | -0.02 | -0.03 | -0.05 | 4.19 | 5.02 | 4.60 | -0.17 | 0.17 | -0.04 | 1.907 | 1.207 | 114.98 | 23.0 |
| 9.5 | 2.08 | 2.26 | 1.86 | -0.08 | -0.08 | -0.07 | 4.04 | 5.02 | 4.45 | -0.10 | 0.15 | 0.00 | 1.874 | 1.201 | 115.68 | 22.7 |
| 9.6 | 2.04 | 2.07 | 1.79 | 0.06 | -0.07 | -0.06 | 4.04 | 4.91 | 4.43 | -0.15 | 0.16 | -0.01 | 1.850 | 1.206 | 117.30 | 22.7 |
| 9.7 | 1.85 | 1.83 | 1.67 | -0.02 | -0.12 | -0.04 | 3.97 | 4.83 | 4.25 | -0.05 | -0.01 | 0.00 | 1.800 | 1.208 | 118.75 | 22.5 |
| 9.8 | 1.97 | 1.69 | 1.64 | -0.01 | -0.06 | -0.06 | 3.76 | 4.70 | 3.97 | -0.13 | 0.00 | 0.04 | 1.771 | 1.170 | 116.25 | 21.7 |
| 9.9 | 2.00 | 1.69 | 1.67 | 0.07 | -0.06 | -0.14 | 3.90 | 4.79 | 4.01 | -0.04 | -0.01 | 0.14 | 1.786 | 1.186 | 118.97 | 22.0 |
| 10.0 | 1.87 | 1.38 | 1.57 | -0.06 | 0.05 | -0.16 | 4.07 | 4.87 | 4.11 | 0.02 | 0.10 | 0.01 | 1.767 | 1.231 | 124.80 | 22.9 |
| 10.1 | 1.85 | 1.29 | 1.66 | -0.11 | -0.01 | -0.22 | 4.01 | 4.75 | 4.05 | -0.01 | -0.04 | -0.07 | 1.755 | 1.217 | 124.56 | 22.6 |
| 10.2 | 1.94 | 1.26 | 1.67 | -0.07 | 0.00 | -0.11 | 4.23 | 4.61 | 4.34 | -0.16 | 0.00 | -0.11 | 1.776 | 1.237 | 127.83 | 23.1 |
| 10.3 | 1.91 | 1.22 | 1.80 | -0.01 | 0.04 | -0.14 | 4.15 | 4.35 | 4.15 | -0.17 | -0.05 | -0.03 | 1.756 | 1.200 | 125.32 | 22.3 |
| 10.4 | 1.68 | 1.28 | 1.40 | 0.06 | 0.15 | -0.05 | 3.98 | 4.19 | 4.27 | -0.09 | 0.10 | -0.09 | 1.710 | 1.212 | 127.77 | 22.4 |
| 10.5 | 1.59 | 1.28 | 1.41 | 0.02 | 0.05 | -0.13 | 4.14 | 4.71 | 4.41 | -0.03 | 0.21 | -0.04 | 1.742 | 1.269 | 135.03 | 23.6 |
| 10.6 | 1.62 | 1.00 | 1.28 | 0.05 | -0.05 | -0.02 | 4.32 | 4.67 | 4.29 | -0.21 | 0.09 | -0.19 | 1.720 | 1.287 | 138.32 | 24.0 |
| 10.7 | 1.72 | 0.88 | 1.18 | 0.19 | 0.01 | -0.03 | 4.56 | 4.67 | 4.52 | -0.10 | 0.22 | -0.07 | 1.735 | 1.322 | 143.34 | 24.9 |
| 10.8 | 1.37 | 0.74 | 1.16 | 0.18 | -0.11 | -0.08 | 4.30 | 4.29 | 4.17 | 0.08 | 0.07 | -0.02 | 1.655 | 1.285 | 140.71 | 24.0 |
| 10.9 | 1.00 | 0.75 | 0.95 | -0.02 | -0.02 | -0.14 | 4.48 | 4.36 | 4.34 | 0.02 | 0.07 | -0.07 | 1.641 | 1.338 | 147.84 | 25.1 |
| 11.0 | 0.87 | 0.60 | 0.80 | -0.03 | -0.03 | -0.03 | 4.67 | 4.52 | 4.56 | 0.00 | 0.07 | -0.15 | 1.643 | 1.395 | 155.48 | 26.4 |
| 11.1 | 0.66 | 0.39 | 0.55 | 0.00 | 0.00 | 0.02 | 4.27 | 4.39 | 4.28 | -0.14 | 0.15 | -0.21 | 1.563 | 1.381 | 155.38 | 26.2 |
| 11.2 | 0.62 | 0.25 | 0.46 | 0.11 | -0.10 | 0.13 | 4.31 | 4.27 | 4.26 | 0.00 | 0.10 | -0.15 | 1.541 | 1.389 | 157.67 | 26.5 |
| 11.3 | 0.57 | 0.36 | 0.39 | -0.03 | -0.08 | 0.13 | 4.38 | 4.12 | 4.21 | -0.01 | 0.07 | -0.11 | 1.533 | 1.383 | 158.35 | 26.4 |
| 11.4 | 0.31 | 0.23 | 0.24 | 0.03 | -0.02 | 0.06 | 4.17 | 4.23 | 4.30 | -0.01 | 0.08 | 0.06 | 1.501 | 1.411 | 163.07 | 27.2 |
| 11.5 | 0.43 | 0.24 | 0.26 | -0.02 | -0.02 | 0.00 | 4.24 | 4.38 | 4.14 | -0.12 | 0.04 | 0.00 | 1.512 | 1.406 | 163.84 | 27.0 |
| 11.6 | 0.26 | -0.11 | 0.17 | 0.09 | 0.02 | 0.00 | 4.20 | 4.13 | 4.06 | 0.03 | 0.18 | 0.04 | 1.456 | 1.419 | 166.85 | 27.6 |
| 11.7 | 0.01 | 0.00 | 0.06 | 0.03 | -0.04 | -0.11 | 4.32 | 4.00 | 4.18 | 0.02 | 0.15 | -0.02 | 1.447 | 1.439 | 170.64 | 28.2 |
| 11.8 | -0.06 | -0.03 | -0.15 | -0.04 | -0.04 | -0.03 | 4.04 | 4.11 | 4.01 | -0.12 | 0.14 | -0.15 | 1.410 | 1.438 | 172.01 | 28.4 |
| 11.9 | -0.20 | -0.33 | -0.22 | 0.09 | -0.12 | 0.07 | 3.97 | 4.05 | 3.98 | -0.11 | 0.25 | -0.03 | 1.371 | 1.459 | 175.97 | 29.2 |
| 12.0 | -0.42 | -0.41 | -0.34 | 0.16 | -0.16 | 0.04 | 3.85 | 3.94 | 3.88 | 0.02 | 0.08 | -0.04 | 1.327 | 1.466 | 178.30 | 29.8 |
| 12.5 | -0.43 | -0.55 | -0.67 | -0.02 | -0.13 | -0.01 | 3.50 | 3.52 | 3.48 | 0.15 | -0.10 | 0.02 | 1.224 | 1.430 | 181.21 | 30.0 |
| 13.0 | -0.94 | -0.96 | -0.91 | -0.01 | -0.04 | 0.03 | 3.07 | 2.88 | 2.85 | -0.02 | -0.02 | 0.01 | 1.035 | 1.417 | 186.65 | 32.7 |
| 13.5 | -1.04 | -1.16 | -1.10 | -0.03 | -0.08 | 0.04 | 2.58 | 2.43 | 2.53 | -0.02 | -0.06 | -0.02 | 0.907 | 1.387 | 189.78 | 34.8 |
| 14.0 | -1.06 | -1.10 | -1.14 | 0.01 | 0.08 | 0.04 | 2.29 | 2.09 | 2.05 | 0.01 | -0.09 | 0.01 | 0.809 | 1.324 | 187.91 | 35.6 |
| 14.5 | -1.05 | -1.05 | -1.14 | -0.01 | -0.01 | -0.01 | 1.76 | 1.72 | 1.69 | -0.02 | 0.03 | -0.04 | 0.691 | 1.248 | 183.36 | 37.4 |
| 15.0 | -0.89 | -0.83 | -0.81 | 0.04 | 0.01 | 0.04 | 1.47 | 1.44 | 1.41 | -0.02 | -0.01 | -0.03 | 0.642 | 1.121 | 170.45 | 35.0 |
| 15.5 | -0.79 | -0.81 | -0.70 | 0.00 | -0.03 | 0.02 | 1.24 | 1.24 | 1.25 | 0.03 | 0.02 | 0.05 | 0.589 | 1.054 | 165.63 | 35.2 |
| 16.0 | -0.64 | -0.63 | -0.58 | -0.01 | -0.03 | 0.01 | 1.10 | 1.04 | 1.03 | 0.02 | 0.01 | 0.01 | 0.551 | 0.959 | 155.48 | 33.7 |
| 16.5 | -0.54 | -0.56 | -0.47 | 0.00 | -0.03 | -0.02 | 0.95 | 0.92 | 0.92 | -0.01 | -0.03 | 0.00 | 0.521 | 0.892 | 149.14 | 33.0 |
| 17.0 | -0.40 | -0.37 | -0.34 | 0.00 | -0.03 | 0.00 | 0.79 | 0.75 | 0.86 | 0.00 | 0.01 | -0.01 | 0.506 | 0.789 | 135.97 | 30.0 |
| 17.5 | -0.32 | -0.26 | -0.29 | 0.01 | -0.03 | 0.00 | 0.77 | 0.75 | 0.79 | 0.00 | -0.04 | 0.03 | 0.516 | 0.745 | 132.22 | 27.7 |
| 18.0 | -0.24 | -0.19 | -0.26 | -0.01 | -0.02 | -0.02 | 0.69 | 0.74 | 0.72 | -0.01 | -0.02 | 0.00 | 0.512 | 0.700 | 127.73 | 26.3 |
| 18.5 | -0.13 | -0.16 | -0.20 | 0.00 | -0.04 | -0.02 | 0.62 | 0.66 | 0.64 | -0.02 | -0.03 | 0.01 | 0.497 | 0.644 | 120.67 | 25.1 |
| 19.0 | -0.09 | -0.07 | -0.12 | 0.02 | 0.00 | 0.00 | 0.62 | 0.60 | 0.59 | 0.00 | -0.04 | 0.00 | 0.509 | 0.591 | 113.86 | 22.6 |
| 19.5 | -0.07 | -0.07 | -0.07 | 0.00 | 0.01 | -0.01 | 0.55 | 0.61 | 0.53 | 0.01 | -0.05 | 0.02 | 0.500 | 0.564 | 111.41 | 22.2 |
| 20.0 | -0.03 | -0.04 | -0.01 | 0.00 | 0.00 | 0.01 | 0.50 | 0.54 | 0.50 | -0.01 | -0.02 | 0.00 | 0.495 | 0.520 | 105.40 | 20.9 |
| 20.5 | 0.01 | -0.01 | 0.04 | 0.01 | 0.01 | -0.01 | 0.44 | 0.47 | 0.46 | 0.00 | -0.02 | 0.01 | 0.487 | 0.470 | 97.59 | 19.9 |
| 21.0 | 0.07 | 0.03 | 0.05 | 0.00 | 0.01 | -0.02 | 0.42 | 0.43 | 0.42 | 0.00 | -0.02 | 0.00 | 0.486 | 0.434 | 92.34 | 18.9 |
| 21.5 | 0.11 | 0.07 | 0.11 | 0.01 | 0.01 | 0.00 | 0.40 | 0.40 | 0.38 | 0.01 | -0.01 | -0.01 | 0.500 | 0.395 | 86.09 | 16.9 |
| 22.0 | 0.13 | 0.09 | 0.12 | 0.00 | 0.02 | -0.01 | 0.38 | 0.36 | 0.37 | 0.01 | -0.01 | -0.01 | 0.501 | 0.366 | 81.53 | 16.1 |
| 22.5 | 0.16 | 0.12 | 0.16 | -0.01 | 0.01 | -0.01 | 0.33 | 0.32 | 0.33 | 0.01 | -0.01 | -0.01 | 0.502 | 0.322 | 73.51 | 14.9 |
| 23.0 | 0.19 | 0.17 | 0.20 | 0.00 | 0.01 | -0.01 | 0.31 | 0.26 | 0.31 | 0.00 | 0.00 | -0.02 | 0.517 | 0.284 | 66.25 | 13.2 |
| 23.5 | 0.20 | 0.21 | 0.21 | 0.00 | 0.01 | 0.00 | 0.27 | 0.25 | 0.28 | 0.00 | 0.01 | -0.01 | 0.520 | 0.253 | 60.32 | 12.4 |
| 24.0 | 0.24 | 0.25 | 0.24 | 0.00 | 0.00 | 0.00 | 0.25 | 0.22 | 0.25 | 0.00 | 0.00 | -0.01 | 0.539 | 0.222 | 54.02 | 10.8 |
| 24.5 | 0.26 | 0.28 | 0.26 | 0.00 | 0.00 | 0.00 | 0.23 | 0.20 | 0.21 | 0.00 | -0.01 | 0.00 | 0.554 | 0.193 | 48.04 | 9.6 |

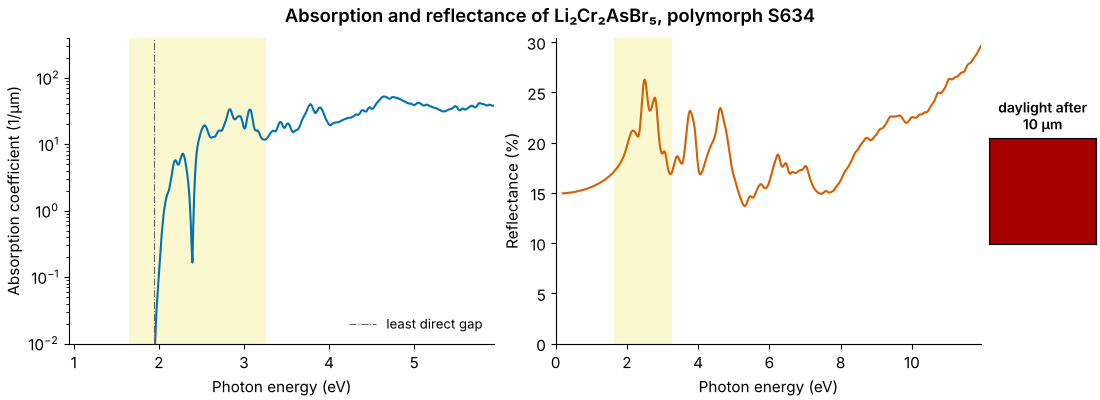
The absorption coefficient of the mean permittivity (left), and the reflectance face on as a mean over polarisations, smoothed by 0.05 eV (middle), moved up by 0.57 eV to HSE06's gap. Yellow marks the visible range. The square is the colour of daylight after 10 µm of the crystal, with no loss to reflection.

Daylight that has passed 10 µm of the crystal has the CIELAB coordinates L* 30, a* 72, b* 51, which is dark red. With no shift it has L* 1, a* 6, b* 1, which is black. Daylight and the eye are the CIE's standards, D65 and the observer of 1931.

These are the most prominent peaks of the mean ε₂ between bands below 12 eV, after smoothing by 0.1 eV. The shares are those of the transitions within 0.25 eV of each, by the shells on which they start and end.

| Energy (eV) | ε₂ | Largest shares |
| --- | --- | --- |
| 2.84 | 4.17 | Cr d → Cr d 34%, Br p → Cr d 18% and As p → Cr d 15% |
| 3.80 | 3.65 | As p → Cr d 28%, Cr d → Cr d 26% and Br p → Cr d 17% |
| 4.66 | 4.42 | As p → Cr d 31%, Br p → Cr d 24% and Cr d → Cr d 20% |
| 6.28 | 3.40 | Br p → Cr d 48%, Cr d → Cr d 9% and As p → Cr d 8% |
| 9.42 | 4.48 | Br p → Br d 14%, Br p → Cr d 12% and Br p → Br p 11% |

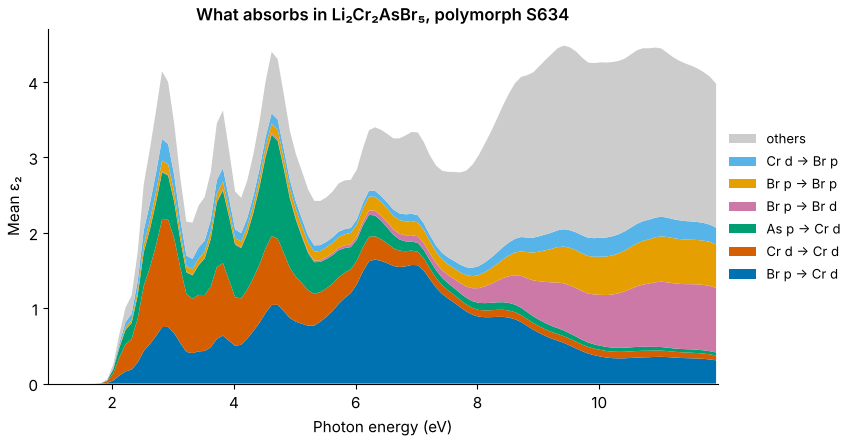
The mean ε₂, moved up by 0.57 eV to HSE06's gap, smoothed by 0.1 eV and split by the shells on which its transitions start and end. The shares are those at the coarser mesh's points, by the states' weights in the atoms' spheres.

#### Energy loss and films

A fast electron loses energy in proportion to −Im(1/ε), which peaks at a plasmon, where ε₁ passes through zero. A peak at which ε₁ stays far from zero comes from transitions between bands, and the main plasmon can lie above the range shown. Local fields, which are left out, move such peaks, and transitions above 30 eV count here only by their static part.

A free-standing film of thickness d passes the share |(1 − r²) e^(iδ) / (1 − r² e^(2iδ))|² of the light, with r = (√ε − 1)/(√ε + 1) and δ = 2π √ε d/λ. The table gives it in %, for the mean permittivity.

| Wavelength (nm) | 50 nm | 200 nm | 1000 nm |
| --- | --- | --- | --- |
| 193 | 5.0 | 0.0 | 0.0 |
| 248 | 12.4 | 0.0 | 0.0 |
| 355 | 26.5 | 1.5 | 0.0 |
| 405 | 12.9 | 0.1 | 0.0 |
| 486 | 21.7 | 1.5 | 0.0 |
| 589 | 40.4 | 49.4 | 10.3 |
| 656 | 50.9 | 47.6 | 52.7 |
| 1064 | 73.5 | 88.2 | 57.1 |
| 1550 | 85.4 | 55.9 | 98.1 |
| 2500 | 93.8 | 59.1 | 80.0 |

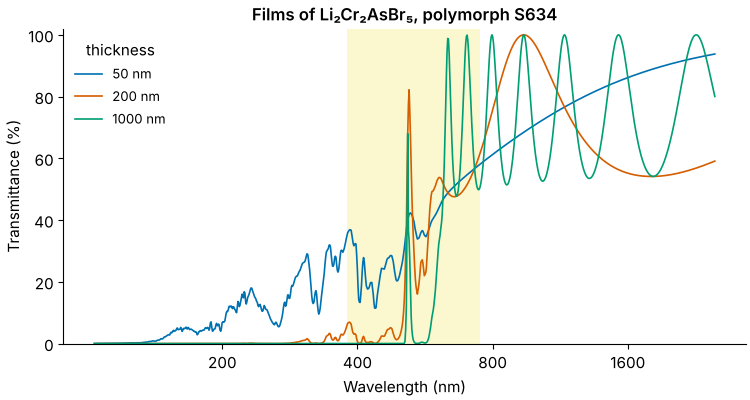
The transmittance of free-standing films of fine grains, with their interference fringes, moved up by 0.57 eV to HSE06's gap. Yellow marks the visible range.

#### Refractive index

Under the gap the principal indices are the roots of the tensor's eigenvalues, and the birefringence is the greatest less the least. The lattice's part, which lowers the index in the infrared, is left out.

| Wavelength (nm) | Least | Middle | Greatest | Mean | Birefringence |
| --- | --- | --- | --- | --- | --- |
| 1064 | 2.232 | 2.316 | 2.420 | 2.323 | 0.189 |
| 1550 | 2.202 | 2.281 | 2.377 | 2.287 | 0.175 |
| 2500 | 2.188 | 2.264 | 2.356 | 2.269 | 0.168 |
| 5000 | 2.182 | 2.256 | 2.347 | 2.261 | 0.165 |

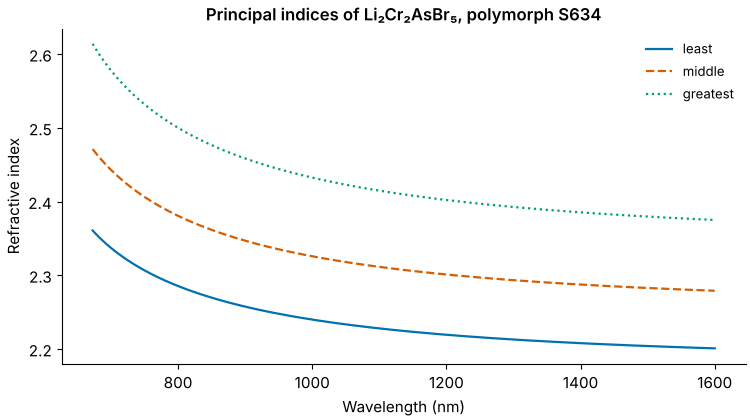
The three principal refractive indices where the crystal doesn't absorb by direct transitions, moved up by 0.57 eV to HSE06's gap. The lattice's part is left out.

Up to 1.46 eV the mean permittivity fits Sellmeier's form n² = 3.4636 + 1.6438 λ²/(λ² − 0.17163), with λ in µm, and misses by 2.7e-04 as a root mean square. From it come the group index, n − λ dn/dλ, and the dispersion of the group velocity, λ³/(2πc²) d²n/dλ². The lattice's part, which turns the dispersion negative in the infrared, is left out.

| Wavelength (nm) | Index | Group index | Dispersion (fs²/mm) |
| --- | --- | --- | --- |
| 1064 | 2.324 | 2.473 | 1025 |
| 1550 | 2.288 | 2.347 | 536 |
| 2500 | 2.270 | 2.291 | 289 |

#### As a solar absorber

A film of thickness d with a mirror behind it absorbs the share 1 − exp(−2αd) of each energy in the standard spectrum AM1.5G (ASTM G173, 1000 W/m²), which gives its short-circuit current J. Its dark current is taken as the emission of a perfect absorber with its gap of 1.6966 eV, without spin–orbit coupling, at 300 K: J₀ = 2πq (kT)³ (x² + 2x + 2) exp(−x)/(h³c²) = 3.83e-23 mA/cm², with q the electron's charge and x the gap over kT. So a weak edge lowers the current, and isn't allowed to raise the open-circuit voltage, V = kT ln(J/J₀ + 1)/q. The efficiency is the greatest power on the diode's curve, J × V × the fill factor, over the sunlight's. All the sunlight above the gap would give 22.6 mA/cm² and 29.0%, which is Shockley and Queisser's limit. Defects, reflection and transport are left out.

| Thickness (nm) | J (mA/cm²) | Share of the light above the gap (%) | V (V) | Fill factor | Efficiency (%) |
| --- | --- | --- | --- | --- | --- |
| 50 | 7.61 | 34 | 1.387 | 0.909 | 9.6 |
| 100 | 9.81 | 43 | 1.393 | 0.909 | 12.4 |
| 200 | 11.47 | 51 | 1.397 | 0.909 | 14.6 |
| 500 | 12.97 | 57 | 1.401 | 0.909 | 16.5 |
| 1000 | 13.72 | 61 | 1.402 | 0.909 | 17.5 |
| 2000 | 14.26 | 63 | 1.403 | 0.909 | 18.2 |
| 5000 | 14.81 | 66 | 1.404 | 0.909 | 18.9 |

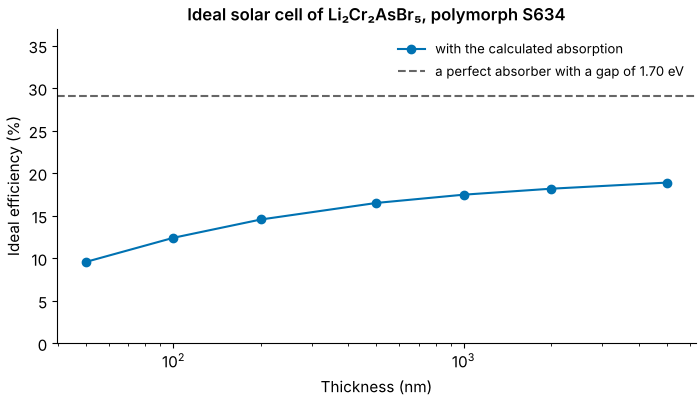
An ideal solar cell's efficiency against the film's thickness, with two passes of the light and a perfect absorber's dark current.

#### Error bars

Each value was found again from the coarser mesh's spectrum, and with the gap raised by its own error bar. Its error bar is the root of the sum of the two changes' squares. That covers the sampling of the Brillouin zone alone. The last column has each value with r²SCAN+rVV10+U's own gap, and so shows how much it hangs on the functional. Neither covers excitons, local fields or the lattice's motion.

|  | Finer mesh | Coarser mesh | Gap raised by its error bar | ± | With no shift |
| --- | --- | --- | --- | --- | --- |
| Mean electronic permittivity after the shift | 5.107 | 5.126 | 5.094 | 0.023 | 5.611 |
| Least principal permittivity | 4.750 | 4.789 | 4.739 | 0.041 | 5.170 |
| Greatest principal permittivity | 5.493 | 5.497 | 5.478 | 0.015 | 6.092 |
| Mean index at 1064 nm | 2.3227 | 2.3278 | 2.3189 | 0.0064 | 2.4948 |
| Birefringence at 1064 nm without local fields | 0.1887 | 0.1788 | 0.1876 | 0.0100 | 0.2458 |
| Energy at which absorption first reaches 1 per µm (eV) | 2.061 | 2.052 | 2.078 | 0.019 | 1.510 |
| Absorption 0.5 eV above the least direct gap (1/µm) | 7.23 | 7.84 | 7.44 | 0.65 | 5.60 |
| Absorption 1 eV above the least direct gap (1/µm) | 26.66 | 22.84 | 27.00 | 3.83 | 21.31 |
| Ideal solar efficiency of a 500 nm film (%) | 16.51 | 17.24 | 16.25 | 0.77 | 20.90 |
| Ideal solar efficiency of a 2 µm film (%) | 18.18 | 18.60 | 17.89 | 0.51 | 22.94 |
| Solar limit of a perfect absorber with the same gap (%) | 29.04 | 29.04 | 28.78 | 0.26 | 33.43 |
| Reflectance at 589 nm (%) | 20.90 | 20.90 | 20.72 | 0.18 | 23.65 |

The error bar of HSE06's gaps is the 0.0167 eV between its two meshes, and covers the mesh alone.

#### Limits

The least gap is 0.25 eV under the least direct one, and absorption between the two, which needs a phonon, a turned spin or both, is left out.

The shift rests on HSE06. Another hybrid can give another gap, which the error bars don't cover.

Local fields differ between the axes, so they can change the birefringence by far more than its error bar here. A self-consistent response to a field includes them, and this spectrum doesn't.

Transitions within an open shell (d–d or f–f), which are weak but can set a crystal's colour, aren't described by independent electrons. Nor are the multiplets and the pull of a hole left in such a shell, so an edge that starts on one is rough.



Further known sources of error: the limited number of empty bands.

## Carrier masses and polarons of Li2Cr2AsBr5 (S634)

The bands are VASP's, in r²SCAN, with a Hubbard U where the polymorph has one.

The values are those of state S634, which stands for the polymorph.

### The bands

The cell, in Å, is the one relaxed in r²SCAN+rVV10, with 20 atoms. Tensors below are in its Cartesian frame, directions in square brackets are the nearest short multiples of its vectors, within 8°, and k-points are fractions of its reciprocal vectors.

```
    6.3409    -0.0091     0.0149
    0.0511     7.9922    -0.0207
    3.1086     2.3489     9.2405
```

The density was found in r²SCAN+U without spin–orbit coupling, in VASP, with plane waves to 500 eV on a 4×4×3 mesh. rVV10, which serves the forces, is left out. U − J is 2.1 eV on Cr d, as fixed by matching HSE06's moment in this compound. The moments were started parallel, which needn't be the lowest order, and the cell ended with 12.0 μB. That state is kept at every temperature. That parts the two spins' edges by 243 meV for holes and over 1.2 eV for electrons. Once heat disorders the moments both spins would count alike, which can double a band's effective density of states and add up to (k/e) ln 2 to the size of its Seebeck coefficient.

VASP printed these iterations, with the energy, its change and the residuals:

```
       N       E                     dE             d eps       ncg     rms          rms(c)
DAV:   1     0.330159037569E+04    0.33016E+04   -0.62684E+04 17536   0.361E+03
DAV:   2     0.582886801833E+03   -0.27187E+04   -0.25357E+04 16974   0.150E+03
DAV:   3    -0.172815286068E+03   -0.75570E+03   -0.70971E+03 20448   0.560E+02
DAV:   4    -0.301491110359E+03   -0.12868E+03   -0.12381E+03 20848   0.274E+02
DAV:   5    -0.315616120509E+03   -0.14125E+02   -0.13618E+02 22440   0.943E+01
DAV:   6    -0.317056443515E+03   -0.14403E+01   -0.13713E+01 20856   0.224E+01    0.378E+01
DAV:   7    -0.260168863673E+03    0.56888E+02   -0.68625E+01 19760   0.116E+02    0.175E+01
DAV:   8    -0.263102820689E+03   -0.29340E+01   -0.20885E+01 21240   0.360E+01    0.146E+01
DAV:   9    -0.263672663212E+03   -0.56984E+00   -0.22055E+00 19872   0.209E+01    0.101E+01
DAV:  10    -0.263570576967E+03    0.10209E+00   -0.24863E+00 20208   0.135E+01    0.373E+00
DAV:  11    -0.263939772113E+03   -0.36920E+00   -0.62850E-01 20952   0.600E+00    0.211E+00
DAV:  12    -0.263942034273E+03   -0.22622E-02   -0.80342E-02 20664   0.534E+00    0.104E+00
DAV:  13    -0.263939502174E+03    0.25321E-02   -0.52960E-02 21952   0.278E+00    0.396E-01
DAV:  14    -0.263938541574E+03    0.96060E-03   -0.10086E-02 20144   0.113E+00    0.157E-01
DAV:  15    -0.263938912250E+03   -0.37068E-03   -0.28598E-03 19424   0.342E-01    0.864E-02
DAV:  16    -0.263938922911E+03   -0.10661E-04   -0.29349E-04 13648   0.197E-01    0.509E-02
DAV:  17    -0.263939000904E+03   -0.77993E-04   -0.35200E-04 13928   0.138E-01    0.257E-02
DAV:  18    -0.263939015759E+03   -0.14855E-04   -0.82551E-05 10192   0.125E-01    0.143E-02
DAV:  19    -0.263939030633E+03   -0.14874E-04   -0.32253E-05  9120   0.859E-02    0.791E-03
DAV:  20    -0.263939040017E+03   -0.93842E-05   -0.21605E-05  8552   0.900E-02    0.488E-03
DAV:  21    -0.263939043649E+03   -0.36316E-05   -0.16500E-05  8280   0.654E-02
   1 F= -.26393904E+03 E0= -.26393904E+03  d E =-.942073E-24  mag=    12.0000
```

Transport needs the bands' slopes within a few kT of each edge, which a uniform mesh smooths over where a valley is narrow. So the levels were found on an 8×6×6 mesh, and its spacing was then halved, up to three times, wherever a band bends sharply near an edge. That gave 346 distinct k-points, 148 of them on the uniform mesh. 10 valence and 7 conduction levels come within 1.2 eV of the edges, and BoltzTraP2 fitted each by a Fourier series that reaches 102 Å in real space.

These are the levels in eV that VASP returned at the 160 k-points that come nearest to either edge, with the nearest first. V1 is the highest valence level and C1 the lowest conduction level.

| k | V3 | V2 | V1 | C1 | C2 | C3 |
| --- | --- | --- | --- | --- | --- | --- |
| (0, 0, 0) | 1.6078 | 1.7091 | 1.9544 | 3.0829 | 3.2558 | 3.6084 |
| (0.062, 0.083, 0.167) | 1.5867 | 1.7097 | 1.9026 | 3.0838 | 3.2669 | 3.5970 |
| (0, 0.083, 0) | 1.6071 | 1.6913 | 1.9523 | 3.0852 | 3.2615 | 3.6099 |
| (0.062, 0.167, 0.167) | 1.5949 | 1.6879 | 1.9010 | 3.0859 | 3.2789 | 3.5930 |
| (0, 0.083, 0.083) | 1.6022 | 1.7023 | 1.9495 | 3.0860 | 3.2632 | 3.6037 |
| (0, 0, 0.083) | 1.5941 | 1.7062 | 1.9512 | 3.0882 | 3.2562 | 3.6065 |
| (0.062, 0, 0.083) | 1.6032 | 1.7098 | 1.9116 | 3.0866 | 3.2588 | 3.6061 |
| (0.062, 0, 0.167) | 1.5734 | 1.7062 | 1.9011 | 3.0870 | 3.2630 | 3.6014 |
| (0.062, 0.083, 0.083) | 1.6071 | 1.7012 | 1.9131 | 3.0876 | 3.2618 | 3.6059 |
| (0, 0.083, −0.083) | 1.5823 | 1.6815 | 1.9487 | 3.0948 | 3.2606 | 3.6098 |
| (0, 0.167, 0.083) | 1.6074 | 1.6683 | 1.9441 | 3.0888 | 3.2797 | 3.6047 |
| (0.062, 0.167, 0.25) | 1.5692 | 1.7012 | 1.8905 | 3.0895 | 3.2818 | 3.5825 |
| (0.062, −0.083, 0.083) | 1.5961 | 1.6875 | 1.9081 | 3.0899 | 3.2659 | 3.6076 |
| (0, 0.167, 0) | 1.6012 | 1.6489 | 1.9466 | 3.0918 | 3.2772 | 3.6144 |
| (0.062, 0.083, 0.25) | 1.5508 | 1.7084 | 1.8926 | 3.0912 | 3.2700 | 3.5938 |
| (0.125, 0.167, 0.333) | 1.5605 | 1.7041 | 1.7912 | 3.0920 | 3.2784 | 3.5890 |
| (0.062, 0.25, 0.167) | 1.5975 | 1.6473 | 1.8960 | 3.0926 | 3.2966 | 3.5927 |
| (0.062, 0.25, 0.25) | 1.5797 | 1.6776 | 1.8851 | 3.0929 | 3.2987 | 3.5738 |
| (0.062, 0.167, 0.083) | 1.6078 | 1.6640 | 1.9111 | 3.0933 | 3.2741 | 3.6088 |
| (0, 0, 0.167) | 1.5564 | 1.6996 | 1.9434 | 3.1033 | 3.2574 | 3.6021 |
| (0, 0.167, −0.083) | 1.5611 | 1.6473 | 1.9428 | 3.1046 | 3.2754 | 3.6118 |
| (0.062, −0.083, 0.167) | 1.5555 | 1.6822 | 1.8979 | 3.0947 | 3.2684 | 3.6015 |
| (0.062, −0.083, 0) | 1.6113 | 1.6956 | 1.9157 | 3.0954 | 3.2633 | 3.6103 |
| (0, 0.083, 0.167) | 1.5747 | 1.7061 | 1.9417 | 3.0967 | 3.2653 | 3.5960 |
| (0, 0.167, 0.167) | 1.5880 | 1.6897 | 1.9362 | 3.0956 | 3.2822 | 3.5902 |
| (0, 0.25, 0.083) | 1.6076 | 1.6175 | 1.9363 | 3.0961 | 3.3022 | 3.6111 |
| (0, 0.083, −0.167) | 1.5357 | 1.6759 | 1.9409 | 3.1136 | 3.2609 | 3.6032 |
| (0.062, 0, 0) | 1.6089 | 1.7076 | 1.9190 | 3.0966 | 3.2541 | 3.6113 |
| (0.062, −0.167, 0.083) | 1.5802 | 1.6505 | 1.9037 | 3.0971 | 3.2814 | 3.6088 |
| (0.125, 0, 0.167) | 1.5941 | 1.7108 | 1.7976 | 3.0978 | 3.2668 | 3.6081 |
| (0.062, 0, 0.25) | 1.5270 | 1.6992 | 1.8918 | 3.0984 | 3.2654 | 3.6004 |
| (0, 0.25, 0) | 1.5688 | 1.6204 | 1.9388 | 3.1017 | 3.2994 | 3.6214 |
| (0.062, −0.167, 0) | 1.6111 | 1.6555 | 1.9108 | 3.0985 | 3.2807 | 3.6132 |
| (0, 0.25, 0.167) | 1.5944 | 1.6549 | 1.9282 | 3.0995 | 3.3048 | 3.5900 |
| (0.062, 0.333, 0.25) | 1.5838 | 1.6417 | 1.8779 | 3.1003 | 3.3185 | 3.5688 |
| (0.125, 0.333, 0.333) | 1.5756 | 1.6677 | 1.7860 | 3.1006 | 3.2973 | 3.5478 |
| (0.125, 0.167, 0.167) | 1.6025 | 1.6864 | 1.8091 | 3.1020 | 3.2718 | 3.6009 |
| (0.062, 0.083, 0) | 1.6042 | 1.6871 | 1.9196 | 3.1020 | 3.2562 | 3.6155 |
| (0, 0.25, −0.083) | 1.5274 | 1.6249 | 1.9350 | 3.1157 | 3.2973 | 3.6131 |
| (0, 0.167, −0.167) | 1.5151 | 1.6479 | 1.9347 | 3.1248 | 3.2750 | 3.5987 |
| (0.125, 0, 0.333) | 1.5173 | 1.6955 | 1.7825 | 3.1026 | 3.2708 | 3.6152 |
| (0.062, 0.25, 0.083) | 1.5967 | 1.6202 | 1.9058 | 3.1027 | 3.2932 | 3.6140 |
| (0.062, 0.333, 0.167) | 1.5892 | 1.6061 | 1.8892 | 3.1028 | 3.3177 | 3.5933 |
| (0, 0, 0.25) | 1.5062 | 1.6921 | 1.9344 | 3.1253 | 3.2590 | 3.5984 |
| (0.062, 0.25, 0.333) | 1.5600 | 1.6909 | 1.8762 | 3.1029 | 3.2990 | 3.5619 |
| (0.062, 0.167, 0.333) | 1.5391 | 1.6996 | 1.8825 | 3.1031 | 3.2824 | 3.5790 |
| (0, 0.083, 0.25) | 1.5335 | 1.7019 | 1.9323 | 3.1151 | 3.2671 | 3.5914 |
| (0.062, −0.167, 0.167) | 1.5331 | 1.6519 | 1.8937 | 3.1051 | 3.2822 | 3.5966 |
| (0, 0.083, −0.25) | 1.4859 | 1.6721 | 1.9319 | 3.1374 | 3.2621 | 3.5953 |
| (0.062, −0.25, 0) | 1.5900 | 1.6199 | 1.9051 | 3.1057 | 3.3025 | 3.6195 |
| (0, 0.333, 0) | 1.5207 | 1.6131 | 1.9311 | 3.1130 | 3.3242 | 3.6291 |
| (0, 0.333, 0.083) | 1.5601 | 1.6091 | 1.9283 | 3.1063 | 3.3268 | 3.6199 |
| (0.062, 0.333, 0.333) | 1.5710 | 1.6716 | 1.8685 | 3.1068 | 3.3182 | 3.5500 |
| (0.062, −0.25, 0.083) | 1.5463 | 1.6255 | 1.8985 | 3.1071 | 3.3020 | 3.6101 |
| (0, 0.333, 0.167) | 1.5904 | 1.6156 | 1.9198 | 3.1072 | 3.3292 | 3.5944 |
| (0.062, −0.167, −0.083) | 1.6075 | 1.6755 | 1.9117 | 3.1079 | 3.2809 | 3.6069 |
| (0.062, 0.083, 0.333) | 1.5089 | 1.6994 | 1.8857 | 3.1087 | 3.2704 | 3.5960 |
| (0.062, −0.083, −0.083) | 1.6002 | 1.7012 | 1.9169 | 3.1088 | 3.2617 | 3.6078 |
| (0.062, −0.083, 0.25) | 1.5043 | 1.6781 | 1.8889 | 3.1094 | 3.2696 | 3.5971 |
| (0.125, −0.167, 0.167) | 1.5619 | 1.6585 | 1.7948 | 3.1099 | 3.2864 | 3.6032 |
| (0, 0.167, 0.25) | 1.5585 | 1.6979 | 1.9262 | 3.1100 | 3.2839 | 3.5793 |
| (0, 0.333, −0.083) | 1.4962 | 1.6139 | 1.9272 | 3.1251 | 3.3222 | 3.6147 |
| (0.062, 0.417, 0.25) | 1.5847 | 1.6011 | 1.8715 | 3.1102 | 3.3375 | 3.5628 |
| (0, 0.25, 0.25) | 1.5748 | 1.6802 | 1.9176 | 3.1104 | 3.3062 | 3.5701 |
| (0, 0, 0.333) | 1.4655 | 1.6854 | 1.9266 | 3.1495 | 3.2606 | 3.5983 |
| (0.062, 0.167, 0) | 1.5916 | 1.6490 | 1.9167 | 3.1107 | 3.2692 | 3.6213 |
| (0, 0.25, −0.167) | 1.4984 | 1.6259 | 1.9265 | 3.1341 | 3.2965 | 3.5925 |
| (0, 0.417, 0) | 1.4868 | 1.6093 | 1.9255 | 3.1225 | 3.3458 | 3.6325 |
| (0.062, −0.25, −0.083) | 1.6099 | 1.6318 | 1.9052 | 3.1118 | 3.3036 | 3.6111 |
| (0, 0.167, −0.25) | 1.4788 | 1.6482 | 1.9254 | 3.1469 | 3.2759 | 3.5845 |
| (0, 0.083, −0.333) | 1.4477 | 1.6701 | 1.9242 | 3.1597 | 3.2640 | 3.5920 |
| (0, 0.083, 0.333) | 1.4893 | 1.6932 | 1.9241 | 3.1375 | 3.2681 | 3.5918 |
| (0.062, 0.417, 0.333) | 1.5768 | 1.6418 | 1.8618 | 3.1137 | 3.3367 | 3.5410 |
| (0, 0.5, 0) | 1.4750 | 1.6080 | 1.9234 | 3.1263 | 3.3550 | 3.6301 |
| (0.062, 0.333, 0.083) | 1.5505 | 1.6097 | 1.8990 | 3.1140 | 3.3157 | 3.6165 |
| (0.062, 0.417, 0.167) | 1.5488 | 1.5992 | 1.8831 | 3.1141 | 3.3377 | 3.5889 |
| (0.062, 0, −0.083) | 1.5897 | 1.7001 | 1.9198 | 3.1147 | 3.2510 | 3.6130 |
| (0, 0.333, 0.25) | 1.5823 | 1.6513 | 1.9088 | 3.1149 | 3.3305 | 3.5672 |
| (0, 0.417, 0.083) | 1.5153 | 1.6069 | 1.9223 | 3.1176 | 3.3477 | 3.6236 |
| (0, 0.417, −0.083) | 1.4815 | 1.6082 | 1.9217 | 3.1295 | 3.3446 | 3.6153 |
| (0.062, −0.333, 0) | 1.5391 | 1.6142 | 1.8995 | 3.1157 | 3.3249 | 3.6246 |
| (0, 0, 0.417) | 1.4596 | 1.6807 | 1.9215 | 3.1687 | 3.2617 | 3.6012 |
| (0.062, −0.25, 0.167) | 1.5099 | 1.6281 | 1.8885 | 3.1162 | 3.3019 | 3.5899 |
| (0, 0.417, 0.167) | 1.5586 | 1.6019 | 1.9134 | 3.1173 | 3.3495 | 3.5964 |
| (0, 0.5, 0.083) | 1.4880 | 1.6061 | 1.9199 | 3.1265 | 3.3553 | 3.6180 |
| (0, 0, 0.5) | 1.4575 | 1.6789 | 1.9198 | 3.1761 | 3.2621 | 3.6029 |
| (0.062, 0.083, −0.083) | 1.5749 | 1.6761 | 1.9195 | 3.1242 | 3.2525 | 3.6182 |
| (0.062, −0.333, 0.083) | 1.5085 | 1.6145 | 1.8935 | 3.1180 | 3.3241 | 3.6117 |
| (0, 0.083, −0.417) | 1.4398 | 1.6710 | 1.9190 | 3.1729 | 3.2660 | 3.5937 |
| (0, 0.083, 0.417) | 1.4528 | 1.6834 | 1.9188 | 3.1585 | 3.2684 | 3.5948 |
| (0, 0.333, −0.167) | 1.4919 | 1.6117 | 1.9184 | 3.1385 | 3.3213 | 3.5883 |
| (0.062, 0, 0.333) | 1.4781 | 1.6908 | 1.8857 | 3.1191 | 3.2653 | 3.6038 |
| (0.062, −0.333, −0.083) | 1.5780 | 1.6129 | 1.8989 | 3.1194 | 3.3262 | 3.6137 |
| (0.062, 0.25, 0.417) | 1.5429 | 1.6850 | 1.8713 | 3.1197 | 3.2979 | 3.5553 |
| (0, 0.167, 0.333) | 1.5253 | 1.6933 | 1.9173 | 3.1289 | 3.2843 | 3.5756 |
| (0, 0.167, −0.333) | 1.4592 | 1.6503 | 1.9173 | 3.1637 | 3.2778 | 3.5770 |
| (0.125, 0.5, 0.333) | 1.5695 | 1.6076 | 1.7755 | 3.1201 | 3.3231 | 3.5119 |
| (0.062, 0.333, 0.417) | 1.5612 | 1.6808 | 1.8630 | 3.1201 | 3.3173 | 3.5374 |
| (0, 0.083, 0.5) | 1.4403 | 1.6755 | 1.9171 | 3.1721 | 3.2677 | 3.5959 |
| (0.125, 0.333, 0.5) | 1.5629 | 1.6751 | 1.7822 | 3.1202 | 3.3007 | 3.5189 |
| (0, 0.25, −0.25) | 1.4860 | 1.6263 | 1.9166 | 3.1510 | 3.2969 | 3.5723 |
| (0.062, 0.5, 0.25) | 1.5569 | 1.5916 | 1.8681 | 3.1208 | 3.3475 | 3.5560 |
| (0.125, 0.333, 0.167) | 1.5833 | 1.6107 | 1.8048 | 3.1211 | 3.2987 | 3.5837 |
| (0.062, −0.167, 0.25) | 1.4899 | 1.6528 | 1.8844 | 3.1212 | 3.2825 | 3.5855 |
| (0.062, 0.25, 0) | 1.5573 | 1.6242 | 1.9107 | 3.1214 | 3.2897 | 3.6264 |
| (0.062, 0.167, −0.083) | 1.5522 | 1.6464 | 1.9155 | 3.1347 | 3.2662 | 3.6208 |
| (0.062, −0.167, −0.167) | 1.5862 | 1.6896 | 1.9059 | 3.1220 | 3.2822 | 3.5947 |
| (0, 0.417, 0.25) | 1.5848 | 1.6153 | 1.9021 | 3.1222 | 3.3506 | 3.5665 |
| (0.062, 0.5, 0.333) | 1.5785 | 1.6083 | 1.8583 | 3.1224 | 3.3467 | 3.5348 |
| (0.062, −0.25, −0.167) | 1.5949 | 1.6634 | 1.8988 | 3.1228 | 3.3053 | 3.5914 |
| (0.062, 0, −0.167) | 1.5509 | 1.6912 | 1.9142 | 3.1370 | 3.2510 | 3.6092 |
| (0.062, 0.417, 0.417) | 1.5695 | 1.6686 | 1.8560 | 3.1233 | 3.3363 | 3.5251 |
| (0.062, 0.5, 0.167) | 1.5143 | 1.5996 | 1.8797 | 3.1236 | 3.3480 | 3.5825 |
| (0.062, 0.167, 0.417) | 1.5109 | 1.6867 | 1.8784 | 3.1238 | 3.2810 | 3.5780 |
| (0.062, 0.083, −0.167) | 1.5309 | 1.6694 | 1.9134 | 3.1493 | 3.2523 | 3.6109 |
| (0.062, 0.417, 0.083) | 1.5092 | 1.6065 | 1.8931 | 3.1240 | 3.3368 | 3.6103 |
| (0, 0.417, −0.167) | 1.5000 | 1.6037 | 1.9126 | 3.1361 | 3.3441 | 3.5880 |
| (0.062, −0.333, 0.167) | 1.4949 | 1.6129 | 1.8833 | 3.1249 | 3.3238 | 3.5851 |
| (0.125, −0.167, 0) | 1.6167 | 1.6672 | 1.8198 | 3.1250 | 3.2814 | 3.6210 |
| (0.125, −0.167, 0.333) | 1.4846 | 1.6588 | 1.7792 | 3.1254 | 3.2859 | 3.5914 |
| (0, 0.167, −0.417) | 1.4571 | 1.6563 | 1.9118 | 3.1694 | 3.2800 | 3.5763 |
| (0, 0.25, 0.333) | 1.5536 | 1.6873 | 1.9081 | 3.1255 | 3.3060 | 3.5587 |
| (0, 0.167, 0.417) | 1.4943 | 1.6811 | 1.9116 | 3.1481 | 3.2836 | 3.5768 |
| (0.062, −0.083, −0.167) | 1.5705 | 1.6998 | 1.9115 | 3.1268 | 3.2624 | 3.6020 |
| (0.125, 0.167, 0.5) | 1.5178 | 1.6720 | 1.7897 | 3.1260 | 3.2756 | 3.5774 |
| (0.125, 0.5, 0.5) | 1.5700 | 1.6623 | 1.7721 | 3.1262 | 3.3260 | 3.4823 |
| (0, 0.5, 0.167) | 1.5234 | 1.6006 | 1.9108 | 3.1279 | 3.3560 | 3.5921 |
| (0.062, −0.417, 0.083) | 1.4863 | 1.6087 | 1.8903 | 3.1265 | 3.3422 | 3.6097 |
| (0, 0.333, 0.333) | 1.5696 | 1.6744 | 1.8987 | 3.1266 | 3.3301 | 3.5479 |
| (0.062, −0.417, 0) | 1.4998 | 1.6110 | 1.8958 | 3.1266 | 3.3426 | 3.6175 |
| (0.25, 0.167, 0.5) | 1.5760 | 1.5793 | 1.6822 | 3.1267 | 3.2761 | 3.6066 |
| (0, 0.167, 0.5) | 1.4701 | 1.6672 | 1.9098 | 3.1631 | 3.2821 | 3.5777 |
| (0.062, −0.333, −0.167) | 1.5941 | 1.6303 | 1.8918 | 3.1276 | 3.3278 | 3.5880 |
| (0.062, −0.417, 0.167) | 1.4956 | 1.6040 | 1.8799 | 3.1279 | 3.3419 | 3.5824 |
| (0.062, 0.167, −0.167) | 1.5134 | 1.6447 | 1.9088 | 3.1589 | 3.2662 | 3.6063 |
| (0.062, 0.25, −0.083) | 1.5224 | 1.6262 | 1.9088 | 3.1439 | 3.2876 | 3.6196 |
| (0.062, 0.5, 0.417) | 1.5723 | 1.6469 | 1.8525 | 3.1287 | 3.3470 | 3.5193 |
| (0.062, 0.5, 0.083) | 1.4865 | 1.6060 | 1.8900 | 3.1290 | 3.3478 | 3.6039 |
| (0.25, 0.333, 0.5) | 1.5738 | 1.5794 | 1.6809 | 3.1293 | 3.2690 | 3.5120 |
| (0, 0.25, −0.333) | 1.4885 | 1.6300 | 1.9079 | 3.1609 | 3.2983 | 3.5602 |
| (0, 0.333, −0.25) | 1.5058 | 1.6092 | 1.9078 | 3.1487 | 3.3213 | 3.5638 |
| (0.062, −0.417, 0.25) | 1.5227 | 1.5990 | 1.8685 | 3.1296 | 3.3413 | 3.5554 |
| (0.062, −0.417, −0.083) | 1.5332 | 1.6104 | 1.8944 | 3.1296 | 3.3436 | 3.6030 |
| (0.125, −0.333, 0.167) | 1.5113 | 1.6173 | 1.7947 | 3.1299 | 3.3181 | 3.5791 |
| (0.062, −0.25, 0.25) | 1.4878 | 1.6297 | 1.8785 | 3.1300 | 3.3018 | 3.5718 |
| (0, 0.417, 0.333) | 1.5774 | 1.6521 | 1.8917 | 3.1306 | 3.3505 | 3.5431 |
| (0.125, 0, 0) | 1.6104 | 1.7033 | 1.8244 | 3.1307 | 3.2528 | 3.6212 |
| (0.062, 0.333, 0) | 1.5155 | 1.6147 | 1.9037 | 3.1311 | 3.3134 | 3.6253 |
| (0.062, −0.083, 0.333) | 1.4600 | 1.6747 | 1.8830 | 3.1312 | 3.2692 | 3.5978 |
| (0, 0.5, 0.25) | 1.5720 | 1.5920 | 1.8994 | 3.1314 | 3.3567 | 3.5640 |
| (0.062, 0, −0.25) | 1.5040 | 1.6838 | 1.9053 | 3.1585 | 3.2540 | 3.6023 |
| (0.062, −0.417, 0.333) | 1.5528 | 1.6022 | 1.8591 | 3.1320 | 3.3408 | 3.5370 |
| (0.062, 0.083, 0.417) | 1.4717 | 1.6871 | 1.8826 | 3.1327 | 3.2688 | 3.5984 |
| (0.062, 0.083, −0.25) | 1.4879 | 1.6654 | 1.9043 | 3.1703 | 3.2554 | 3.5990 |
| (0.062, −0.333, 0.25) | 1.4989 | 1.6116 | 1.8725 | 3.1333 | 3.3233 | 3.5611 |
| (0.125, −0.333, 0.333) | 1.5097 | 1.6203 | 1.7752 | 3.1347 | 3.3163 | 3.5406 |
| (0.062, 0.5, 0) | 1.4818 | 1.6093 | 1.8951 | 3.1348 | 3.3474 | 3.6057 |
| (0.062, −0.25, −0.25) | 1.5752 | 1.6801 | 1.8887 | 3.1348 | 3.3069 | 3.5717 |
| (0.062, −0.083, −0.25) | 1.5297 | 1.6935 | 1.9024 | 3.1456 | 3.2649 | 3.5960 |
| (0.062, −0.417, −0.167) | 1.5741 | 1.6094 | 1.8867 | 3.1353 | 3.3450 | 3.5764 |

BoltzTraP2 returned 1.9544 eV for the valence band's top and 3.0829 eV for the conduction band's bottom. Their difference is a gap of 1.129 eV, against 1.116 eV in the run that relaxed the cell, which had rVV10 and other settings, and no Hubbard term. The gap is left as it is, with no hybrid's correction.

A series can swing between its points, so 28 further k-points beside the edges were calculated and kept out of the fit:

| k | V1 calculated | V1 fitted | C1 calculated | C1 fitted |
| --- | --- | --- | --- | --- |
| (0.009, −0.005, 0.007) | 1.9535 | 1.9536 | 3.0830 | 3.0830 |
| (0.006, 0.026, −0.019) | 1.9538 | 1.9538 | 3.0843 | 3.0844 |
| (−0.024, 0.016, 0.047) | 1.9488 | 1.9487 | 3.0893 | 3.0893 |
| (−0.044, 0.068, −0.038) | 1.9319 | 1.9319 | 3.0872 | 3.0872 |
| (0.009, −0.005, 0.174) | 1.9409 | 1.9409 | 3.1016 | 3.1016 |
| (0.006, 0.026, 0.148) | 1.9444 | 1.9444 | 3.0944 | 3.0944 |
| (−0.024, 0.016, 0.214) | 1.9354 | 1.9354 | 3.1259 | 3.1259 |
| (−0.044, 0.068, 0.129) | 1.9314 | 1.9314 | 3.1099 | 3.1099 |
| (0.009, 0.162, 0.007) | 1.9467 | 1.9467 | 3.0916 | 3.0916 |
| (0.006, 0.193, −0.019) | 1.9440 | 1.9440 | 3.0980 | 3.0981 |
| (−0.024, 0.183, 0.047) | 1.9392 | 1.9392 | 3.0928 | 3.0927 |
| (−0.044, 0.235, −0.038) | 1.9205 | 1.9204 | 3.1015 | 3.1015 |
| (0.009, 0.162, 0.174) | 1.9347 | 1.9347 | 3.0936 | 3.0936 |
| (0.006, 0.193, 0.148) | 1.9355 | 1.9355 | 3.0926 | 3.0926 |
| (−0.024, 0.183, 0.214) | 1.9253 | 1.9252 | 3.1131 | 3.1130 |
| (−0.044, 0.235, 0.129) | 1.9188 | 1.9188 | 3.1092 | 3.1092 |
| (0.009, 0.162, −0.159) | 1.9363 | 1.9363 | 3.1265 | 3.1265 |
| (0.006, 0.193, −0.185) | 1.9306 | 1.9305 | 3.1361 | 3.1361 |
| (−0.024, 0.183, −0.119) | 1.9307 | 1.9306 | 3.1069 | 3.1069 |
| (−0.044, 0.235, −0.205) | 1.9027 | 1.9026 | 3.1250 | 3.1250 |
| (0.134, −0.005, 0.174) | 1.7781 | 1.7781 | 3.1007 | 3.1008 |
| (0.131, 0.026, 0.148) | 1.7898 | 1.7894 | 3.1028 | 3.1030 |
| (0.101, 0.016, 0.214) | 1.8373 | 1.8374 | 3.0892 | 3.0892 |
| (0.081, 0.068, 0.129) | 1.8837 | 1.8837 | 3.0871 | 3.0872 |
| (0.134, 0.162, 0.341) | 1.7745 | 1.7745 | 3.0929 | 3.0929 |
| (0.131, 0.193, 0.315) | 1.7813 | 1.7812 | 3.0919 | 3.0920 |
| (0.101, 0.183, 0.381) | 1.8286 | 1.8287 | 3.1013 | 3.1013 |
| (0.081, 0.235, 0.295) | 1.8604 | 1.8605 | 3.0932 | 3.0932 |

Over all the bands, weighted by how near each level is to its edge, the root mean square miss is 0.1 meV. The series doesn't overshoot the calculated edges.

### Valleys and band edges

A valley is a minimum of a band's distance from the gap. Minima with a barrier of under 15 meV between them count as one valley, which is placed at a point of symmetry if it holds one, and its depth is that of its lowest point. These lie within 0.3 eV of their edge. Copies are those that symmetry makes, less any that are joined in that way, and more copies or bands hold more carriers at the same energy. Each band here holds one electron to a cell, since the two spins are counted apart.

| Carriers | k | Depth (eV) | Copies | Bands |
| --- | --- | --- | --- | --- |
| holes | (0, 0, 0) | 0.000 | 1 | 1 |
| holes | (0, 0, 0) | 0.239 | 1 | 1 |
| electrons | (0, 0, 0) | 0.000 | 1 | 1 |
| electrons | (0, 0, 0) | 0.165 | 1 | 1 |

The highest valence band is 0.45 eV wide among the calculated points, and the lowest conduction band 0.16 eV.

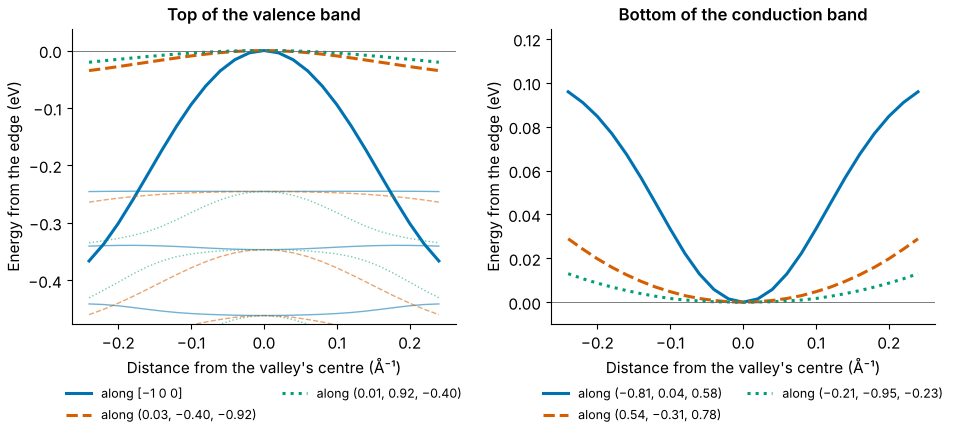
The interpolated bands of Li2Cr2AsBr5 (S634) near each edge, in r²SCAN+U, along the three principal axes of that side's conductivity. Thick lines are the band at the edge, and thin ones any of the next three that come into view. The two panels have their own scales.

The band at the holes' edge, in eV from that edge, through k = (0, 0, 0):

| Distance (Å⁻¹) | Along [−1 0 0] | Along (0.03, −0.40, −0.92) | Along (0.01, 0.92, −0.40) |
| --- | --- | --- | --- |
| −0.24 | −0.3663 | −0.0349 | −0.0204 |
| −0.22 | −0.3370 | −0.0316 | −0.0178 |
| −0.20 | −0.3010 | −0.0280 | −0.0153 |
| −0.18 | −0.2601 | −0.0242 | −0.0129 |
| −0.16 | −0.2168 | −0.0204 | −0.0105 |
| −0.14 | −0.1733 | −0.0166 | −0.0083 |
| −0.12 | −0.1319 | −0.0129 | −0.0062 |
| −0.10 | −0.0942 | −0.0094 | −0.0044 |
| −0.08 | −0.0618 | −0.0063 | −0.0029 |
| −0.06 | −0.0354 | −0.0037 | −0.0016 |
| −0.04 | −0.0160 | −0.0017 | −0.0007 |
| −0.02 | −0.0040 | −0.0004 | −0.0002 |
| 0.00 | 0.0000 | 0.0000 | 0.0000 |
| 0.02 | −0.0040 | −0.0004 | −0.0002 |
| 0.04 | −0.0160 | −0.0017 | −0.0007 |
| 0.06 | −0.0354 | −0.0037 | −0.0016 |
| 0.08 | −0.0618 | −0.0063 | −0.0029 |
| 0.10 | −0.0942 | −0.0094 | −0.0044 |
| 0.12 | −0.1319 | −0.0129 | −0.0062 |
| 0.14 | −0.1733 | −0.0166 | −0.0083 |
| 0.16 | −0.2168 | −0.0204 | −0.0105 |
| 0.18 | −0.2601 | −0.0242 | −0.0129 |
| 0.20 | −0.3010 | −0.0280 | −0.0153 |
| 0.22 | −0.3370 | −0.0316 | −0.0178 |
| 0.24 | −0.3663 | −0.0349 | −0.0204 |

Its rise is its mean move away from the gap at ±0.04 Å⁻¹, and a parabola has m/mₑ = 3.81 eV Å² × k² over that rise. These masses are the fitted series' at this one point, and the next section's average over all the warm carriers.

| Along | Rise (meV) | Mass (mₑ) |
| --- | --- | --- |
| [−1 0 0] | 16.00 | 0.38 |
| (0.03, −0.40, −0.92) | 1.70 | 3.6 |
| (0.01, 0.92, −0.40) | 0.70 | 8.7 |

The band at the electrons' edge, in eV from that edge, through k = (0, 0, 0):

| Distance (Å⁻¹) | Along (−0.81, 0.04, 0.58) | Along (0.54, −0.31, 0.78) | Along (−0.21, −0.95, −0.23) |
| --- | --- | --- | --- |
| −0.24 | 0.0959 | 0.0289 | 0.0130 |
| −0.22 | 0.0910 | 0.0242 | 0.0107 |
| −0.20 | 0.0847 | 0.0198 | 0.0087 |
| −0.18 | 0.0768 | 0.0159 | 0.0069 |
| −0.16 | 0.0674 | 0.0125 | 0.0053 |
| −0.14 | 0.0567 | 0.0095 | 0.0039 |
| −0.12 | 0.0451 | 0.0069 | 0.0027 |
| −0.10 | 0.0334 | 0.0048 | 0.0017 |
| −0.08 | 0.0223 | 0.0030 | 0.0010 |
| −0.06 | 0.0129 | 0.0017 | 0.0006 |
| −0.04 | 0.0058 | 0.0008 | 0.0002 |
| −0.02 | 0.0015 | 0.0002 | 0.0001 |
| 0.00 | 0.0000 | 0.0000 | 0.0000 |
| 0.02 | 0.0015 | 0.0002 | 0.0001 |
| 0.04 | 0.0058 | 0.0008 | 0.0002 |
| 0.06 | 0.0129 | 0.0017 | 0.0006 |
| 0.08 | 0.0223 | 0.0030 | 0.0010 |
| 0.10 | 0.0334 | 0.0048 | 0.0017 |
| 0.12 | 0.0451 | 0.0069 | 0.0027 |
| 0.14 | 0.0567 | 0.0095 | 0.0039 |
| 0.16 | 0.0674 | 0.0125 | 0.0053 |
| 0.18 | 0.0768 | 0.0159 | 0.0069 |
| 0.20 | 0.0847 | 0.0198 | 0.0087 |
| 0.22 | 0.0910 | 0.0242 | 0.0107 |
| 0.24 | 0.0959 | 0.0289 | 0.0130 |

Its rises and masses are found in the same way.

| Along | Rise (meV) | Mass (mₑ) |
| --- | --- | --- |
| (−0.81, 0.04, 0.58) | 5.80 | 1.1 |
| (0.54, −0.31, 0.78) | 0.80 | 7.6 |
| (−0.21, −0.95, −0.23) | 0.20 | flat |

### Effective masses

The mass that counts for conduction averages over every valley and band that the carriers occupy. With one time τ between collisions, σ = ne²τ/m, so the calculated σ/τ and n give the tensor 1/m without any knowledge of τ.

For holes at 300 K, BoltzTraP2 returned these densities and conductivities, with σ/τ in 10¹⁶ S/(m s):

| Fermi level into the band (eV) | Holes per cm³ | xx | xy | xz | yy | yz | zz |
| --- | --- | --- | --- | --- | --- | --- | --- |
| −0.220 | 1.34×10¹⁶ | 0.0830 | −0.0001 | 0.0026 | 0.0016 | 0.0007 | 0.0031 |
| −0.200 | 2.91×10¹⁶ | 0.1798 | −0.0002 | 0.0056 | 0.0035 | 0.0016 | 0.0067 |
| −0.180 | 6.31×10¹⁶ | 0.3897 | −0.0004 | 0.0121 | 0.0077 | 0.0035 | 0.0146 |
| −0.160 | 1.37×10¹⁷ | 0.8443 | −0.0008 | 0.0261 | 0.0166 | 0.0076 | 0.0316 |
| −0.140 | 2.96×10¹⁷ | 1.8287 | −0.0018 | 0.0566 | 0.0360 | 0.0164 | 0.0684 |
| −0.120 | 6.41×10¹⁷ | 3.9567 | −0.0039 | 0.1222 | 0.0778 | 0.0355 | 0.1479 |
| −0.100 | 1.39×10¹⁸ | 8.5437 | −0.0084 | 0.2633 | 0.1676 | 0.0765 | 0.3187 |
| −0.080 | 2.98×10¹⁸ | 18.3667 | −0.0181 | 0.5629 | 0.3584 | 0.1637 | 0.6817 |
| −0.060 | 6.35×10¹⁸ | 39.1205 | −0.0384 | 1.1852 | 0.7549 | 0.3456 | 1.4371 |
| −0.040 | 1.33×10¹⁹ | 81.7897 | −0.0798 | 2.4202 | 1.5424 | 0.7090 | 2.9414 |
| −0.020 | 2.70×10¹⁹ | 165.1330 | −0.1604 | 4.6676 | 2.9766 | 1.3791 | 5.6974 |
| 0.000 | 5.18×10¹⁹ | 314.5090 | −0.3067 | 8.1945 | 5.2211 | 2.4531 | 10.0701 |
| +0.020 | 9.17×10¹⁹ | 551.1600 | −0.5519 | 12.6312 | 7.9892 | 3.8406 | 15.6460 |

Between those rows, the 1.0×10¹⁷ holes per cm³ of a net doping of 10¹⁷ have this σ/τ, in the same unit:

```
    0.6171    -0.0006     0.0191
   -0.0006     0.0122     0.0055
    0.0191     0.0055     0.0231
```

Dividing by ne²/mₑ = 0.2818, also in that unit, gives 1/m in 1/mₑ:

```
    2.190    -0.002     0.068
   -0.002     0.043     0.020
    0.068     0.020     0.082
```

Its principal masses are 0.46 along [1 0 0], 11 along (−0.03, 0.40, 0.92) and 29 along (0.01, 0.92, −0.40). The conductivity mass of grains side by side is their harmonic mean, 1.30 mₑ. The Fermi level lies 0.168 eV from the edge, inside the gap, where one parabolic band of free electrons would hold 3.76×10¹⁶ per cm³. The density-of-states mass is therefore (1.00×10¹⁷/3.76×10¹⁶)^(2/3) = 1.92 mₑ.

With four different tenths of the k-points left out of the fit, though never the two at the edges, the conductivity mass is 1.296, 1.295, 1.295 and 1.293. Its largest change, 0.0029 mₑ, is taken as the error from the sampling.

For electrons at 300 K, BoltzTraP2 returned these densities and conductivities, with σ/τ in 10¹⁶ S/(m s):

| Fermi level into the band (eV) | Electrons per cm³ | xx | xy | xz | yy | yz | zz |
| --- | --- | --- | --- | --- | --- | --- | --- |
| −0.249 | 1.28×10¹⁶ | 0.0123 | −0.0009 | −0.0064 | 0.0015 | −0.0002 | 0.0079 |
| −0.229 | 2.77×10¹⁶ | 0.0266 | −0.0020 | −0.0139 | 0.0032 | −0.0003 | 0.0171 |
| −0.209 | 6.01×10¹⁶ | 0.0576 | −0.0044 | −0.0302 | 0.0070 | −0.0007 | 0.0370 |
| −0.189 | 1.30×10¹⁷ | 0.1249 | −0.0096 | −0.0654 | 0.0151 | −0.0016 | 0.0803 |
| −0.169 | 2.82×10¹⁷ | 0.2706 | −0.0207 | −0.1417 | 0.0328 | −0.0034 | 0.1739 |
| −0.149 | 6.12×10¹⁷ | 0.5860 | −0.0449 | −0.3068 | 0.0710 | −0.0074 | 0.3767 |
| −0.129 | 1.32×10¹⁸ | 1.2679 | −0.0971 | −0.6636 | 0.1537 | −0.0159 | 0.8148 |
| −0.109 | 2.86×10¹⁸ | 2.7378 | −0.2096 | −1.4319 | 0.3316 | −0.0342 | 1.7588 |
| −0.089 | 6.17×10¹⁸ | 5.8858 | −0.4503 | −3.0737 | 0.7117 | −0.0728 | 3.7777 |
| −0.069 | 1.32×10¹⁹ | 12.5365 | −0.9579 | −6.5264 | 1.5108 | −0.1518 | 8.0312 |
| −0.049 | 2.79×10¹⁹ | 26.2001 | −1.9960 | −13.5505 | 3.1358 | −0.3032 | 16.7182 |
| −0.029 | 5.75×10¹⁹ | 52.7927 | −3.9981 | −26.9420 | 6.2333 | −0.5562 | 33.4151 |

Between those rows, the 1.0×10¹⁷ electrons per cm³ of a net doping of 10¹⁷ have this σ/τ, in the same unit:

```
    0.095837    -0.007341    -0.050182
   -0.007341     0.011621    -0.001208
   -0.050182    -0.001208     0.061610
```

Dividing by ne²/mₑ = 0.2818, also in that unit, gives 1/m in 1/mₑ:

```
    0.34009    -0.02605    -0.17808
   -0.02605     0.04124    -0.00429
   -0.17808    -0.00429     0.21863
```

Its principal masses are 2.1 along (0.81, −0.04, −0.58), 10 along (0.54, −0.31, 0.78) and 29 along (0.21, 0.95, 0.23). The conductivity mass of grains side by side is their harmonic mean, 5.00 mₑ. The Fermi level lies 0.195 eV from the edge, inside the gap, where one parabolic band of free electrons would hold 1.31×10¹⁶ per cm³. The density-of-states mass is therefore (1.00×10¹⁷/1.31×10¹⁶)^(2/3) = 3.87 mₑ.

With four different tenths of the k-points left out of the fit, though never the two at the edges, the conductivity mass is 5.004, 4.999, 5.015 and 5.024. Its largest change, 0.024 mₑ, is taken as the error from the sampling. BoltzTraP2's four fits and sums, for both carriers, took 12 s on 4 CPUs (Intel Xeon).

Hotter carriers reach further from the edge, where a band is no longer a parabola and other valleys begin:

| Carriers | T (K) | Lightest | Middle | Heaviest | Conductivity mass | Density-of-states mass |
| --- | --- | --- | --- | --- | --- | --- |
| holes | 300 | 0.456 | 11.3 | 29.0 | 1.30 | 1.92 |
| holes | 600 | 0.523 | 20.3 | over 30 | 1.51 | 1.80 |
| holes | 900 | 0.696 | 25.7 | over 30 | 2.00 | 1.82 |
| electrons | 300 | 2.14 | 10.3 | 29.1 | 5.00 | 3.87 |
| electrons | 600 | 4.28 | 16.9 | over 30 | 9.56 | 3.84 |
| electrons | 900 | 6.86 | 24.6 | over 30 | 14.7 | 3.64 |

### Polarons

A carrier in a polar crystal polarises the ions round it, and drags that cloud along. The coupling comes from the gap between the electronic permittivity ε∞ and the static one ε₀, which were calculated with the infrared response:

```
    6.280     0.004     0.189
    0.004     4.142     0.005
    0.189     0.005     4.446
```

```
   10.852    -0.157    -0.123
   -0.157     7.180    -0.192
   -0.123    -0.192     8.227
```

For long waves along x, y and z the longitudinal modes are the zeros of ε(ω), and each contributes a part of 1/ε∞ − 1/ε₀, here divided by three for the mean over the directions. The strongest are:

| Wave along | Energy (meV) | Frequency (THz) | Part of 1/ε∞ − 1/ε₀ |
| --- | --- | --- | --- |
| y | 46.8 | 11.31 | 0.0055 |
| z | 46.9 | 11.35 | 0.0055 |
| x | 42.4 | 10.26 | 0.0054 |
| y | 35.6 | 8.62 | 0.0045 |
| z | 41.9 | 10.14 | 0.0044 |
| y | 41.9 | 10.14 | 0.0044 |
| z | 31.6 | 7.65 | 0.0043 |
| y | 34.6 | 8.37 | 0.0031 |
| x | 34.0 | 8.22 | 0.0031 |
| z | 37.4 | 9.04 | 0.0027 |
| z | 48.2 | 11.66 | 0.0022 |
| x | 30.6 | 7.41 | 0.0016 |
| z | 31.2 | 7.55 | 0.0015 |
| x | 37.1 | 8.96 | 0.0015 |
| z | 32.6 | 7.89 | 0.0015 |
| x | 20.8 | 5.02 | 0.0014 |
| z | 39.0 | 9.42 | 0.0014 |
| y | 5.2 | 1.26 | 0.0014 |
| z | 20.6 | 4.98 | 0.0014 |
| y | 13.9 | 3.36 | 0.0013 |
| y | 48.1 | 11.64 | 0.0013 |
| y | 39.0 | 9.42 | 0.0013 |
| x | 33.0 | 7.98 | 0.0011 |
| z | 35.5 | 8.58 | 0.0011 |
| x | 22.1 | 5.34 | 0.0011 |
| y | 31.8 | 7.70 | 0.0010 |
| z | 26.9 | 6.50 | 0.0010 |
| y | 23.1 | 5.58 | 0.0010 |
| y | 26.8 | 6.48 | 0.0009 |
| x | 31.7 | 7.66 | 0.0009 |

All of them add up to 0.0909. They are replaced by the one phonon that a slow carrier would absorb as often, which is 28.2 meV at 300 K.

For holes, with their conductivity mass at 300 K, Fröhlich's coupling is α = (1/ε∞ − 1/ε₀) √(m Ry/ħω) = 0.0909 × √(1.30 × 13.606/0.0282) = 2.27. Feynman's model ties the carrier by a spring to a second particle that stands for the cloud, and chooses its two frequencies v and w, in units of ω, to make the energy least. At 0 K they are 3.29 and 2.68, which binds the polaron by 66.1 meV. At 300 K the free energy is least for 7.28 and 5.63. The length √(ħ/mω) is 14.4 Å, so the radius is 14.4 × √(3v/(2(v² − w²))) = 10 Å. That spans many atoms, so the continuum applies. The mass rises by a factor of about (v/w)² = 1.68, and Hellwarth and Biaggio's formula gives a mobility of 8.2 cm²/(V s).

For electrons, with their conductivity mass at 300 K, Fröhlich's coupling is α = (1/ε∞ − 1/ε₀) √(m Ry/ħω) = 0.0909 × √(5.00 × 13.606/0.0282) = 4.46. Feynman's model ties the carrier by a spring to a second particle that stands for the cloud, and chooses its two frequencies v and w, in units of ω, to make the energy least. At 0 K they are 3.81 and 2.27, which binds the polaron by 135 meV. At 300 K the free energy is least for 8.73 and 4.88. The length √(ħ/mω) is 7.4 Å, so the radius is 7.4 × √(3v/(2(v² − w²))) = 3.7 Å. That is under 5 Å, no more than a few bonds, so the continuum fails: its binding isn't to be believed, and its mass and mobility aren't given. Such a carrier is likely to trap itself on one site and move by hopping.

| Carriers | T (K) | Phonon (meV) | α | v | w | Radius (Å) | Mobility (cm²/(V s)) |
| --- | --- | --- | --- | --- | --- | --- | --- |
| holes | 300 | 28.2 | 2.27 | 7.28 | 5.63 | 10 | 8.2 |
| holes | 600 | 28.4 | 2.26 | 13.30 | 11.06 | 8.7 | 5.4 |
| holes | 900 | 28.4 | 2.26 | 19.43 | 16.72 | 7.8 | 4.5 |
| electrons | 300 | 28.2 | 4.46 | 8.73 | 4.88 | 3.7 | none |
| electrons | 600 | 28.4 | 4.44 | 15.02 | 10.09 | 3.1 | none |
| electrons | 900 | 28.4 | 4.45 | 21.38 | 15.57 | 2.8 | none |

The model takes one round, parabolic band, with its mass at 300 K in every row, and one phonon, and leaves out the short-range pull of the lattice, which can trap a carrier even where the radius is large.

### The undoped crystal, and its dopants

A band holds carriers as N = 2(m kT/2πħ²)^(3/2) levels at its edge would, with m the density-of-states mass above. Heat then excites nᵢ = √(N_c N_v) exp(−E_g/2kT) of each kind. The gap is 1.129 eV, as these bands have it, and is kept at its value for atoms at rest.

| T (K) | N_c (per cm³) | N_v (per cm³) | E_g/2kT | nᵢ (per cm³) | Fermi level above the valence top (eV) |
| --- | --- | --- | --- | --- | --- |
| 300 | 1.91×10²⁰ | 6.67×10¹⁹ | 21.83 | 3.75×10¹⁰ | 0.551 |
| 600 | 5.35×10²⁰ | 1.72×10²⁰ | 10.91 | 5.52×10¹⁵ | 0.535 |
| 900 | 9.06×10²⁰ | 3.20×10²⁰ | 7.28 | 3.73×10¹⁷ | 0.524 |

A singly charged acceptor that kept the band's shape would hold one of its holes as a hydrogen atom does. With the mean static permittivity of 8.753, it is bound by 13.606 eV × 1.30/8.753² = 230 meV, at a radius of 0.529 Å × 8.753/1.30 = 3.6 Å. That is under 5 Å, too small for this picture, so the real level depends on the dopant and is likely to be deep.

A singly charged donor that kept the band's shape would hold one of its electrons as a hydrogen atom does. With the mean static permittivity of 8.753, it is bound by 13.606 eV × 5.00/8.753² = 888 meV, at a radius of 0.529 Å × 8.753/5.00 = 0.93 Å. That is under 5 Å, too small for this picture, so the real level depends on the dopant and is likely to be deep.

Doping fills the band, which moves the absorption edge up once the Fermi level is inside it, and the free carriers reflect light below their plasma energy ħ√((σ/τ)/(ε_vac ε∞)), where ε_vac is the vacuum's permittivity. Carriers with a mass over 3 are left out. With a mean ε∞ of 4.96, at 300 K:

| Carriers | Per cm³ | Fermi level into the band (eV) | Mean σ/τ (10¹⁶ S/(m s)) | Plasma energy (eV) |
| --- | --- | --- | --- | --- |
| holes | 10¹⁸ | −0.108 | 2.17 | 0.0146 |
| holes | 10¹⁹ | −0.048 | 21.6 | 0.0462 |
| holes | 10²⁰ | +0.023 | 208 | 0.143 |
| holes | 10²¹ | +0.239 | 1140 | 0.336 |

### Limits

A mass's error bar is its largest change when a tenth of the k-points is left out of the fit. That covers the sampling alone, and not the functional or the model. Along (−0.03, 0.40, 0.92) and (0.01, 0.92, −0.40) the holes' mass is over 3, so their motion that way would be by hopping, and band transport's values along it aren't to be believed. Spin–orbit coupling is left out of S634, though heavy elements make up much of a band edge in the run that relaxed the cell, so that side's mass is uncertain. Any open shell's filling is the one in which the run settled, and wasn't compared with others. No Boltzmann mobility is given. Moments that heat has disordered would scatter the carriers and change their bands, which this calculation leaves out. Whether the crystal can be doped is a question for its defects.

## The gap against temperature of Li2Cr2AsBr5 in polymorph S634

Structure: S634 (P1), 20 atoms
Spins: collinear, with opposed sublattices (Cr↑, Cr↑, Cr↑, Cr↑, As↓, As↓), held fully ordered at every temperature; U − J: Cr 2.1 eV, from the calculation of the Hubbard U

Atoms move even at 0 K, and that moves the band edges. The shift is found here by freezing the motion. In a supercell every phonon is given its root mean square amplitude at a temperature, with a random sign, and DFT gives the levels of that one arrangement. Each pattern of signs is calculated forward and reversed, which cancels every term that is odd in the displacements, and several patterns show how much is left of the cross terms between modes. The same signs serve at every temperature. Freezing the atoms is sound between levels that lie far more than a phonon's energy apart, and is rough for closer ones.

The levels are from VASP with r²SCAN+rVV10+U at a cutoff of 500 eV. The density is summed at the one wave vector (¼, ¼, ¼) of the supercell, which can split degenerate levels a little, and the wave vectors of the band edges are added with no weight. The weighted point alone sets the Fermi level, so the occupations that VASP prints at the others mean nothing, and the edges are found by counting bands. Only differences from the same supercell at rest are used. A single edge's shift is measured from the cell's mean electrostatic potential, and only the gap's is free of that reference.

### The magnetic state

The crystal's own cell was first run in r²SCAN+rVV10+U with its moment free, at 600 eV and on a 4×3×3 mesh. VASP's last line, and its levels at the edges, were:

```
   1 F= -.25925021E+03 E0= -.25925021E+03  d E =-.142120E-57  mag=    12.0000
 spin component 2
 k-point     1 :       0.0000    0.0000    0.0000
  band No.  band energies     occupation
     77       1.4841      1.00000
     78       1.9454      1.00000
     79       4.9374      0.00000
     80       4.9579      0.00000
 spin component 1
 k-point     1 :       0.0000    0.0000    0.0000
  band No.  band energies     occupation
     89       1.5980      1.00000
     90       1.6986      1.00000
     91       3.0725      0.00000
     92       3.2427      0.00000
```

The moments within the atoms' spheres, in μB, are +3.09 on Cr, +3.06 on Cr, +3.10 on Cr, +3.12 on Cr, −0.36 on As and −0.32 on As, and the gap is 1.127 eV. Every supercell is held at this cell's net moment, 12 μB for each cell in it, and takes these edges' wave vectors. The supercells' energies can't be compared with this one, as their cutoff and wave vectors differ.

### The supercells and their phonons

A displaced supercell samples only the phonons whose waves fit it, so it should be wide in every direction. Among the multiples of the cell of its size, the roundest was taken, and a smaller one to show how much the size matters.

| Supercell | Atoms | Rows, in the cell's vectors | Lengths (Å) | Volume (Å³) |
| --- | --- | --- | --- | --- |
| Main | 40 | −1 0 1; 1 −1 0; 1 1 0 | 10.06, 10.18, 10.23 | 936 |
| Small | 20 | 1 0 0; 0 1 0; 0 0 1 | 6.34, 7.99, 10.03 | 468 |

The phonons come from PET-MAD, a potential learned from r²SCAN, which is the one meant here unless another is named, by displacements of 0.02 Å at DFT's lattice. Relaxed in it, the atoms moved by up to 0.53 Å, to another structure, so its curvatures were taken at DFT's own positions, where its forces reach 2.01 eV/Å. The main supercell has 117 modes besides the translations, of which 10 lie under 0.25 THz or are imaginary and are given no amplitude. Their frequencies in THz are:

```
5.05i 4.71i 4.46i 4.18i 3.67i 2.60i 2.24i 1.24i 1.00i 0.77i 0.40 1.17 1.27 1.32 1.47 1.47
1.58 1.63 1.63 1.84 1.86 1.90 1.94 1.98 2.02 2.03 2.15 2.16 2.19 2.27 2.30 2.40
2.40 2.45 2.47 2.53 2.57 2.60 2.70 2.81 2.84 2.88 2.91 3.03 3.05 3.17 3.21 3.23
3.30 3.37 3.40 3.46 3.55 3.59 3.62 3.69 3.75 3.78 3.79 3.83 3.89 3.92 3.92 3.96
4.00 4.04 4.06 4.12 4.21 4.31 4.31 4.36 4.38 4.45 4.51 4.66 4.67 4.71 4.72 4.95
5.00 5.18 5.28 5.39 5.49 5.64 5.67 5.75 5.84 5.99 6.01 6.10 6.14 6.16 6.34 6.34
6.36 6.42 6.53 6.97 6.98 7.24 7.42 8.75 8.76 9.05 9.07 9.36 9.49 9.59 9.62 9.69
10.12 10.94 11.02 11.45 11.67
```

A mode of angular frequency ω has the mean square amplitude σ² = (ħ/2ω) coth(ħω/2kT), in coordinates weighted by the square root of the mass. Summed over the modes, that gives each element's root mean square displacement along one axis, in pm:

| T (K) | Li | Cr | As | Br |
| --- | --- | --- | --- | --- |
| 0 | 10.5 | 5.0 | 4.0 | 4.7 |
| 75 | 11.8 | 8.2 | 6.1 | 6.4 |
| 150 | 14.2 | 11.2 | 8.2 | 8.6 |
| 300 | 18.8 | 15.6 | 11.4 | 11.9 |
| 600 | 26.1 | 22.1 | 16.0 | 16.8 |

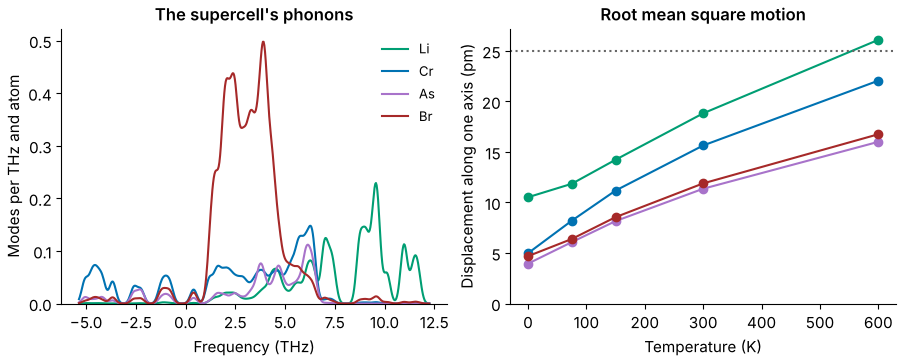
The phonons from which the supercell of 40 atoms is displaced, divided among the elements by their shares of each mode's kinetic energy (left), and each element's harmonic motion (right). Temperatures at which any element passes the dotted line aren't used.

Harmonic motion is taken as a guide only up to 25 pm, and the supercells are displaced as at 0, 150 and 300 K.

### The main supercell, of 40 atoms

At rest its 336 electrons fill 180 and 156 bands in the two spins. VASP's settings, its cycles and its levels round the gap were:

```
ENCUT = 500
EDIFF = 1.2e-05
NBANDS = 216
ISMEAR = 0
SIGMA = 0.02
ISPIN = 2
NUPDOWN = 24
LDAU = True
LDAUL = -1 2 -1 -1
LDAUU = 0.0 2.1 0.0 0.0
METAGGA = R2SCAN
LUSE_VDW = True
BPARAM = 11.95
CPARAM = 0.0093
ISYM = -1
```

```
       N       E                     dE             d eps       ncg     rms          rms(c)
DAV:   1     0.675942171986E+04    0.67594E+04   -0.12147E+05  2685   0.355E+03
DAV:   2     0.125284198151E+04   -0.55066E+04   -0.50742E+04  2610   0.150E+03
DAV:   3    -0.319197997408E+03   -0.15720E+04   -0.14692E+04  3180   0.560E+02
DAV:   4    -0.593232142950E+03   -0.27403E+03   -0.26357E+03  3240   0.284E+02
DAV:   5    -0.623200540689E+03   -0.29968E+02   -0.28932E+02  3525   0.102E+02
DAV:   6    -0.625702470328E+03   -0.25019E+01   -0.23728E+01  3285   0.205E+01    0.533E+01
DAV:   7    -0.511247513665E+03    0.11445E+03   -0.11760E+02  3060   0.126E+02    0.244E+01
DAV:   8    -0.516915165959E+03   -0.56677E+01   -0.46865E+01  3315   0.382E+01    0.207E+01
DAV:   9    -0.517904902790E+03   -0.98974E+00   -0.42491E+00  3150   0.216E+01    0.147E+01
DAV:  10    -0.517578869846E+03    0.32603E+00   -0.52168E+00  3135   0.142E+01    0.520E+00
DAV:  11    -0.518400203016E+03   -0.82133E+00   -0.13462E+00  3255   0.608E+00    0.311E+00
DAV:  12    -0.518415083523E+03   -0.14881E-01   -0.16468E-01  3255   0.570E+00    0.153E+00
DAV:  13    -0.518408883956E+03    0.61996E-02   -0.12261E-01  3375   0.326E+00    0.637E-01
DAV:  14    -0.518405516927E+03    0.33670E-02   -0.21492E-02  3180   0.125E+00    0.240E-01
DAV:  15    -0.518406087686E+03   -0.57076E-03   -0.76606E-03  3120   0.398E-01    0.122E-01
DAV:  16    -0.518406022065E+03    0.65620E-04   -0.87077E-04  3075   0.204E-01    0.757E-02
DAV:  17    -0.518406132194E+03   -0.11013E-03   -0.59959E-04  2940   0.155E-01    0.419E-02
DAV:  18    -0.518406177520E+03   -0.45327E-04   -0.10834E-04  2430   0.869E-02    0.218E-02
DAV:  19    -0.518406213538E+03   -0.36018E-04   -0.62935E-05  1875   0.485E-02    0.133E-02
DAV:  20    -0.518406223743E+03   -0.10205E-04   -0.11296E-05  1455   0.447E-02
   1 F= -.51840622E+03 E0= -.51840622E+03  d E =-.150527E-22  mag=    24.0000
```

```
 spin component 2
 k-point     2 :       0.0000    0.0000    0.0000
  band No.  band energies     occupation
    151       0.9569      1.00000
    152       1.3232      1.00000
    153       1.4137      1.00000
    154       1.4839      1.00000
    155       1.5185      1.00000
    156       1.9508      0.00000
    157       4.7594      0.00000
    158       4.8174      0.00000
    159       4.9416      0.00000
    160       4.9617      0.00000
    161       5.1251      0.00000
    162       5.1966      0.00000
 spin component 1
 k-point     2 :       0.0000    0.0000    0.0000
  band No.  band energies     occupation
    175       1.0032      1.00000
    176       1.1788      1.00000
    177       1.5789      1.00000
    178       1.5980      1.00000
    179       1.6332      1.00000
    180       1.7000      1.00000
    181       3.0730      0.00000
    182       3.2143      0.00000
    183       3.2431      0.00000
    184       3.3566      0.00000
    185       3.5000      0.00000
    186       3.5963      0.00000
```

In the supercell's zone the valence edge lies at Γ in spin 2, and the conduction edge at Γ in spin 1. The gap at rest is 3.0730 − 1.9508 = 1.1222 eV, the energy is −518.4062 eV, and the root mean square force 0.088 eV/Å.

Vibrations mix levels that are closer than a phonon's energy, which here reaches 48 meV. So each edge is followed as the mean of a group of levels, cut off at the widest spacing that starts within 48 meV of the edge and ends beyond 35 meV. That is one level for the valence edge, at 1.9508 eV, and one level for the conduction edge, at 3.0730 eV. Their separation at rest is 1.1222 eV, and its change is taken as the gap's shift.

#### Main supercell at 0 K

Pattern 1, forward: 19 cycles, energy −517.6623 eV, root mean square force 0.320 eV/Å.

```
 spin component 2
 k-point     2 :       0.0000    0.0000    0.0000
  band No.  band energies     occupation
    151       0.9740      1.00000
    152       1.3125      1.00000
    153       1.4406      1.00000
    154       1.4860      1.00000
    155       1.5707      1.00000
    156       1.9416      0.00000
    157       4.7356      0.00000
    158       4.7998      0.00000
    159       4.9396      0.00000
    160       4.9824      0.00000
    161       5.1076      0.00000
    162       5.1663      0.00000
 spin component 1
 k-point     2 :       0.0000    0.0000    0.0000
  band No.  band energies     occupation
    175       1.0281      1.00000
    176       1.1869      1.00000
    177       1.5317      1.00000
    178       1.6295      1.00000
    179       1.6804      1.00000
    180       1.7746      1.00000
    181       3.1457      0.00000
    182       3.2167      0.00000
    183       3.2586      0.00000
    184       3.3446      0.00000
    185       3.5149      0.00000
    186       3.5869      0.00000
```

Pattern 1, reversed: 21 cycles, energy −517.6548 eV, root mean square force 0.318 eV/Å.

```
 spin component 2
 k-point     2 :       0.0000    0.0000    0.0000
  band No.  band energies     occupation
    151       0.9982      1.00000
    152       1.3283      1.00000
    153       1.3894      1.00000
    154       1.4238      1.00000
    155       1.4970      1.00000
    156       1.9563      0.00000
    157       4.7717      0.00000
    158       4.8088      0.00000
    159       4.9108      0.00000
    160       4.9315      0.00000
    161       5.1137      0.00000
    162       5.1452      0.00000
 spin component 1
 k-point     2 :       0.0000    0.0000    0.0000
  band No.  band energies     occupation
    175       0.9789      1.00000
    176       1.1978      1.00000
    177       1.5561      1.00000
    178       1.5939      1.00000
    179       1.6632      1.00000
    180       1.6899      1.00000
    181       2.9768      0.00000
    182       3.1500      0.00000
    183       3.1969      0.00000
    184       3.2954      0.00000
    185       3.4554      0.00000
    186       3.5691      0.00000
```

Pattern 2, forward: 19 cycles, energy −517.7463 eV, root mean square force 0.303 eV/Å.

```
 spin component 2
 k-point     2 :       0.0000    0.0000    0.0000
  band No.  band energies     occupation
    151       1.0336      1.00000
    152       1.3821      1.00000
    153       1.4749      1.00000
    154       1.5674      1.00000
    155       1.6777      1.00000
    156       2.1567      0.00000
    157       4.8647      0.00000
    158       4.9112      0.00000
    159       5.0024      0.00000
    160       5.0420      0.00000
    161       5.1686      0.00000
    162       5.1874      0.00000
 spin component 1
 k-point     2 :       0.0000    0.0000    0.0000
  band No.  band energies     occupation
    175       1.0277      1.00000
    176       1.3241      1.00000
    177       1.5432      1.00000
    178       1.5761      1.00000
    179       1.6636      1.00000
    180       1.7444      1.00000
    181       3.0431      0.00000
    182       3.2074      0.00000
    183       3.2595      0.00000
    184       3.3366      0.00000
    185       3.5636      0.00000
    186       3.5774      0.00000
```

Pattern 2, reversed: 20 cycles, energy −517.6208 eV, root mean square force 0.336 eV/Å.

```
 spin component 2
 k-point     2 :       0.0000    0.0000    0.0000
  band No.  band energies     occupation
    151       0.9250      1.00000
    152       1.2253      1.00000
    153       1.2866      1.00000
    154       1.3668      1.00000
    155       1.4912      1.00000
    156       1.7791      0.00000
    157       4.6373      0.00000
    158       4.6836      0.00000
    159       4.8357      0.00000
    160       4.8942      0.00000
    161       5.0237      0.00000
    162       5.1187      0.00000
 spin component 1
 k-point     2 :       0.0000    0.0000    0.0000
  band No.  band energies     occupation
    175       1.0195      1.00000
    176       1.0885      1.00000
    177       1.5714      1.00000
    178       1.6211      1.00000
    179       1.7001      1.00000
    180       1.7538      1.00000
    181       3.0704      0.00000
    182       3.1568      0.00000
    183       3.2047      0.00000
    184       3.3391      0.00000
    185       3.4236      0.00000
    186       3.5592      0.00000
```

Pattern 3, forward: 19 cycles, energy −517.6006 eV, root mean square force 0.347 eV/Å.

```
 spin component 2
 k-point     2 :       0.0000    0.0000    0.0000
  band No.  band energies     occupation
    151       1.0974      1.00000
    152       1.4566      1.00000
    153       1.4939      1.00000
    154       1.5457      1.00000
    155       1.6745      1.00000
    156       2.1125      0.00000
    157       4.8444      0.00000
    158       4.9746      0.00000
    159       5.0029      0.00000
    160       5.0599      0.00000
    161       5.1649      0.00000
    162       5.1918      0.00000
 spin component 1
 k-point     2 :       0.0000    0.0000    0.0000
  band No.  band energies     occupation
    175       1.0972      1.00000
    176       1.2898      1.00000
    177       1.6431      1.00000
    178       1.7116      1.00000
    179       1.7187      1.00000
    180       1.8211      1.00000
    181       3.0597      0.00000
    182       3.2334      0.00000
    183       3.3118      0.00000
    184       3.4332      0.00000
    185       3.6106      0.00000
    186       3.6322      0.00000
```

Pattern 3, reversed: 19 cycles, energy −517.6248 eV, root mean square force 0.362 eV/Å.

```
 spin component 2
 k-point     2 :       0.0000    0.0000    0.0000
  band No.  band energies     occupation
    151       0.8555      1.00000
    152       1.1771      1.00000
    153       1.3094      1.00000
    154       1.3541      1.00000
    155       1.4175      1.00000
    156       1.7691      0.00000
    157       4.6296      0.00000
    158       4.6499      0.00000
    159       4.8055      0.00000
    160       4.8842      0.00000
    161       5.0197      0.00000
    162       5.1037      0.00000
 spin component 1
 k-point     2 :       0.0000    0.0000    0.0000
  band No.  band energies     occupation
    175       0.9343      1.00000
    176       1.0751      1.00000
    177       1.4843      1.00000
    178       1.5184      1.00000
    179       1.5955      1.00000
    180       1.6825      1.00000
    181       3.0401      0.00000
    182       3.1071      0.00000
    183       3.1577      0.00000
    184       3.2530      0.00000
    185       3.3336      0.00000
    186       3.4833      0.00000
```

| Pattern | Separation, forward (eV) | Reversed (eV) | Their mean (eV) | Less that at rest (meV) | Valence edge's shift (meV) | Conduction edge's shift (meV) |
| --- | --- | --- | --- | --- | --- | --- |
| 1 | 1.2041 | 1.0205 | 1.1123 | −9.9 | −1.9 | −11.7 |
| 2 | 0.8864 | 1.2913 | 1.0888 | −33.3 | +17.1 | −16.2 |
| 3 | 0.9472 | 1.2710 | 1.1091 | −13.1 | −10.0 | −23.1 |

The mean shift of the gap is −18.8 meV, with a standard error of 7.3 meV over the 3 patterns.

#### Main supercell at 150 K

Pattern 1, forward: 20 cycles, energy −516.5180 eV, root mean square force 0.513 eV/Å.

```
 spin component 2
 k-point     2 :       0.0000    0.0000    0.0000
  band No.  band energies     occupation
    151       0.9068      1.00000
    152       1.1765      1.00000
    153       1.3278      1.00000
    154       1.3674      1.00000
    155       1.5034      1.00000
    156       1.7009      0.97377
    157       4.5344      0.00000
    158       4.5911      0.00000
    159       4.7769      0.00000
    160       4.9034      0.00000
    161       4.9340      0.00000
    162       5.0410      0.00000
 spin component 1
 k-point     2 :       0.0000    0.0000    0.0000
  band No.  band energies     occupation
    175       1.0509      1.00000
    176       1.1178      1.00000
    177       1.5665      1.00000
    178       1.6613      1.00000
    179       1.7562      1.00000
    180       1.8242      1.00000
    181       3.0277      0.00000
    182       3.1600      0.00000
    183       3.2014      0.00000
    184       3.2146      0.00000
    185       3.4420      0.00000
    186       3.5008      0.00000
```

Pattern 1, reversed: 21 cycles, energy −516.4500 eV, root mean square force 0.508 eV/Å.

```
 spin component 2
 k-point     2 :       0.0000    0.0000    0.0000
  band No.  band energies     occupation
    151       1.1904      1.00000
    152       1.4308      1.00000
    153       1.4816      1.00000
    154       1.5184      1.00000
    155       1.5354      1.00000
    156       2.2131      0.00000
    157       4.9201      0.00000
    158       4.9337      0.00000
    159       4.9823      0.00000
    160       5.0346      0.00000
    161       5.1026      0.00000
    162       5.1858      0.00000
 spin component 1
 k-point     2 :       0.0000    0.0000    0.0000
  band No.  band energies     occupation
    175       1.1036      1.00000
    176       1.4098      1.00000
    177       1.5501      1.00000
    178       1.6065      1.00000
    179       1.6447      1.00000
    180       1.7897      1.00000
    181       2.8897      0.00000
    182       3.1046      0.00000
    183       3.1650      0.00000
    184       3.2261      0.00000
    185       3.5127      0.00000
    186       3.6014      0.00000
```

Pattern 2, forward: 19 cycles, energy −516.8388 eV, root mean square force 0.449 eV/Å.

```
 spin component 2
 k-point     2 :       0.0000    0.0000    0.0000
  band No.  band energies     occupation
    151       1.1993      1.00000
    152       1.5006      1.00000
    153       1.5840      1.00000
    154       1.6403      1.00000
    155       1.7868      1.00000
    156       2.5252      0.00000
    157       5.0272      0.00000
    158       5.0857      0.00000
    159       5.1209      0.00000
    160       5.1383      0.00000
    161       5.1836      0.00000
    162       5.2152      0.00000
 spin component 1
 k-point     2 :       0.0000    0.0000    0.0000
  band No.  band energies     occupation
    175       1.1202      1.00000
    176       1.5060      1.00000
    177       1.5682      1.00000
    178       1.5848      1.00000
    179       1.6816      1.00000
    180       1.7868      1.00000
    181       2.9379      0.00000
    182       3.1409      0.00000
    183       3.2521      0.00000
    184       3.3513      0.00000
    185       3.5908      0.00000
    186       3.5984      0.00000
```

Pattern 2, reversed: 21 cycles, energy −516.6271 eV, root mean square force 0.504 eV/Å.

```
 spin component 2
 k-point     2 :       0.0000    0.0000    0.0000
  band No.  band energies     occupation
    151       0.8740      1.00000
    152       1.0634      1.00000
    153       1.1009      1.00000
    154       1.2644      1.00000
    155       1.4327      1.00000
    156       1.5420      1.00000
    157       4.4058      0.00000
    158       4.4470      0.00000
    159       4.6912      0.00000
    160       4.7961      0.00000
    161       4.8895      0.00000
    162       4.9675      0.00000
 spin component 1
 k-point     2 :       0.0000    0.0000    0.0000
  band No.  band energies     occupation
    175       0.9841      1.00000
    176       1.0464      1.00000
    177       1.5996      1.00000
    178       1.6676      1.00000
    179       1.7973      1.00000
    180       1.8432      1.00000
    181       3.0078      0.00000
    182       3.1255      0.00000
    183       3.1627      0.00000
    184       3.2297      0.00000
    185       3.3042      0.00000
    186       3.4675      0.00000
```

Pattern 3, forward: 20 cycles, energy −516.3772 eV, root mean square force 0.541 eV/Å.

```
 spin component 2
 k-point     2 :       0.0000    0.0000    0.0000
  band No.  band energies     occupation
    151       1.2855      1.00000
    152       1.5435      1.00000
    153       1.5736      1.00000
    154       1.6579      1.00000
    155       1.7935      1.00000
    156       2.3948      0.00000
    157       4.9904      0.00000
    158       5.0663      0.00000
    159       5.1338      0.00000
    160       5.1593      0.00000
    161       5.1937      0.00000
    162       5.2322      0.00000
 spin component 1
 k-point     2 :       0.0000    0.0000    0.0000
  band No.  band energies     occupation
    175       1.1614      1.00000
    176       1.4292      1.00000
    177       1.6839      1.00000
    178       1.7478      1.00000
    179       1.8031      1.00000
    180       1.9513      1.00000
    181       2.9250      0.00000
    182       3.1421      0.00000
    183       3.3227      0.00000
    184       3.4162      0.00000
    185       3.6483      0.00000
    186       3.7016      0.00000
```

Pattern 3, reversed: 21 cycles, energy −516.3090 eV, root mean square force 0.613 eV/Å.

```
 spin component 2
 k-point     2 :       0.0000    0.0000    0.0000
  band No.  band energies     occupation
    151       0.7637      1.00000
    152       0.9983      1.00000
    153       1.1697      1.00000
    154       1.2132      1.00000
    155       1.3279      1.00000
    156       1.5403      0.01024
    157       4.3770      0.00000
    158       4.4568      0.00000
    159       4.5942      0.00000
    160       4.7822      0.00000
    161       4.8530      0.00000
    162       4.9496      0.00000
 spin component 1
 k-point     2 :       0.0000    0.0000    0.0000
  band No.  band energies     occupation
    175       0.9016      1.00000
    176       1.0151      1.00000
    177       1.4904      1.00000
    178       1.5606      1.00000
    179       1.6155      1.00000
    180       1.7381      1.00000
    181       2.8853      0.00000
    182       3.0139      0.00000
    183       3.0451      0.00000
    184       3.1150      0.00000
    185       3.1805      0.00000
    186       3.4331      0.00000
```

| Pattern | Separation, forward (eV) | Reversed (eV) | Their mean (eV) | Less that at rest (meV) | Valence edge's shift (meV) | Conduction edge's shift (meV) |
| --- | --- | --- | --- | --- | --- | --- |
| 1 | 1.3268 | 0.6766 | 1.0017 | −120.5 | +6.2 | −114.3 |
| 2 | 0.4127 | 1.4658 | 0.9393 | −182.9 | +82.8 | −100.1 |
| 3 | 0.5302 | 1.3450 | 0.9376 | −184.6 | +16.8 | −167.9 |

The mean shift of the gap is −162.7 meV, with a standard error of 21.1 meV over the 3 patterns.

#### Main supercell at 300 K

Pattern 1, forward: 21 cycles, energy −514.9240 eV, root mean square force 0.711 eV/Å.

```
 spin component 2
 k-point     2 :       0.0000    0.0000    0.0000
  band No.  band energies     occupation
    151       0.8894      1.00000
    152       1.1178      1.00000
    153       1.2794      1.00000
    154       1.2856      1.00000
    155       1.5067      1.00000
    156       1.6052      0.99566
    157       4.4389      0.00000
    158       4.4913      0.00000
    159       4.6731      0.00000
    160       4.8321      0.00000
    161       4.8703      0.00000
    162       4.9577      0.00000
 spin component 1
 k-point     2 :       0.0000    0.0000    0.0000
  band No.  band energies     occupation
    175       1.1079      1.00000
    176       1.1370      1.00000
    177       1.6139      1.00000
    178       1.7092      1.00000
    179       1.7964      1.00000
    180       1.8941      1.00000
    181       2.8731      0.00000
    182       3.0517      0.00000
    183       3.1309      0.00000
    184       3.2135      0.00000
    185       3.4199      0.00000
    186       3.4306      0.00000
```

Pattern 1, reversed: 21 cycles, energy −514.7194 eV, root mean square force 0.721 eV/Å.

```
 spin component 2
 k-point     2 :       0.0000    0.0000    0.0000
  band No.  band energies     occupation
    151       1.2999      1.00000
    152       1.3949      1.00000
    153       1.4912      1.00000
    154       1.5346      1.00000
    155       1.6044      1.00000
    156       2.3338      0.00000
    157       4.8929      0.00000
    158       4.9674      0.00000
    159       5.0159      0.00000
    160       5.0407      0.00000
    161       5.1124      0.00000
    162       5.1709      0.00000
 spin component 1
 k-point     2 :       0.0000    0.0000    0.0000
  band No.  band energies     occupation
    175       1.2099      1.00000
    176       1.4905      1.00000
    177       1.5667      1.00000
    178       1.6351      1.00000
    179       1.6665      1.00000
    180       1.8857      1.00000
    181       2.8108      0.00000
    182       3.0029      0.00000
    183       3.0939      0.00000
    184       3.1729      0.00000
    185       3.4933      0.00000
    186       3.5828      0.00000
```

Pattern 2, forward: 20 cycles, energy −515.4855 eV, root mean square force 0.618 eV/Å.

```
 spin component 2
 k-point     2 :       0.0000    0.0000    0.0000
  band No.  band energies     occupation
    151       1.3115      1.00000
    152       1.5420      1.00000
    153       1.6277      1.00000
    154       1.7026      1.00000
    155       1.8568      1.00000
    156       2.7675      0.00000
    157       5.0731      0.00000
    158       5.1044      0.00000
    159       5.1369      0.00000
    160       5.1777      0.00000
    161       5.2126      0.00000
    162       5.2382      0.00000
 spin component 1
 k-point     2 :       0.0000    0.0000    0.0000
  band No.  band energies     occupation
    175       1.2562      1.00000
    176       1.5165      1.00000
    177       1.5932      1.00000
    178       1.6305      1.00000
    179       1.7654      1.00000
    180       1.8881      1.00000
    181       2.8670      0.00000
    182       3.0781      0.00000
    183       3.1904      0.00000
    184       3.3471      0.00000
    185       3.5841      0.00000
    186       3.5970      0.00000
```

Pattern 2, reversed: 21 cycles, energy −515.2022 eV, root mean square force 0.682 eV/Å.

```
 spin component 2
 k-point     2 :       0.0000    0.0000    0.0000
  band No.  band energies     occupation
    151       0.8567      1.00000
    152       0.9460      1.00000
    153       1.0222      1.00000
    154       1.1914      1.00000
    155       1.4372      1.00000
    156       1.4573      1.00000
    157       4.2283      0.00000
    158       4.3196      0.00000
    159       4.5911      0.00000
    160       4.7182      0.00000
    161       4.8289      0.00000
    162       4.8702      0.00000
 spin component 1
 k-point     2 :       0.0000    0.0000    0.0000
  band No.  band energies     occupation
    175       0.9919      1.00000
    176       1.0711      1.00000
    177       1.6329      1.00000
    178       1.6914      1.00000
    179       1.8922      1.00000
    180       1.9256      1.00000
    181       2.8736      0.00000
    182       3.0568      0.00000
    183       3.1145      0.00000
    184       3.1508      0.00000
    185       3.2483      0.00000
    186       3.4035      0.00000
```

Pattern 3, forward: 21 cycles, energy −514.6805 eV, root mean square force 0.759 eV/Å.

```
 spin component 2
 k-point     2 :       0.0000    0.0000    0.0000
  band No.  band energies     occupation
    151       1.4387      1.00000
    152       1.5499      1.00000
    153       1.6199      1.00000
    154       1.7588      1.00000
    155       1.8736      1.00000
    156       2.5448      0.00000
    157       5.0445      0.00000
    158       5.0773      0.00000
    159       5.1348      0.00000
    160       5.1744      0.00000
    161       5.2369      0.00000
    162       5.2678      0.00000
 spin component 1
 k-point     2 :       0.0000    0.0000    0.0000
  band No.  band energies     occupation
    175       1.2271      1.00000
    176       1.4949      1.00000
    177       1.7181      1.00000
    178       1.8003      1.00000
    179       1.8921      1.00000
    180       2.0862      0.99996
    181       2.8246      0.00000
    182       3.0706      0.00000
    183       3.3132      0.00000
    184       3.3844      0.00000
    185       3.6611      0.00000
    186       3.7252      0.00000
```

Pattern 3, reversed: 21 cycles, energy −514.4504 eV, root mean square force 0.883 eV/Å.

```
 spin component 2
 k-point     2 :       0.0000    0.0000    0.0000
  band No.  band energies     occupation
    151       0.7445      1.00000
    152       0.8973      1.00000
    153       1.0776      1.00000
    154       1.0944      1.00000
    155       1.2626      1.00000
    156       1.4225      1.00000
    157       4.2280      0.00000
    158       4.3327      0.00000
    159       4.4268      0.00000
    160       4.6637      0.00000
    161       4.7805      0.00000
    162       4.8222      0.00000
 spin component 1
 k-point     2 :       0.0000    0.0000    0.0000
  band No.  band energies     occupation
    175       0.9279      1.00000
    176       1.0388      1.00000
    177       1.5058      1.00000
    178       1.5906      1.00000
    179       1.6449      1.00000
    180       1.7709      1.00000
    181       2.6884      0.00000
    182       2.8001      0.00000
    183       2.9500      0.00000
    184       3.0092      0.00000
    185       3.1387      0.00000
    186       3.3670      0.00000
```

| Pattern | Separation, forward (eV) | Reversed (eV) | Their mean (eV) | Less that at rest (meV) | Valence edge's shift (meV) | Conduction edge's shift (meV) |
| --- | --- | --- | --- | --- | --- | --- |
| 1 | 1.2679 | 0.4770 | 0.8724 | −249.7 | +18.7 | −231.1 |
| 2 | 0.0995 | 1.4163 | 0.7579 | −364.3 | +161.6 | −202.7 |
| 3 | 0.2798 | 1.2659 | 0.7729 | −349.3 | +32.8 | −316.5 |

The mean shift of the gap is −321.1 meV, with a standard error of 36.0 meV over the 3 patterns.

### The small supercell, of 20 atoms

At rest its 168 electrons fill 90 and 78 bands in the two spins. VASP's settings, its cycles and its levels round the gap were:

```
ENCUT = 500
EDIFF = 6e-06
NBANDS = 108
ISMEAR = 0
SIGMA = 0.02
ISPIN = 2
NUPDOWN = 12
LDAU = True
LDAUL = -1 2 -1 -1
LDAUU = 0.0 2.1 0.0 0.0
METAGGA = R2SCAN
LUSE_VDW = True
BPARAM = 11.95
CPARAM = 0.0093
ISYM = -1
```

```
       N       E                     dE             d eps       ncg     rms          rms(c)
DAV:   1     0.337803649389E+04    0.33780E+04   -0.62347E+04  1332   0.371E+03
DAV:   2     0.593824540398E+03   -0.27842E+04   -0.26308E+04  1312   0.149E+03
DAV:   3    -0.171279200916E+03   -0.76510E+03   -0.72391E+03  1560   0.578E+02
DAV:   4    -0.296675097220E+03   -0.12540E+03   -0.12097E+03  1568   0.275E+02
DAV:   5    -0.311187244301E+03   -0.14512E+02   -0.14047E+02  1696   0.955E+01
DAV:   6    -0.312685328062E+03   -0.14981E+01   -0.14341E+01  1576   0.225E+01    0.378E+01
DAV:   7    -0.255361911951E+03    0.57323E+02   -0.67422E+01  1520   0.132E+02    0.174E+01
DAV:   8    -0.258349474049E+03   -0.29876E+01   -0.24908E+01  1560   0.407E+01    0.146E+01
DAV:   9    -0.258897308903E+03   -0.54783E+00   -0.25501E+00  1504   0.230E+01    0.103E+01
DAV:  10    -0.258732678637E+03    0.16463E+00   -0.26705E+00  1528   0.145E+01    0.377E+00
DAV:  11    -0.259149445983E+03   -0.41677E+00   -0.73127E-01  1576   0.636E+00    0.214E+00
DAV:  12    -0.259155208167E+03   -0.57622E-02   -0.80510E-02  1576   0.562E+00    0.113E+00
DAV:  13    -0.259150717756E+03    0.44904E-02   -0.74028E-02  1656   0.362E+00    0.442E-01
DAV:  14    -0.259148853775E+03    0.18640E-02   -0.12451E-02  1512   0.132E+00    0.160E-01
DAV:  15    -0.259149218909E+03   -0.36513E-03   -0.40561E-03  1552   0.362E-01    0.916E-02
DAV:  16    -0.259149208676E+03    0.10233E-04   -0.44928E-04  1400   0.217E-01    0.570E-02
DAV:  17    -0.259149241113E+03   -0.32436E-04   -0.37279E-04  1472   0.172E-01    0.285E-02
DAV:  18    -0.259149277150E+03   -0.36038E-04   -0.63954E-05  1160   0.982E-02    0.148E-02
DAV:  19    -0.259149294685E+03   -0.17535E-04   -0.39458E-05   896   0.504E-02    0.929E-03
DAV:  20    -0.259149298314E+03   -0.36296E-05   -0.47470E-06   672   0.419E-02
   1 F= -.25914930E+03 E0= -.25914930E+03  d E =-.425567E-27  mag=    12.0000
```

```
 spin component 2
 k-point     2 :       0.0000    0.0000    0.0000
  band No.  band energies     occupation
     73       0.2761      1.00000
     74       0.8878      1.00000
     75       0.9136      1.00000
     76       1.3158      1.00000
     77       1.4816      1.00000
     78       1.9421      0.00000
     79       4.9358      0.00000
     80       4.9548      0.00000
     81       5.1177      0.00000
     82       5.2005      0.00000
     83       5.2592      0.00000
     84       5.2823      0.00000
 spin component 1
 k-point     2 :       0.0000    0.0000    0.0000
  band No.  band energies     occupation
     85       0.6022      1.00000
     86       0.7080      1.00000
     87       0.8899      1.00000
     88       1.1747      1.00000
     89       1.5968      1.00000
     90       1.6943      1.00000
     91       3.0663      0.00000
     92       3.2390      0.00000
     93       3.5946      0.00000
     94       3.8552      0.00000
     95       4.0228      0.00000
     96       4.2126      0.00000
```

In the supercell's zone the valence edge lies at Γ in spin 2, and the conduction edge at Γ in spin 1. The gap at rest is 3.0663 − 1.9421 = 1.1242 eV, the energy is −259.1493 eV, and the root mean square force 0.096 eV/Å.

Vibrations mix levels that are closer than a phonon's energy, which here reaches 47 meV. So each edge is followed as the mean of a group of levels, cut off at the widest spacing that starts within 47 meV of the edge and ends beyond 35 meV. That is one level for the valence edge, at 1.9421 eV, and one level for the conduction edge, at 3.0663 eV. Their separation at rest is 1.1242 eV, and its change is taken as the gap's shift.

#### Small supercell at 300 K

Pattern 1, forward: 22 cycles, energy −257.1346 eV, root mean square force 0.896 eV/Å.

```
 spin component 2
 k-point     2 :       0.0000    0.0000    0.0000
  band No.  band energies     occupation
     73       0.4411      1.00000
     74       0.6314      1.00000
     75       0.8734      1.00000
     76       0.9304      1.00000
     77       1.1997      1.00000
     78       1.6195      0.00130
     79       4.5116      0.00000
     80       4.7850      0.00000
     81       4.8445      0.00000
     82       5.0228      0.00000
     83       5.0813      0.00000
     84       5.2922      0.00000
 spin component 1
 k-point     2 :       0.0000    0.0000    0.0000
  band No.  band energies     occupation
     85       0.6155      1.00000
     86       0.7036      1.00000
     87       0.9671      1.00000
     88       1.1831      1.00000
     89       1.7237      1.00000
     90       1.8881      1.00000
     91       2.7121      0.00000
     92       3.2932      0.00000
     93       3.6382      0.00000
     94       3.8304      0.00000
     95       4.0002      0.00000
     96       4.2429      0.00000
```

Pattern 1, reversed: 23 cycles, energy −257.1927 eV, root mean square force 0.740 eV/Å.

```
 spin component 2
 k-point     2 :       0.0000    0.0000    0.0000
  band No.  band energies     occupation
     73       0.3925      1.00000
     74       1.1589      1.00000
     75       1.1808      1.00000
     76       1.3699      1.00000
     77       1.6386      1.00000
     78       2.7395      0.00000
     79       4.9869      0.00000
     80       5.0192      0.00000
     81       5.1002      0.00000
     82       5.1945      0.00000
     83       5.2276      0.00000
     84       5.3399      0.00000
 spin component 1
 k-point     2 :       0.0000    0.0000    0.0000
  band No.  band energies     occupation
     85       0.7789      1.00000
     86       0.9083      1.00000
     87       0.9549      1.00000
     88       1.3023      1.00000
     89       1.7360      1.00000
     90       1.9185      1.00000
     91       2.7610      0.00000
     92       3.2036      0.00000
     93       3.4481      0.00000
     94       3.7357      0.00000
     95       4.0594      0.00000
     96       4.3765      0.00000
```

Pattern 2, forward: 22 cycles, energy −255.8884 eV, root mean square force 1.223 eV/Å.

```
 spin component 2
 k-point     2 :       0.0000    0.0000    0.0000
  band No.  band energies     occupation
     73       0.2569      1.00000
     74       1.1484      1.00000
     75       1.3963      1.00000
     76       1.4694      1.00000
     77       1.8304      1.00000
     78       2.6652      0.00000
     79       5.0506      0.00000
     80       5.1679      0.00000
     81       5.2700      0.00000
     82       5.3065      0.00000
     83       5.4391      0.00000
     84       5.5054      0.00000
 spin component 1
 k-point     2 :       0.0000    0.0000    0.0000
  band No.  band energies     occupation
     85       0.9615      1.00000
     86       0.9840      1.00000
     87       1.2171      1.00000
     88       1.5084      1.00000
     89       1.9148      1.00000
     90       2.3305      0.98619
     91       2.6964      0.00000
     92       3.3755      0.00000
     93       3.6425      0.00000
     94       4.0507      0.00000
     95       4.1689      0.00000
     96       4.3604      0.00000
```

Pattern 2, reversed: 28 cycles, energy −255.2062 eV, root mean square force 1.801 eV/Å.

```
 spin component 2
 k-point     2 :       0.0000    0.0000    0.0000
  band No.  band energies     occupation
     73       0.5036      1.00000
     74       0.5729      1.00000
     75       0.7656      1.00000
     76       0.8675      1.00000
     77       1.0808      1.00000
     78       1.2320      0.99494
     79       4.1182      0.00000
     80       4.5969      0.00000
     81       4.6502      0.00000
     82       4.7529      0.00000
     83       4.9240      0.00000
     84       5.0518      0.00000
 spin component 1
 k-point     2 :       0.0000    0.0000    0.0000
  band No.  band energies     occupation
     85       0.4748      1.00000
     86       0.6891      1.00000
     87       0.8582      1.00000
     88       1.1228      1.00000
     89       1.8413      1.00000
     90       1.8544      1.00000
     91       2.4324      0.00000
     92       3.0826      0.00000
     93       3.2520      0.00000
     94       3.7254      0.00000
     95       3.8095      0.00000
     96       3.9437      0.00000
```

| Pattern | Separation, forward (eV) | Reversed (eV) | Their mean (eV) | Less that at rest (meV) | Valence edge's shift (meV) | Conduction edge's shift (meV) |
| --- | --- | --- | --- | --- | --- | --- |
| 1 | 1.0926 | 0.0215 | 0.5571 | −567.2 | +237.4 | −329.7 |
| 2 | 0.0312 | 1.2004 | 0.6158 | −508.4 | +6.5 | −501.9 |

The mean shift of the gap is −537.8 meV, with a standard error of 29.4 meV over the 2 patterns.

### Wider groups of levels

Displacements also make the edge's levels repel those a little further out. That narrows the gap in the real crystal too, but a supercell holds only a few of those levels, and one that happens to lie close can push far too hard. In a flat band the outermost level is also just that of the site which the displacements favour most. The mean of a wider group, cut off at the widest spacing between 0.15 and 0.35 eV from the edge, has none of these effects among its own levels, real or not, though it keeps those with deeper ones, and may take in other bands that move differently. Its difference from the edge's own shift is counted as an error. In the main supercell the wide groups have 1 and 4 of the valence and conduction levels, whose means lie 1.2710 eV apart at rest. In the small supercell the wide groups have 1 and 2 of the valence and conduction levels, whose means lie 1.2106 eV apart at rest.

| Supercell | T (K) | Pattern | Separation, forward (eV) | Reversed (eV) | Their mean less that at rest (meV) |
| --- | --- | --- | --- | --- | --- |
| Main | 0 | 1 | 1.2998 | 1.1985 | −21.8 |
| Main | 0 | 2 | 1.0549 | 1.4136 | −36.7 |
| Main | 0 | 3 | 1.1470 | 1.3704 | −12.2 |
| Main | 150 | 1 | 1.4500 | 0.8833 | −104.3 |
| Main | 150 | 2 | 0.6454 | 1.5894 | −153.6 |
| Main | 150 | 3 | 0.8067 | 1.4745 | −130.3 |
| Main | 300 | 1 | 1.4621 | 0.6863 | −196.7 |
| Main | 300 | 2 | 0.3532 | 1.5916 | −298.6 |
| Main | 300 | 3 | 0.6034 | 1.4394 | −249.5 |
| Small | 300 | 1 | 1.3832 | 0.2428 | −397.6 |
| Small | 300 | 2 | 0.3708 | 1.5255 | −262.4 |

### The amplitudes against DFT's forces

The displaced supercells also test the amplitudes. DFT's forces F do the work W = −F·u against the displacements u, which for harmonic motion is twice the energy E above rest. So 2E − W/2 is the quadratic part of DFT's energy, which should equal the potential's harmonic energy, and W/2 − E is the quartic part.

| T (K) | Pattern | Potential's harmonic energy (eV) | E, mean of the pair (eV) | W, mean of the pair (eV) | Quadratic part (eV) | Quartic part (eV) |
| --- | --- | --- | --- | --- | --- | --- |
| 0 | 1 | 0.509 | 0.748 | 1.503 | 0.744 | 0.004 |
| 0 | 2 | 0.509 | 0.723 | 1.439 | 0.726 | −0.003 |
| 0 | 3 | 0.509 | 0.794 | 1.590 | 0.792 | 0.002 |
| 150 | 1 | 0.841 | 1.922 | 3.865 | 1.912 | 0.010 |
| 150 | 2 | 0.841 | 1.673 | 3.358 | 1.667 | 0.006 |
| 150 | 3 | 0.841 | 2.063 | 4.120 | 2.066 | −0.003 |
| 300 | 1 | 1.463 | 3.584 | 7.261 | 3.538 | 0.046 |
| 300 | 2 | 1.463 | 3.062 | 6.129 | 3.060 | 0.002 |
| 300 | 3 | 1.463 | 3.841 | 7.709 | 3.827 | 0.014 |

The mean work over twice the potential's mean harmonic energy is r = 1.485 at 0 K, r = 2.247 at 150 K and r = 2.403 at 300 K. A ratio above 1, from either part, means that DFT's own amplitudes would be smaller. Their squares, and with them the shift, go as 1/√r at 0 K and nearer to 1/r when warm.

### Polar waves longer than the supercell

A periodic supercell holds no wave longer than itself, and so misses the long-range field of those longitudinal optical phonons, which binds a free electron and a free hole. That part is added by Fröhlich's model, to lowest order, over a sphere of wave vectors with the volume of the supercell's zone. Its radius is q = (6π²/936)^(1/3) = 0.3984 Å⁻¹. A phonon of energy ħω and strength s moves an edge of mass m into the gap by s (e²k/π) [(n + 1) arctan(q/k) + (n/2) ln|(q − k)/(q + k)|], where k = √(2mω/ħ), n is its Bose occupation and e² = 14.400 eV Å. The second term, for absorption, works against the first, so this part need not grow on warming. Its singularity at q = k is rounded off over a tenth of k.

The phonons and strengths are the poles of the inverse of the direction-averaged permittivity, from this structure's Born charges, modes at Γ and electronic permittivity, ε∞ = 4.956. Those three are taken from the calculation of the permittivity and Born charges, by perturbation theory and finite displacements. The strengths add up to 0.0872, which is 1/ε∞ less the inverse of the static permittivity. The bands' curvatures are second differences of VASP's r²SCAN levels in the relaxed structure, at each edge and 0.05 Å⁻¹ to either side of it:

| Inverse mass (1/mₑ) | Along x | Along y | Along z |
| --- | --- | --- | --- |
| Holes | 0.147 | 0.084 | 0.052 |
| Electrons | 0.430 | 0.178 | 0.299 |

The masses are the inverses of these, and are capped at 50 electron masses. An inverse mass under 0.1 means that the level moves by under 1 meV over that step, or the wrong way, so it shows little more than that the band is flat there. The formula is averaged over 400 directions d, along each of which the inverse mass is the sum of d²/m over x, y and z. Those masses are from a run without a U that started from parallel spins, and the permittivity has its own calculation's spin order and U, so they need not be of the supercell's electronic state.

| Phonon (meV) | Strength s | Hole at 0 K (meV) | Electron at 0 K (meV) | Hole at 150 K (meV) | Electron at 150 K (meV) | Hole at 300 K (meV) | Electron at 300 K (meV) |
| --- | --- | --- | --- | --- | --- | --- | --- |
| 5.14 | 0.0010 | 0.7 | 0.4 | 1.8 | 1.2 | 3.1 | 2.2 |
| 6.14 | 0.0004 | 0.3 | 0.2 | 0.7 | 0.5 | 1.1 | 0.8 |
| 6.73 | 0.0004 | 0.3 | 0.2 | 0.7 | 0.5 | 1.1 | 0.8 |
| 6.88 | 0.0002 | 0.1 | 0.1 | 0.3 | 0.2 | 0.4 | 0.3 |
| 7.90 | 0.0003 | 0.3 | 0.2 | 0.5 | 0.3 | 0.7 | 0.5 |
| 8.11 | 0.0001 | 0.1 | 0.1 | 0.2 | 0.1 | 0.3 | 0.2 |
| 8.78 | 0.0001 | 0.1 | 0.1 | 0.2 | 0.1 | 0.3 | 0.2 |
| 9.18 | 0.0001 | 0.1 | 0.1 | 0.2 | 0.1 | 0.3 | 0.2 |
| 9.49 | 0.0002 | 0.2 | 0.1 | 0.3 | 0.2 | 0.5 | 0.4 |
| 10.03 | 0.0003 | 0.3 | 0.2 | 0.4 | 0.3 | 0.6 | 0.5 |
| 10.41 | 0.0002 | 0.1 | 0.1 | 0.2 | 0.1 | 0.3 | 0.2 |
| 11.09 | 0.0013 | 1.2 | 0.8 | 1.8 | 1.3 | 2.6 | 2.0 |
| 11.46 | 0.0002 | 0.2 | 0.1 | 0.3 | 0.2 | 0.5 | 0.4 |
| 11.79 | 0.0004 | 0.4 | 0.3 | 0.5 | 0.4 | 0.8 | 0.6 |
| 11.92 | 0.0001 | 0.1 | 0.1 | 0.1 | 0.1 | 0.2 | 0.2 |
| 12.66 | 0.0007 | 0.7 | 0.5 | 1.0 | 0.7 | 1.3 | 1.1 |
| 13.00 | 0.0004 | 0.4 | 0.2 | 0.5 | 0.3 | 0.6 | 0.5 |
| 13.72 | 0.0007 | 0.7 | 0.4 | 0.8 | 0.6 | 1.1 | 0.9 |
| 13.83 | 0.0007 | 0.7 | 0.5 | 0.9 | 0.7 | 1.2 | 1.0 |
| 14.22 | 0.0003 | 0.3 | 0.2 | 0.3 | 0.3 | 0.5 | 0.4 |
| 14.46 | 0.0006 | 0.6 | 0.4 | 0.7 | 0.5 | 1.0 | 0.8 |
| 15.24 | 0.0015 | 1.6 | 1.0 | 1.9 | 1.4 | 2.4 | 2.0 |
| 15.69 | 0.0004 | 0.4 | 0.3 | 0.5 | 0.4 | 0.7 | 0.6 |
| 16.16 | 0.0002 | 0.3 | 0.2 | 0.3 | 0.2 | 0.4 | 0.3 |
| 16.63 | 0.0003 | 0.3 | 0.2 | 0.4 | 0.3 | 0.5 | 0.4 |
| 17.06 | 0.0005 | 0.5 | 0.4 | 0.6 | 0.5 | 0.8 | 0.6 |
| 18.71 | 0.0001 | 0.2 | 0.1 | 0.2 | 0.1 | 0.2 | 0.2 |
| 19.36 | 0.0008 | 0.9 | 0.6 | 1.0 | 0.8 | 1.2 | 1.0 |
| 20.57 | 0.0039 | 4.4 | 3.0 | 4.8 | 3.6 | 5.4 | 4.8 |
| 21.86 | 0.0011 | 1.3 | 0.9 | 1.4 | 1.0 | 1.6 | 1.4 |
| 22.97 | 0.0020 | 2.4 | 1.6 | 2.4 | 1.8 | 2.7 | 2.4 |
| 23.33 | 0.0014 | 1.7 | 1.1 | 1.7 | 1.3 | 1.8 | 1.7 |
| 24.33 | 0.0006 | 0.7 | 0.5 | 0.7 | 0.5 | 0.7 | 0.7 |
| 25.87 | 0.0013 | 1.6 | 1.1 | 1.6 | 1.2 | 1.7 | 1.5 |
| 26.18 | 0.0009 | 1.1 | 0.7 | 1.1 | 0.8 | 1.1 | 1.0 |
| 26.70 | 0.0009 | 1.0 | 0.7 | 1.1 | 0.8 | 1.1 | 1.0 |
| 28.17 | 0.0001 | 0.2 | 0.1 | 0.2 | 0.1 | 0.2 | 0.2 |
| 28.53 | 0.0020 | 2.5 | 1.7 | 2.5 | 1.9 | 2.4 | 2.3 |
| 29.88 | 0.0005 | 0.6 | 0.5 | 0.6 | 0.5 | 0.6 | 0.6 |
| 30.12 | 0.0004 | 0.5 | 0.3 | 0.5 | 0.3 | 0.4 | 0.4 |
| 30.64 | 0.0047 | 6.0 | 4.2 | 5.9 | 4.5 | 5.7 | 5.4 |
| 31.75 | 0.0038 | 4.9 | 3.5 | 4.8 | 3.7 | 4.6 | 4.3 |
| 32.77 | 0.0031 | 3.9 | 2.8 | 3.9 | 2.9 | 3.7 | 3.4 |
| 34.04 | 0.0083 | 10.8 | 7.7 | 10.6 | 8.0 | 9.9 | 9.3 |
| 35.42 | 0.0041 | 5.3 | 3.8 | 5.2 | 4.0 | 4.8 | 4.6 |
| 37.08 | 0.0056 | 7.3 | 5.3 | 7.2 | 5.5 | 6.6 | 6.2 |
| 38.82 | 0.0021 | 2.8 | 2.1 | 2.8 | 2.1 | 2.5 | 2.4 |
| 40.16 | 0.0008 | 1.1 | 0.8 | 1.1 | 0.8 | 1.0 | 0.9 |
| 42.12 | 0.0142 | 19.2 | 14.0 | 18.9 | 14.3 | 17.0 | 15.8 |
| 46.37 | 0.0100 | 13.8 | 10.2 | 13.6 | 10.4 | 12.3 | 11.2 |
| 48.13 | 0.0028 | 3.9 | 2.9 | 3.8 | 2.9 | 3.5 | 3.1 |
| Sum | 0.0872 | 109.2 | 77.5 | 113.4 | 85.4 | 115.9 | 103.7 |

Both edges move into the gap, so its shift is minus their sum. A band isn't parabolic over the whole sphere, so the sum is repeated with every mass halved and doubled, and the larger change is its error bar.

| T (K) | Shift of the gap (meV) | With the masses halved | Doubled | Error bar |
| --- | --- | --- | --- | --- |
| 0 | −186.7 | −150.7 | −222.1 | 36.0 |
| 150 | −198.8 | −165.3 | −226.4 | 33.5 |
| 300 | −219.5 | −198.3 | −224.6 | 21.2 |

Fröhlich's coupling constant, the sum of s e²k/2ħω averaged over directions, is 6.42 for holes and 3.55 for electrons with these masses. The carriers' calculation uses its own bands' thermally averaged masses and one effective phonon, so its constants differ.

### Thermal expansion

The supercells keep the static lattice. In the calculation of compression and biaxial strain, VASP's relaxations under pressure changed this polymorph's gap by dE/d ln V = −0.54 eV. The calculation of thermal expansion and heat capacity works to first order in the phonons' Grüneisen tensors, in the structure search's learned potential, which isn't PET-MAD. It gave the volume's expansion coefficient, in 10⁻⁶/K, as 42.7 at 100 K, 60.5 at 200 K and 66.1 at 300 K. That is joined by straight lines from zero at 0 K and integrated. This leaves out the expansion by zero-point motion, and takes the cell to swell in the shape in which it shrinks under pressure.

| T (K) | ΔV/V | Shift of the gap (meV) |
| --- | --- | --- |
| 150 | 0.00449 | −0.54 eV × 0.00449 = −2.4 |
| 300 | 0.01362 | −0.54 eV × 0.01362 = −7.3 |

### Error bars and the sum

The sampling error is the standard error over the patterns. The error from the choice of levels is the difference from the wide groups' mean shifts, of −23.6 meV at 0 K, −129.4 meV at 150 K and −248.3 meV at 300 K. The error from the size is the difference between the two supercells' wide groups at 300 K, |−248.3 − (−330.0)| = 81.7 meV, or that difference's standard error of 73.7 meV if it is more. It includes the smaller supercell's sampling noise and its coarser sum over the electrons' wave vectors, and tests no direction in which the two are equally long. At another temperature it is multiplied by the ratio of the wide groups' shifts, capped at 2. The error from the amplitudes is the shift times |1/√r − 1| at 0 K, and times |1/r − 1| above.

| T (K) | Sampling (meV) | Choice of levels (meV) | Supercell's size, by the wider groups (meV) | Amplitudes (meV) | In quadrature (meV) | DFT's restoring work over the harmonic one |
| --- | --- | --- | --- | --- | --- | --- |
| 0 | 7.3 | 4.8 | 7.8 | 3.4 | 12.2 | 1.48 |
| 150 | 21.1 | 33.3 | 42.6 | 90.3 | 107.3 | 2.25 |
| 300 | 36.0 | 72.9 | 81.7 | 187.5 | 220.1 | 2.40 |

The parts add up as follows, and their bars in quadrature.

| T (K) | In the supercell (meV) | By longer polar waves (meV) | By expansion (meV) | In all (meV) |
| --- | --- | --- | --- | --- |
| 0 | −19 ± 12 | −187 ± 36 | 0 | −206 ± 38 |
| 150, with strained bonds | −163 ± 107 | −199 ± 34 | −2 | −364 ± 112 |
| 300, with strained bonds | −321 ± 220 | −220 ± 21 | −7 | −548 ± 221 |

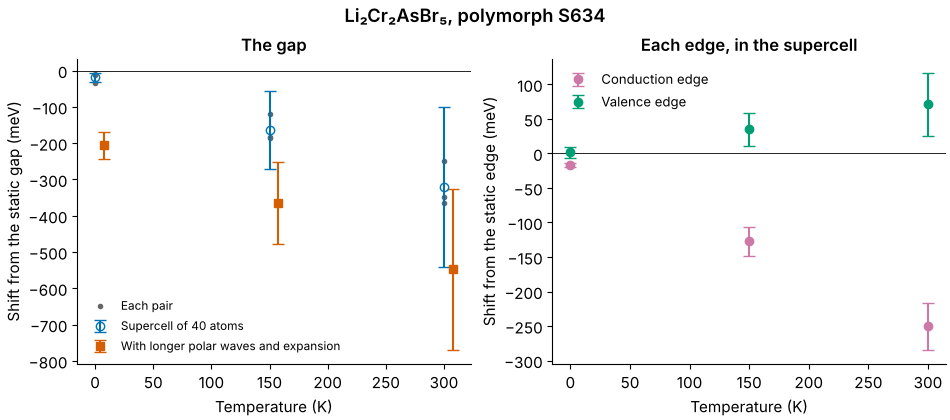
The gap's shift from its value with the atoms at rest, with its error bars (left), and each edge's shift in the main supercell, with its standard error (right). Points of one temperature are set a little apart. The harmonic points at 150 and 300 K have strained bonds.

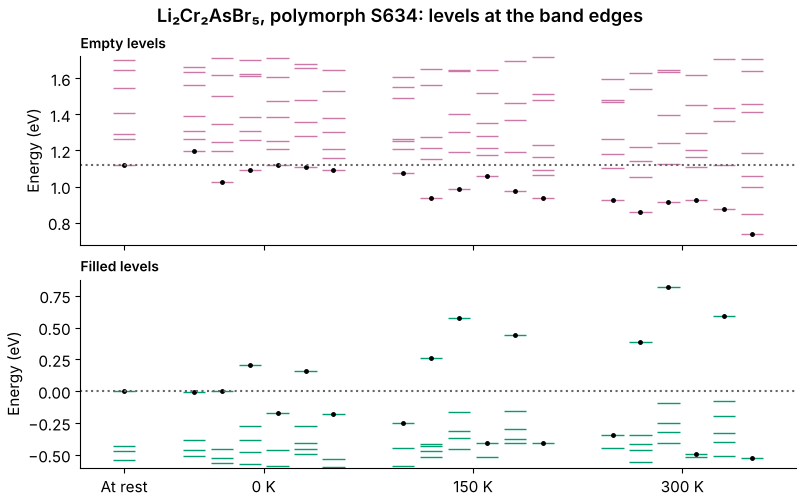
The levels at each band edge's wave vector in the main supercell, at rest and in each displaced arrangement that is used, measured from the highest filled level at rest. Black dots are the means that stand for the edges, and the dotted lines are those at rest.

### Limits

No bar covers the functional's error in the coupling, or the error of the expansion's part. Self-trapping, spin disorder and spin–orbit coupling are left out. Each edge is followed at one wave vector and in one spin, and another may pass it.

10 of the supercell's 117 modes are imaginary or under 0.25 THz in the potential. They are given no amplitude, so their part of the harmonic shift is missing and no bar covers it.

The highest filled and the lowest empty level come within 0.15 eV of each other in 1 of 6 arrangements at 300 K. The least gap among them is 0.10 eV. So that row is beyond what frozen displacements can describe well.

The potential has no minimum at this structure, as relaxing moved its atoms by up to 0.53 Å. Its curvatures were taken at DFT's positions, where its forces reach 2.01 eV/Å, and no dynamics was run in it. It has no spins.

At 0, 150 and 300 K DFT's restoring work is over 1.25 times the harmonic one. The amplitudes' error is then one-sided, towards a smaller shift. Rows where it is over 1.5 times are marked as strained. At 300 K the most shortened contact, Li–Br, closes from 2.73 to 2.23 Å.

Fröhlich's coupling constant is 6.4 for holes and 3.6 for electrons, from the masses at the very edges and summed over all polar phonons (thermally averaged masses and one effective phonon, as used for mobility, give other values). The longer polar waves are taken only to lowest order, which no bar covers.

The longer polar waves' part is for a free electron and a free hole, and would be smaller for a bound pair. Its bar is from halving and doubling the masses. They come from a run without a U that started from parallel spins, so this state's own may lie outside that range.

The expansion by zero-point motion is left out.

Harmonic motion would pass 25 pm at 600 K, so no harmonic displacements were made above 300 K.

### Wall time and hardware

Phonons by finite displacements in PET-MAD, supercells of 40 and 20 atoms: 70 s of wall time on 16 virtual x86-64 CPUs (AMD EPYC), loading included

## Molecular dynamics of Li2Cr2AsBr5, polymorph S634

Classical molecular dynamics in a learned interatomic potential, by velocity Verlet with stochastic rescaling of the velocities and of the cell, which sample the constant-temperature, constant-pressure ensemble. It asks whether the structure survives heat, where it melts, and how its atoms move. The nuclei are classical, which overstates the heat capacity and the expansion of light or stiffly bound atoms near room temperature, and understates their motion. The potential has no explicit electrons or spins. The runs last tens of picoseconds in small boxes, so surviving them shows that nothing happens quickly, and says nothing of slow decomposition.

### The box

Relaxed again in the learned potential, the cell has 20 atoms, with a = 6.333, b = 7.959 and c = 10.024 Å, α = 76.2°, β = 72.0° and γ = 89.5°. Its volume is 23.278 Å³ per atom, 0.6% less than in r²SCAN+rVV10. This is the smallest cell with its shortest edges, and all directions below refer to it.

| Atom | Element | x | y | z |
| --- | --- | --- | --- | --- |
| 1 | Li | 0.2410 | 0.4895 | 0.5562 |
| 2 | Li | 0.6382 | 0.6671 | 0.7780 |
| 3 | Li | 0.0229 | 0.0105 | 0.4465 |
| 4 | Li | 0.7373 | 0.5046 | 0.3486 |
| 5 | Cr | 0.3463 | 0.8244 | 0.1231 |
| 6 | Cr | 0.8437 | 0.0814 | 0.1147 |
| 7 | Cr | 0.1375 | 0.9138 | 0.8103 |
| 8 | Cr | 0.6332 | 0.1626 | 0.8041 |
| 9 | As | 0.2415 | 0.0833 | 0.9624 |
| 10 | As | 0.7403 | 0.9062 | 0.9643 |
| 11 | Br | 0.2400 | 0.6496 | 0.9665 |
| 12 | Br | 0.7390 | 0.3402 | 0.9536 |
| 13 | Br | 0.9296 | 0.2607 | 0.2752 |
| 14 | Br | 0.3910 | 0.5307 | 0.2910 |
| 15 | Br | 0.5832 | 0.4572 | 0.6281 |
| 16 | Br | 0.0515 | 0.7333 | 0.6409 |
| 17 | Br | 0.9318 | 0.8086 | 0.2810 |
| 18 | Br | 0.4343 | 0.0061 | 0.2765 |
| 19 | Br | 0.5483 | 0.9782 | 0.6463 |
| 20 | Br | 0.0501 | 0.1833 | 0.6404 |

It was repeated 3×2×2 times, which gives 240 atoms and a box 15.4 Å wide at its narrowest. The time step was 2 fs, set by the lightest atom.

### Heating until it flows

Three independent runs began at 100 K and were heated at 20 K/ps at zero pressure, with the cell free to change size and shape. The first run's table has every element. Each row is a mean over 2 ps. An element's order is the projection of its 20 strongest Bragg amplitudes on those of the crystal at rest, Re Σ F(hkl) F₀(hkl)* / Σ |F₀(hkl)|². Vibration lowers it gently, and melting takes it to 0. Its move is the mean squared shift, in Å², of its atoms' mean positions since two rows before. The order counts as lost from where its mean over the atoms stays under 0.25, which sliding layers or turning groups can bring about too. The box flows from where every element's move stays over 1.5 Å².

| T (K) | Enthalpy (meV/atom) | V (Å³/atom) | Li order | Cr order | As order | Br order | Mean order | Li move | Cr move | As move | Br move |
| --- | --- | --- | --- | --- | --- | --- | --- | --- | --- | --- | --- |
| 120 | 0.0 | 23.384 | 0.97 | 0.99 | 1.00 | 0.97 | 0.98 | 0.00 | 0.00 | 0.00 | 0.00 |
| 160 | 11.1 | 23.455 | 0.95 | 0.99 | 0.99 | 0.96 | 0.97 | 0.01 | 0.00 | 0.00 | 0.00 |
| 200 | 22.4 | 23.680 | 0.94 | 0.99 | 0.99 | 0.94 | 0.96 | 0.00 | 0.00 | 0.00 | 0.00 |
| 240 | 33.0 | 23.836 | 0.90 | 0.98 | 0.98 | 0.93 | 0.94 | 0.05 | 0.00 | 0.00 | 0.00 |
| 280 | 44.9 | 23.836 | 0.92 | 0.98 | 0.98 | 0.92 | 0.94 | 0.00 | 0.00 | 0.00 | 0.00 |
| 320 | 55.8 | 23.943 | 0.88 | 0.97 | 0.98 | 0.90 | 0.92 | 0.05 | 0.00 | 0.00 | 0.00 |
| 360 | 65.8 | 23.785 | 0.80 | 0.97 | 0.98 | 0.89 | 0.90 | 0.08 | 0.00 | 0.00 | 0.01 |
| 400 | 76.8 | 24.007 | 0.81 | 0.97 | 0.97 | 0.88 | 0.89 | 0.12 | 0.00 | 0.00 | 0.01 |
| 440 | 87.3 | 24.014 | 0.76 | 0.96 | 0.97 | 0.87 | 0.88 | 0.12 | 0.00 | 0.00 | 0.01 |
| 480 | 95.2 | 23.983 | 0.70 | 0.96 | 0.97 | 0.85 | 0.86 | 0.31 | 0.01 | 0.00 | 0.01 |
| 520 | 107.8 | 24.151 | 0.67 | 0.95 | 0.97 | 0.83 | 0.84 | 0.74 | 0.01 | 0.01 | 0.02 |
| 560 | 120.5 | 24.304 | 0.55 | 0.94 | 0.97 | 0.80 | 0.80 | 1.08 | 0.00 | 0.00 | 0.01 |
| 600 | 135.8 | 24.400 | 0.50 | 0.93 | 0.96 | 0.79 | 0.78 | 1.95 | 0.01 | 0.01 | 0.01 |
| 640 | 149.3 | 24.576 | 0.43 | 0.93 | 0.95 | 0.77 | 0.75 | 2.28 | 0.02 | 0.01 | 0.02 |
| 680 | 168.1 | 24.619 | 0.35 | 0.92 | 0.95 | 0.77 | 0.74 | 2.07 | 0.03 | 0.03 | 0.04 |
| 720 | 169.2 | 24.484 | 0.34 | 0.93 | 0.95 | 0.77 | 0.73 | 2.81 | 0.01 | 0.00 | 0.02 |
| 760 | 175.4 | 24.517 | 0.39 | 0.93 | 0.94 | 0.75 | 0.73 | 1.58 | 0.01 | 0.01 | 0.02 |
| 800 | 197.5 | 24.897 | 0.32 | 0.92 | 0.95 | 0.74 | 0.71 | 2.54 | 0.01 | 0.01 | 0.03 |
| 840 | 205.5 | 24.830 | 0.33 | 0.91 | 0.92 | 0.71 | 0.69 | 2.92 | 0.03 | 0.03 | 0.03 |
| 880 | 215.7 | 25.045 | 0.35 | 0.92 | 0.94 | 0.73 | 0.71 | 4.88 | 0.02 | 0.02 | 0.03 |
| 920 | 233.2 | 25.043 | 0.37 | 0.90 | 0.93 | 0.70 | 0.70 | 6.77 | 0.05 | 0.05 | 0.06 |
| 960 | 248.7 | 25.382 | 0.28 | 0.85 | 0.87 | 0.58 | 0.60 | 7.33 | 0.08 | 0.07 | 0.10 |
| 1000 | 259.2 | 25.300 | 0.28 | 0.86 | 0.90 | 0.61 | 0.62 | 11.00 | 0.02 | 0.02 | 0.04 |
| 1040 | 274.4 | 25.298 | 0.29 | 0.87 | 0.91 | 0.64 | 0.65 | 15.79 | 0.11 | 0.11 | 0.13 |
| 1080 | 289.3 | 25.503 | 0.26 | 0.87 | 0.89 | 0.62 | 0.63 | 14.99 | 0.03 | 0.04 | 0.04 |
| 1120 | 301.2 | 25.941 | 0.21 | 0.83 | 0.86 | 0.57 | 0.58 | 16.43 | 0.10 | 0.19 | 0.09 |
| 1160 | 332.8 | 26.320 | 0.16 | 0.71 | 0.75 | 0.47 | 0.49 | 17.40 | 0.33 | 0.80 | 0.24 |
| 1200 | 356.2 | 27.373 | 0.18 | 0.69 | 0.70 | 0.41 | 0.45 | 19.14 | 0.58 | 0.61 | 0.53 |
| 1240 | 371.9 | 27.642 | 0.12 | 0.59 | 0.62 | 0.32 | 0.36 | 25.37 | 0.99 | 1.48 | 1.21 |
| 1280 | 400.2 | 28.209 | 0.11 | 0.45 | 0.52 | 0.23 | 0.28 | 24.66 | 2.36 | 3.40 | 2.82 |
| 1320 | 420.5 | 29.902 | 0.03 | 0.24 | 0.29 | 0.08 | 0.12 | 27.86 | 3.54 | 3.75 | 3.77 |
| 1360 | 468.7 | 30.811 | 0.01 | 0.05 | 0.22 | 0.00 | 0.04 | 36.66 | 7.86 | 5.10 | 7.50 |
| 1400 | 453.6 | 31.395 | 0.01 | 0.03 | 0.21 | 0.00 | 0.03 | 42.34 | 9.26 | 8.66 | 9.72 |
| 1440 | 468.1 | 32.199 | 0.01 | 0.06 | 0.22 | 0.00 | 0.04 | 29.68 | 10.41 | 6.42 | 10.47 |
| 1480 | 510.0 | 33.693 | 0.02 | 0.05 | 0.14 | 0.01 | 0.03 | 29.49 | 11.52 | 7.24 | 12.07 |
| 1520 | 522.4 | 34.401 | 0.01 | 0.01 | 0.07 | 0.00 | 0.01 | 49.24 | 16.66 | 13.61 | 16.87 |

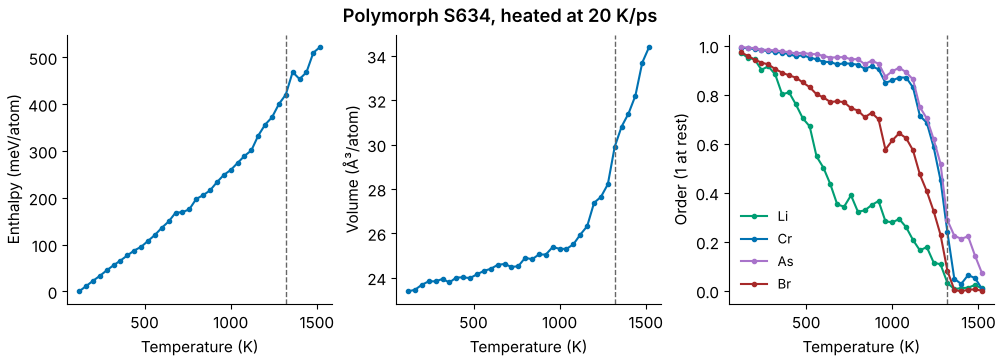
The enthalpy (from the first point), volume and each element's order as polymorph S634 is heated at 20 K/ps in the learned potential. The dashed line, at 1320 K, is where the order's mean over the atoms falls under 0.25 for good.

Heated at 20 K/ps, the crystal lost its order at about 1320 K, and all its atoms flowed from about 1280 K. A perfect crystal with no surface superheats at this rate, so it would melt below where it flowed.

Another run, with the order's mean over the atoms, and the least move among the elements:

| T (K) | Enthalpy (meV/atom) | V (Å³/atom) | Mean order | Move |
| --- | --- | --- | --- | --- |
| 120 | 0.0 | 23.433 | 0.98 | 0.00 |
| 160 | 12.0 | 23.591 | 0.97 | 0.00 |
| 200 | 21.4 | 23.727 | 0.96 | 0.00 |
| 240 | 30.9 | 23.646 | 0.95 | 0.00 |
| 280 | 43.1 | 23.586 | 0.93 | 0.00 |
| 320 | 53.0 | 23.758 | 0.92 | 0.00 |
| 360 | 63.1 | 24.109 | 0.90 | 0.00 |
| 400 | 79.1 | 23.960 | 0.88 | 0.00 |
| 440 | 87.4 | 23.964 | 0.88 | 0.00 |
| 480 | 101.3 | 24.294 | 0.83 | 0.00 |
| 520 | 114.9 | 24.191 | 0.81 | 0.01 |
| 560 | 125.5 | 24.336 | 0.81 | 0.00 |
| 600 | 131.8 | 24.227 | 0.82 | 0.00 |
| 640 | 150.7 | 24.447 | 0.78 | 0.01 |
| 680 | 160.2 | 24.340 | 0.74 | 0.00 |
| 720 | 169.0 | 24.629 | 0.74 | 0.01 |
| 760 | 187.7 | 24.955 | 0.73 | 0.01 |
| 800 | 202.6 | 24.866 | 0.74 | 0.01 |
| 840 | 207.9 | 25.085 | 0.73 | 0.01 |
| 880 | 220.5 | 24.896 | 0.71 | 0.01 |
| 920 | 243.3 | 25.203 | 0.67 | 0.01 |
| 960 | 252.7 | 25.425 | 0.64 | 0.02 |
| 1000 | 261.6 | 25.483 | 0.66 | 0.02 |
| 1040 | 262.8 | 25.349 | 0.66 | 0.02 |
| 1080 | 289.3 | 25.557 | 0.62 | 0.02 |
| 1120 | 317.0 | 26.136 | 0.60 | 0.03 |
| 1160 | 327.8 | 26.103 | 0.59 | 0.07 |
| 1200 | 319.5 | 26.422 | 0.57 | 0.16 |
| 1240 | 367.1 | 27.341 | 0.49 | 0.27 |
| 1280 | 407.9 | 27.845 | 0.33 | 0.46 |
| 1320 | 431.6 | 30.120 | 0.15 | 2.31 |
| 1360 | 461.6 | 30.632 | 0.02 | 5.84 |
| 1400 | 461.5 | 31.830 | 0.02 | 9.04 |
| 1440 | 489.8 | 33.019 | 0.00 | 7.99 |
| 1480 | 516.8 | 33.428 | 0.01 | 9.14 |
| 1520 | 532.7 | 34.085 | 0.00 | 10.47 |

Another run, with the order's mean over the atoms, and the least move among the elements:

| T (K) | Enthalpy (meV/atom) | V (Å³/atom) | Mean order | Move |
| --- | --- | --- | --- | --- |
| 120 | 0.0 | 23.519 | 0.98 | 0.00 |
| 160 | 10.7 | 23.503 | 0.96 | 0.00 |
| 200 | 21.0 | 23.396 | 0.96 | 0.00 |
| 240 | 30.8 | 23.497 | 0.95 | 0.00 |
| 280 | 38.1 | 23.636 | 0.94 | 0.00 |
| 320 | 53.3 | 23.628 | 0.93 | 0.00 |
| 360 | 62.4 | 23.815 | 0.91 | 0.00 |
| 400 | 72.7 | 23.984 | 0.90 | 0.00 |
| 440 | 88.2 | 23.986 | 0.88 | 0.00 |
| 480 | 98.4 | 24.046 | 0.87 | 0.00 |
| 520 | 113.5 | 24.184 | 0.85 | 0.00 |
| 560 | 123.9 | 24.196 | 0.82 | 0.00 |
| 600 | 132.1 | 24.240 | 0.80 | 0.01 |
| 640 | 137.6 | 24.369 | 0.81 | 0.00 |
| 680 | 152.2 | 24.679 | 0.78 | 0.00 |
| 720 | 159.8 | 24.684 | 0.75 | 0.00 |
| 760 | 185.3 | 24.537 | 0.74 | 0.01 |
| 800 | 198.2 | 24.793 | 0.73 | 0.01 |
| 840 | 203.1 | 24.432 | 0.74 | 0.01 |
| 880 | 210.3 | 24.824 | 0.72 | 0.01 |
| 920 | 226.5 | 24.813 | 0.71 | 0.01 |
| 960 | 241.8 | 25.070 | 0.67 | 0.01 |
| 1000 | 261.6 | 25.411 | 0.61 | 0.02 |
| 1040 | 266.5 | 25.346 | 0.65 | 0.02 |
| 1080 | 292.7 | 25.640 | 0.59 | 0.05 |
| 1120 | 311.2 | 25.997 | 0.59 | 0.02 |
| 1160 | 321.8 | 26.267 | 0.56 | 0.06 |
| 1200 | 329.3 | 26.020 | 0.57 | 0.07 |
| 1240 | 347.8 | 26.657 | 0.51 | 0.15 |
| 1280 | 406.9 | 27.848 | 0.32 | 1.03 |
| 1320 | 430.5 | 28.517 | 0.20 | 2.88 |
| 1360 | 450.3 | 29.870 | 0.09 | 5.04 |
| 1400 | 477.7 | 31.580 | 0.02 | 8.43 |
| 1440 | 484.6 | 32.118 | 0.01 | 12.80 |
| 1480 | 488.0 | 32.135 | 0.02 | 9.88 |
| 1520 | 493.3 | 32.482 | 0.01 | 5.62 |
| 1560 | 521.1 | 33.428 | 0.00 | 6.74 |

Read in the same way, the runs give:

| Run | Order lost (K) | Flows (K) |
| --- | --- | --- |
| 1 | 1320 | 1280 |
| 2 | 1320 | 1320 |
| 3 | 1320 | 1320 |

Over 3 independent heating runs the order was lost at 1320 ± 20 K. That error is the runs' scatter, and leaves out the potential's own. It is the standard error of the mean, or half the step between rows if that is larger.

### The crystal beside its own melt

A second copy of the box was melted, and cooled to 960 K. That melt and the crystal were each followed there for 8 ps at zero pressure. The enthalpy is from the crystal at rest. Errors are from five blocks, and are doubled, since blocks so short are correlated.

|  | Enthalpy (meV/atom) | V (Å³/atom) |
| --- | --- | --- |
| Crystal | 272.3 ± 2.4 | 25.184 ± 0.151 |
| Melt | 344.5 ± 3.7 | 29.922 ± 0.329 |

So the heat of melting at that temperature is 344.5 − 272.3 = 72 ± 4 meV per atom, and the volume changes by 29.922/25.184 − 1 = 19%. A melt that is thick at that temperature may not have had time to settle, which those errors leave out.

A surface takes away the barrier to melting, so such a melt was stacked on a slab of the crystal 35.9 Å thick, cut across the a axis where that leaves the least dipole. That gave 720 atoms, 58.0 Å long, with two interfaces of 339 Å². Copies settled for 4 ps at each temperature and then ran for 40 ps at zero pressure. Melting takes up heat and freezing gives it out, so the enthalpy shows which side grows. The table has it in meV per atom, from the mean of each run's first three values.

| Time (ps) | 760 K | 860 K | 950 K | 1050 K | 1140 K | 1240 K |
| --- | --- | --- | --- | --- | --- | --- |
| 1 | -3.5 | -0.2 | -3.7 | 1.8 | -0.1 | -12.9 |
| 3 | 1.3 | -1.2 | -1.4 | 0.9 | 2.3 | -4.7 |
| 5 | 2.2 | 1.4 | 5.1 | -2.7 | -2.2 | 17.6 |
| 7 | -2.4 | -0.7 | 6.8 | -2.0 | 6.2 | 19.7 |
| 9 | -4.7 | 5.3 | 15.0 | 8.2 | 16.2 | 20.4 |
| 11 | -7.3 | 3.2 | 7.5 | 10.1 | 25.2 | 33.3 |
| 13 | -1.4 | 4.0 | 13.9 | 13.6 | 41.5 | 40.3 |
| 15 | -1.0 | 4.4 | 18.0 | 22.5 | 33.6 | 35.0 |
| 17 | -4.1 | 2.3 | 22.9 | 25.7 | 34.1 | 36.6 |
| 19 | -3.5 | 2.9 | 21.5 | 30.0 | 33.4 | 31.5 |
| 21 | -1.0 | 5.2 | 22.5 | 22.5 | 24.4 | 31.1 |
| 23 | 1.5 | 1.3 | 25.9 | 26.9 | 22.4 | 30.4 |
| 25 | 1.9 | 1.9 | 18.4 | 31.9 | 20.9 | 29.0 |
| 27 | 2.7 | 2.0 | 16.9 | 30.5 | 24.8 | 29.2 |
| 29 | -3.3 | -0.1 | 15.7 | 40.3 | 32.6 | 32.9 |
| 31 | 0.1 | -0.5 | 20.7 | 34.4 | 34.4 | 33.6 |
| 33 | -10.0 | 10.2 | 18.3 | 21.7 | 38.5 | 16.6 |
| 35 | -2.0 | 2.2 | 25.1 | 30.8 | 31.6 | 23.2 |
| 37 | 2.7 | 2.8 | 21.3 | 27.0 | 20.7 | 24.1 |
| 39 | 4.8 | 1.0 | 25.8 | 31.0 | 26.2 | 8.7 |

The mean of the last three values, over the heat of melting of 72 meV per atom, is the run's rise, which is about the share of the box that melted between those times. It misses what melted sooner, so it can be small in a hot run whose slab has gone. Its error is from the scatter between successive values, taken 1.6 times since they are correlated. The table also gives the share of each element's atoms in the slab that ended within 1.5 Å of where they began, and the share of the melt's atoms within 0.7 Å of the crystal's lattice, carried on beyond its faces, at the start and at the end. A run melts if its rise is over 6% and over twice its error. If instead no element kept 30% of its places, its slab counts as gone, by melting while it settled, provided that a colder run melted. Otherwise it has only left its places, as sliding would do too. It grows if half the melt ends on the lattice, or if the enthalpy fell by 6% and the share on the lattice rose by 10 points, since a cold melt also gives out heat by relaxing.

| T (K) | Rise (%) | Li kept (%) | Cr kept (%) | As kept (%) | Br kept (%) | Melt on the lattice (%) | Verdict |
| --- | --- | --- | --- | --- | --- | --- | --- |
| 760 | 2 ± 6 | 8 | 91 | 94 | 91 | 3 to 3 | steady |
| 860 | 3 ± 5 | 3 | 73 | 69 | 71 | 9 to 2 | steady |
| 950 | 33 ± 6 | 1 | 8 | 6 | 5 | 1 to 2 | melts |
| 1050 | 41 ± 8 | 0 | 2 | 0 | 2 | 2 to 0 | melts |
| 1140 | 36 ± 9 | 0 | 0 | 2 | 0 | 2 to 2 | melts |
| 1240 | 26 ± 11 | 0 | 1 | 2 | 1 | 2 to 1 | melts |

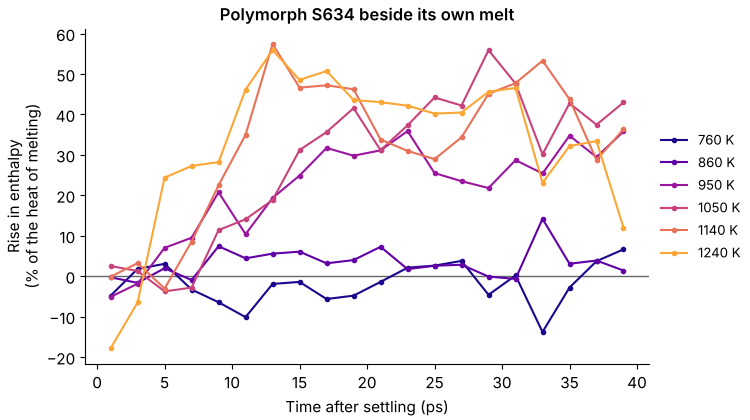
The enthalpy of a box of polymorph S634 and its melt against time, at 6 temperatures, from each run's start and as a share of the heat of melting. A rising line is melting, and a falling one is growth or a relaxing melt. A level line is a slab that neither melts nor grows, or one that has already gone.

Beside its own melt it melted from 950 K, and at 860 K did not clearly melt in 40 ps. It was never seen to grow, so the melting point may be well below 950 K, and below runs in which the slab stood. A complex crystal grows far more slowly than it melts, and a slab this thin can melt a little below the bulk. This is melting to a liquid of the same composition, and a real sample may first split into other compounds, which takes longer than any of these runs.

### Runs at fixed temperatures

Independent runs began from the crystal at rest. Each settled for 10 ps and was measured for 20 ps at zero pressure, and then ran for 20 ps in its mean cell with a weak thermostat, so that the vibrations are undisturbed. The temperatures were chosen from the runs above. The enthalpy is measured from the crystal at rest, and errors are from five blocks.

| T set (K) | T found (K) | Enthalpy (meV/atom) | V (Å³/atom) | a (Å) | b (Å) | c (Å) | α (°) | β (°) | γ (°) |
| --- | --- | --- | --- | --- | --- | --- | --- | --- | --- |
| 300 | 299 | 79.5 ± 0.7 | 23.830 ± 0.032 | 6.353 ± 0.005 | 8.074 ± 0.010 | 10.112 ± 0.003 | 75.86 ± 0.17 | 71.83 ± 0.04 | 89.50 ± 0.22 |
| 450 | 447 | 120.6 ± 1.6 | 24.145 ± 0.056 | 6.369 ± 0.006 | 8.130 ± 0.015 | 10.155 ± 0.017 | 76.59 ± 0.21 | 71.22 ± 0.25 | 89.63 ± 0.13 |
| 600 | 607 | 168.2 ± 0.7 | 24.374 ± 0.086 | 6.373 ± 0.009 | 8.163 ± 0.033 | 10.206 ± 0.028 | 76.08 ± 0.17 | 71.60 ± 0.16 | 89.72 ± 0.14 |
| 725 | 727 | 204.9 ± 2.3 | 24.760 ± 0.070 | 6.369 ± 0.015 | 8.213 ± 0.011 | 10.270 ± 0.025 | 75.92 ± 0.52 | 72.49 ± 0.26 | 89.95 ± 0.15 |
| 875 | 871 | 251.3 ± 5.2 | 25.136 ± 0.130 | 6.375 ± 0.012 | 8.378 ± 0.038 | 10.263 ± 0.044 | 76.67 ± 0.36 | 71.13 ± 0.36 | 90.12 ± 0.18 |

A run that is still changing shows a drift. These are successive tenths of each measured stretch, as the enthalpy in meV per atom and V in Å³ per atom.

| Tenth | 300 K | 450 K | 600 K | 725 K | 875 K |
| --- | --- | --- | --- | --- | --- |
| 1 | 80.4, 23.876 | 122.9, 24.261 | 167.8, 24.138 | 198.4, 24.564 | 258.1, 25.285 |
| 2 | 77.0, 23.776 | 123.9, 24.056 | 169.2, 24.199 | 198.7, 24.518 | 258.9, 25.524 |
| 3 | 81.6, 23.870 | 121.4, 24.214 | 169.9, 24.496 | 202.5, 24.738 | 255.7, 25.469 |
| 4 | 81.0, 23.760 | 117.1, 23.921 | 165.7, 24.309 | 201.2, 24.840 | 248.2, 25.160 |
| 5 | 77.8, 23.947 | 112.0, 23.844 | 173.6, 24.604 | 206.6, 24.836 | 237.7, 24.656 |
| 6 | 78.9, 23.944 | 118.4, 24.113 | 167.7, 24.639 | 205.9, 24.880 | 227.0, 24.713 |
| 7 | 81.5, 23.810 | 118.5, 24.405 | 166.3, 24.486 | 199.3, 24.684 | 239.6, 24.817 |
| 8 | 80.4, 23.695 | 123.6, 24.187 | 166.4, 24.483 | 211.3, 24.668 | 261.9, 25.204 |
| 9 | 77.8, 23.712 | 126.6, 24.227 | 166.5, 24.262 | 213.5, 24.935 | 263.9, 25.161 |
| 10 | 78.2, 23.906 | 121.9, 24.226 | 169.0, 24.127 | 211.3, 24.938 | 262.1, 25.370 |

Straight lines were put through the runs at 300 and 450 K. They take the two coldest runs, and further ones for as long as the framework stands, no element diffuses and the relaxed frame stays within 3 meV per atom of the coldest's (below). A line's slope is Σ (T − T̄) y / Σ (T − T̄)², where T is the temperature found and Σ (T − T̄)² = 10952 K². With y = ln V, the volume's expansion is 0.973/10952 = 89 ± 18 × 10⁻⁶/K. The same for a, b and c gives 17 ± 8, 47 ± 15 and 29 ± 11 × 10⁻⁶/K. With y the enthalpy in meV, the heat capacity is 3047/10952 = 0.2782 meV/K per atom, or 3.23 ± 0.14 k. The errors are from the blocks' errors, or from the points' scatter about the line where that is larger. These are means over that range with classical nuclei, and a classical harmonic crystal has exactly 3 k.

### Whether it survives

The last frame of each run was relaxed at 0 K, cell and all. A crystal that only vibrated returns to its starting energy, one that gathered defects ends above it, and an end below it is a lower structure or distortion that this box can hold. The framework counts as standing if the order's mean over the atoms is over 0.2 and some element's is over 0.3.

| T (K) | Li order | Cr order | As order | Br order | Mean order | Relaxed energy (meV/atom) | Relaxed V (Å³/atom) | Atoms off their sites |
| --- | --- | --- | --- | --- | --- | --- | --- | --- |
| 300 | 0.84 | 0.98 | 0.98 | 0.91 | 0.92 | 0.4 | 23.257 | 4 Li |
| 450 | 0.61 | 0.96 | 0.97 | 0.86 | 0.84 | -0.8 | 23.241 | 19 Li |
| 600 | 0.57 | 0.95 | 0.97 | 0.84 | 0.82 | -0.9 | 23.207 | 16 Li |
| 725 | 0.47 | 0.93 | 0.95 | 0.76 | 0.75 | 4.3 | 23.104 | 18 Li |
| 875 | 0.30 | 0.92 | 0.94 | 0.72 | 0.70 | 10.2 | 23.147 | 26 Li |

The framework stood for 50 ps at 300, 450, 600, 725 and 875 K. That from 600 K ended 0.9 meV per atom below the starting structure, with 16 atoms more than 0.7 Å from any starting site of their element, and 450 K gave a lower state too. That from 875 K ended 10.2 meV per atom above the starting structure, with 26 atoms more than 0.7 Å from any starting site of their element, and 725 K gave a higher state too. That from 300 K ended level with the starting structure, with 4 atoms more than 0.7 Å from any starting site of their element. Li diffused through the standing framework at 600, 725 and 875 K, with D = 3.3 × 10⁻⁵ cm²/s at 875 K. Most Li atoms were at some time over 1 Å from their first site at 450 K, though no D was resolved. Wide swings, groups that turn or tilt, and a few hops can each do that.

### Thermal motion

The atoms' paths were followed over the last 40 ps of each run.

The mean squared displacement of Li, in Å²:

| Time (ps) | 300 K | 450 K | 600 K | 725 K | 875 K |
| --- | --- | --- | --- | --- | --- |
| 0.05 | 0.155 | 0.232 | 0.327 | 0.409 | 0.510 |
| 0.10 | 0.203 | 0.348 | 0.531 | 0.713 | 0.954 |
| 0.15 | 0.243 | 0.462 | 0.696 | 0.939 | 1.290 |
| 0.25 | 0.306 | 0.643 | 0.963 | 1.312 | 1.841 |
| 0.45 | 0.308 | 0.741 | 1.189 | 1.715 | 2.578 |
| 0.75 | 0.343 | 0.854 | 1.429 | 2.182 | 3.436 |
| 1.35 | 0.369 | 0.964 | 1.772 | 2.901 | 4.833 |
| 2.30 | 0.393 | 1.090 | 2.182 | 3.907 | 6.834 |
| 4.00 | 0.413 | 1.236 | 2.815 | 5.639 | 10.245 |
| 6.00 | 0.410 | 1.412 | 3.557 | 7.292 | 14.293 |
| 8.00 | 0.460 | 1.442 | 4.347 | 8.873 | 18.194 |
| 10.00 | 0.475 | 1.504 | 4.868 | 10.597 | 22.337 |
| 12.00 | 0.468 | 1.588 | 5.557 | 12.186 | 26.433 |
| 14.00 | 0.489 | 1.590 | 6.032 | 13.980 | 30.079 |
| 16.00 | 0.520 | 1.668 | 6.720 | 15.329 | 34.244 |

The mean squared displacement of Cr, in Å²:

| Time (ps) | 300 K | 450 K | 600 K | 725 K | 875 K |
| --- | --- | --- | --- | --- | --- |
| 0.05 | 0.025 | 0.038 | 0.053 | 0.065 | 0.079 |
| 0.10 | 0.041 | 0.065 | 0.091 | 0.117 | 0.148 |
| 0.15 | 0.046 | 0.073 | 0.102 | 0.131 | 0.168 |
| 0.25 | 0.061 | 0.101 | 0.144 | 0.182 | 0.236 |
| 0.45 | 0.068 | 0.117 | 0.165 | 0.202 | 0.271 |
| 0.75 | 0.063 | 0.115 | 0.157 | 0.206 | 0.282 |
| 1.35 | 0.055 | 0.103 | 0.151 | 0.195 | 0.247 |
| 2.30 | 0.055 | 0.100 | 0.136 | 0.187 | 0.234 |
| 4.00 | 0.053 | 0.104 | 0.152 | 0.204 | 0.244 |
| 6.00 | 0.057 | 0.105 | 0.151 | 0.194 | 0.252 |
| 8.00 | 0.052 | 0.104 | 0.148 | 0.204 | 0.252 |
| 10.00 | 0.060 | 0.100 | 0.141 | 0.196 | 0.244 |
| 12.00 | 0.058 | 0.100 | 0.142 | 0.192 | 0.254 |
| 14.00 | 0.055 | 0.104 | 0.138 | 0.192 | 0.253 |
| 16.00 | 0.057 | 0.109 | 0.153 | 0.203 | 0.255 |

The mean squared displacement of As, in Å²:

| Time (ps) | 300 K | 450 K | 600 K | 725 K | 875 K |
| --- | --- | --- | --- | --- | --- |
| 0.05 | 0.020 | 0.031 | 0.041 | 0.051 | 0.062 |
| 0.10 | 0.046 | 0.073 | 0.099 | 0.123 | 0.153 |
| 0.15 | 0.055 | 0.088 | 0.121 | 0.153 | 0.195 |
| 0.25 | 0.051 | 0.087 | 0.122 | 0.154 | 0.202 |
| 0.45 | 0.064 | 0.113 | 0.158 | 0.196 | 0.264 |
| 0.75 | 0.061 | 0.115 | 0.153 | 0.201 | 0.278 |
| 1.35 | 0.054 | 0.102 | 0.146 | 0.189 | 0.242 |
| 2.30 | 0.055 | 0.100 | 0.134 | 0.181 | 0.225 |
| 4.00 | 0.053 | 0.106 | 0.148 | 0.199 | 0.237 |
| 6.00 | 0.057 | 0.107 | 0.147 | 0.189 | 0.244 |
| 8.00 | 0.055 | 0.104 | 0.143 | 0.203 | 0.248 |
| 10.00 | 0.060 | 0.103 | 0.134 | 0.194 | 0.239 |
| 12.00 | 0.057 | 0.102 | 0.129 | 0.187 | 0.247 |
| 14.00 | 0.055 | 0.109 | 0.134 | 0.191 | 0.256 |
| 16.00 | 0.059 | 0.106 | 0.150 | 0.188 | 0.246 |

The mean squared displacement of Br, in Å²:

| Time (ps) | 300 K | 450 K | 600 K | 725 K | 875 K |
| --- | --- | --- | --- | --- | --- |
| 0.05 | 0.021 | 0.032 | 0.043 | 0.053 | 0.063 |
| 0.10 | 0.065 | 0.098 | 0.132 | 0.163 | 0.199 |
| 0.15 | 0.101 | 0.155 | 0.212 | 0.264 | 0.325 |
| 0.25 | 0.125 | 0.198 | 0.274 | 0.347 | 0.441 |
| 0.45 | 0.108 | 0.182 | 0.262 | 0.332 | 0.450 |
| 0.75 | 0.105 | 0.184 | 0.254 | 0.332 | 0.443 |
| 1.35 | 0.097 | 0.171 | 0.246 | 0.318 | 0.412 |
| 2.30 | 0.095 | 0.168 | 0.232 | 0.314 | 0.401 |
| 4.00 | 0.097 | 0.172 | 0.249 | 0.327 | 0.402 |
| 6.00 | 0.096 | 0.172 | 0.253 | 0.332 | 0.410 |
| 8.00 | 0.088 | 0.176 | 0.244 | 0.327 | 0.407 |
| 10.00 | 0.101 | 0.170 | 0.238 | 0.316 | 0.415 |
| 12.00 | 0.096 | 0.175 | 0.238 | 0.325 | 0.420 |
| 14.00 | 0.101 | 0.172 | 0.246 | 0.313 | 0.417 |
| 16.00 | 0.093 | 0.169 | 0.245 | 0.323 | 0.414 |

U is the variance of an atom's position along one direction, for the atoms that kept to one site, with their mean position over each picosecond within 1 Å of it, and B = 8π²U is the thermal factor that diffraction would measure. Their errors are from the scatter among copies of one site, and from how far the run was off its temperature, and are doubled, since the copies don't move independently. The counts and the furthest move compare an atom's mean position in the last picosecond with that in the first, so they leave out vibration and fast turning. D is a sixth of the slope of the mean squared displacement, between a tenth and four tenths of the run. It is resolved if it's over three times its error, from resampling the atoms, and ten atoms went beyond 2 Å, or if it's over twice its error and five went beyond 6 Å. The element then diffuses if two went beyond 6 Å, and otherwise D is an upper limit. Short of that, it changes place if any atom went beyond 2 Å, and strays if over a quarter of its atoms didn't keep to one site. Otherwise it vibrates, off its site if half its atoms ended over 0.5 Å from any.

| T (K) | Element | Atoms | Kept one site | Median from a site (Å) | U (Å²) | B (Å²) | Over 2 Å | Over 6 Å | Furthest (Å) | D (cm²/s) | Verdict |
| --- | --- | --- | --- | --- | --- | --- | --- | --- | --- | --- | --- |
| 300 | Li | 48 | 34 | 0.08 | 0.0412 ± 0.0016 | 3.26 ± 0.13 | 2 | 0 | 3.2 | not resolved | changes place |
| 300 | Cr | 48 | 48 | 0.04 | 0.0097 ± 0.0002 | 0.76 ± 0.01 | 0 | 0 | 0.2 | not resolved | vibrates |
| 300 | As | 24 | 24 | 0.04 | 0.0095 ± 0.0003 | 0.75 ± 0.02 | 0 | 0 | 0.1 | not resolved | vibrates |
| 300 | Br | 120 | 120 | 0.06 | 0.0167 ± 0.0003 | 1.32 ± 0.02 | 0 | 0 | 0.2 | not resolved | vibrates |
| 450 | Li | 48 | 5 | 0.38 | 0.0757 ± 0.0072 | 5.98 ± 0.57 | 8 | 0 | 3.4 | not resolved | changes place |
| 450 | Cr | 48 | 48 | 0.12 | 0.0171 ± 0.0003 | 1.35 ± 0.03 | 0 | 0 | 0.2 | not resolved | vibrates |
| 450 | As | 24 | 24 | 0.11 | 0.0170 ± 0.0004 | 1.34 ± 0.03 | 0 | 0 | 0.2 | not resolved | vibrates |
| 450 | Br | 120 | 120 | 0.13 | 0.0283 ± 0.0006 | 2.23 ± 0.05 | 0 | 0 | 0.3 | not resolved | vibrates |
| 600 | Li | 48 | 1 | 0.71 | none | none | 23 | 5 | 9.4 | 5.32e-6 ± 1.28e-6 | diffuses |
| 600 | Cr | 48 | 48 | 0.07 | 0.0239 ± 0.0006 | 1.89 ± 0.05 | 0 | 0 | 0.2 | not resolved | vibrates |
| 600 | As | 24 | 24 | 0.06 | 0.0234 ± 0.0007 | 1.85 ± 0.06 | 0 | 0 | 0.2 | not resolved | vibrates |
| 600 | Br | 120 | 120 | 0.10 | 0.0400 ± 0.0010 | 3.16 ± 0.08 | 0 | 0 | 0.3 | not resolved | vibrates |
| 725 | Li | 48 | 0 | 0.52 | none | none | 37 | 17 | 11.5 | 1.36e-5 ± 2.38e-6 | diffuses |
| 725 | Cr | 48 | 48 | 0.08 | 0.0318 ± 0.0005 | 2.51 ± 0.04 | 0 | 0 | 0.2 | not resolved | vibrates |
| 725 | As | 24 | 24 | 0.08 | 0.0309 ± 0.0007 | 2.44 ± 0.05 | 0 | 0 | 0.2 | not resolved | vibrates |
| 725 | Br | 120 | 120 | 0.11 | 0.0530 ± 0.0008 | 4.18 ± 0.06 | 0 | 0 | 0.4 | not resolved | vibrates |
| 875 | Li | 48 | 0 | 1.16 | none | none | 45 | 28 | 24.6 | 3.33e-5 ± 5.24e-6 | diffuses |
| 875 | Cr | 48 | 48 | 0.13 | 0.0413 ± 0.0009 | 3.26 ± 0.07 | 0 | 0 | 0.4 | not resolved | vibrates |
| 875 | As | 24 | 24 | 0.12 | 0.0405 ± 0.0010 | 3.20 ± 0.08 | 0 | 0 | 0.4 | not resolved | vibrates |
| 875 | Br | 120 | 120 | 0.17 | 0.0690 ± 0.0011 | 5.45 ± 0.09 | 0 | 0 | 0.5 | not resolved | vibrates |

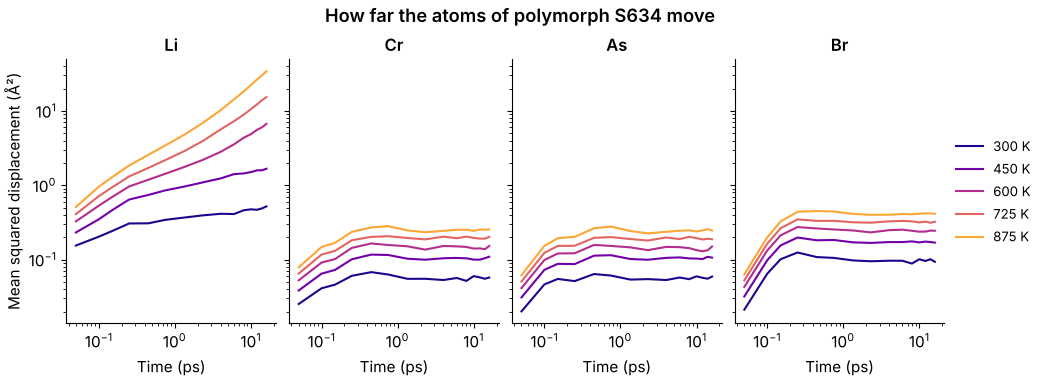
Each element's mean squared displacement against time in polymorph S634, with no defects put in. A level line is bounded motion, such as vibration or a group's turning, and one that keeps rising is hopping, diffusion or the sliding of layers or chains.

### Radial distributions

g(r) is the density of one element's atoms at a distance r from another's, over their mean density. It was gathered in the mean cell in steps of 0.05 Å, and is printed in steps of 0.1 Å from the first that isn't empty.

At 300 K:

| r (Å) | Li–Li | Li–Cr | Li–As | Li–Br | Cr–Cr | Cr–As | Cr–Br | As–As | As–Br | Br–Br |
| --- | --- | --- | --- | --- | --- | --- | --- | --- | --- | --- |
| 2.15 | 0 | 0 | 0 | 0.01 | 0 | 0 | 0 | 0 | 0 | 0 |
| 2.25 | 0 | 0 | 0 | 0.40 | 0 | 0.03 | 0 | 0 | 0 | 0 |
| 2.35 | 0 | 0 | 0 | 2.62 | 0 | 2.76 | 0.16 | 0 | 0 | 0 |
| 2.45 | 0 | 0 | 0.01 | 5.28 | 0 | 24.29 | 3.58 | 0 | 0 | 0 |
| 2.55 | 0 | 0 | 0 | 5.93 | 0 | 26.86 | 9.63 | 0 | 0 | 0 |
| 2.65 | 0 | 0 | 0.01 | 4.25 | 0 | 5.79 | 6.86 | 0 | 0 | 0 |
| 2.75 | 0.01 | 0 | 0.10 | 2.87 | 0 | 0.36 | 1.95 | 0 | 0 | 0 |
| 2.85 | 0.04 | 0 | 0.26 | 1.74 | 0 | 0.01 | 0.42 | 0 | 0 | 0 |
| 2.95 | 0.26 | 0 | 0.44 | 0.94 | 0 | 0 | 0.04 | 0 | 0 | 0 |
| 3.05 | 0.37 | 0 | 0.71 | 0.68 | 0 | 0 | 0 | 0 | 0 | 0 |
| 3.15 | 0.57 | 0 | 0.99 | 0.45 | 0 | 0 | 0 | 0.13 | 0.09 | 0.01 |
| 3.25 | 0.73 | 0.02 | 0.97 | 0.34 | 0 | 0 | 0 | 1.72 | 0.67 | 0.05 |
| 3.35 | 0.60 | 0.07 | 0.79 | 0.27 | 0.09 | 0 | 0 | 6.17 | 2.63 | 0.32 |
| 3.45 | 0.52 | 0.27 | 0.82 | 0.16 | 0.89 | 0 | 0 | 11.17 | 3.93 | 1.35 |
| 3.55 | 0.50 | 0.79 | 0.51 | 0.13 | 3.82 | 0 | 0 | 8.30 | 3.72 | 2.90 |
| 3.65 | 0.72 | 1.39 | 0.37 | 0.18 | 8.39 | 0 | 0 | 3.56 | 3.93 | 3.77 |
| 3.75 | 0.87 | 2.03 | 0.17 | 0.27 | 8.73 | 0 | 0 | 0.36 | 4.03 | 3.77 |
| 3.85 | 0.97 | 2.60 | 0.11 | 0.36 | 4.49 | 0 | 0 | 0.04 | 3.36 | 3.21 |
| 3.95 | 1.45 | 2.74 | 0.10 | 0.50 | 1.10 | 0 | 0 | 0 | 1.90 | 2.66 |
| 4.05 | 1.84 | 2.72 | 0.19 | 0.63 | 0.09 | 0 | 0.03 | 0 | 0.84 | 2.21 |
| 4.15 | 1.93 | 2.29 | 0.26 | 0.85 | 0 | 0 | 0.14 | 0 | 0.33 | 1.62 |
| 4.25 | 2.19 | 2.20 | 0.65 | 0.97 | 0 | 0.07 | 0.52 | 0 | 0.16 | 1.28 |
| 4.35 | 2.36 | 2.00 | 0.95 | 1.17 | 0 | 0.56 | 1.24 | 0 | 0.13 | 0.91 |
| 4.45 | 2.09 | 2.04 | 1.49 | 1.31 | 0 | 1.69 | 1.75 | 0 | 0.25 | 0.59 |
| 4.55 | 1.58 | 1.75 | 1.84 | 1.47 | 0 | 3.04 | 1.58 | 0 | 0.36 | 0.37 |
| 4.65 | 1.34 | 1.39 | 1.93 | 1.33 | 0 | 2.48 | 1.15 | 0 | 0.43 | 0.21 |
| 4.75 | 1.18 | 0.97 | 1.63 | 1.37 | 0.12 | 0.94 | 0.98 | 0 | 0.30 | 0.12 |
| 4.85 | 0.93 | 0.59 | 1.29 | 1.15 | 0.69 | 0.24 | 1.13 | 0 | 0.26 | 0.14 |
| 4.95 | 0.74 | 0.32 | 0.97 | 1.02 | 1.39 | 0.03 | 1.32 | 0 | 0.81 | 0.35 |
| 5.05 | 0.59 | 0.27 | 0.74 | 0.75 | 1.26 | 0 | 1.09 | 0 | 1.97 | 0.73 |
| 5.15 | 0.49 | 0.28 | 0.64 | 0.60 | 0.33 | 0 | 0.64 | 0 | 1.96 | 0.83 |
| 5.25 | 0.41 | 0.40 | 0.52 | 0.44 | 0.04 | 0.01 | 0.31 | 0 | 0.81 | 0.62 |
| 5.35 | 0.39 | 0.49 | 0.50 | 0.44 | 0 | 0.04 | 0.22 | 0 | 0.27 | 0.45 |
| 5.45 | 0.36 | 0.60 | 0.67 | 0.55 | 0 | 0.39 | 0.41 | 0 | 0.14 | 0.44 |
| 5.55 | 0.41 | 0.60 | 0.83 | 0.77 | 0 | 1.28 | 0.96 | 0 | 0.24 | 0.45 |
| 5.65 | 0.53 | 0.71 | 1.30 | 1.16 | 0 | 2.17 | 1.77 | 0 | 0.38 | 0.46 |
| 5.75 | 0.65 | 0.62 | 1.79 | 1.65 | 0 | 1.43 | 2.59 | 0 | 0.52 | 0.44 |
| 5.85 | 0.80 | 0.60 | 2.28 | 1.96 | 0 | 0.53 | 3.17 | 0 | 0.47 | 0.39 |
| 5.95 | 1.02 | 0.57 | 2.87 | 2.15 | 0.01 | 0.07 | 2.87 | 0.01 | 0.37 | 0.47 |

At 450 K:

| r (Å) | Li–Li | Li–Cr | Li–As | Li–Br | Cr–Cr | Cr–As | Cr–Br | As–As | As–Br | Br–Br |
| --- | --- | --- | --- | --- | --- | --- | --- | --- | --- | --- |
| 2.15 | 0 | 0 | 0 | 0.06 | 0 | 0 | 0 | 0 | 0 | 0 |
| 2.25 | 0 | 0 | 0 | 0.92 | 0 | 0.22 | 0.01 | 0 | 0 | 0 |
| 2.35 | 0 | 0 | 0 | 3.04 | 0 | 4.32 | 0.44 | 0 | 0 | 0 |
| 2.45 | 0 | 0 | 0 | 5.06 | 0 | 21.21 | 4.15 | 0 | 0 | 0 |
| 2.55 | 0 | 0 | 0.02 | 5.06 | 0 | 23.86 | 8.42 | 0 | 0 | 0 |
| 2.65 | 0.01 | 0 | 0.14 | 3.70 | 0 | 8.93 | 6.38 | 0 | 0 | 0 |
| 2.75 | 0.01 | 0 | 0.16 | 2.37 | 0 | 1.57 | 2.52 | 0 | 0 | 0 |
| 2.85 | 0.05 | 0 | 0.42 | 1.50 | 0 | 0.25 | 0.70 | 0 | 0 | 0 |
| 2.95 | 0.08 | 0 | 0.64 | 1.04 | 0 | 0.02 | 0.19 | 0 | 0 | 0 |
| 3.05 | 0.13 | 0.01 | 0.91 | 0.69 | 0 | 0 | 0.03 | 0.10 | 0.02 | 0 |
| 3.15 | 0.35 | 0.03 | 0.95 | 0.57 | 0 | 0 | 0.01 | 0.42 | 0.19 | 0.03 |
| 3.25 | 0.33 | 0.05 | 1.15 | 0.45 | 0.04 | 0 | 0 | 2.24 | 0.97 | 0.16 |
| 3.35 | 0.56 | 0.17 | 1.15 | 0.39 | 0.25 | 0 | 0 | 5.35 | 2.43 | 0.61 |
| 3.45 | 0.61 | 0.42 | 1.06 | 0.38 | 1.36 | 0 | 0 | 9.17 | 3.46 | 1.53 |
| 3.55 | 0.88 | 0.80 | 0.77 | 0.30 | 3.78 | 0 | 0 | 8.34 | 3.83 | 2.64 |
| 3.65 | 1.10 | 1.31 | 0.58 | 0.34 | 7.63 | 0 | 0 | 4.44 | 3.79 | 3.30 |
| 3.75 | 1.37 | 1.93 | 0.47 | 0.37 | 7.55 | 0 | 0 | 1.28 | 3.93 | 3.40 |
| 3.85 | 1.56 | 2.31 | 0.42 | 0.44 | 4.94 | 0 | 0 | 0.19 | 3.08 | 3.07 |
| 3.95 | 1.80 | 2.73 | 0.26 | 0.54 | 1.89 | 0 | 0.01 | 0.08 | 2.14 | 2.66 |
| 4.05 | 2.00 | 2.62 | 0.29 | 0.71 | 0.37 | 0 | 0.07 | 0 | 1.13 | 2.21 |
| 4.15 | 2.12 | 2.57 | 0.43 | 0.82 | 0.03 | 0.03 | 0.21 | 0 | 0.50 | 1.80 |
| 4.25 | 1.88 | 2.44 | 0.55 | 0.93 | 0.01 | 0.15 | 0.60 | 0 | 0.23 | 1.43 |
| 4.35 | 1.71 | 2.20 | 0.82 | 1.07 | 0 | 0.64 | 1.10 | 0 | 0.16 | 1.01 |
| 4.45 | 1.52 | 1.93 | 1.20 | 1.16 | 0 | 1.52 | 1.51 | 0 | 0.22 | 0.69 |
| 4.55 | 1.35 | 1.69 | 1.36 | 1.23 | 0 | 2.61 | 1.49 | 0 | 0.29 | 0.44 |
| 4.65 | 1.07 | 1.40 | 1.41 | 1.23 | 0.02 | 2.08 | 1.31 | 0 | 0.33 | 0.28 |
| 4.75 | 0.90 | 1.01 | 1.46 | 1.19 | 0.19 | 1.42 | 1.07 | 0 | 0.35 | 0.21 |
| 4.85 | 0.85 | 0.71 | 1.20 | 1.10 | 0.60 | 0.51 | 1.05 | 0 | 0.44 | 0.23 |
| 4.95 | 0.58 | 0.44 | 1.00 | 0.94 | 1.15 | 0.11 | 1.08 | 0 | 1.00 | 0.35 |
| 5.05 | 0.57 | 0.35 | 0.86 | 0.87 | 1.10 | 0.03 | 0.98 | 0 | 1.70 | 0.62 |
| 5.15 | 0.36 | 0.30 | 0.81 | 0.76 | 0.55 | 0.01 | 0.71 | 0 | 1.66 | 0.69 |
| 5.25 | 0.36 | 0.34 | 0.89 | 0.70 | 0.20 | 0.02 | 0.51 | 0 | 1.02 | 0.60 |
| 5.35 | 0.42 | 0.41 | 0.85 | 0.65 | 0.03 | 0.11 | 0.42 | 0 | 0.45 | 0.50 |
| 5.45 | 0.39 | 0.46 | 0.90 | 0.77 | 0.01 | 0.47 | 0.57 | 0 | 0.26 | 0.48 |
| 5.55 | 0.44 | 0.57 | 0.98 | 0.95 | 0 | 1.13 | 1.02 | 0 | 0.25 | 0.45 |
| 5.65 | 0.48 | 0.65 | 1.02 | 1.21 | 0 | 1.77 | 1.73 | 0 | 0.32 | 0.45 |
| 5.75 | 0.59 | 0.68 | 1.46 | 1.46 | 0 | 1.50 | 2.33 | 0 | 0.36 | 0.44 |
| 5.85 | 0.69 | 0.68 | 1.84 | 1.69 | 0 | 0.73 | 2.72 | 0.01 | 0.41 | 0.48 |
| 5.95 | 0.81 | 0.75 | 2.10 | 1.78 | 0.03 | 0.21 | 2.70 | 0.02 | 0.41 | 0.60 |

At 600 K:

| r (Å) | Li–Li | Li–Cr | Li–As | Li–Br | Cr–Cr | Cr–As | Cr–Br | As–As | As–Br | Br–Br |
| --- | --- | --- | --- | --- | --- | --- | --- | --- | --- | --- |
| 2.15 | 0 | 0 | 0 | 0.17 | 0 | 0.03 | 0 | 0 | 0 | 0 |
| 2.25 | 0 | 0 | 0 | 1.21 | 0 | 0.50 | 0.04 | 0 | 0 | 0 |
| 2.35 | 0 | 0 | 0 | 2.96 | 0 | 6.98 | 0.80 | 0 | 0 | 0 |
| 2.45 | 0 | 0 | 0.03 | 4.43 | 0 | 18.98 | 4.29 | 0 | 0 | 0 |
| 2.55 | 0.01 | 0 | 0.12 | 4.59 | 0 | 21.64 | 7.35 | 0 | 0 | 0 |
| 2.65 | 0.01 | 0 | 0.16 | 3.61 | 0 | 9.59 | 5.91 | 0 | 0 | 0 |
| 2.75 | 0.02 | 0 | 0.30 | 2.54 | 0 | 2.66 | 2.90 | 0 | 0 | 0 |
| 2.85 | 0.03 | 0 | 0.56 | 1.75 | 0 | 0.48 | 1.06 | 0 | 0 | 0 |
| 2.95 | 0.14 | 0.01 | 0.44 | 1.19 | 0 | 0.04 | 0.36 | 0.11 | 0 | 0 |
| 3.05 | 0.23 | 0.01 | 0.70 | 1.00 | 0.01 | 0.03 | 0.12 | 0.28 | 0.06 | 0.01 |
| 3.15 | 0.44 | 0.05 | 0.72 | 0.71 | 0.02 | 0 | 0.05 | 1.01 | 0.36 | 0.05 |
| 3.25 | 0.47 | 0.13 | 0.83 | 0.55 | 0.13 | 0 | 0.02 | 3.14 | 1.19 | 0.23 |
| 3.35 | 0.61 | 0.31 | 0.84 | 0.46 | 0.51 | 0 | 0 | 6.33 | 2.58 | 0.74 |
| 3.45 | 0.72 | 0.61 | 0.75 | 0.44 | 1.72 | 0 | 0 | 7.98 | 3.38 | 1.61 |
| 3.55 | 0.92 | 1.01 | 0.79 | 0.38 | 3.62 | 0 | 0 | 6.41 | 3.56 | 2.53 |
| 3.65 | 1.29 | 1.50 | 0.49 | 0.42 | 6.35 | 0 | 0 | 3.91 | 3.59 | 3.17 |
| 3.75 | 1.28 | 1.88 | 0.54 | 0.41 | 6.83 | 0 | 0 | 2.02 | 3.41 | 3.24 |
| 3.85 | 1.61 | 2.17 | 0.35 | 0.45 | 4.90 | 0 | 0.01 | 0.79 | 2.89 | 2.92 |
| 3.95 | 1.66 | 2.33 | 0.40 | 0.54 | 2.71 | 0 | 0.04 | 0.12 | 2.28 | 2.52 |
| 4.05 | 1.82 | 2.42 | 0.35 | 0.64 | 0.89 | 0.01 | 0.13 | 0 | 1.38 | 2.22 |
| 4.15 | 1.83 | 2.39 | 0.35 | 0.76 | 0.19 | 0.06 | 0.35 | 0 | 0.73 | 1.75 |
| 4.25 | 1.72 | 2.26 | 0.55 | 0.90 | 0.04 | 0.26 | 0.62 | 0 | 0.39 | 1.32 |
| 4.35 | 1.63 | 2.00 | 0.77 | 1.01 | 0.01 | 0.79 | 1.02 | 0 | 0.25 | 1.04 |
| 4.45 | 1.38 | 1.75 | 0.97 | 1.09 | 0 | 1.59 | 1.26 | 0 | 0.23 | 0.79 |
| 4.55 | 1.34 | 1.55 | 1.15 | 1.05 | 0.02 | 1.86 | 1.34 | 0 | 0.27 | 0.57 |
| 4.65 | 1.11 | 1.31 | 1.35 | 1.17 | 0.06 | 2.14 | 1.28 | 0 | 0.26 | 0.40 |
| 4.75 | 0.93 | 1.02 | 1.53 | 1.12 | 0.31 | 1.38 | 1.23 | 0 | 0.34 | 0.31 |
| 4.85 | 0.90 | 0.78 | 1.37 | 1.06 | 0.79 | 0.70 | 1.08 | 0 | 0.52 | 0.31 |
| 4.95 | 0.73 | 0.56 | 1.23 | 0.93 | 0.97 | 0.28 | 1.03 | 0 | 1.01 | 0.45 |
| 5.05 | 0.65 | 0.50 | 1.04 | 0.85 | 0.95 | 0.06 | 0.90 | 0 | 1.55 | 0.55 |
| 5.15 | 0.55 | 0.52 | 0.87 | 0.80 | 0.52 | 0.04 | 0.73 | 0 | 1.56 | 0.65 |
| 5.25 | 0.57 | 0.55 | 0.81 | 0.77 | 0.23 | 0.06 | 0.62 | 0 | 1.05 | 0.56 |
| 5.35 | 0.57 | 0.46 | 0.82 | 0.72 | 0.04 | 0.21 | 0.60 | 0 | 0.55 | 0.52 |
| 5.45 | 0.60 | 0.48 | 0.95 | 0.84 | 0.01 | 0.67 | 0.70 | 0 | 0.34 | 0.45 |
| 5.55 | 0.58 | 0.56 | 1.11 | 0.99 | 0 | 1.12 | 1.09 | 0 | 0.26 | 0.46 |
| 5.65 | 0.67 | 0.65 | 1.40 | 1.18 | 0 | 1.36 | 1.65 | 0 | 0.32 | 0.44 |
| 5.75 | 0.65 | 0.65 | 1.58 | 1.47 | 0.01 | 1.37 | 2.17 | 0 | 0.33 | 0.47 |
| 5.85 | 0.78 | 0.66 | 1.91 | 1.60 | 0.01 | 0.74 | 2.46 | 0.02 | 0.40 | 0.55 |
| 5.95 | 0.82 | 0.73 | 2.13 | 1.68 | 0.06 | 0.39 | 2.60 | 0.08 | 0.45 | 0.63 |

At 725 K:

| r (Å) | Li–Li | Li–Cr | Li–As | Li–Br | Cr–Cr | Cr–As | Cr–Br | As–As | As–Br | Br–Br |
| --- | --- | --- | --- | --- | --- | --- | --- | --- | --- | --- |
| 2.15 | 0 | 0 | 0 | 0.27 | 0 | 0 | 0 | 0 | 0 | 0 |
| 2.25 | 0 | 0 | 0.02 | 1.30 | 0 | 0.78 | 0.06 | 0 | 0 | 0 |
| 2.35 | 0 | 0 | 0 | 2.95 | 0 | 7.10 | 1.14 | 0 | 0 | 0 |
| 2.45 | 0 | 0 | 0.08 | 4.07 | 0 | 18.92 | 4.40 | 0 | 0 | 0 |
| 2.55 | 0.01 | 0 | 0.15 | 4.11 | 0 | 19.53 | 6.68 | 0 | 0 | 0 |
| 2.65 | 0.02 | 0 | 0.30 | 3.45 | 0 | 10.33 | 5.55 | 0 | 0 | 0 |
| 2.75 | 0.08 | 0 | 0.36 | 2.48 | 0 | 3.60 | 3.04 | 0 | 0 | 0 |
| 2.85 | 0.11 | 0 | 0.49 | 1.94 | 0 | 0.89 | 1.37 | 0.04 | 0 | 0 |
| 2.95 | 0.17 | 0.03 | 0.56 | 1.42 | 0.01 | 0.23 | 0.53 | 0.15 | 0.02 | 0 |
| 3.05 | 0.36 | 0.07 | 0.62 | 1.17 | 0.01 | 0.10 | 0.20 | 0.35 | 0.11 | 0.01 |
| 3.15 | 0.36 | 0.14 | 0.82 | 0.82 | 0.05 | 0.03 | 0.08 | 1.79 | 0.40 | 0.10 |
| 3.25 | 0.54 | 0.21 | 0.68 | 0.66 | 0.24 | 0.01 | 0.05 | 3.74 | 1.20 | 0.38 |
| 3.35 | 0.77 | 0.48 | 0.61 | 0.64 | 0.75 | 0 | 0.01 | 5.63 | 2.33 | 0.90 |
| 3.45 | 0.83 | 0.68 | 0.63 | 0.52 | 1.94 | 0 | 0 | 6.56 | 3.36 | 1.57 |
| 3.55 | 1.08 | 1.06 | 0.67 | 0.48 | 3.76 | 0 | 0 | 6.34 | 3.79 | 2.46 |
| 3.65 | 1.29 | 1.32 | 0.51 | 0.48 | 5.64 | 0 | 0 | 4.26 | 3.80 | 2.95 |
| 3.75 | 1.35 | 1.96 | 0.38 | 0.41 | 6.39 | 0 | 0 | 2.39 | 3.25 | 2.98 |
| 3.85 | 1.53 | 2.10 | 0.41 | 0.51 | 4.81 | 0 | 0.03 | 0.89 | 2.83 | 2.70 |
| 3.95 | 1.50 | 2.20 | 0.31 | 0.57 | 3.03 | 0 | 0.08 | 0.32 | 2.08 | 2.43 |
| 4.05 | 1.55 | 2.18 | 0.34 | 0.65 | 1.15 | 0.08 | 0.17 | 0.08 | 1.39 | 2.05 |
| 4.15 | 1.66 | 2.31 | 0.40 | 0.69 | 0.37 | 0.17 | 0.41 | 0.04 | 0.87 | 1.68 |
| 4.25 | 1.39 | 2.03 | 0.45 | 0.77 | 0.15 | 0.42 | 0.68 | 0 | 0.48 | 1.40 |
| 4.35 | 1.37 | 1.93 | 0.63 | 0.87 | 0.04 | 0.88 | 1.00 | 0.02 | 0.31 | 1.15 |
| 4.45 | 1.31 | 1.58 | 0.83 | 0.97 | 0 | 1.52 | 1.23 | 0 | 0.23 | 0.91 |
| 4.55 | 1.23 | 1.42 | 1.06 | 1.03 | 0.01 | 1.86 | 1.23 | 0 | 0.24 | 0.69 |
| 4.65 | 1.10 | 1.26 | 1.21 | 1.07 | 0.06 | 1.74 | 1.17 | 0 | 0.27 | 0.55 |
| 4.75 | 1.05 | 0.96 | 1.40 | 1.08 | 0.29 | 1.32 | 1.06 | 0 | 0.34 | 0.42 |
| 4.85 | 0.85 | 0.85 | 1.51 | 1.00 | 0.62 | 0.73 | 0.96 | 0 | 0.56 | 0.42 |
| 4.95 | 0.85 | 0.70 | 1.34 | 0.95 | 0.93 | 0.37 | 0.96 | 0 | 0.98 | 0.49 |
| 5.05 | 0.81 | 0.63 | 1.19 | 0.87 | 0.99 | 0.18 | 0.89 | 0 | 1.49 | 0.57 |
| 5.15 | 0.77 | 0.64 | 1.08 | 0.85 | 0.58 | 0.06 | 0.78 | 0 | 1.46 | 0.61 |
| 5.25 | 0.68 | 0.57 | 1.03 | 0.75 | 0.27 | 0.11 | 0.73 | 0 | 1.06 | 0.54 |
| 5.35 | 0.73 | 0.58 | 0.99 | 0.83 | 0.11 | 0.26 | 0.73 | 0 | 0.71 | 0.46 |
| 5.45 | 0.69 | 0.58 | 1.10 | 0.90 | 0.04 | 0.67 | 0.86 | 0 | 0.43 | 0.44 |
| 5.55 | 0.70 | 0.59 | 1.11 | 1.00 | 0.01 | 1.16 | 1.19 | 0 | 0.33 | 0.45 |
| 5.65 | 0.73 | 0.65 | 1.40 | 1.22 | 0.01 | 1.27 | 1.68 | 0 | 0.28 | 0.47 |
| 5.75 | 0.78 | 0.66 | 1.69 | 1.39 | 0.01 | 1.16 | 2.08 | 0.01 | 0.32 | 0.50 |
| 5.85 | 0.80 | 0.71 | 1.91 | 1.49 | 0.04 | 0.84 | 2.36 | 0.06 | 0.41 | 0.62 |
| 5.95 | 0.92 | 0.77 | 2.05 | 1.58 | 0.15 | 0.44 | 2.33 | 0.21 | 0.53 | 0.73 |

At 875 K:

| r (Å) | Li–Li | Li–Cr | Li–As | Li–Br | Cr–Cr | Cr–As | Cr–Br | As–As | As–Br | Br–Br |
| --- | --- | --- | --- | --- | --- | --- | --- | --- | --- | --- |
| 2.05 | 0 | 0 | 0 | 0.06 | 0 | 0 | 0 | 0 | 0 | 0 |
| 2.15 | 0 | 0 | 0 | 0.43 | 0 | 0.04 | 0 | 0 | 0 | 0 |
| 2.25 | 0 | 0 | 0 | 1.40 | 0 | 1.58 | 0.15 | 0 | 0 | 0 |
| 2.35 | 0.01 | 0 | 0.01 | 2.84 | 0 | 8.02 | 1.50 | 0 | 0 | 0 |
| 2.45 | 0.04 | 0 | 0.08 | 3.75 | 0 | 17.20 | 4.33 | 0 | 0 | 0 |
| 2.55 | 0.03 | 0 | 0.15 | 3.67 | 0 | 17.67 | 6.14 | 0 | 0 | 0 |
| 2.65 | 0.04 | 0 | 0.22 | 3.36 | 0 | 10.26 | 5.20 | 0 | 0 | 0 |
| 2.75 | 0.10 | 0.01 | 0.32 | 2.50 | 0 | 4.74 | 3.14 | 0.09 | 0 | 0 |
| 2.85 | 0.23 | 0.06 | 0.47 | 1.97 | 0 | 1.81 | 1.50 | 0.24 | 0 | 0 |
| 2.95 | 0.23 | 0.06 | 0.49 | 1.58 | 0 | 0.46 | 0.72 | 0.49 | 0.04 | 0.01 |
| 3.05 | 0.37 | 0.13 | 0.55 | 1.20 | 0.05 | 0.20 | 0.32 | 0.61 | 0.19 | 0.04 |
| 3.15 | 0.64 | 0.23 | 0.42 | 0.97 | 0.11 | 0.06 | 0.18 | 2.08 | 0.62 | 0.15 |
| 3.25 | 0.66 | 0.32 | 0.50 | 0.80 | 0.37 | 0.02 | 0.07 | 3.88 | 1.27 | 0.49 |
| 3.35 | 0.79 | 0.53 | 0.51 | 0.72 | 0.90 | 0.02 | 0.04 | 4.72 | 2.31 | 1.00 |
| 3.45 | 0.94 | 0.78 | 0.54 | 0.62 | 1.94 | 0.01 | 0.02 | 6.78 | 3.00 | 1.63 |
| 3.55 | 1.13 | 1.01 | 0.60 | 0.56 | 3.43 | 0 | 0.01 | 5.26 | 3.63 | 2.22 |
| 3.65 | 1.33 | 1.29 | 0.48 | 0.51 | 5.00 | 0 | 0.02 | 4.34 | 3.67 | 2.61 |
| 3.75 | 1.18 | 1.58 | 0.49 | 0.53 | 5.59 | 0.01 | 0.02 | 2.47 | 3.32 | 2.77 |
| 3.85 | 1.51 | 1.74 | 0.49 | 0.55 | 4.97 | 0.01 | 0.03 | 1.31 | 2.69 | 2.63 |
| 3.95 | 1.62 | 1.89 | 0.37 | 0.56 | 3.25 | 0.02 | 0.09 | 0.56 | 2.18 | 2.46 |
| 4.05 | 1.47 | 2.10 | 0.41 | 0.60 | 1.77 | 0.05 | 0.21 | 0.14 | 1.48 | 2.04 |
| 4.15 | 1.51 | 2.00 | 0.51 | 0.63 | 0.73 | 0.28 | 0.42 | 0.14 | 0.92 | 1.75 |
| 4.25 | 1.36 | 1.95 | 0.55 | 0.72 | 0.29 | 0.46 | 0.67 | 0.02 | 0.60 | 1.43 |
| 4.35 | 1.31 | 1.83 | 0.80 | 0.78 | 0.08 | 0.82 | 0.90 | 0.02 | 0.34 | 1.20 |
| 4.45 | 1.22 | 1.66 | 0.77 | 0.85 | 0.02 | 1.29 | 1.11 | 0 | 0.25 | 1.00 |
| 4.55 | 1.17 | 1.41 | 0.95 | 0.95 | 0.04 | 1.62 | 1.16 | 0 | 0.20 | 0.75 |
| 4.65 | 1.03 | 1.22 | 1.17 | 0.94 | 0.15 | 1.85 | 1.17 | 0 | 0.21 | 0.61 |
| 4.75 | 1.09 | 1.12 | 1.17 | 0.98 | 0.35 | 1.20 | 1.12 | 0 | 0.34 | 0.54 |
| 4.85 | 0.98 | 0.93 | 1.32 | 1.02 | 0.67 | 0.94 | 0.94 | 0 | 0.65 | 0.48 |
| 4.95 | 0.95 | 0.84 | 1.22 | 0.97 | 0.82 | 0.50 | 0.91 | 0 | 1.07 | 0.52 |
| 5.05 | 0.89 | 0.78 | 1.18 | 0.94 | 0.83 | 0.27 | 0.83 | 0 | 1.32 | 0.56 |
| 5.15 | 0.81 | 0.70 | 1.09 | 0.92 | 0.61 | 0.16 | 0.80 | 0 | 1.29 | 0.59 |
| 5.25 | 0.80 | 0.71 | 1.17 | 0.92 | 0.29 | 0.14 | 0.78 | 0 | 1.04 | 0.56 |
| 5.35 | 0.72 | 0.68 | 1.13 | 0.93 | 0.17 | 0.44 | 0.84 | 0 | 0.78 | 0.52 |
| 5.45 | 0.83 | 0.64 | 1.19 | 1.04 | 0.05 | 0.66 | 1.00 | 0 | 0.56 | 0.47 |
| 5.55 | 0.76 | 0.65 | 1.34 | 1.08 | 0.03 | 0.99 | 1.28 | 0 | 0.38 | 0.43 |
| 5.65 | 0.69 | 0.62 | 1.44 | 1.18 | 0.02 | 1.13 | 1.64 | 0.02 | 0.31 | 0.47 |
| 5.75 | 0.73 | 0.63 | 1.61 | 1.31 | 0.04 | 1.10 | 1.97 | 0.06 | 0.33 | 0.50 |
| 5.85 | 0.78 | 0.69 | 1.86 | 1.40 | 0.07 | 0.82 | 2.17 | 0.13 | 0.41 | 0.60 |
| 5.95 | 0.83 | 0.74 | 1.90 | 1.41 | 0.15 | 0.50 | 2.20 | 0.37 | 0.50 | 0.73 |

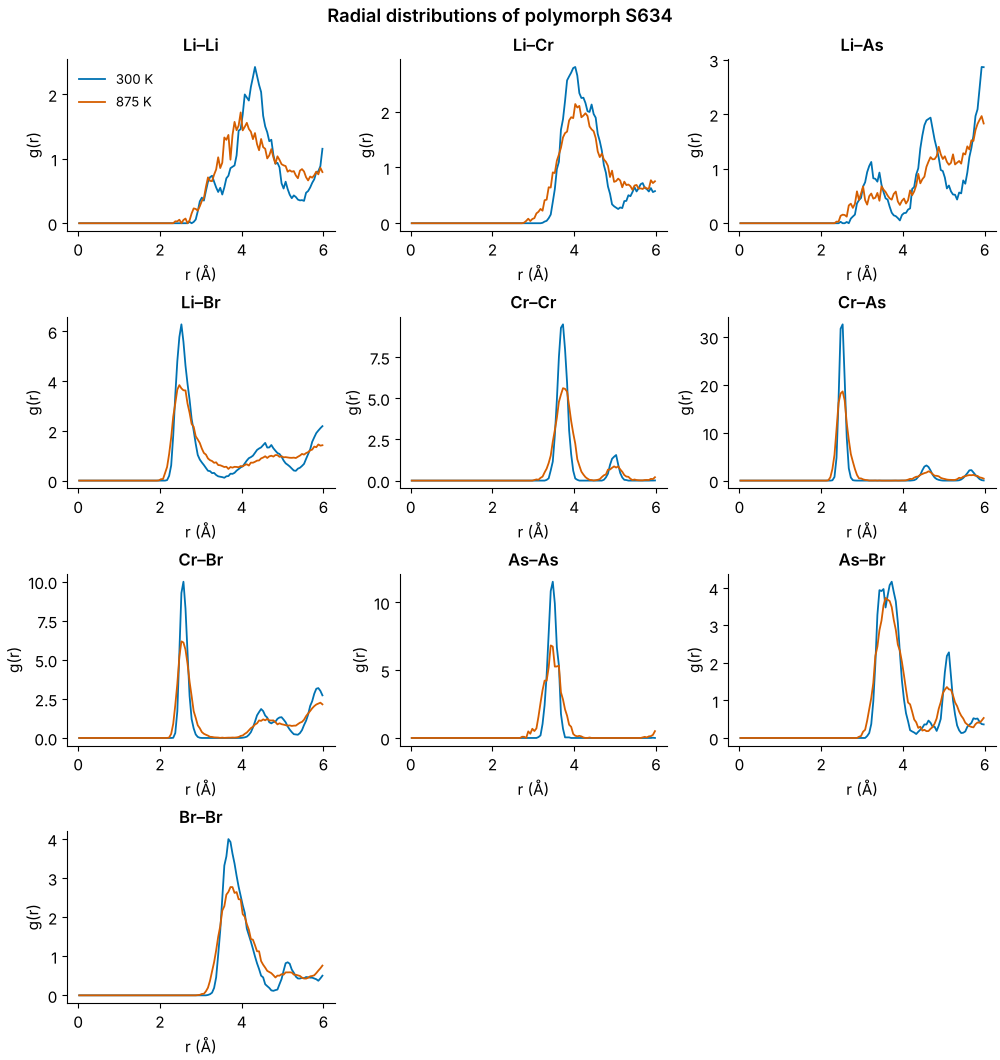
The radial distribution of each pair of elements in polymorph S634, at 300 and 875 K.

The number of neighbours is the integral of 4πr²ρ g(r) out to the minimum after the first peak, on the finer steps. A peak under 0.8 doesn't count, and a pair is left out unless g(r), smoothed, then falls to under 1 and under 0.6 of the peak within the range gathered.

| T (K) | Pair | Peak (Å) | Height | Minimum (Å) | Of the second round the first | Of the first round the second |
| --- | --- | --- | --- | --- | --- | --- |
| 300 | Li–Li | 4.33 | 2.4 | 5.45 | 4.96 | 4.96 |
| 450 | Li–Li | 4.17 | 2.2 | 5.25 | 4.36 | 4.36 |
| 600 | Li–Li | 4.12 | 1.9 | 5.25 | 4.40 | 4.40 |
| 725 | Li–Li | 4.12 | 1.8 | 5.55 | 4.94 | 4.94 |
| 875 | Li–Li | 3.98 | 1.7 | 5.70 | 5.36 | 5.36 |
| 300 | Li–Cr | 4.03 | 2.8 | 5.10 | 4.86 | 4.86 |
| 450 | Li–Cr | 3.93 | 2.7 | 5.15 | 4.98 | 4.98 |
| 600 | Li–Cr | 4.12 | 2.5 | 5.40 | 5.21 | 5.21 |
| 725 | Li–Cr | 4.17 | 2.4 | 5.30 | 4.94 | 4.94 |
| 875 | Li–Cr | 4.03 | 2.1 | 5.70 | 5.62 | 5.62 |
| 300 | Li–As | 3.23 | 1.1 | 3.90 | 0.36 | 0.71 |
| 450 | Li–As | 3.28 | 1.3 | 4.00 | 0.53 | 1.05 |
| 600 | Li–As | 3.38 | 0.9 | 4.10 | 0.49 | 0.98 |
| 300 | Li–Br | 2.53 | 6.3 | 3.55 | 4.77 | 1.91 |
| 450 | Li–Br | 2.48 | 5.3 | 3.60 | 4.67 | 1.87 |
| 600 | Li–Br | 2.53 | 5.1 | 3.60 | 4.80 | 1.92 |
| 725 | Li–Br | 2.53 | 4.4 | 3.75 | 5.10 | 2.04 |
| 875 | Li–Br | 2.48 | 3.8 | 3.70 | 5.06 | 2.02 |
| 300 | Cr–Cr | 3.73 | 9.5 | 4.25 | 4.00 | 4.00 |
| 450 | Cr–Cr | 3.68 | 8.1 | 4.40 | 4.00 | 4.00 |
| 600 | Cr–Cr | 3.73 | 7.1 | 4.45 | 4.00 | 4.00 |
| 725 | Cr–Cr | 3.73 | 6.7 | 4.50 | 4.00 | 4.00 |
| 875 | Cr–Cr | 3.73 | 5.6 | 4.50 | 4.00 | 4.00 |
| 300 | Cr–As | 2.53 | 32.6 | 3.00 | 2.00 | 4.00 |
| 450 | Cr–As | 2.53 | 27.1 | 3.10 | 2.00 | 4.00 |
| 600 | Cr–As | 2.53 | 23.7 | 3.25 | 2.00 | 4.00 |
| 725 | Cr–As | 2.48 | 21.5 | 3.40 | 2.00 | 4.00 |
| 875 | Cr–As | 2.53 | 18.6 | 3.60 | 2.00 | 4.00 |
| 300 | Cr–Br | 2.58 | 10.0 | 3.15 | 4.00 | 1.60 |
| 450 | Cr–Br | 2.58 | 8.6 | 3.45 | 4.00 | 1.60 |
| 600 | Cr–Br | 2.58 | 7.4 | 3.60 | 4.00 | 1.60 |
| 725 | Cr–Br | 2.58 | 6.7 | 3.60 | 4.00 | 1.60 |
| 875 | Cr–Br | 2.53 | 6.2 | 3.60 | 3.99 | 1.60 |
| 300 | As–As | 3.48 | 11.5 | 4.05 | 2.00 | 2.00 |
| 450 | As–As | 3.48 | 9.7 | 4.10 | 2.00 | 2.00 |
| 600 | As–As | 3.48 | 8.1 | 4.15 | 2.00 | 2.00 |
| 725 | As–As | 3.48 | 7.3 | 4.55 | 2.00 | 2.00 |
| 875 | As–As | 3.43 | 6.8 | 4.55 | 2.00 | 2.00 |
| 300 | As–Br | 3.73 | 4.2 | 4.35 | 9.04 | 1.81 |
| 450 | As–Br | 3.73 | 4.0 | 4.40 | 9.06 | 1.81 |
| 600 | As–Br | 3.48 | 3.8 | 4.50 | 9.18 | 1.84 |
| 725 | As–Br | 3.58 | 4.0 | 4.50 | 9.12 | 1.82 |
| 875 | As–Br | 3.58 | 3.7 | 4.60 | 9.11 | 1.82 |
| 300 | Br–Br | 3.68 | 4.0 | 4.80 | 10.03 | 10.03 |
| 450 | Br–Br | 3.73 | 3.4 | 4.80 | 10.02 | 10.02 |
| 600 | Br–Br | 3.68 | 3.3 | 4.80 | 9.95 | 9.95 |
| 725 | Br–Br | 3.73 | 3.0 | 4.85 | 9.95 | 9.95 |
| 875 | Br–Br | 3.73 | 2.8 | 5.60 | 12.53 | 12.53 |

### Vibrational spectra

Each element's spectrum is the power of the Fourier transform of its velocities, in overlapping windows of 4 ps, with the frequencies corrected for the time step. For comparison the 720 harmonic modes of the same box were found at 0 K by finite displacements, up to 11.8 THz, and none is imaginary beyond 0.3i THz. The difference between the two is from expansion and anharmonic motion.

The spectrum of Li in 1/THz, smoothed by a Gaussian of σ = 0.15 THz, up to 13.4 THz and without the empty rows:

| THz | Harmonic | 300 K | 450 K | 600 K | 725 K | 875 K |
| --- | --- | --- | --- | --- | --- | --- |
| 0.12 | 0.001 | 0.002 | 0.005 | 0.007 | 0.012 | 0.017 |
| 0.38 | 0.000 | 0.004 | 0.011 | 0.012 | 0.018 | 0.025 |
| 0.62 | 0.002 | 0.007 | 0.018 | 0.019 | 0.026 | 0.034 |
| 0.88 | 0.005 | 0.013 | 0.026 | 0.029 | 0.033 | 0.043 |
| 1.12 | 0.008 | 0.018 | 0.034 | 0.039 | 0.039 | 0.050 |
| 1.38 | 0.013 | 0.026 | 0.041 | 0.044 | 0.048 | 0.056 |
| 1.62 | 0.022 | 0.036 | 0.052 | 0.050 | 0.059 | 0.063 |
| 1.88 | 0.031 | 0.042 | 0.060 | 0.057 | 0.065 | 0.068 |
| 2.12 | 0.032 | 0.043 | 0.059 | 0.057 | 0.064 | 0.067 |
| 2.38 | 0.030 | 0.039 | 0.050 | 0.052 | 0.061 | 0.067 |
| 2.62 | 0.023 | 0.034 | 0.044 | 0.050 | 0.060 | 0.070 |
| 2.88 | 0.017 | 0.033 | 0.044 | 0.050 | 0.062 | 0.074 |
| 3.12 | 0.020 | 0.035 | 0.044 | 0.051 | 0.065 | 0.076 |
| 3.38 | 0.017 | 0.037 | 0.043 | 0.052 | 0.068 | 0.075 |
| 3.62 | 0.016 | 0.040 | 0.044 | 0.055 | 0.069 | 0.077 |
| 3.88 | 0.021 | 0.046 | 0.048 | 0.060 | 0.071 | 0.082 |
| 4.12 | 0.024 | 0.051 | 0.053 | 0.066 | 0.075 | 0.087 |
| 4.38 | 0.029 | 0.058 | 0.059 | 0.072 | 0.081 | 0.089 |
| 4.62 | 0.049 | 0.071 | 0.070 | 0.079 | 0.088 | 0.088 |
| 4.88 | 0.111 | 0.088 | 0.082 | 0.085 | 0.094 | 0.090 |
| 5.12 | 0.122 | 0.100 | 0.089 | 0.088 | 0.095 | 0.093 |
| 5.38 | 0.094 | 0.105 | 0.092 | 0.091 | 0.096 | 0.094 |
| 5.62 | 0.104 | 0.107 | 0.090 | 0.092 | 0.102 | 0.095 |
| 5.88 | 0.021 | 0.108 | 0.087 | 0.094 | 0.104 | 0.099 |
| 6.12 | 0.024 | 0.106 | 0.086 | 0.094 | 0.100 | 0.101 |
| 6.38 | 0.111 | 0.102 | 0.085 | 0.096 | 0.098 | 0.100 |
| 6.62 | 0.235 | 0.101 | 0.089 | 0.098 | 0.099 | 0.097 |
| 6.88 | 0.172 | 0.105 | 0.095 | 0.102 | 0.102 | 0.097 |
| 7.12 | 0.086 | 0.109 | 0.100 | 0.106 | 0.104 | 0.097 |
| 7.38 | 0.103 | 0.110 | 0.102 | 0.110 | 0.105 | 0.098 |
| 7.62 | 0.114 | 0.112 | 0.107 | 0.118 | 0.105 | 0.101 |
| 7.88 | 0.103 | 0.117 | 0.114 | 0.123 | 0.107 | 0.101 |
| 8.12 | 0.085 | 0.119 | 0.121 | 0.123 | 0.109 | 0.101 |
| 8.38 | 0.041 | 0.122 | 0.129 | 0.126 | 0.110 | 0.100 |
| 8.62 | 0.144 | 0.136 | 0.132 | 0.127 | 0.108 | 0.097 |
| 8.88 | 0.118 | 0.147 | 0.136 | 0.123 | 0.109 | 0.096 |
| 9.12 | 0.110 | 0.148 | 0.144 | 0.121 | 0.109 | 0.094 |
| 9.38 | 0.315 | 0.148 | 0.147 | 0.119 | 0.102 | 0.088 |
| 9.62 | 0.221 | 0.142 | 0.141 | 0.116 | 0.093 | 0.082 |
| 9.88 | 0.148 | 0.131 | 0.130 | 0.112 | 0.086 | 0.076 |
| 10.12 | 0.272 | 0.122 | 0.118 | 0.102 | 0.082 | 0.069 |
| 10.38 | 0.140 | 0.115 | 0.105 | 0.088 | 0.075 | 0.063 |
| 10.62 | 0.013 | 0.107 | 0.091 | 0.075 | 0.066 | 0.057 |
| 10.88 | 0.100 | 0.099 | 0.080 | 0.064 | 0.058 | 0.052 |
| 11.12 | 0.186 | 0.089 | 0.067 | 0.055 | 0.050 | 0.048 |
| 11.38 | 0.063 | 0.070 | 0.054 | 0.047 | 0.044 | 0.042 |
| 11.62 | 0.154 | 0.051 | 0.044 | 0.041 | 0.038 | 0.037 |
| 11.88 | 0.120 | 0.037 | 0.037 | 0.036 | 0.034 | 0.035 |
| 12.12 | 0.009 | 0.027 | 0.032 | 0.030 | 0.031 | 0.032 |
| 12.38 | 0.000 | 0.020 | 0.027 | 0.026 | 0.028 | 0.028 |
| 12.62 | 0.000 | 0.016 | 0.022 | 0.024 | 0.025 | 0.025 |
| 12.88 | 0.000 | 0.014 | 0.019 | 0.020 | 0.022 | 0.023 |
| 13.12 | 0.000 | 0.012 | 0.017 | 0.018 | 0.020 | 0.021 |
| 13.38 | 0.000 | 0.010 | 0.015 | 0.016 | 0.018 | 0.019 |

The spectrum of Cr in 1/THz, smoothed by a Gaussian of σ = 0.15 THz, up to 13.4 THz and without the empty rows:

| THz | Harmonic | 300 K | 450 K | 600 K | 725 K | 875 K |
| --- | --- | --- | --- | --- | --- | --- |
| 0.12 | 0.007 | 0.001 | 0.002 | 0.002 | 0.002 | 0.002 |
| 0.38 | 0.002 | 0.005 | 0.009 | 0.007 | 0.007 | 0.010 |
| 0.62 | 0.014 | 0.020 | 0.023 | 0.022 | 0.020 | 0.027 |
| 0.88 | 0.036 | 0.037 | 0.040 | 0.043 | 0.036 | 0.043 |
| 1.12 | 0.045 | 0.042 | 0.046 | 0.049 | 0.043 | 0.048 |
| 1.38 | 0.043 | 0.038 | 0.037 | 0.039 | 0.039 | 0.046 |
| 1.62 | 0.035 | 0.038 | 0.036 | 0.037 | 0.042 | 0.050 |
| 1.88 | 0.043 | 0.052 | 0.053 | 0.052 | 0.060 | 0.064 |
| 2.12 | 0.067 | 0.070 | 0.073 | 0.071 | 0.081 | 0.081 |
| 2.38 | 0.078 | 0.082 | 0.087 | 0.087 | 0.095 | 0.096 |
| 2.62 | 0.083 | 0.088 | 0.093 | 0.093 | 0.098 | 0.104 |
| 2.88 | 0.078 | 0.091 | 0.091 | 0.094 | 0.100 | 0.106 |
| 3.12 | 0.093 | 0.097 | 0.094 | 0.098 | 0.106 | 0.107 |
| 3.38 | 0.088 | 0.095 | 0.090 | 0.093 | 0.101 | 0.104 |
| 3.62 | 0.064 | 0.083 | 0.079 | 0.081 | 0.090 | 0.095 |
| 3.88 | 0.073 | 0.076 | 0.072 | 0.073 | 0.079 | 0.079 |
| 4.12 | 0.062 | 0.062 | 0.059 | 0.060 | 0.063 | 0.064 |
| 4.38 | 0.042 | 0.046 | 0.045 | 0.049 | 0.051 | 0.059 |
| 4.62 | 0.042 | 0.049 | 0.044 | 0.046 | 0.049 | 0.060 |
| 4.88 | 0.054 | 0.051 | 0.047 | 0.043 | 0.050 | 0.064 |
| 5.12 | 0.032 | 0.035 | 0.038 | 0.040 | 0.058 | 0.077 |
| 5.38 | 0.014 | 0.022 | 0.032 | 0.050 | 0.083 | 0.108 |
| 5.62 | 0.014 | 0.029 | 0.046 | 0.084 | 0.125 | 0.158 |
| 5.88 | 0.015 | 0.066 | 0.096 | 0.146 | 0.180 | 0.207 |
| 6.12 | 0.138 | 0.141 | 0.194 | 0.226 | 0.237 | 0.242 |
| 6.38 | 0.170 | 0.227 | 0.294 | 0.295 | 0.289 | 0.270 |
| 6.62 | 0.194 | 0.310 | 0.346 | 0.331 | 0.316 | 0.277 |
| 6.88 | 0.302 | 0.366 | 0.358 | 0.339 | 0.307 | 0.263 |
| 7.12 | 0.407 | 0.378 | 0.359 | 0.327 | 0.275 | 0.230 |
| 7.38 | 0.449 | 0.359 | 0.327 | 0.281 | 0.224 | 0.179 |
| 7.62 | 0.396 | 0.312 | 0.249 | 0.204 | 0.162 | 0.130 |
| 7.88 | 0.369 | 0.233 | 0.159 | 0.128 | 0.107 | 0.095 |
| 8.12 | 0.264 | 0.133 | 0.089 | 0.077 | 0.070 | 0.072 |
| 8.38 | 0.085 | 0.062 | 0.053 | 0.052 | 0.051 | 0.054 |
| 8.62 | 0.024 | 0.035 | 0.036 | 0.038 | 0.041 | 0.042 |
| 8.88 | 0.015 | 0.025 | 0.027 | 0.031 | 0.035 | 0.036 |
| 9.12 | 0.006 | 0.019 | 0.021 | 0.027 | 0.030 | 0.032 |
| 9.38 | 0.015 | 0.016 | 0.018 | 0.023 | 0.026 | 0.029 |
| 9.62 | 0.008 | 0.014 | 0.016 | 0.021 | 0.022 | 0.025 |
| 9.88 | 0.004 | 0.012 | 0.015 | 0.020 | 0.019 | 0.022 |
| 10.12 | 0.008 | 0.011 | 0.015 | 0.019 | 0.018 | 0.020 |
| 10.38 | 0.004 | 0.011 | 0.014 | 0.017 | 0.017 | 0.018 |
| 10.62 | 0.000 | 0.011 | 0.013 | 0.014 | 0.014 | 0.016 |
| 10.88 | 0.001 | 0.010 | 0.011 | 0.012 | 0.012 | 0.014 |
| 11.12 | 0.003 | 0.008 | 0.010 | 0.010 | 0.010 | 0.011 |
| 11.38 | 0.001 | 0.007 | 0.008 | 0.008 | 0.009 | 0.009 |
| 11.62 | 0.001 | 0.005 | 0.006 | 0.007 | 0.007 | 0.007 |
| 11.88 | 0.001 | 0.004 | 0.004 | 0.005 | 0.006 | 0.006 |
| 12.12 | 0.000 | 0.003 | 0.003 | 0.004 | 0.005 | 0.005 |
| 12.38 | 0.000 | 0.002 | 0.003 | 0.003 | 0.004 | 0.004 |
| 12.62 | 0.000 | 0.001 | 0.002 | 0.002 | 0.003 | 0.004 |
| 12.88 | 0.000 | 0.001 | 0.002 | 0.002 | 0.003 | 0.003 |
| 13.12 | 0.000 | 0.001 | 0.001 | 0.002 | 0.002 | 0.003 |
| 13.38 | 0.000 | 0.001 | 0.001 | 0.001 | 0.002 | 0.002 |

The spectrum of As in 1/THz, smoothed by a Gaussian of σ = 0.15 THz, up to 13.4 THz and without the empty rows:

| THz | Harmonic | 300 K | 450 K | 600 K | 725 K | 875 K |
| --- | --- | --- | --- | --- | --- | --- |
| 0.12 | 0.010 | 0.001 | 0.002 | 0.002 | 0.003 | 0.004 |
| 0.38 | 0.003 | 0.008 | 0.013 | 0.010 | 0.010 | 0.015 |
| 0.62 | 0.021 | 0.030 | 0.033 | 0.032 | 0.028 | 0.037 |
| 0.88 | 0.053 | 0.053 | 0.055 | 0.060 | 0.051 | 0.057 |
| 1.12 | 0.061 | 0.054 | 0.060 | 0.065 | 0.058 | 0.062 |
| 1.38 | 0.054 | 0.046 | 0.047 | 0.049 | 0.053 | 0.061 |
| 1.62 | 0.046 | 0.048 | 0.051 | 0.051 | 0.061 | 0.070 |
| 1.88 | 0.059 | 0.069 | 0.077 | 0.076 | 0.084 | 0.089 |
| 2.12 | 0.086 | 0.092 | 0.098 | 0.098 | 0.104 | 0.106 |
| 2.38 | 0.099 | 0.107 | 0.109 | 0.111 | 0.118 | 0.125 |
| 2.62 | 0.108 | 0.113 | 0.116 | 0.120 | 0.124 | 0.142 |
| 2.88 | 0.104 | 0.108 | 0.113 | 0.123 | 0.129 | 0.154 |
| 3.12 | 0.108 | 0.113 | 0.119 | 0.135 | 0.154 | 0.178 |
| 3.38 | 0.108 | 0.141 | 0.148 | 0.176 | 0.213 | 0.233 |
| 3.62 | 0.125 | 0.230 | 0.223 | 0.261 | 0.287 | 0.302 |
| 3.88 | 0.328 | 0.348 | 0.324 | 0.341 | 0.328 | 0.318 |
| 4.12 | 0.407 | 0.368 | 0.357 | 0.340 | 0.302 | 0.268 |
| 4.38 | 0.319 | 0.297 | 0.285 | 0.263 | 0.233 | 0.206 |
| 4.62 | 0.294 | 0.239 | 0.207 | 0.193 | 0.168 | 0.160 |
| 4.88 | 0.209 | 0.195 | 0.181 | 0.147 | 0.122 | 0.123 |
| 5.12 | 0.102 | 0.118 | 0.128 | 0.095 | 0.088 | 0.095 |
| 5.38 | 0.031 | 0.051 | 0.060 | 0.058 | 0.073 | 0.086 |
| 5.62 | 0.039 | 0.030 | 0.037 | 0.053 | 0.075 | 0.096 |
| 5.88 | 0.009 | 0.029 | 0.042 | 0.069 | 0.089 | 0.109 |
| 6.12 | 0.012 | 0.042 | 0.068 | 0.096 | 0.111 | 0.117 |
| 6.38 | 0.022 | 0.075 | 0.110 | 0.124 | 0.138 | 0.125 |
| 6.62 | 0.062 | 0.125 | 0.143 | 0.148 | 0.158 | 0.131 |
| 6.88 | 0.138 | 0.162 | 0.157 | 0.161 | 0.154 | 0.121 |
| 7.12 | 0.202 | 0.173 | 0.161 | 0.150 | 0.129 | 0.093 |
| 7.38 | 0.244 | 0.163 | 0.147 | 0.119 | 0.095 | 0.066 |
| 7.62 | 0.190 | 0.137 | 0.116 | 0.083 | 0.065 | 0.047 |
| 7.88 | 0.142 | 0.097 | 0.075 | 0.050 | 0.041 | 0.034 |
| 8.12 | 0.128 | 0.053 | 0.038 | 0.028 | 0.025 | 0.025 |
| 8.38 | 0.043 | 0.024 | 0.019 | 0.019 | 0.018 | 0.019 |
| 8.62 | 0.011 | 0.012 | 0.012 | 0.013 | 0.014 | 0.015 |
| 8.88 | 0.006 | 0.007 | 0.008 | 0.010 | 0.010 | 0.013 |
| 9.12 | 0.001 | 0.005 | 0.006 | 0.008 | 0.009 | 0.011 |
| 9.38 | 0.001 | 0.004 | 0.005 | 0.007 | 0.008 | 0.010 |
| 9.62 | 0.001 | 0.003 | 0.004 | 0.006 | 0.007 | 0.008 |
| 9.88 | 0.000 | 0.003 | 0.004 | 0.006 | 0.006 | 0.007 |
| 10.12 | 0.001 | 0.003 | 0.004 | 0.005 | 0.006 | 0.006 |
| 10.38 | 0.000 | 0.003 | 0.004 | 0.005 | 0.005 | 0.006 |
| 10.62 | 0.000 | 0.003 | 0.003 | 0.004 | 0.005 | 0.005 |
| 10.88 | 0.000 | 0.002 | 0.003 | 0.004 | 0.004 | 0.004 |
| 11.12 | 0.000 | 0.002 | 0.003 | 0.003 | 0.004 | 0.004 |
| 11.38 | 0.000 | 0.002 | 0.002 | 0.002 | 0.003 | 0.003 |
| 11.62 | 0.000 | 0.001 | 0.002 | 0.002 | 0.003 | 0.003 |
| 11.88 | 0.000 | 0.001 | 0.001 | 0.002 | 0.002 | 0.003 |
| 12.12 | 0.000 | 0.001 | 0.001 | 0.001 | 0.002 | 0.002 |
| 12.38 | 0.000 | 0.000 | 0.001 | 0.001 | 0.002 | 0.002 |
| 12.62 | 0.000 | 0.000 | 0.001 | 0.001 | 0.002 | 0.002 |
| 12.88 | 0.000 | 0.000 | 0.001 | 0.001 | 0.001 | 0.002 |
| 13.12 | 0.000 | 0.001 | 0.001 | 0.001 | 0.001 | 0.002 |
| 13.38 | 0.000 | 0.001 | 0.001 | 0.001 | 0.001 | 0.001 |

The spectrum of Br in 1/THz, smoothed by a Gaussian of σ = 0.15 THz, up to 13.4 THz and without the empty rows:

| THz | Harmonic | 300 K | 450 K | 600 K | 725 K | 875 K |
| --- | --- | --- | --- | --- | --- | --- |
| 0.12 | 0.011 | 0.001 | 0.003 | 0.003 | 0.004 | 0.005 |
| 0.38 | 0.003 | 0.009 | 0.015 | 0.013 | 0.016 | 0.022 |
| 0.62 | 0.024 | 0.036 | 0.043 | 0.044 | 0.045 | 0.060 |
| 0.88 | 0.069 | 0.076 | 0.089 | 0.100 | 0.092 | 0.112 |
| 1.12 | 0.106 | 0.114 | 0.128 | 0.141 | 0.137 | 0.157 |
| 1.38 | 0.146 | 0.168 | 0.165 | 0.171 | 0.193 | 0.206 |
| 1.62 | 0.225 | 0.244 | 0.242 | 0.226 | 0.274 | 0.272 |
| 1.88 | 0.285 | 0.299 | 0.324 | 0.293 | 0.323 | 0.308 |
| 2.12 | 0.299 | 0.304 | 0.334 | 0.321 | 0.320 | 0.295 |
| 2.38 | 0.293 | 0.288 | 0.290 | 0.305 | 0.295 | 0.275 |
| 2.62 | 0.269 | 0.262 | 0.251 | 0.276 | 0.261 | 0.265 |
| 2.88 | 0.229 | 0.241 | 0.229 | 0.252 | 0.246 | 0.258 |
| 3.12 | 0.267 | 0.241 | 0.222 | 0.242 | 0.246 | 0.253 |
| 3.38 | 0.224 | 0.229 | 0.210 | 0.226 | 0.233 | 0.245 |
| 3.62 | 0.175 | 0.215 | 0.211 | 0.222 | 0.228 | 0.234 |
| 3.88 | 0.202 | 0.235 | 0.234 | 0.232 | 0.227 | 0.210 |
| 4.12 | 0.253 | 0.241 | 0.236 | 0.214 | 0.194 | 0.169 |
| 4.38 | 0.263 | 0.196 | 0.188 | 0.161 | 0.141 | 0.125 |
| 4.62 | 0.177 | 0.140 | 0.121 | 0.107 | 0.093 | 0.087 |
| 4.88 | 0.111 | 0.097 | 0.082 | 0.071 | 0.060 | 0.058 |
| 5.12 | 0.062 | 0.054 | 0.052 | 0.042 | 0.038 | 0.040 |
| 5.38 | 0.016 | 0.023 | 0.026 | 0.025 | 0.028 | 0.031 |
| 5.62 | 0.013 | 0.014 | 0.017 | 0.020 | 0.024 | 0.029 |
| 5.88 | 0.004 | 0.014 | 0.017 | 0.022 | 0.026 | 0.029 |
| 6.12 | 0.013 | 0.018 | 0.024 | 0.026 | 0.028 | 0.029 |
| 6.38 | 0.020 | 0.023 | 0.030 | 0.030 | 0.029 | 0.028 |
| 6.62 | 0.027 | 0.028 | 0.031 | 0.030 | 0.028 | 0.026 |
| 6.88 | 0.029 | 0.030 | 0.029 | 0.028 | 0.025 | 0.024 |
| 7.12 | 0.028 | 0.028 | 0.027 | 0.025 | 0.022 | 0.021 |
| 7.38 | 0.030 | 0.025 | 0.022 | 0.022 | 0.019 | 0.017 |
| 7.62 | 0.027 | 0.020 | 0.017 | 0.017 | 0.015 | 0.014 |
| 7.88 | 0.025 | 0.015 | 0.012 | 0.012 | 0.011 | 0.011 |
| 8.12 | 0.016 | 0.010 | 0.009 | 0.009 | 0.009 | 0.009 |
| 8.38 | 0.005 | 0.007 | 0.007 | 0.007 | 0.007 | 0.007 |
| 8.62 | 0.004 | 0.005 | 0.006 | 0.006 | 0.006 | 0.006 |
| 8.88 | 0.003 | 0.005 | 0.005 | 0.005 | 0.005 | 0.005 |
| 9.12 | 0.003 | 0.005 | 0.005 | 0.005 | 0.005 | 0.005 |
| 9.38 | 0.008 | 0.004 | 0.004 | 0.004 | 0.004 | 0.004 |
| 9.62 | 0.005 | 0.004 | 0.004 | 0.004 | 0.004 | 0.004 |
| 9.88 | 0.004 | 0.003 | 0.004 | 0.004 | 0.003 | 0.004 |
| 10.12 | 0.006 | 0.003 | 0.003 | 0.004 | 0.003 | 0.003 |
| 10.38 | 0.003 | 0.003 | 0.003 | 0.003 | 0.003 | 0.003 |
| 10.62 | 0.000 | 0.003 | 0.003 | 0.003 | 0.002 | 0.003 |
| 10.88 | 0.001 | 0.002 | 0.002 | 0.002 | 0.002 | 0.002 |
| 11.12 | 0.002 | 0.002 | 0.002 | 0.002 | 0.002 | 0.002 |
| 11.38 | 0.001 | 0.002 | 0.002 | 0.002 | 0.002 | 0.002 |
| 11.62 | 0.002 | 0.001 | 0.001 | 0.001 | 0.001 | 0.002 |
| 11.88 | 0.002 | 0.001 | 0.001 | 0.001 | 0.001 | 0.001 |
| 12.12 | 0.000 | 0.001 | 0.001 | 0.001 | 0.001 | 0.001 |
| 12.38 | 0.000 | 0.001 | 0.001 | 0.001 | 0.001 | 0.001 |
| 12.62 | 0.000 | 0.000 | 0.001 | 0.001 | 0.001 | 0.001 |
| 12.88 | 0.000 | 0.000 | 0.001 | 0.001 | 0.001 | 0.001 |
| 13.12 | 0.000 | 0.000 | 0.001 | 0.001 | 0.001 | 0.001 |
| 13.38 | 0.000 | 0.000 | 0.001 | 0.001 | 0.001 | 0.001 |

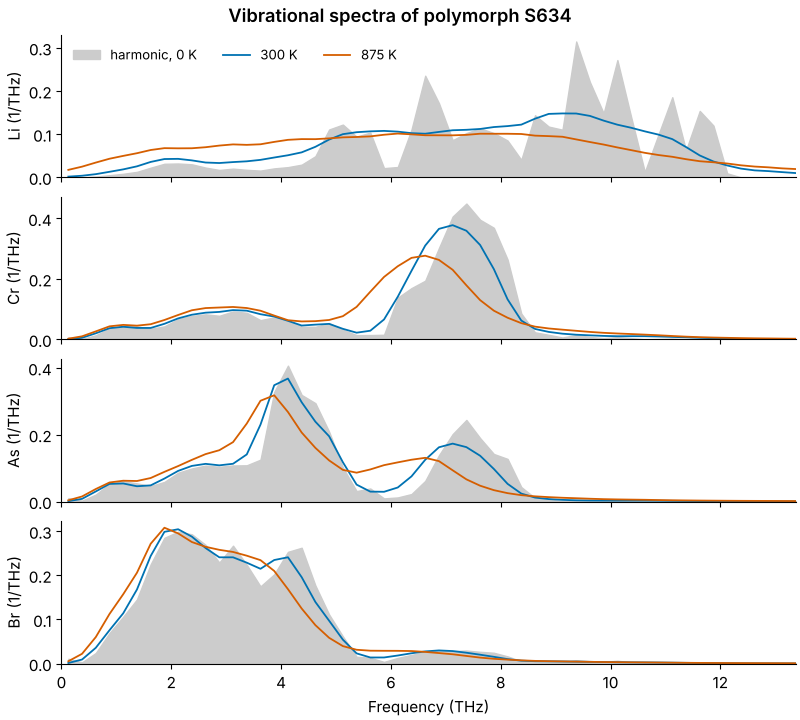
Each element's vibrational spectrum in polymorph S634, from its velocities at 300 and 875 K, over the harmonic spectrum of the same box at 0 K (grey). Each curve has an area of 1.

Each element's mean frequency is the first moment of its spectrum before smoothing, from 0.2 THz to a quarter above the highest harmonic mode. Broad tails count in it, so it can rise while the peaks fall. The table has it in THz, with the error from the scatter between parts of the run, and its change from the harmonic one.

| Element | Harmonic | 300 K | 450 K | 600 K | 725 K | 875 K |
| --- | --- | --- | --- | --- | --- | --- |
| Li | 8.13 | 7.61 ± 0.05 (−6.4%) | 7.41 ± 0.04 (−8.9%) | 7.18 ± 0.06 (−11.7%) | 6.87 ± 0.05 (−15.5%) | 6.64 ± 0.04 (−18.3%) |
| Cr | 6.16 | 6.04 ± 0.04 (−1.9%) | 5.97 ± 0.04 (−3.1%) | 5.91 ± 0.03 (−4.0%) | 5.80 ± 0.02 (−5.8%) | 5.68 ± 0.03 (−7.8%) |
| As | 4.80 | 4.67 ± 0.08 (−2.7%) | 4.63 ± 0.04 (−3.6%) | 4.57 ± 0.04 (−5.0%) | 4.53 ± 0.02 (−5.7%) | 4.39 ± 0.02 (−8.6%) |
| Br | 3.27 | 3.21 ± 0.05 (−1.9%) | 3.16 ± 0.02 (−3.2%) | 3.14 ± 0.02 (−4.0%) | 3.08 ± 0.01 (−5.8%) | 3.04 ± 0.01 (−6.9%) |

In the heating the potential warned, for 81% of the configurations, that its answers are less reliable.

In the runs beside the melt the potential warned, for 100% of the configurations, that its answers are less reliable.

In the runs at fixed temperatures the potential warned, for 87% of the configurations, that its answers are less reliable.

Further known sources of error: the dynamics' short sampling or drift.

## The melt of Li2Cr2AsBr5

Classical molecular dynamics of the melt in a learned interatomic potential, with diffusion from mean squared displacements and viscosity from the Green–Kubo relation. A melt has no memory of a polymorph, so this holds for the composition. The box holds 240 atoms for 82 ps, so the melt cannot part into two liquids or lose a gas as a real one might, and diffusion in so small a box is somewhat too slow. The nuclei are classical, and the potential has no explicit electrons.

A box of 240 atoms was melted at 1440 K and drawn out into a cube. Copies were run at 1.05, 1.2 and 1.35 times 950 K, from which a slab of polymorph S634 showed signs of melting beside its melt in the runs on the crystal. The melting point may lie well below that. Each settled for 12 ps and was measured for 20 ps at zero pressure, and then ran for 50 ps at its mean volume with a weak thermostat. The time step was 2 fs.

A run is left out if it swelled to over 2.5 times the volume of the crystal at rest, as when something boils off, or if its volume drifted steadily by over 6% from the first three tenths of the measured stretch to the last three. So is any run hotter than one that swelled.

| T (K) | Volume over the crystal's | Drift (%) | Kept |
| --- | --- | --- | --- |
| 1000 | 1.32 ± 0.01 | 0.0 | yes |
| 1140 | 1.37 ± 0.02 | -2.1 | yes |
| 1280 | 1.43 ± 0.02 | -0.8 | yes |

### Density and heat capacity

The enthalpy is measured from the crystal at rest, whose volume is 23.28 Å³ per atom. Errors are from five blocks, and are doubled, since a melt's blocks are correlated. The density is 1.66054 × 59.231/V, where 59.231 is the mean atomic mass.

| T set (K) | T found (K) | Enthalpy (meV/atom) | V (Å³/atom) | Density (g/cm³) |
| --- | --- | --- | --- | --- |
| 1000 | 1015 | 364.6 ± 6.5 | 30.66 ± 0.27 | 3.208 ± 0.028 |
| 1140 | 1120 | 400.0 ± 7.9 | 31.98 ± 0.55 | 3.076 ± 0.053 |
| 1280 | 1310 | 476.2 ± 3.6 | 33.32 ± 0.49 | 2.951 ± 0.043 |

A melt that is still settling, or boiling, shows a drift. These are successive tenths of each measured stretch, as the enthalpy and V.

| Tenth | 1000 K | 1140 K | 1280 K |
| --- | --- | --- | --- |
| 1 | 374.5, 30.78 | 415.9, 33.24 | 463.4, 33.18 |
| 2 | 377.2, 31.12 | 412.3, 32.66 | 492.1, 33.32 |
| 3 | 367.8, 30.81 | 392.9, 32.02 | 485.0, 33.58 |
| 4 | 353.8, 30.43 | 393.1, 31.97 | 478.1, 34.96 |
| 5 | 372.8, 30.26 | 386.7, 31.23 | 472.8, 33.20 |
| 6 | 358.8, 30.16 | 396.8, 31.26 | 482.2, 32.84 |
| 7 | 352.2, 30.36 | 398.4, 31.54 | 473.7, 32.83 |
| 8 | 360.3, 30.83 | 402.1, 32.06 | 472.4, 32.99 |
| 9 | 360.5, 31.16 | 391.2, 31.72 | 467.5, 32.49 |
| 10 | 367.7, 30.72 | 410.5, 32.04 | 475.1, 33.85 |

A straight line's slope is Σ (T − T̄) y / Σ (T − T̄)², with the temperatures found, and its error is from the points' errors or their scatter, whichever is larger. With y = ln V the expansion is 12.27/44717 = 274 ± 60 × 10⁻⁶/K, and with y the enthalpy the heat capacity is 17049/44717 = 0.3813 meV/K per atom, or 4.42 ± 0.28 k.

### Structure

g(r) is the density of one element's atoms at a distance r from another's, over their mean density. It was gathered in steps of 0.05 Å, and is printed in steps of 0.1 Å from the first that isn't empty.

At 1000 K:

| r (Å) | Li–Li | Li–Cr | Li–As | Li–Br | Cr–Cr | Cr–As | Cr–Br | As–As | As–Br | Br–Br |
| --- | --- | --- | --- | --- | --- | --- | --- | --- | --- | --- |
| 2.05 | 0 | 0 | 0 | 0.08 | 0.01 | 0 | 0 | 0 | 0 | 0 |
| 2.15 | 0 | 0 | 0 | 0.59 | 0 | 0.05 | 0.01 | 0.17 | 0 | 0 |
| 2.25 | 0 | 0 | 0.02 | 1.90 | 0.01 | 0.71 | 0.33 | 2.98 | 0 | 0 |
| 2.35 | 0.01 | 0 | 0.02 | 3.14 | 0.04 | 3.51 | 2.53 | 14.88 | 0 | 0 |
| 2.45 | 0.01 | 0 | 0.11 | 4.00 | 0.09 | 8.73 | 5.32 | 21.38 | 0 | 0 |
| 2.55 | 0.05 | 0.01 | 0.18 | 3.87 | 0.23 | 11.71 | 6.06 | 15.17 | 0 | 0 |
| 2.65 | 0.08 | 0.03 | 0.27 | 3.30 | 0.30 | 9.46 | 4.53 | 6.91 | 0.01 | 0 |
| 2.75 | 0.18 | 0.05 | 0.22 | 2.48 | 0.57 | 6.43 | 2.82 | 2.96 | 0.01 | 0 |
| 2.85 | 0.34 | 0.15 | 0.30 | 1.92 | 0.73 | 3.99 | 1.65 | 1.54 | 0.03 | 0 |
| 2.95 | 0.47 | 0.20 | 0.31 | 1.42 | 0.82 | 2.46 | 0.98 | 1.34 | 0.06 | 0.02 |
| 3.05 | 0.63 | 0.34 | 0.24 | 1.25 | 0.95 | 1.48 | 0.69 | 1.57 | 0.17 | 0.08 |
| 3.15 | 0.64 | 0.55 | 0.27 | 0.99 | 1.05 | 1.02 | 0.46 | 2.05 | 0.26 | 0.26 |
| 3.25 | 1.01 | 0.69 | 0.19 | 0.84 | 1.10 | 0.85 | 0.39 | 3.03 | 0.56 | 0.57 |
| 3.35 | 1.15 | 0.77 | 0.25 | 0.75 | 1.33 | 0.89 | 0.32 | 3.24 | 0.80 | 1.09 |
| 3.45 | 1.27 | 0.97 | 0.32 | 0.68 | 1.31 | 0.79 | 0.29 | 4.36 | 1.12 | 1.56 |
| 3.55 | 1.38 | 1.07 | 0.27 | 0.64 | 1.47 | 0.83 | 0.26 | 4.56 | 1.23 | 1.94 |
| 3.65 | 1.34 | 1.21 | 0.26 | 0.61 | 1.50 | 0.92 | 0.26 | 4.84 | 1.42 | 2.20 |
| 3.75 | 1.37 | 1.25 | 0.38 | 0.58 | 1.39 | 0.90 | 0.27 | 4.38 | 1.60 | 2.23 |
| 3.85 | 1.45 | 1.29 | 0.31 | 0.60 | 1.39 | 1.04 | 0.30 | 3.99 | 1.49 | 2.20 |
| 3.95 | 1.47 | 1.33 | 0.36 | 0.61 | 1.31 | 1.17 | 0.29 | 3.32 | 1.46 | 1.97 |
| 4.05 | 1.50 | 1.26 | 0.39 | 0.65 | 1.20 | 1.20 | 0.32 | 2.80 | 1.33 | 1.86 |
| 4.15 | 1.47 | 1.29 | 0.41 | 0.68 | 1.21 | 1.37 | 0.36 | 2.32 | 1.17 | 1.61 |
| 4.25 | 1.42 | 1.26 | 0.46 | 0.71 | 1.26 | 1.42 | 0.43 | 1.72 | 1.08 | 1.44 |
| 4.35 | 1.58 | 1.22 | 0.44 | 0.71 | 1.24 | 1.28 | 0.45 | 1.48 | 0.96 | 1.31 |
| 4.45 | 1.37 | 1.22 | 0.55 | 0.75 | 1.27 | 1.28 | 0.53 | 1.30 | 0.92 | 1.19 |
| 4.55 | 1.38 | 1.19 | 0.54 | 0.77 | 1.22 | 1.18 | 0.60 | 1.23 | 0.77 | 1.11 |
| 4.65 | 1.44 | 1.15 | 0.54 | 0.80 | 1.30 | 1.14 | 0.68 | 1.22 | 0.81 | 1.09 |
| 4.75 | 1.36 | 1.15 | 0.55 | 0.86 | 1.31 | 1.11 | 0.74 | 1.37 | 0.81 | 1.02 |
| 4.85 | 1.22 | 1.13 | 0.66 | 0.88 | 1.20 | 1.08 | 0.84 | 1.38 | 0.94 | 1.01 |
| 4.95 | 1.26 | 1.03 | 0.65 | 0.97 | 1.12 | 1.09 | 0.95 | 1.32 | 1.04 | 1.02 |
| 5.05 | 1.08 | 0.98 | 0.73 | 0.98 | 0.97 | 1.10 | 1.04 | 1.58 | 1.04 | 0.99 |
| 5.15 | 1.01 | 0.91 | 0.65 | 1.06 | 0.96 | 1.12 | 1.08 | 1.43 | 0.98 | 0.89 |
| 5.25 | 1.05 | 0.88 | 0.77 | 1.10 | 0.79 | 1.12 | 1.13 | 1.54 | 0.90 | 0.80 |
| 5.35 | 1.01 | 0.79 | 0.81 | 1.15 | 0.76 | 1.17 | 1.22 | 1.44 | 0.85 | 0.73 |
| 5.45 | 0.96 | 0.78 | 0.85 | 1.21 | 0.72 | 1.22 | 1.28 | 1.21 | 0.83 | 0.69 |
| 5.55 | 0.87 | 0.75 | 0.89 | 1.21 | 0.68 | 1.20 | 1.29 | 1.33 | 0.84 | 0.65 |
| 5.65 | 0.80 | 0.78 | 0.92 | 1.29 | 0.68 | 1.26 | 1.31 | 1.27 | 0.84 | 0.64 |
| 5.75 | 0.85 | 0.76 | 0.99 | 1.30 | 0.70 | 1.22 | 1.33 | 1.14 | 0.82 | 0.65 |
| 5.85 | 0.90 | 0.75 | 1.07 | 1.26 | 0.69 | 1.20 | 1.35 | 1.12 | 0.83 | 0.67 |
| 5.95 | 0.87 | 0.80 | 1.04 | 1.30 | 0.76 | 1.19 | 1.35 | 0.99 | 0.83 | 0.69 |

At 1140 K:

| r (Å) | Li–Li | Li–Cr | Li–As | Li–Br | Cr–Cr | Cr–As | Cr–Br | As–As | As–Br | Br–Br |
| --- | --- | --- | --- | --- | --- | --- | --- | --- | --- | --- |
| 1.95 | 0 | 0 | 0 | 0.01 | 0 | 0 | 0 | 0 | 0 | 0 |
| 2.05 | 0 | 0 | 0 | 0.14 | 0 | 0 | 0 | 0 | 0 | 0 |
| 2.15 | 0 | 0 | 0 | 0.82 | 0.04 | 0.15 | 0.03 | 0.58 | 0 | 0 |
| 2.25 | 0 | 0 | 0.01 | 2.08 | 0.14 | 1.14 | 0.56 | 5.11 | 0 | 0 |
| 2.35 | 0 | 0 | 0.05 | 3.30 | 0.18 | 4.47 | 2.80 | 14.62 | 0 | 0 |
| 2.45 | 0.03 | 0.01 | 0.14 | 3.89 | 0.34 | 8.55 | 5.46 | 20.09 | 0 | 0 |
| 2.55 | 0.08 | 0.02 | 0.22 | 3.60 | 0.64 | 10.01 | 5.83 | 14.96 | 0 | 0 |
| 2.65 | 0.18 | 0.03 | 0.34 | 3.12 | 0.76 | 8.82 | 4.36 | 8.40 | 0 | 0 |
| 2.75 | 0.29 | 0.08 | 0.29 | 2.52 | 1.10 | 5.91 | 2.72 | 4.57 | 0.01 | 0 |
| 2.85 | 0.38 | 0.18 | 0.29 | 1.89 | 1.10 | 4.01 | 1.68 | 2.88 | 0.05 | 0 |
| 2.95 | 0.41 | 0.33 | 0.22 | 1.50 | 1.25 | 2.41 | 1.07 | 1.76 | 0.05 | 0.03 |
| 3.05 | 0.65 | 0.36 | 0.24 | 1.20 | 1.15 | 1.77 | 0.71 | 2.00 | 0.16 | 0.12 |
| 3.15 | 0.73 | 0.58 | 0.30 | 0.97 | 1.22 | 1.33 | 0.48 | 2.46 | 0.28 | 0.30 |
| 3.25 | 0.92 | 0.75 | 0.33 | 0.82 | 1.26 | 1.02 | 0.42 | 3.02 | 0.51 | 0.63 |
| 3.35 | 0.99 | 0.81 | 0.31 | 0.80 | 1.30 | 0.89 | 0.36 | 4.10 | 0.63 | 1.13 |
| 3.45 | 1.10 | 1.02 | 0.28 | 0.67 | 1.36 | 0.84 | 0.30 | 4.71 | 0.96 | 1.53 |
| 3.55 | 1.17 | 1.13 | 0.29 | 0.66 | 1.33 | 0.87 | 0.29 | 4.96 | 1.03 | 1.94 |
| 3.65 | 1.37 | 1.09 | 0.30 | 0.62 | 1.42 | 0.95 | 0.31 | 5.78 | 1.19 | 2.12 |
| 3.75 | 1.43 | 1.29 | 0.38 | 0.62 | 1.36 | 1.06 | 0.31 | 5.89 | 1.25 | 2.14 |
| 3.85 | 1.47 | 1.23 | 0.36 | 0.63 | 1.32 | 1.08 | 0.30 | 5.71 | 1.14 | 2.10 |
| 3.95 | 1.42 | 1.24 | 0.32 | 0.66 | 1.26 | 1.25 | 0.33 | 5.48 | 1.18 | 1.96 |
| 4.05 | 1.41 | 1.31 | 0.36 | 0.65 | 1.26 | 1.41 | 0.37 | 4.42 | 1.05 | 1.78 |
| 4.15 | 1.44 | 1.30 | 0.40 | 0.67 | 1.25 | 1.39 | 0.37 | 3.72 | 1.03 | 1.59 |
| 4.25 | 1.48 | 1.23 | 0.52 | 0.70 | 1.17 | 1.51 | 0.45 | 2.93 | 0.95 | 1.48 |
| 4.35 | 1.45 | 1.15 | 0.49 | 0.70 | 1.26 | 1.55 | 0.47 | 2.52 | 0.81 | 1.35 |
| 4.45 | 1.33 | 1.21 | 0.49 | 0.73 | 1.32 | 1.48 | 0.52 | 2.19 | 0.81 | 1.22 |
| 4.55 | 1.40 | 1.18 | 0.52 | 0.77 | 1.29 | 1.57 | 0.56 | 2.06 | 0.78 | 1.14 |
| 4.65 | 1.28 | 1.14 | 0.59 | 0.81 | 1.22 | 1.47 | 0.67 | 2.27 | 0.77 | 1.11 |
| 4.75 | 1.26 | 1.13 | 0.56 | 0.83 | 1.28 | 1.47 | 0.75 | 2.38 | 0.78 | 1.10 |
| 4.85 | 1.24 | 1.02 | 0.60 | 0.89 | 1.14 | 1.38 | 0.80 | 2.40 | 0.78 | 1.09 |
| 4.95 | 1.13 | 1.02 | 0.68 | 0.91 | 1.17 | 1.26 | 0.88 | 2.62 | 0.85 | 1.07 |
| 5.05 | 1.09 | 0.95 | 0.66 | 1.05 | 1.10 | 1.36 | 0.93 | 2.38 | 0.84 | 1.01 |
| 5.15 | 1.05 | 0.90 | 0.78 | 1.04 | 1.00 | 1.29 | 1.01 | 2.30 | 0.84 | 0.96 |
| 5.25 | 1.00 | 0.86 | 0.72 | 1.10 | 0.89 | 1.30 | 1.09 | 2.06 | 0.82 | 0.84 |
| 5.35 | 0.97 | 0.81 | 0.79 | 1.16 | 0.84 | 1.35 | 1.13 | 1.73 | 0.76 | 0.78 |
| 5.45 | 0.86 | 0.82 | 0.86 | 1.18 | 0.77 | 1.26 | 1.21 | 1.40 | 0.77 | 0.74 |
| 5.55 | 0.86 | 0.79 | 0.85 | 1.23 | 0.69 | 1.34 | 1.23 | 1.81 | 0.77 | 0.69 |
| 5.65 | 0.90 | 0.71 | 0.88 | 1.24 | 0.76 | 1.36 | 1.29 | 1.44 | 0.78 | 0.68 |
| 5.75 | 0.84 | 0.79 | 0.90 | 1.27 | 0.75 | 1.32 | 1.33 | 1.32 | 0.83 | 0.68 |
| 5.85 | 0.87 | 0.78 | 0.92 | 1.25 | 0.70 | 1.35 | 1.32 | 1.34 | 0.82 | 0.68 |
| 5.95 | 0.85 | 0.82 | 0.93 | 1.30 | 0.73 | 1.27 | 1.27 | 1.23 | 0.80 | 0.70 |

At 1280 K:

| r (Å) | Li–Li | Li–Cr | Li–As | Li–Br | Cr–Cr | Cr–As | Cr–Br | As–As | As–Br | Br–Br |
| --- | --- | --- | --- | --- | --- | --- | --- | --- | --- | --- |
| 1.95 | 0 | 0 | 0 | 0.02 | 0 | 0 | 0 | 0 | 0 | 0 |
| 2.05 | 0 | 0 | 0 | 0.20 | 0.02 | 0 | 0 | 0 | 0 | 0 |
| 2.15 | 0 | 0 | 0 | 1.03 | 0.04 | 0.18 | 0.06 | 0.83 | 0 | 0 |
| 2.25 | 0.01 | 0 | 0.09 | 2.22 | 0.15 | 1.43 | 0.79 | 5.21 | 0 | 0 |
| 2.35 | 0.01 | 0 | 0.10 | 3.42 | 0.28 | 4.34 | 2.97 | 20.13 | 0 | 0 |
| 2.45 | 0.05 | 0.01 | 0.22 | 3.83 | 0.32 | 7.56 | 5.44 | 24.43 | 0.01 | 0 |
| 2.55 | 0.09 | 0.03 | 0.31 | 3.50 | 0.73 | 7.96 | 5.68 | 18.46 | 0 | 0 |
| 2.65 | 0.10 | 0.05 | 0.44 | 2.99 | 0.79 | 6.80 | 4.43 | 8.42 | 0.01 | 0 |
| 2.75 | 0.29 | 0.09 | 0.42 | 2.39 | 1.00 | 5.18 | 2.81 | 3.18 | 0.01 | 0 |
| 2.85 | 0.33 | 0.21 | 0.40 | 1.90 | 1.32 | 2.99 | 1.73 | 1.36 | 0.02 | 0.01 |
| 2.95 | 0.55 | 0.32 | 0.50 | 1.42 | 1.31 | 2.20 | 1.14 | 0.87 | 0.11 | 0.04 |
| 3.05 | 0.53 | 0.51 | 0.46 | 1.20 | 1.37 | 1.43 | 0.78 | 1.22 | 0.22 | 0.14 |
| 3.15 | 0.69 | 0.55 | 0.46 | 1.00 | 1.35 | 1.07 | 0.57 | 1.12 | 0.35 | 0.35 |
| 3.25 | 0.75 | 0.77 | 0.46 | 0.92 | 1.43 | 0.88 | 0.46 | 1.67 | 0.56 | 0.65 |
| 3.35 | 0.95 | 0.92 | 0.51 | 0.77 | 1.41 | 0.73 | 0.42 | 1.83 | 0.75 | 1.09 |
| 3.45 | 1.15 | 1.03 | 0.47 | 0.74 | 1.47 | 0.72 | 0.32 | 1.99 | 0.99 | 1.52 |
| 3.55 | 1.07 | 1.20 | 0.42 | 0.68 | 1.49 | 0.75 | 0.36 | 2.08 | 1.13 | 1.75 |
| 3.65 | 1.24 | 1.22 | 0.41 | 0.61 | 1.48 | 0.63 | 0.32 | 1.95 | 1.18 | 2.05 |
| 3.75 | 1.21 | 1.22 | 0.54 | 0.61 | 1.49 | 0.74 | 0.33 | 2.36 | 1.18 | 2.01 |
| 3.85 | 1.38 | 1.32 | 0.54 | 0.63 | 1.35 | 0.78 | 0.35 | 2.35 | 1.24 | 2.03 |
| 3.95 | 1.32 | 1.34 | 0.45 | 0.64 | 1.45 | 0.88 | 0.42 | 2.10 | 1.19 | 1.89 |
| 4.05 | 1.43 | 1.26 | 0.59 | 0.64 | 1.29 | 0.80 | 0.40 | 2.02 | 1.17 | 1.74 |
| 4.15 | 1.29 | 1.30 | 0.61 | 0.62 | 1.34 | 0.90 | 0.44 | 1.88 | 1.07 | 1.62 |
| 4.25 | 1.32 | 1.32 | 0.56 | 0.70 | 1.26 | 0.96 | 0.48 | 1.84 | 1.07 | 1.47 |
| 4.35 | 1.29 | 1.28 | 0.68 | 0.72 | 1.34 | 1.06 | 0.53 | 1.55 | 1.02 | 1.35 |
| 4.45 | 1.41 | 1.33 | 0.68 | 0.73 | 1.24 | 1.00 | 0.57 | 1.15 | 0.97 | 1.26 |
| 4.55 | 1.28 | 1.17 | 0.77 | 0.74 | 1.32 | 1.09 | 0.64 | 1.07 | 0.93 | 1.19 |
| 4.65 | 1.34 | 1.14 | 0.75 | 0.79 | 1.31 | 1.16 | 0.71 | 1.14 | 0.98 | 1.16 |
| 4.75 | 1.16 | 1.15 | 0.80 | 0.81 | 1.34 | 1.09 | 0.73 | 1.28 | 0.96 | 1.11 |
| 4.85 | 1.12 | 1.05 | 0.79 | 0.86 | 1.28 | 1.10 | 0.83 | 1.24 | 0.99 | 1.09 |
| 4.95 | 1.19 | 1.07 | 0.85 | 0.98 | 1.18 | 1.13 | 0.90 | 1.13 | 1.02 | 1.07 |
| 5.05 | 1.08 | 1.00 | 0.86 | 0.98 | 1.14 | 1.20 | 0.96 | 1.09 | 1.00 | 1.04 |
| 5.15 | 1.04 | 0.96 | 0.92 | 1.03 | 1.05 | 1.16 | 1.04 | 0.96 | 0.94 | 0.91 |
| 5.25 | 0.99 | 0.92 | 0.90 | 1.09 | 0.92 | 1.21 | 1.10 | 0.92 | 0.95 | 0.87 |
| 5.35 | 0.96 | 0.91 | 1.03 | 1.11 | 0.84 | 1.29 | 1.16 | 0.87 | 0.94 | 0.82 |
| 5.45 | 0.86 | 0.83 | 1.00 | 1.15 | 0.82 | 1.27 | 1.21 | 0.83 | 0.90 | 0.74 |
| 5.55 | 0.94 | 0.82 | 1.05 | 1.20 | 0.73 | 1.18 | 1.27 | 0.65 | 0.92 | 0.72 |
| 5.65 | 0.90 | 0.78 | 1.05 | 1.23 | 0.76 | 1.16 | 1.30 | 0.63 | 0.93 | 0.68 |
| 5.75 | 0.85 | 0.79 | 1.13 | 1.22 | 0.73 | 1.21 | 1.30 | 0.70 | 0.92 | 0.69 |
| 5.85 | 0.84 | 0.83 | 1.15 | 1.23 | 0.83 | 1.21 | 1.31 | 0.60 | 0.93 | 0.70 |
| 5.95 | 0.81 | 0.81 | 1.15 | 1.22 | 0.83 | 1.11 | 1.28 | 0.64 | 1.01 | 0.71 |

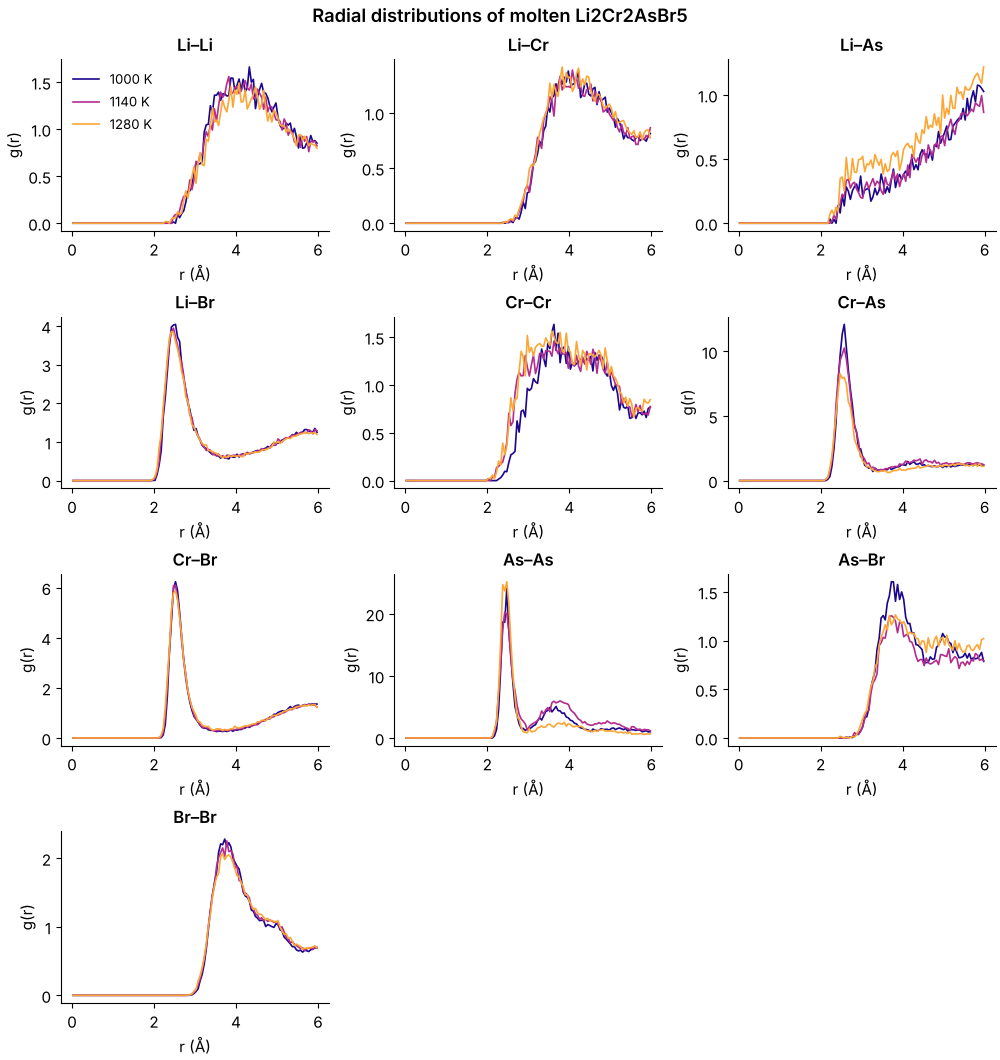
The radial distribution of each pair of elements in molten Li2Cr2AsBr5, at 1000, 1140 and 1280 K.

The number of neighbours is the integral of 4πr²ρ g(r) out to the minimum after the first peak, on the finer steps. A peak under 0.8 doesn't count, and a pair is left out unless g(r), smoothed, then falls to under 1 and under 0.6 of the peak within the range gathered.

| T (K) | Pair | Peak (Å) | Height | Minimum (Å) | Of the second round the first | Of the first round the second |
| --- | --- | --- | --- | --- | --- | --- |
| 1000 | Li–Li | 3.88 | 1.5 | 5.70 | 5.20 | 5.20 |
| 1140 | Li–Li | 3.83 | 1.6 | 5.80 | 5.07 | 5.07 |
| 1000 | Li–Cr | 3.98 | 1.4 | 5.85 | 4.69 | 4.69 |
| 1140 | Li–Cr | 4.08 | 1.4 | 5.65 | 4.08 | 4.08 |
| 1000 | Li–Br | 2.53 | 4.0 | 3.85 | 4.60 | 1.84 |
| 1140 | Li–Br | 2.48 | 3.9 | 3.75 | 4.25 | 1.70 |
| 1280 | Li–Br | 2.43 | 3.8 | 3.75 | 4.11 | 1.64 |
| 1000 | Cr–Cr | 3.62 | 1.6 | 5.60 | 4.66 | 4.66 |
| 1280 | Cr–Cr | 3.58 | 1.6 | 5.65 | 4.88 | 4.88 |
| 1000 | Cr–As | 2.58 | 12.1 | 3.50 | 1.53 | 3.06 |
| 1140 | Cr–As | 2.58 | 10.3 | 3.45 | 1.43 | 2.85 |
| 1280 | Cr–As | 2.48 | 8.3 | 3.70 | 1.23 | 2.47 |
| 1000 | Cr–Br | 2.53 | 6.2 | 3.70 | 3.92 | 1.57 |
| 1140 | Cr–Br | 2.53 | 6.1 | 3.55 | 3.70 | 1.48 |
| 1280 | Cr–Br | 2.53 | 5.9 | 3.75 | 3.85 | 1.54 |
| 1000 | As–Br | 3.73 | 1.6 | 4.65 | 5.27 | 1.05 |
| 1000 | Br–Br | 3.73 | 2.3 | 5.65 | 11.93 | 11.93 |
| 1140 | Br–Br | 3.78 | 2.3 | 5.70 | 11.89 | 11.89 |
| 1280 | Br–Br | 3.68 | 2.1 | 5.70 | 11.38 | 11.38 |

The same integral, out to about a covalent bond's length, shows bonds between elements that were given negative nominal charges, which those charges don't allow for. The crystal's are counted for as many atoms. All runs began from one melt, so any beyond the crystal's may have formed while that was made.

| T (K) | Pair | Within (Å) | Bonds in the box |
| --- | --- | --- | --- |
| crystal at rest | As–As | 2.70 | 0.0 |
| 1000 | As–As | 2.70 | 18.4 |
| 1140 | As–As | 2.70 | 18.2 |
| 1280 | As–As | 2.70 | 21.2 |

### Diffusion

The mean squared displacement of Li, in Å²:

| Time (ps) | 1000 K | 1140 K | 1280 K |
| --- | --- | --- | --- |
| 0.1 | 1.24 | 1.45 | 1.65 |
| 0.2 | 2.21 | 2.62 | 3.07 |
| 0.3 | 3.03 | 3.61 | 4.32 |
| 0.4 | 3.79 | 4.53 | 5.54 |
| 0.7 | 5.84 | 7.18 | 8.99 |
| 1.2 | 9.03 | 11.40 | 14.38 |
| 1.9 | 13.26 | 17.30 | 21.59 |
| 3.1 | 20.32 | 27.11 | 33.84 |
| 5.0 | 31.58 | 43.41 | 53.09 |
| 7.5 | 45.35 | 65.54 | 80.67 |
| 10.0 | 58.24 | 89.90 | 107.77 |
| 12.5 | 72.28 | 110.68 | 136.50 |
| 15.0 | 85.25 | 130.99 | 161.83 |
| 17.5 | 98.29 | 147.23 | 188.56 |
| 20.0 | 106.89 | 163.57 | 213.20 |

The mean squared displacement of Cr, in Å²:

| Time (ps) | 1000 K | 1140 K | 1280 K |
| --- | --- | --- | --- |
| 0.1 | 0.23 | 0.27 | 0.32 |
| 0.2 | 0.48 | 0.59 | 0.73 |
| 0.3 | 0.64 | 0.85 | 1.08 |
| 0.4 | 0.79 | 1.10 | 1.43 |
| 0.7 | 1.21 | 1.83 | 2.46 |
| 1.2 | 1.75 | 2.88 | 4.02 |
| 1.9 | 2.42 | 4.28 | 6.00 |
| 3.1 | 3.57 | 6.56 | 9.23 |
| 5.0 | 5.51 | 10.21 | 14.00 |
| 7.5 | 8.12 | 15.23 | 19.62 |
| 10.0 | 10.76 | 20.21 | 24.92 |
| 12.5 | 13.18 | 24.81 | 30.33 |
| 15.0 | 16.00 | 28.97 | 36.26 |
| 17.5 | 18.60 | 33.63 | 41.45 |
| 20.0 | 21.67 | 38.01 | 48.11 |

The mean squared displacement of As, in Å²:

| Time (ps) | 1000 K | 1140 K | 1280 K |
| --- | --- | --- | --- |
| 0.1 | 0.18 | 0.22 | 0.25 |
| 0.2 | 0.37 | 0.47 | 0.66 |
| 0.3 | 0.52 | 0.69 | 1.14 |
| 0.4 | 0.66 | 0.90 | 1.64 |
| 0.7 | 0.99 | 1.48 | 3.09 |
| 1.2 | 1.37 | 2.35 | 4.94 |
| 1.9 | 1.78 | 3.35 | 6.65 |
| 3.1 | 2.36 | 4.87 | 9.44 |
| 5.0 | 3.34 | 7.21 | 13.25 |
| 7.5 | 4.49 | 9.98 | 17.93 |
| 10.0 | 5.71 | 12.49 | 23.19 |
| 12.5 | 6.78 | 15.30 | 29.12 |
| 15.0 | 8.13 | 16.56 | 35.06 |
| 17.5 | 8.98 | 18.37 | 40.68 |
| 20.0 | 10.85 | 18.96 | 45.91 |

The mean squared displacement of Br, in Å²:

| Time (ps) | 1000 K | 1140 K | 1280 K |
| --- | --- | --- | --- |
| 0.1 | 0.23 | 0.27 | 0.31 |
| 0.2 | 0.59 | 0.71 | 0.83 |
| 0.3 | 0.87 | 1.09 | 1.31 |
| 0.4 | 1.12 | 1.45 | 1.78 |
| 0.7 | 1.74 | 2.42 | 3.10 |
| 1.2 | 2.57 | 3.85 | 5.10 |
| 1.9 | 3.55 | 5.70 | 7.63 |
| 3.1 | 5.14 | 8.72 | 11.77 |
| 5.0 | 7.88 | 13.29 | 18.14 |
| 7.5 | 11.37 | 19.60 | 25.97 |
| 10.0 | 14.65 | 26.04 | 33.62 |
| 12.5 | 17.86 | 32.49 | 41.09 |
| 15.0 | 21.02 | 38.90 | 48.78 |
| 17.5 | 24.18 | 45.17 | 56.33 |
| 20.0 | 27.29 | 51.42 | 64.23 |

D is a sixth of the slope between a tenth and four tenths of the run, with an error from resampling the atoms. The table has it in 10⁻⁵ cm²/s, which is a tenth of an Å²/ps.

| Element | 1000 K | 1140 K | 1280 K |
| --- | --- | --- | --- |
| Li | 8.54 ± 0.87 | 13.45 ± 1.34 | 17.86 ± 1.75 |
| Cr | 1.78 ± 0.21 | 3.07 ± 0.28 | 3.75 ± 0.40 |
| As | 0.81 ± 0.10 | 1.34 ± 0.11 | 3.70 ± 0.49 |
| Br | 2.15 ± 0.13 | 4.25 ± 0.28 | 5.10 ± 0.30 |

### Viscosity

The viscosity is V/kT times the integral of a shear stress's correlation with itself. Five independent shear stresses were followed, each in two halves of the run, and the error is the standard error of those ten. The table has the integral in mPa s against its upper limit.

| Limit (ps) | 1000 K | 1140 K | 1280 K |
| --- | --- | --- | --- |
| 0.2 | 1.04 ± 0.06 | 0.78 ± 0.04 | 0.70 ± 0.03 |
| 0.4 | 1.39 ± 0.10 | 0.93 ± 0.06 | 0.81 ± 0.06 |
| 0.6 | 1.58 ± 0.13 | 0.99 ± 0.10 | 0.90 ± 0.07 |
| 0.8 | 1.78 ± 0.15 | 1.04 ± 0.12 | 0.93 ± 0.08 |
| 1.0 | 1.95 ± 0.16 | 1.08 ± 0.14 | 0.92 ± 0.06 |
| 1.2 | 2.11 ± 0.22 | 1.12 ± 0.15 | 0.91 ± 0.08 |
| 1.4 | 2.17 ± 0.29 | 1.18 ± 0.17 | 0.92 ± 0.10 |
| 1.6 | 2.23 ± 0.34 | 1.26 ± 0.19 | 0.92 ± 0.10 |
| 1.8 | 2.26 ± 0.37 | 1.24 ± 0.21 | 0.91 ± 0.12 |
| 2.0 | 2.35 ± 0.39 | 1.29 ± 0.23 | 0.90 ± 0.13 |
| 2.2 | 2.46 ± 0.41 | 1.28 ± 0.23 | 0.93 ± 0.15 |
| 2.4 | 2.61 ± 0.45 | 1.25 ± 0.21 | 0.95 ± 0.15 |
| 2.6 | 2.75 ± 0.47 | 1.18 ± 0.22 | 0.98 ± 0.15 |
| 2.8 | 2.85 ± 0.49 | 1.18 ± 0.23 | 1.02 ± 0.15 |
| 3.0 | 2.94 ± 0.50 | 1.17 ± 0.24 | 1.08 ± 0.15 |
| 3.2 | 3.00 ± 0.52 | 1.15 ± 0.22 | 1.10 ± 0.14 |
| 3.4 | 3.05 ± 0.52 | 1.09 ± 0.24 | 1.17 ± 0.16 |
| 3.6 | 3.03 ± 0.54 | 1.00 ± 0.26 | 1.16 ± 0.16 |
| 3.8 | 2.99 ± 0.56 | 1.01 ± 0.27 | 1.13 ± 0.16 |
| 4.0 | 3.00 ± 0.58 | 0.95 ± 0.28 | 1.13 ± 0.19 |

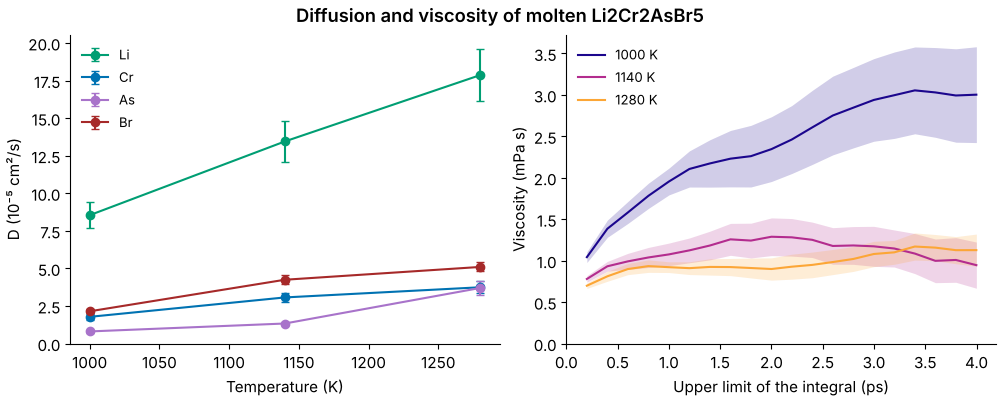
Each element's diffusion coefficient in molten Li2Cr2AsBr5 against temperature (left), and the Green–Kubo integral of its shear stress with its standard error (right). Its noise grows with the limit, so a viscosity is read from the first stretch that rises by under 15%, if there is one, and leaves out any later drift.

Noise grows with the limit, so the value taken is the mean over the first stretch, from 0.6, 1, 1.4 or 2 ps to twice that, in which the integral rises by under 15%. Half that stretch's change is added to its error in quadrature. Failing such a stretch the last is used, and gives only a lower limit if the rise is larger than the error. At 1000 K it is over 2.82 ± 0.59 mPa s, from 2 to 4 ps. At 1140 K it is 1.06 ± 0.14 mPa s, from 0.6 to 1.2 ps. At 1280 K it is 0.92 ± 0.07 mPa s, from 0.6 to 1.2 ps.

In the runs of the melt the potential warned, for 100% of the configurations, that its answers are less reliable.

## Field gradients and hyperfine fields at the nuclei of Li2Cr2AsBr5, polymorph S634

A nucleus with a spin above 1/2 isn't spherical, so its energy depends on its direction in the gradient of the electric field at its site. That gradient is a traceless tensor, zero at a cubic site, and comes mostly from the atom's own p and d electrons close to the nucleus. It is therefore a sensitive mark of how a site is bonded. Its principal values are ordered so that |Vxx| ≤ |Vyy| ≤ |Vzz|, and it is described by Vzz and the asymmetry η = |Vxx − Vyy|/|Vzz|. The sign of Vzz means little where η is near 1.

VASP finds the tensor from the all-electron density that the PAW method rebuilds inside each atom. The structures are held as they were relaxed in r²SCAN+rVV10, and the dispersion term, which hardly touches the density, is left out here. Each run is made in r²SCAN+U and again in LAK, a meta-GGA of another design, and the difference is the error bar. Each functional has its own zero of total energy, so the two energies can't be compared. The bar shows how far a value hangs on the functional, and leaves out the error of the structure, vibrations and spin–orbit coupling. Like atoms' values are averaged. A gradient under 0.005×10²¹ V/m² is within the numerical noise, and gets no η or coupling.

The coupling C_Q = eQVzz/h sets the levels of H = h C_Q [3Iz² − I(I + 1) + η(Ix² − Iy²)]/(4I(2I − 1)), whose transitions in no magnetic field are the lines of quadrupole resonance. Nuclear constants, which are inputs: ⁷Li, spin 3/2, Q = -40 mb; ⁵³Cr, spin 3/2, Q = -150 mb; ⁷⁵As, spin 3/2, Q = 311 mb; ⁷⁹Br, spin 3/2, Q = 308.7 mb.

In a magnet, the spin density at and around a nucleus gives it a field. The contact part has a share from the valence electrons and one from the core, which their exchange polarises. VASP estimates the core's share afterwards, and in PBE whatever the valence's functional. The field at an ion with a large moment also hangs strongly on how exchange is treated, so it is far less sure than the change between two meta-GGAs says. The core here is only what the PAW file freezes, so a semicore s shell that the file treats as valence counts in the valence share. The two shares have opposite signs at an ion with a large moment. The dipolar part, from the spin density round the nucleus, is a traceless tensor, of which the principal value of largest size is given. The orbital part is left out.

Polymorph S634 has the space group P1 and 20 atoms in its cell. Taken as metals: CrAs2.

Spins in S634 are parallel (ferromagnetic), the lowest order found in this cell; in CrBr2 are parallel (ferromagnetic), as relaxed, which need not be the lowest order; in CrAs2 are parallel (ferromagnetic), as relaxed, which need not be the lowest order. U − J is 2.1 eV on Cr (set by HSE06's moment), in r²SCAN and LAK alike. The orbitals' filling isn't controlled, so a shell that can be filled in several ways need not be in the lowest, or in the same one in every run. There is no Hubbard U in CrAs2, since metals and phases without spin get none, so a comparison between a phase with it and one without mixes two methods, which ± leaves out.

For reference, CrBr2, LiBr and CrAs2 are relaxed in the same way and put through the same calculation, but for the U. They made up the lowest mixture of competing phases at 0 K in the learned potential of the structure search. DFT may favour another mixture, so a sample that split could hold other phases, with other spectra.

### Li2Cr2AsBr5, polymorph S634

Within 0.02 Å its space group is P1, and its cell of 20 atoms has these vectors in Å, which fix x, y and z: a₁ = (6.3409, -0.0091, 0.0149); a₂ = (0.0511, 7.9922, -0.0207); a₃ = (3.1086, 2.3489, 9.2405). Each atom's number in VASP's tables for this cell (a supercell has its own), its site and its fractional coordinates are:

```
  1 Li1   0.24268 0.48844 0.55484
  2 Li2   0.63961 0.66806 0.78376
  3 Li3   0.01610 0.00893 0.44855
  4 Li4   0.73839 0.50455 0.34951
  5 Cr1   0.34624 0.82694 0.12132
  6 Cr2   0.84461 0.08105 0.11314
  7 Cr3   0.13661 0.91349 0.81086
  8 Cr4   0.63287 0.16125 0.80485
  9 As1   0.24150 0.08173 0.96181
 10 As2   0.74010 0.90775 0.96319
 11 Br1   0.23573 0.64823 0.96692
 12 Br2   0.73939 0.34097 0.95380
 13 Br3   0.93021 0.26133 0.27420
 14 Br4   0.39421 0.53343 0.28836
 15 Br5   0.58252 0.45651 0.62950
 16 Br6   0.05386 0.73188 0.64043
 17 Br7   0.92983 0.80888 0.28255
 18 Br8   0.43350 0.00767 0.27711
 19 Br9   0.55028 0.97707 0.64430
 20 Br10  0.05260 0.18338 0.63857
```

| Site | Atoms in the cell | Neighbours (within 1.2 times either atom's nearest, as they are or scaled by covalent radii, with no atom but hydrogen between; a cation among anions lists only those) |
| --- | --- | --- |
| Li1 | 1 | 4 Br at 2.46–2.56 Å |
| Li2 | 1 | 5 Br at 2.56–2.95 Å |
| Li3 | 1 | 6 Br at 2.52–2.97 Å |
| Li4 | 1 | 4 Br at 2.43–2.60 Å |
| Cr1 | 1 | 2 As at 2.50–2.50 Å; 4 Br at 2.54–2.62 Å |
| Cr2 | 1 | 2 As at 2.49–2.50 Å; 4 Br at 2.53–2.60 Å |
| Cr3 | 1 | 2 As at 2.48–2.50 Å; 4 Br at 2.53–2.65 Å |
| Cr4 | 1 | 2 As at 2.48–2.50 Å; 4 Br at 2.53–2.68 Å |
| As1 | 1 | 4 Cr at 2.48–2.50 Å |
| As2 | 1 | 4 Cr at 2.49 Å |
| Br1 | 1 | 2 Cr at 2.53–2.58 Å; 1 Li at 2.63 Å |
| Br2 | 1 | 2 Cr at 2.53 Å; 1 Li at 2.95 Å |
| Br3 | 1 | 2 Li at 2.43–2.52 Å; 1 Cr at 2.57 Å |
| Br4 | 1 | 2 Li at 2.44–2.48 Å; 1 Cr at 2.62 Å |
| Br5 | 1 | 3 Li at 2.49–2.64 Å; 1 Cr at 2.68 Å |
| Br6 | 1 | 3 Li at 2.46–2.64 Å; 1 Cr at 2.65 Å |
| Br7 | 1 | 2 Li at 2.57–2.73 Å; 2 Cr at 2.60–2.62 Å |
| Br8 | 1 | 2 Cr at 2.54–2.60 Å; 1 Li at 2.67 Å |
| Br9 | 1 | 2 Cr at 2.58–2.61 Å; 2 Li at 2.69–2.97 Å |
| Br10 | 1 | 2 Li at 2.56–2.67 Å; 2 Cr at 2.60–2.64 Å |

The main run is in r²SCAN+U, on a 4×3×3 mesh of k-points. Its settings, its last cycles and its gradients are:

```
ENCUT = 600
LASPH = True
EDIFF = 4e-06
ISMEAR = 0
SIGMA = 0.03
ISPIN = 2
LDAU = True
LDAUL = -1 2 -1 -1
LDAUU = 0.0 2.1 0.0 0.0
METAGGA = R2SCAN
LEFG = True
LHYPERFINE = True
NGYROMAG = 1 1 1 1

       N       E                     dE             d eps       ncg     rms          rms(c)
DAV:  19    -0.264023085711E+03   -0.18211E-04   -0.73973E-06  7344   0.444E-02    0.862E-03
DAV:  20    -0.264023090470E+03   -0.47590E-05   -0.54625E-06  6568   0.434E-02    0.416E-03
DAV:  21    -0.264023090640E+03   -0.17054E-06   -0.42880E-06  6616   0.369E-02
   1 F= -.26402309E+03 E0= -.26402309E+03  d E =-.167033E-30  mag=    12.0000

Electric field gradients (V/A^2)
---------------------------------------------------------------------
 ion       V_xx      V_yy      V_zz      V_xy      V_xz      V_yz
---------------------------------------------------------------------
   1       0.350     0.041    -0.391     0.201    -0.164    -0.184
   2      -0.330     0.187     0.143    -0.060     0.658    -0.212
   3       0.505    -0.391    -0.114     0.392    -0.559     0.517
   4      -0.162    -0.282     0.444     0.364    -0.246    -0.281
   5      10.445    -6.362    -4.083    21.070    -9.864    41.262
   6       4.097    -2.669    -1.428   -27.956    -4.320   -47.487
   7       8.776    -4.609    -4.167   -23.500    -9.716   -43.285
   8       8.197    -1.765    -6.432    15.524    -6.973    33.710
   9     -17.003    26.106    -9.103     2.416    48.657     4.392
  10     -10.539    18.732    -8.192   -10.717    47.561   -15.828
  11     -40.227    61.729   -21.502   -14.119   120.262     3.207
  12     -75.099   112.760   -37.661    -5.713   189.709   -17.930
  13     -87.427    82.783     4.644    15.374    83.050    91.038
  14     -31.201   -16.676    47.877   -53.589    35.168   -99.173
  15     -52.365    16.027    36.339   -27.962    53.326   -48.730
  16     -40.605    44.046    -3.441    16.965    22.205    69.191
  17       5.478   -10.190     4.712   -58.827   -32.663   -90.326
  18      46.684   -62.695    16.011   119.798   -77.541   139.388
  19      22.491   -19.998    -2.493    72.234   -58.533    95.431
  20       0.791   -13.300    12.509   -56.594   -29.576   -88.405
```

For an error bar it is repeated in LAK+U, on a 4×3×3 mesh of k-points. Its settings, its last cycles and its gradients are:

```
ENCUT = 600
LASPH = True
EDIFF = 4e-06
ISMEAR = 0
SIGMA = 0.03
ISPIN = 2
LDAU = True
LDAUL = -1 2 -1 -1
LDAUU = 0.0 2.1 0.0 0.0
METAGGA = LAK
LEFG = True
LHYPERFINE = True
NGYROMAG = 1 1 1 1

       N       E                     dE             d eps       ncg     rms          rms(c)
DAV:  23     0.156900356830E+03   -0.56891E-05   -0.17470E-06  6360   0.307E-02    0.314E-03
DAV:  24     0.156900369749E+03    0.12920E-04   -0.34414E-06  6648   0.297E-02    0.129E-03
DAV:  25     0.156900366763E+03   -0.29859E-05   -0.17230E-06  6072   0.240E-02
   1 F= 0.15690037E+03 E0= 0.15690037E+03  d E =-.562546E-19  mag=    12.0000

Electric field gradients (V/A^2)
---------------------------------------------------------------------
 ion       V_xx      V_yy      V_zz      V_xy      V_xz      V_yz
---------------------------------------------------------------------
   1       0.395     0.023    -0.418     0.246    -0.234    -0.194
   2      -0.390     0.314     0.076    -0.069     0.739    -0.195
   3       0.539    -0.446    -0.093     0.437    -0.628     0.655
   4      -0.139    -0.260     0.398     0.405    -0.234    -0.243
   5      10.347    -6.263    -4.084    22.481    -9.204    42.778
   6       3.868    -2.901    -0.967   -29.464    -3.488   -49.316
   7       8.632    -4.890    -3.742   -24.939    -9.092   -44.864
   8       8.047    -1.907    -6.140    17.038    -6.632    35.355
   9     -20.627    30.985   -10.358     3.241    60.492     5.496
  10     -12.201    21.323    -9.123   -12.388    58.607   -19.792
  11     -37.516    56.718   -19.202   -14.295   112.582     5.218
  12     -70.093   104.246   -34.153    -5.155   176.830   -15.411
  13     -82.645    78.149     4.496    13.164    76.996    85.506
  14     -28.379   -17.572    45.950   -51.660    30.350   -91.022
  15     -47.920    15.197    32.723   -27.311    47.291   -43.805
  16     -37.923    42.058    -4.136    14.697    19.681    63.695
  17       3.961    -7.788     3.827   -56.335   -30.930   -84.664
  18      41.732   -55.998    14.266   113.649   -71.540   130.358
  19      19.058   -15.031    -4.027    69.403   -53.715    89.873
  20       0.501   -11.348    10.847   -54.094   -28.284   -82.626
```

In r²SCAN, every nucleus was given a gyromagnetic ratio of 1 MHz/T, so a coupling in MHz, times half of the cell's moment of 12.000 μB, is a field in tesla.

```
Fermi contact (isotropic) hyperfine coupling parameter (MHz)
 -------------------------------------------------------------
  ion      A_pw      A_1PS     A_1AE     A_1c      A_tot
 -------------------------------------------------------------
   1       0.002     0.002     0.016     0.000     0.016
   2       0.002     0.002     0.017     0.000     0.017
   3       0.002     0.002     0.025     0.000     0.025
   4       0.001     0.001     0.015     0.000     0.015
   5       6.323     6.321     8.369    -9.829     8.371
   6       6.272     6.271     8.192    -9.757     8.193
   7       6.344     6.343     8.128    -9.861     8.129
   8       6.368     6.367     8.539    -9.893     8.540
   9       0.217     0.206    -4.540     0.090    -4.529
  10       0.194     0.184    -4.294     0.078    -4.284
  11       0.030     0.031    -0.297     0.024    -0.298
  12       0.027     0.029    -0.425     0.021    -0.426
  13       0.002     0.003     0.467     0.004     0.467
  14       0.002     0.003     0.693     0.005     0.693
  15       0.002     0.003     0.683     0.005     0.682
  16       0.002     0.002     0.700     0.004     0.700
  17       0.021     0.022    -0.214     0.017    -0.215
  18       0.021     0.023    -0.002     0.018    -0.004
  19       0.021     0.023     0.024     0.018     0.023
  20       0.019     0.020    -0.147     0.016    -0.148

Dipolar hyperfine coupling parameters (MHz)
 ---------------------------------------------------------------------
  ion      A_xx      A_yy      A_zz      A_xy      A_xz      A_yz
 ---------------------------------------------------------------------
   1      -0.012     0.002     0.010    -0.000     0.000    -0.014
   2      -0.000     0.025    -0.025    -0.006    -0.005     0.008
   3      -0.013    -0.027     0.039    -0.005     0.009     0.020
   4      -0.010     0.004     0.007    -0.000     0.000    -0.013
   5      -0.183     0.136     0.047    -0.104     0.159    -0.275
   6      -0.164     0.092     0.071     0.106     0.154     0.239
   7      -0.238     0.134     0.104     0.087     0.205     0.270
   8      -0.206     0.097     0.109    -0.070     0.171    -0.249
   9       0.522    -0.560     0.038    -0.134    -0.756    -0.142
  10       0.350    -0.312    -0.038     0.217    -0.670     0.283
  11       0.313    -0.722     0.409     0.050    -0.670     0.108
  12       0.269    -0.677     0.408    -0.098    -0.771    -0.014
  13       0.151    -0.058    -0.093    -0.088    -0.134    -0.245
  14       0.141    -0.108    -0.033     0.001     0.003     0.197
  15       0.111    -0.059    -0.052    -0.013     0.003     0.135
  16       0.079    -0.005    -0.074    -0.019    -0.034    -0.118
  17      -0.044     0.298    -0.254     0.320     0.029     0.429
  18       0.047     0.187    -0.234    -0.479    -0.002    -0.600
  19       0.036     0.212    -0.247    -0.300     0.036    -0.549
  20       0.003     0.289    -0.292     0.274    -0.022     0.401
```

In LAK, every nucleus was given a gyromagnetic ratio of 1 MHz/T, so a coupling in MHz, times half of the cell's moment of 12.000 μB, is a field in tesla.

```
Fermi contact (isotropic) hyperfine coupling parameter (MHz)
 -------------------------------------------------------------
  ion      A_pw      A_1PS     A_1AE     A_1c      A_tot
 -------------------------------------------------------------
   1       0.004     0.004     0.047     0.000     0.047
   2       0.002     0.002     0.018     0.000     0.018
   3       0.002     0.002     0.027     0.000     0.028
   4       0.002     0.002     0.026     0.000     0.026
   5       6.365     6.366     9.129    -9.868     9.128
   6       6.308     6.309     8.960    -9.785     8.959
   7       6.392     6.393     8.947    -9.906     8.946
   8       6.408     6.409     9.341    -9.926     9.340
   9       0.244     0.226    -5.865     0.094    -5.847
  10       0.216     0.201    -5.487     0.081    -5.472
  11       0.029     0.027    -0.679     0.018    -0.677
  12       0.026     0.024    -0.737     0.015    -0.735
  13       0.000     0.000     0.492     0.002     0.492
  14       0.000     0.001     0.744     0.003     0.743
  15       0.000     0.001     0.731     0.003     0.731
  16      -0.000    -0.000     0.741     0.003     0.741
  17       0.021     0.019    -0.462     0.012    -0.460
  18       0.020     0.019    -0.232     0.013    -0.230
  19       0.021     0.019    -0.236     0.013    -0.234
  20       0.019     0.017    -0.378     0.011    -0.376

Dipolar hyperfine coupling parameters (MHz)
 ---------------------------------------------------------------------
  ion      A_xx      A_yy      A_zz      A_xy      A_xz      A_yz
 ---------------------------------------------------------------------
   1      -0.011     0.001     0.010    -0.000    -0.000    -0.014
   2      -0.000     0.025    -0.025    -0.006    -0.005     0.008
   3      -0.012    -0.027     0.039    -0.005     0.009     0.020
   4      -0.010     0.004     0.006    -0.000     0.000    -0.012
   5      -0.166     0.121     0.045    -0.095     0.134    -0.257
   6      -0.146     0.080     0.066     0.097     0.131     0.224
   7      -0.218     0.119     0.099     0.079     0.179     0.256
   8      -0.190     0.086     0.104    -0.065     0.149    -0.238
   9       0.579    -0.608     0.029    -0.148    -0.937    -0.163
  10       0.393    -0.346    -0.046     0.234    -0.838     0.319
  11       0.256    -0.650     0.394     0.048    -0.552     0.089
  12       0.214    -0.606     0.392    -0.084    -0.646    -0.008
  13       0.136    -0.042    -0.094    -0.036    -0.083    -0.187
  14       0.097    -0.057    -0.040    -0.028     0.030     0.126
  15       0.066    -0.017    -0.049    -0.040     0.027     0.068
  16       0.062     0.003    -0.066     0.029     0.014    -0.061
  17      -0.017     0.255    -0.238     0.250     0.004     0.364
  18       0.059     0.173    -0.232    -0.392    -0.022    -0.515
  19       0.053     0.192    -0.245    -0.233     0.011    -0.469
  20       0.025     0.249    -0.275     0.210    -0.040     0.338
```

At Br2, atom 12 of the table, the tensor's principal values are 103.42, 143.76 and -247.18 V/Å². As 1 V/Å² is 10²⁰ V/m², Vzz = -24.718×10²¹ V/m², and η = |10.342 − (14.376)|/24.718 = 0.16. Its coupling is C_Q = eQVzz/h = 0.02418 × (308.7) × (-24.718) = -184.503 MHz.

| Site | Atoms | Vzz (10²¹ V/m²) | η |
| --- | --- | --- | --- |
| Li1 | 1 | +0.051 ± 0.010 | 0.85 ± 0.14 |
| Li2 | 1 | -0.080 ± 0.014 | 0.73 ± 0.20 |
| Li3 | 1 | -0.106 ± 0.019 | 0.58 ± 0.10 |
| Li4 | 1 | +0.070 ± 0.004 | 0.71 ± 0.16 |
| Cr1 | 1 | -5.407 ± 0.168 | 0.43 ± 0.04 |
| Cr2 | 1 | -5.833 ± 0.195 | 0.78 ± 0.03 |
| Cr3 | 1 | -5.630 ± 0.178 | 0.50 ± 0.03 |
| Cr4 | 1 | -4.278 ± 0.192 | 0.49 ± 0.04 |
| As1 | 1 | -6.189 ± 1.433 | 0.22 ± 0.03 |
| As2 | 1 | -5.710 ± 1.247 | 0.74 ± 0.02 |
| Br1 | 1 | -15.223 ± 0.992 | 0.20 ± <0.01 |
| Br2 | 1 | -24.718 ± 1.719 | 0.16 ± <0.01 |
| Br3 | 1 | +15.782 ± 1.011 | 0.80 ± <0.01 |
| Br4 | 1 | +14.103 ± 1.121 | 0.40 ± 0.05 |
| Br5 | 1 | +9.913 ± 0.930 | 0.57 ± <0.01 |
| Br6 | 1 | +9.860 ± 0.764 | 0.18 ± <0.01 |
| Br7 | 1 | -12.616 ± 0.738 | 0.46 ± 0.01 |
| Br8 | 1 | -23.912 ± 1.569 | 0.08 ± 0.02 |
| Br9 | 1 | -15.551 ± 0.959 | 0.11 ± 0.04 |
| Br10 | 1 | -12.157 ± 0.706 | 0.51 ± 0.01 |

| Site | Nucleus | C_Q (MHz) | Lines with no applied or hyperfine field (MHz) |
| --- | --- | --- | --- |
| Li1 | ⁷Li | -0.049 ± 0.009 | 0.027 |
| Li2 | ⁷Li | +0.077 ± 0.013 | 0.042 |
| Li3 | ⁷Li | +0.103 ± 0.018 | 0.054 |
| Li4 | ⁷Li | -0.067 ± 0.004 | 0.036 |
| Cr1 | ⁵³Cr | +19.61 ± 0.61 | 10.10 |
| Cr2 | ⁵³Cr | +21.16 ± 0.71 | 11.60 |
| Cr3 | ⁵³Cr | +20.42 ± 0.65 | 10.63 |
| Cr4 | ⁵³Cr | +15.51 ± 0.69 | 8.06 |
| As1 | ⁷⁵As | -46.5 ± 10.8 | 23.5 |
| As2 | ⁷⁵As | -42.9 ± 9.4 | 23.3 |
| Br1 | ⁷⁹Br | -113.6 ± 7.4 | 57.2 |
| Br2 | ⁷⁹Br | -184.5 ± 12.8 | 92.7 |
| Br3 | ⁷⁹Br | +117.8 ± 7.5 | 64.9 |
| Br4 | ⁷⁹Br | +105.3 ± 8.4 | 54.0 |
| Br5 | ⁷⁹Br | +74.0 ± 6.9 | 38.9 |
| Br6 | ⁷⁹Br | +73.6 ± 5.7 | 37.0 |
| Br7 | ⁷⁹Br | -94.2 ± 5.5 | 48.7 |
| Br8 | ⁷⁹Br | -178.5 ± 11.7 | 89.3 |
| Br9 | ⁷⁹Br | -116.1 ± 7.2 | 58.1 |
| Br10 | ⁷⁹Br | -90.7 ± 5.3 | 47.3 |

A contact field is the valence coupling A_tot and the core's A_1c together. The table's values are r²SCAN's, but for its last column. At Cr4 the field is (8.540 + (-9.893)) × 6.000 = -8.12 T. A negative field opposes the cell's net magnetic moment. Moments are those inside a sphere round each atom.

| Site | Moment (μB) | Valence part (T) | Core part (T) | Contact field (T) | Largest dipolar part (T) | Contact field in LAK (T) |
| --- | --- | --- | --- | --- | --- | --- |
| Li1 | +0.003 | +0.10 | +0.00 | +0.10 ± 0.19 | +0.12 | +0.28 |
| Li2 | -0.001 | +0.10 | +0.00 | +0.10 ± 0.01 | +0.17 | +0.11 |
| Li3 | +0.001 | +0.15 | +0.00 | +0.15 ± 0.02 | +0.27 | +0.17 |
| Li4 | +0.003 | +0.09 | +0.00 | +0.09 ± 0.07 | +0.11 | +0.16 |
| Cr1 | +3.092 | +50.23 | -58.97 | -8.75 ± 4.31 | +2.55 | -4.44 |
| Cr2 | +3.061 | +49.16 | -58.54 | -9.38 ± 4.43 | +2.29 | -4.96 |
| Cr3 | +3.106 | +48.77 | -59.17 | -10.39 ± 4.63 | +2.71 | -5.76 |
| Cr4 | +3.120 | +51.24 | -59.36 | -8.12 ± 4.60 | +2.41 | -3.52 |
| As1 | -0.360 | -27.17 | +0.54 | -26.63 ± 7.88 | +6.44 | -34.52 |
| As2 | -0.321 | -25.70 | +0.47 | -25.24 ± 7.11 | +5.12 | -32.35 |
| Br1 | -0.066 | -1.79 | +0.14 | -1.64 ± 2.31 | +6.20 | -3.95 |
| Br2 | -0.061 | -2.56 | +0.13 | -2.43 ± 1.89 | +6.69 | -4.32 |
| Br3 | -0.001 | +2.80 | +0.02 | +2.83 ± 0.14 | -2.22 | +2.96 |
| Br4 | +0.000 | +4.16 | +0.03 | +4.19 ± 0.29 | -1.63 | +4.48 |
| Br5 | +0.000 | +4.09 | +0.03 | +4.12 ± 0.28 | -1.15 | +4.40 |
| Br6 | +0.002 | +4.20 | +0.02 | +4.22 ± 0.24 | -1.01 | +4.46 |
| Br7 | -0.048 | -1.29 | +0.10 | -1.19 ± 1.50 | +3.95 | -2.69 |
| Br8 | -0.047 | -0.02 | +0.11 | +0.08 ± 1.39 | +4.93 | -1.30 |
| Br9 | -0.047 | +0.14 | +0.11 | +0.25 ± 1.57 | +4.15 | -1.33 |
| Br10 | -0.042 | -0.89 | +0.10 | -0.79 ± 1.40 | +3.54 | -2.19 |

### CrBr2, a competing phase

Within 0.02 Å its space group is Cmc21, and its cell of 6 atoms has these vectors in Å, which fix x, y and z: a₁ = (-3.6423, 0.0000, 0.0000); a₂ = (-1.8212, 3.5558, 0.0000); a₃ = (0.0000, 0.0000, -12.3567). Each atom's number in VASP's tables for this cell (a supercell has its own), its site and its fractional coordinates are:

```
  1 Cr1   0.83922 0.32157 0.87365
  2 Cr1   0.16078 0.67844 0.37365
  3 Br1   0.20763 0.58473 0.75226
  4 Br1   0.79237 0.41527 0.25226
  5 Br2   0.52862 0.94276 0.49509
  6 Br2   0.47138 0.05724 0.99509
```

| Site | Atoms in the cell | Neighbours (within 1.2 times either atom's nearest, as they are or scaled by covalent radii, with no atom but hydrogen between; a cation among anions lists only those) |
| --- | --- | --- |
| Cr1 | 2 | 4 Br at 2.54 Å; 2 Br at 3.02 Å |
| Br1 | 2 | 2 Cr at 2.54 Å; 1 Cr at 3.02 Å |
| Br2 | 2 | 2 Cr at 2.54 Å; 1 Cr at 3.02 Å |

The main run is in r²SCAN+U, on a 7×7×2 mesh of k-points. Its settings, its last cycles and its gradients are:

```
ENCUT = 600
LASPH = True
EDIFF = 1.2e-06
ISMEAR = 0
SIGMA = 0.03
ISPIN = 2
LDAU = True
LDAUL = 2 -1
LDAUU = 2.1 0.0
METAGGA = R2SCAN
LEFG = True
LHYPERFINE = True
NGYROMAG = 1 1

       N       E                     dE             d eps       ncg     rms          rms(c)
DAV:  17    -0.910606040439E+02    0.49043E-05   -0.41891E-06  5256   0.602E-02    0.539E-03
DAV:  18    -0.910606057431E+02   -0.16992E-05   -0.77958E-06  5770   0.313E-02    0.272E-03
DAV:  19    -0.910606051047E+02    0.63843E-06   -0.42811E-07  3350   0.157E-02
   1 F= -.91060605E+02 E0= -.91060605E+02  d E =-.144733E-29  mag=     7.9999

Electric field gradients (V/A^2)
---------------------------------------------------------------------
 ion       V_xx      V_yy      V_zz      V_xy      V_xz      V_yz
---------------------------------------------------------------------
   1      23.667   -29.877     6.210     0.004     0.001    34.266
   2      23.667   -29.877     6.209     0.003     0.001   -34.269
   3      74.637   -54.066   -20.570    -0.000    -0.000    64.817
   4      74.636   -54.066   -20.570    -0.000    -0.000   -64.817
   5      73.584   -54.010   -19.573     0.001     0.000   -64.853
   6      73.583   -54.010   -19.573     0.001     0.000    64.853
```

For an error bar it is repeated in LAK+U, on a 7×7×2 mesh of k-points. Its settings, its last cycles and its gradients are:

```
ENCUT = 600
LASPH = True
EDIFF = 1.2e-06
ISMEAR = 0
SIGMA = 0.03
ISPIN = 2
LDAU = True
LDAUL = 2 -1
LDAUU = 2.1 0.0
METAGGA = LAK
LEFG = True
LHYPERFINE = True
NGYROMAG = 1 1

       N       E                     dE             d eps       ncg     rms          rms(c)
DAV:  16     0.604245322969E+02   -0.84747E-05   -0.71136E-05  8732   0.217E-01    0.305E-02
DAV:  17     0.604245596596E+02    0.27363E-04   -0.41153E-05  8296   0.178E-01    0.575E-03
DAV:  18     0.604245596967E+02    0.37100E-07   -0.10178E-06  4128   0.256E-02
   1 F= 0.60424560E+02 E0= 0.60424560E+02  d E =-.132653E-11  mag=     7.9999

Electric field gradients (V/A^2)
---------------------------------------------------------------------
 ion       V_xx      V_yy      V_zz      V_xy      V_xz      V_yz
---------------------------------------------------------------------
   1      22.001   -27.351     5.350     0.005     0.001    31.421
   2      22.001   -27.351     5.349     0.005     0.001   -31.425
   3      72.064   -50.521   -21.543     0.000    -0.000    60.710
   4      72.064   -50.521   -21.543     0.000    -0.000   -60.710
   5      71.005   -50.647   -20.358     0.001     0.000   -61.082
   6      71.005   -50.647   -20.358     0.001     0.000    61.082
```

In r²SCAN, every nucleus was given a gyromagnetic ratio of 1 MHz/T, so a coupling in MHz, times half of the cell's moment of 8.000 μB, is a field in tesla.

```
Fermi contact (isotropic) hyperfine coupling parameter (MHz)
 -------------------------------------------------------------
  ion      A_pw      A_1PS     A_1AE     A_1c      A_tot
 -------------------------------------------------------------
   1      10.765    10.767    13.144   -16.701    13.142
   2      10.765    10.767    13.144   -16.701    13.142
   3       0.017     0.018     1.899     0.022     1.897
   4       0.017     0.018     1.899     0.022     1.897
   5       0.017     0.018     1.914     0.022     1.912
   6       0.017     0.018     1.914     0.022     1.912

Dipolar hyperfine coupling parameters (MHz)
 ---------------------------------------------------------------------
  ion      A_xx      A_yy      A_zz      A_xy      A_xz      A_yz
 ---------------------------------------------------------------------
   1      -1.151     1.428    -0.277     0.000     0.000    -1.613
   2      -1.151     1.428    -0.277     0.000     0.000     1.613
   3      -0.909     0.914    -0.005     0.000     0.000    -1.011
   4      -0.909     0.914    -0.005    -0.000     0.000     1.011
   5      -0.896     0.911    -0.014     0.000    -0.000     1.002
   6      -0.896     0.911    -0.014    -0.000    -0.000    -1.002
```

In LAK, every nucleus was given a gyromagnetic ratio of 1 MHz/T, so a coupling in MHz, times half of the cell's moment of 8.000 μB, is a field in tesla.

```
Fermi contact (isotropic) hyperfine coupling parameter (MHz)
 -------------------------------------------------------------
  ion      A_pw      A_1PS     A_1AE     A_1c      A_tot
 -------------------------------------------------------------
   1      10.757    10.766    13.591   -16.668    13.582
   2      10.757    10.766    13.591   -16.668    13.582
   3       0.007     0.008     1.913     0.013     1.913
   4       0.007     0.008     1.913     0.013     1.913
   5       0.007     0.008     1.924     0.013     1.923
   6       0.007     0.008     1.924     0.013     1.923

Dipolar hyperfine coupling parameters (MHz)
 ---------------------------------------------------------------------
  ion      A_xx      A_yy      A_zz      A_xy      A_xz      A_yz
 ---------------------------------------------------------------------
   1      -1.107     1.383    -0.276     0.000     0.000    -1.556
   2      -1.107     1.383    -0.276     0.000     0.000     1.556
   3      -0.845     0.895    -0.049     0.000     0.000    -0.940
   4      -0.845     0.895    -0.049    -0.000     0.000     0.940
   5      -0.836     0.893    -0.058     0.000    -0.000     0.931
   6      -0.836     0.893    -0.058    -0.000    -0.000    -0.931
```

At Br1, atom 3 of the table, the tensor's principal values are 29.63, 74.64 and -104.26 V/Å². As 1 V/Å² is 10²⁰ V/m², Vzz = -10.426×10²¹ V/m², and η = |2.963 − (7.464)|/10.426 = 0.43. Its coupling is C_Q = eQVzz/h = 0.02418 × (308.7) × (-10.426) = -77.826 MHz.

| Site | Atoms | Vzz (10²¹ V/m²) | η |
| --- | --- | --- | --- |
| Cr1 | 2 | -5.056 ± 0.414 | 0.06 ± 0.01 |
| Br1 | 2 | -10.426 ± 0.582 | 0.43 ± 0.03 |
| Br2 | 2 | -10.389 ± 0.546 | 0.42 ± 0.03 |

| Site | Nucleus | C_Q (MHz) | Lines with no applied or hyperfine field (MHz) |
| --- | --- | --- | --- |
| Cr1 | ⁵³Cr | +18.34 ± 1.50 | 9.18 |
| Br1 | ⁷⁹Br | -77.8 ± 4.3 | 40.1 |
| Br2 | ⁷⁹Br | -77.5 ± 4.1 | 39.9 |

A contact field is the valence coupling A_tot and the core's A_1c together. The table's values are r²SCAN's, but for its last column. At Cr1 the field is (13.142 + (-16.701)) × 4.000 = -14.24 T. A negative field opposes the cell's net magnetic moment. Moments are those inside a sphere round each atom.

| Site | Moment (μB) | Valence part (T) | Core part (T) | Contact field (T) | Largest dipolar part (T) | Contact field in LAK (T) |
| --- | --- | --- | --- | --- | --- | --- |
| Cr1 | +3.596 | +52.57 | -66.80 | -14.24 ± 1.89 | +9.60 | -12.34 |
| Br1 | -0.012 | +7.59 | +0.09 | +7.68 ± 0.03 | +6.26 | +7.70 |
| Br2 | -0.013 | +7.65 | +0.09 | +7.74 ± 0.01 | +6.21 | +7.74 |

### LiBr, a competing phase

Within 0.02 Å its space group is Fm-3m, and its cell of 2 atoms has these vectors in Å, which fix x, y and z: a₁ = (0.0000, 2.7228, 2.7228); a₂ = (2.7228, 0.0000, 2.7228); a₃ = (2.7228, 2.7228, 0.0000). Each atom's number in VASP's tables for this cell (a supercell has its own), its site and its fractional coordinates are:

```
  1 Li1   0.50000 0.50000 0.50000
  2 Br1   0.00000 0.00000 0.00000
```

| Site | Atoms in the cell | Neighbours (within 1.2 times either atom's nearest, as they are or scaled by covalent radii, with no atom but hydrogen between; a cation among anions lists only those) |
| --- | --- | --- |
| Li1 | 1 | 6 Br at 2.72 Å |
| Br1 | 1 | 6 Li at 2.72 Å |

The main run is in r²SCAN, on a 7×7×7 mesh of k-points. Its settings, its last cycles and its gradients are:

```
ENCUT = 600
LASPH = True
EDIFF = 4e-07
ISMEAR = 0
SIGMA = 0.03
METAGGA = R2SCAN
LEFG = True

       N       E                     dE             d eps       ncg     rms          rms(c)
DAV:   6    -0.208933343106E+02    0.10804E-05   -0.42068E-07  1008   0.419E-03    0.361E-04
DAV:   7    -0.208933338706E+02    0.44005E-06   -0.12946E-08   464   0.874E-04    0.263E-04
DAV:   8    -0.208933342296E+02   -0.35898E-06   -0.41027E-09   432   0.708E-04
   1 F= -.20893334E+02 E0= -.20893334E+02  d E =-.676990E-16

Electric field gradients (V/A^2)
---------------------------------------------------------------------
 ion       V_xx      V_yy      V_zz      V_xy      V_xz      V_yz
---------------------------------------------------------------------
   1       0.000     0.000    -0.000    -0.003    -0.003    -0.003
   2       0.000     0.000    -0.000    -0.000    -0.000    -0.000
```

For an error bar it is repeated in LAK, on a 7×7×7 mesh of k-points. Its settings, its last cycles and its gradients are:

```
ENCUT = 600
LASPH = True
EDIFF = 4e-07
ISMEAR = 0
SIGMA = 0.03
METAGGA = LAK
LEFG = True

       N       E                     dE             d eps       ncg     rms          rms(c)
DAV:   8     0.992235334792E+01   -0.48583E-05   -0.35077E-08   496   0.192E-03    0.298E-04
DAV:   9     0.992235153518E+01   -0.18127E-05   -0.62739E-09   368   0.978E-04    0.854E-05
DAV:  10     0.992235134317E+01   -0.19201E-06   -0.13642E-09   368   0.260E-04
   1 F= 0.99223513E+01 E0= 0.99223513E+01  d E =-.200416E-28

Electric field gradients (V/A^2)
---------------------------------------------------------------------
 ion       V_xx      V_yy      V_zz      V_xy      V_xz      V_yz
---------------------------------------------------------------------
   1       0.000     0.000    -0.000    -0.003    -0.003    -0.003
   2       0.000     0.000    -0.000    -0.000    -0.000    -0.000
```

Every gradient is under 0.005×10²¹ V/m², which is the numerical noise.

| Site | Atoms | Vzz (10²¹ V/m²) | η |
| --- | --- | --- | --- |
| Li1 | 1 | -0.001 ± <0.001 | none |
| Br1 | 1 | +0.000 ± <0.001 | none |

### CrAs2, a competing phase

Within 0.02 Å its space group is Pnnm, and its cell of 6 atoms has these vectors in Å, which fix x, y and z: a₁ = (0.0000, 0.0000, 3.0832); a₂ = (5.3417, 0.0000, 0.0000); a₃ = (0.0000, 6.2732, 0.0000). Each atom's number in VASP's tables for this cell (a supercell has its own), its site and its fractional coordinates are:

```
  1 Cr1   0.50000 0.50000 0.00000
  2 Cr1   0.00000 0.00000 0.50000
  3 As1   0.50000 0.32744 0.62695
  4 As1   0.00000 0.17256 0.12695
  5 As1   0.50000 0.67256 0.37305
  6 As1   0.00000 0.82744 0.87305
```

| Site | Atoms in the cell | Neighbours (within 1.2 times either atom's nearest, as they are or scaled by covalent radii, with no atom but hydrogen between; a cation among anions lists only those) |
| --- | --- | --- |
| Cr1 | 2 | 6 As at 2.46–2.52 Å |
| As1 | 4 | 1 As at 2.44 Å; 3 Cr at 2.46–2.52 Å |

The main run is in r²SCAN, on a 13×8×7 mesh of k-points. Its settings, its last cycles and its gradients are:

```
ENCUT = 600
LASPH = True
EDIFF = 1.2e-06
ISMEAR = 0
SIGMA = 0.1
ISPIN = 2
METAGGA = R2SCAN
LEFG = True
LHYPERFINE = True
NGYROMAG = 1 1

       N       E                     dE             d eps       ncg     rms          rms(c)
DAV:  16    -0.938363367791E+02   -0.10614E-04   -0.48419E-05 41444   0.708E-02    0.100E-02
DAV:  17    -0.938363387732E+02   -0.19941E-05   -0.76869E-06 33046   0.306E-02    0.639E-03
DAV:  18    -0.938363396256E+02   -0.85236E-06   -0.12093E-06 18990   0.225E-02
   1 F= -.93836340E+02 E0= -.93834689E+02  d E =-.330185E-02  mag=     4.0448

Electric field gradients (V/A^2)
---------------------------------------------------------------------
 ion       V_xx      V_yy      V_zz      V_xy      V_xz      V_yz
---------------------------------------------------------------------
   1     -35.242    -5.220    40.461    18.185     0.000     0.000
   2     -35.242    -5.220    40.461   -18.185    -0.000     0.000
   3      -4.676   -61.359    66.035  -146.602    -0.000    -0.000
   4      -4.676   -61.359    66.035   146.602     0.000    -0.000
   5      -4.676   -61.359    66.035  -146.602    -0.000    -0.000
   6      -4.676   -61.359    66.035   146.602     0.000    -0.000
```

For an error bar it is repeated in LAK, on a 13×8×7 mesh of k-points. Its settings, its last cycles and its gradients are:

```
ENCUT = 600
LASPH = True
EDIFF = 1.2e-06
ISMEAR = 0
SIGMA = 0.1
ISPIN = 2
METAGGA = LAK
LEFG = True
LHYPERFINE = True
NGYROMAG = 1 1

       N       E                     dE             d eps       ncg     rms          rms(c)
DAV:  19     0.470890765557E+02   -0.23728E-05   -0.21935E-06 22710   0.237E-02    0.414E-03
DAV:  20     0.470890751513E+02   -0.14045E-05   -0.21999E-06 22094   0.239E-02    0.223E-03
DAV:  21     0.470890743777E+02   -0.77362E-06   -0.97581E-07 18482   0.177E-02
   1 F= 0.47089074E+02 E0= 0.47090513E+02  d E =-.287726E-02  mag=     4.0381

Electric field gradients (V/A^2)
---------------------------------------------------------------------
 ion       V_xx      V_yy      V_zz      V_xy      V_xz      V_yz
---------------------------------------------------------------------
   1     -35.455    -5.596    41.051    18.447    -0.000     0.000
   2     -35.455    -5.596    41.051   -18.447     0.000    -0.000
   3      -2.122   -68.116    70.238  -146.817    -0.000    -0.000
   4      -2.122   -68.116    70.238   146.817     0.000    -0.000
   5      -2.122   -68.116    70.238  -146.817    -0.000    -0.000
   6      -2.122   -68.116    70.238   146.817    -0.000     0.000
```

In r²SCAN, every nucleus was given a gyromagnetic ratio of 1 MHz/T, so a coupling in MHz, times half of the cell's moment of 4.045 μB, is a field in tesla.

```
Fermi contact (isotropic) hyperfine coupling parameter (MHz)
 -------------------------------------------------------------
  ion      A_pw      A_1PS     A_1AE     A_1c      A_tot
 -------------------------------------------------------------
   1      12.055    12.053    14.173   -18.795    14.176
   2      12.055    12.053    14.173   -18.795    14.176
   3       0.175     0.166    -8.006     0.052    -7.997
   4       0.175     0.166    -8.006     0.052    -7.997
   5       0.175     0.166    -8.006     0.052    -7.997
   6       0.175     0.166    -8.006     0.052    -7.997

Dipolar hyperfine coupling parameters (MHz)
 ---------------------------------------------------------------------
  ion      A_xx      A_yy      A_zz      A_xy      A_xz      A_yz
 ---------------------------------------------------------------------
   1      -0.590     2.930    -2.340     1.612    -0.000     0.000
   2      -0.590     2.930    -2.340    -1.612     0.000     0.000
   3       1.323     0.895    -2.218    -1.390     0.000    -0.000
   4       1.323     0.895    -2.218     1.390    -0.000    -0.000
   5       1.323     0.895    -2.218    -1.390     0.000    -0.000
   6       1.323     0.895    -2.218     1.390    -0.000    -0.000
```

In LAK, every nucleus was given a gyromagnetic ratio of 1 MHz/T, so a coupling in MHz, times half of the cell's moment of 4.038 μB, is a field in tesla.

```
Fermi contact (isotropic) hyperfine coupling parameter (MHz)
 -------------------------------------------------------------
  ion      A_pw      A_1PS     A_1AE     A_1c      A_tot
 -------------------------------------------------------------
   1      12.337    12.331    16.707   -19.127    16.713
   2      12.337    12.331    16.707   -19.127    16.713
   3       0.213     0.198   -11.592     0.054   -11.577
   4       0.213     0.198   -11.592     0.054   -11.577
   5       0.213     0.198   -11.592     0.054   -11.577
   6       0.213     0.198   -11.592     0.054   -11.577

Dipolar hyperfine coupling parameters (MHz)
 ---------------------------------------------------------------------
  ion      A_xx      A_yy      A_zz      A_xy      A_xz      A_yz
 ---------------------------------------------------------------------
   1      -0.558     2.822    -2.264     1.567     0.000     0.000
   2      -0.558     2.822    -2.264    -1.567     0.000     0.000
   3       1.409     1.010    -2.419    -1.410     0.000    -0.000
   4       1.409     1.010    -2.419     1.410    -0.000    -0.000
   5       1.409     1.010    -2.419    -1.410     0.000    -0.000
   6       1.409     1.010    -2.419     1.410    -0.000    -0.000
```

At As1, atom 3 of the table, the tensor's principal values are 66.03, 116.30 and -182.33 V/Å². As 1 V/Å² is 10²⁰ V/m², Vzz = -18.233×10²¹ V/m², and η = |6.603 − (11.630)|/18.233 = 0.28. Its coupling is C_Q = eQVzz/h = 0.02418 × (311) × (-18.233) = -137.114 MHz.

| Site | Atoms | Vzz (10²¹ V/m²) | η |
| --- | --- | --- | --- |
| Cr1 | 2 | -4.381 ± 0.045 | 0.85 ± 0.01 |
| As1 | 4 | -18.233 ± 0.326 | 0.28 ± 0.03 |

| Site | Nucleus | C_Q (MHz) | Lines with no applied or hyperfine field (MHz) |
| --- | --- | --- | --- |
| Cr1 | ⁵³Cr | +15.89 ± 0.16 | 8.84 |
| As1 | ⁷⁵As | -137.1 ± 2.5 | 69.4 |

A contact field is the valence coupling A_tot and the core's A_1c together. The table's values are r²SCAN's, but for its last column. At Cr1 the field is (14.176 + (-18.795)) × 2.022 = -9.34 T. A negative field opposes the cell's net magnetic moment. Moments are those inside a sphere round each atom.

| Site | Moment (μB) | Valence part (T) | Core part (T) | Contact field (T) | Largest dipolar part (T) | Contact field in LAK (T) |
| --- | --- | --- | --- | --- | --- | --- |
| Cr1 | +2.025 | +28.67 | -38.01 | -9.34 ± 4.47 | +7.19 | -4.87 |
| As1 | -0.089 | -16.17 | +0.11 | -16.07 ± 7.20 | +5.09 | -23.27 |

### Pictures

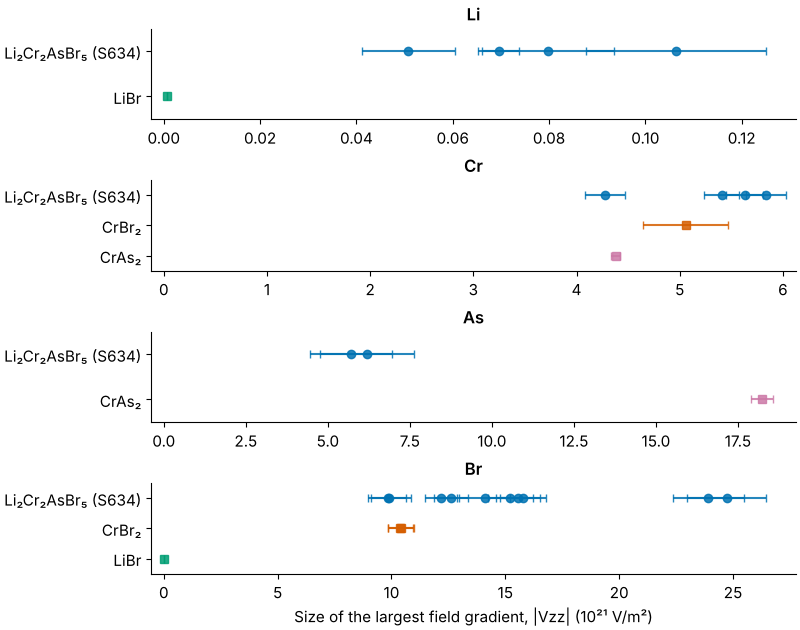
The size of the largest principal field gradient, |Vzz|, at each site of Li2Cr2AsBr5 (S634), as circles, and of its competing phases, as squares, in VASP's r²SCAN+U (with no U in CrAs2). A bar is the change to LAK. Each element has its own scale.


Each is the whole time from the start to the converged result. Like runs can differ several times over from one machine to another.

```
```

## Core-level photoemission of Li2Cr2AsBr5, polymorph S634

A core electron's binding energy is the cost of taking it out, and has two parts. The first is the depth of its level in the ground state, which follows the electrostatic potential at the atom. The second is the energy that the other electrons gain as they screen the hole. The second's change between crystals can outweigh the first's, so both are calculated. What the hole adds to the depth is E(hole) − E(ground) + the level in that supercell + the images' correction, or in a metal less the Fermi level in place of that correction. Softer PAW files move the zero of all levels, so a supercell's level differs from that in the crystal's own cell.

The depths come from the crystal's own cell, in r²SCAN+U at a cutoff of 500 eV, on the structure that r²SCAN+rVV10 relaxed. They are repeated in LAK, a meta-GGA of another design, for an error bar. A level includes exchange and correlation, and feels the potential over its own shell, so its shifts differ from shell to shell, and from those of the electrostatic potential at the core. The holes are made one at a time in supercells, in the same functional at 450 eV with the atoms held, and with softer PAW files for the atoms that only screen. They are made on sites that are picked to differ in depth and in neighbours, and each other site takes the screening of the one that is most like it in both.

Every energy with a hole holds a constant of that atom's PAW file, so the sums below aren't binding energies, and only their differences between crystals or sites have meaning. Each crystal's energies are counted from its own valence top, or from its Fermi level if it has no gap. A spectrometer counts from the Fermi level, whose place in a gap depends on the sample, so a measurement would shift all of one insulator's lines together, and their spacings are the safer test. Spin–orbit partners, multiplets and satellites aren't calculated.

Polymorph S634 has the space group P1 and 20 atoms in its cell. Taken as metals: CrAs2.

Spins in S634 are parallel (ferromagnetic), the lowest order found in this cell; in CrBr2 are parallel (ferromagnetic), as relaxed, which need not be the lowest order; in CrAs2 are parallel (ferromagnetic), as relaxed, which need not be the lowest order. U − J is 2.1 eV on Cr (set by HSE06's moment), in r²SCAN and LAK alike. The orbitals' filling isn't controlled, so a shell that can be filled in several ways need not be in the lowest, or in the same one in every run. There is no Hubbard U in CrAs2, since metals and phases without spin get none, so a comparison between a phase with it and one without mixes two methods, which ± leaves out.

For reference, CrBr2, LiBr and CrAs2 are relaxed in the same way and put through the same calculation, but for the U. They made up the lowest mixture of competing phases at 0 K in the learned potential of the structure search. DFT may favour another mixture, so a sample that split could hold other phases, with other spectra.

### Li2Cr2AsBr5, polymorph S634

Within 0.02 Å its space group is P1, and its cell of 20 atoms has these vectors in Å, which fix x, y and z: a₁ = (6.3409, -0.0091, 0.0149); a₂ = (0.0511, 7.9922, -0.0207); a₃ = (3.1086, 2.3489, 9.2405). Each atom's number in VASP's tables for this cell (a supercell has its own), its site and its fractional coordinates are:

(This output is printed above, under “Field gradients and hyperfine fields at the nuclei of Li2Cr2AsBr5, polymorph S634”.)

(This table is printed above, under “Field gradients and hyperfine fields at the nuclei of Li2Cr2AsBr5, polymorph S634”.)

The ground state in r²SCAN+U, on a 4×3×3 mesh, where the highest filled level is at 1.8094 and the lowest empty one at 2.9373 eV. Its core levels, by atom, are:

```
       N       E                     dE             d eps       ncg     rms          rms(c)
DAV:  19    -0.256632269083E+03   -0.25120E-05   -0.52575E-06  6312   0.398E-02
   1 F= -.25663227E+03 E0= -.25663227E+03  d E =-.249304E-27  mag=    12.0000

the core state eigenenergies are
   1-  1s    -47.6623
   2-  1s    -48.0512
   3-  1s    -47.9387
   4-  1s    -47.5825
   5-  1s  -5926.1324  2s   -678.7172  2p   -573.0193
   6-  1s  -5926.2562  2s   -678.8555  2p   -573.1565
   7-  1s  -5926.1060  2s   -678.6690  2p   -572.9728
   8-  1s  -5926.1092  2s   -678.6721  2p   -572.9760
   9-  1s -11781.4701  2s  -1502.1292  2p  -1320.4331  3s   -191.9673  3p   -134.5572
       3d    -39.5577
  10-  1s -11781.4670  2s  -1502.1307  2p  -1320.4341  3s   -191.9721  3p   -134.5622
       3d    -39.5643
  11-  1s -13386.1434  2s  -1751.6549  2p  -1548.6624  3s   -241.7983  3p   -176.4478
       3d    -67.8644
  12-  1s -13385.9650  2s  -1751.4771  2p  -1548.4845  3s   -241.6201  3p   -176.2695
       3d    -67.6862
  13-  1s -13385.2316  2s  -1750.7559  2p  -1547.7618  3s   -240.9117  3p   -175.5616
       3d    -66.9802
  14-  1s -13385.2738  2s  -1750.7944  2p  -1547.8009  3s   -240.9434  3p   -175.5930
       3d    -67.0111
  15-  1s -13385.7364  2s  -1751.2568  2p  -1548.2634  3s   -241.4044  3p   -176.0540
       3d    -67.4720
  16-  1s -13385.6821  2s  -1751.2093  2p  -1548.2149  3s   -241.3700  3p   -176.0200
       3d    -67.4391
  17-  1s -13386.2494  2s  -1751.7701  2p  -1548.7764  3s   -241.9270  3p   -176.5769
       3d    -67.9949
  18-  1s -13385.7951  2s  -1751.3137  2p  -1548.3202  3s   -241.4669  3p   -176.1166
       3d    -67.5342
  19-  1s -13386.1394  2s  -1751.6565  2p  -1548.6633  3s   -241.8070  3p   -176.4567
       3d    -67.8742
  20-  1s -13386.2808  2s  -1751.8021  2p  -1548.8083  3s   -241.9591  3p   -176.6089
       3d    -68.0271
```

The ground state in LAK+U, on a 4×3×3 mesh, where the highest filled level is at 1.9638 and the lowest empty one at 3.2858 eV. Its core levels, by atom, are:

```
       N       E                     dE             d eps       ncg     rms          rms(c)
DAV:  22     0.164426623979E+03   -0.31628E-05   -0.45404E-06  6032   0.288E-02
   1 F= 0.16442662E+03 E0= 0.16442662E+03  d E =-.174489E-23  mag=    12.0000

the core state eigenenergies are
   1-  1s    -47.3793
   2-  1s    -47.8542
   3-  1s    -47.7306
   4-  1s    -47.2957
   5-  1s  -5935.2142  2s   -682.9027  2p   -577.6712
   6-  1s  -5935.3627  2s   -683.0690  2p   -577.8362
   7-  1s  -5935.1807  2s   -682.8455  2p   -577.6156
   8-  1s  -5935.1918  2s   -682.8575  2p   -577.6276
   9-  1s -11795.0173  2s  -1508.8747  2p  -1327.9874  3s   -195.1724  3p   -137.4471
       3d    -41.6166
  10-  1s -11795.0007  2s  -1508.8620  2p  -1327.9744  3s   -195.1618  3p   -137.4365
       3d    -41.6076
  11-  1s -13401.0762  2s  -1759.3356  2p  -1557.1801  3s   -245.4481  3p   -179.8139
       3d    -70.5331
  12-  1s -13400.9008  2s  -1759.1610  2p  -1557.0055  3s   -245.2730  3p   -179.6388
       3d    -70.3579
  13-  1s -13400.2099  2s  -1758.4762  2p  -1556.3202  3s   -244.5913  3p   -178.9570
       3d    -69.6768
  14-  1s -13400.2504  2s  -1758.5128  2p  -1556.3574  3s   -244.6208  3p   -178.9863
       3d    -69.7056
  15-  1s -13400.7157  2s  -1758.9783  2p  -1556.8229  3s   -245.0852  3p   -179.4506
       3d    -70.1698
  16-  1s -13400.6554  2s  -1758.9250  2p  -1556.7686  3s   -245.0455  3p   -179.4113
       3d    -70.1316
  17-  1s -13401.1938  2s  -1759.4619  2p  -1557.3054  3s   -245.5867  3p   -179.9527
       3d    -70.6730
  18-  1s -13400.7316  2s  -1758.9977  2p  -1556.8415  3s   -245.1192  3p   -179.4852
       3d    -70.2053
  19-  1s -13401.0811  2s  -1759.3458  2p  -1557.1898  3s   -245.4649  3p   -179.8308
       3d    -70.5509
  20-  1s -13401.2342  2s  -1759.5021  2p  -1557.3456  3s   -245.6257  3p   -179.9917
       3d    -70.7120
```

A level's depth is the highest filled level less its own energy:

| Site | Shell | Depth in r²SCAN (eV) | Depth in LAK (eV) |
| --- | --- | --- | --- |
| Li1 | 1s | 49.472 | 49.343 |
| Li2 | 1s | 49.861 | 49.818 |
| Li3 | 1s | 49.748 | 49.694 |
| Li4 | 1s | 49.392 | 49.259 |
| Cr1 | 2p | 574.829 | 579.635 |
| Cr2 | 2p | 574.966 | 579.800 |
| Cr3 | 2p | 574.782 | 579.579 |
| Cr4 | 2p | 574.785 | 579.591 |
| As1 | 3d | 41.367 | 43.580 |
| As2 | 3d | 41.374 | 43.571 |
| Br1 | 3d | 69.674 | 72.497 |
| Br2 | 3d | 69.496 | 72.322 |
| Br3 | 3d | 68.790 | 71.641 |
| Br4 | 3d | 68.820 | 71.669 |
| Br5 | 3d | 69.281 | 72.134 |
| Br6 | 3d | 69.248 | 72.095 |
| Br7 | 3d | 69.804 | 72.637 |
| Br8 | 3d | 69.344 | 72.169 |
| Br9 | 3d | 69.684 | 72.515 |
| Br10 | 3d | 69.837 | 72.676 |

Its holes are made in a supercell of 40 atoms, in which a hole's images lie at least 10.1 Å away. The electron leaves the cell, whose charge a uniform background cancels.

The charge's images are screened by the electrons' permittivity, which r²SCAN gives, for independent particles and at zero frequency, as:

```
  frequency dependent      REAL DIELECTRIC FUNCTION (independent particle, no local field effects) density-density
     E(ev)        X           Y           Z
  ------------------------------------------------
    0.000000    6.082794    5.196989    5.706256
```

Only the diagonal is shown and used.

With it, Ewald's sum for a point charge in this supercell gives 0.374 eV, which the images have taken off the hole's energy and is added back.

A hole in Li1's 1s shell, on a 3×3×2 mesh, with a net moment of 24 μB before it. The net moment is held, since making a hole flips no spin. The settings with the hole are below, and then the last cycles without it and with it.

```
ENCUT = 450
LREAL = Auto
NBANDS = 160
ISMEAR = 0
SIGMA = 0.03
ISPIN = 2
LDAU = True
LDAUL = -1 -1 2 -1 -1
LDAUU = 0.0 0.0 2.1 0.0 0.0
METAGGA = R2SCAN
ICORELEVEL = 2
CLNT = 1
CLN = 1
CLL = 0
CLZ = 1
NELECT = 280.0
NUPDOWN = 24

       N       E                     dE             d eps       ncg     rms          rms(c)
DAV:  20    -0.513128488392E+03   -0.61969E-04   -0.38928E-04  5373   0.111E-01    0.175E-02
DAV:  21    -0.513128516915E+03   -0.28524E-04   -0.18708E-04  5076   0.861E-02
   1 F= -.51312852E+03 E0= -.51312852E+03  d E =-.146347E-24  mag=    24.0000
the core state eigenenergies are
   1-  1s    -47.3662

       N       E                     dE             d eps       ncg     rms          rms(c)
DAV:  18    -0.506582555691E+03    0.27803E-04   -0.78699E-04  6183   0.637E-02    0.968E-03
DAV:  19    -0.506582548727E+03    0.69645E-05   -0.29698E-04  6111   0.406E-02
   1 F= -.50658255E+03 E0= -.50658255E+03  d E =-.622961E-41  mag=    24.0000
```

VASP's list of core levels for the supercell without the hole has it at -47.3662 eV. So the hole adds (-506.583) − (-513.129) + (-47.366) + 0.374 = -40.447 eV to the level's depth.

A hole in Li3's 1s shell, on a 3×3×2 mesh, with a net moment of 24 μB before it. The net moment is held, since making a hole flips no spin. The settings with the hole are below, and then the last cycles without it and with it.

```
ENCUT = 450
LREAL = Auto
NBANDS = 160
ISMEAR = 0
SIGMA = 0.03
ISPIN = 2
LDAU = True
LDAUL = -1 -1 2 -1 -1
LDAUU = 0.0 0.0 2.1 0.0 0.0
METAGGA = R2SCAN
ICORELEVEL = 2
CLNT = 1
CLN = 1
CLL = 0
CLZ = 1
NELECT = 280.0
NUPDOWN = 24

       N       E                     dE             d eps       ncg     rms          rms(c)
DAV:  20    -0.513127490854E+03   -0.70823E-04   -0.39980E-04  5319   0.114E-01    0.178E-02
DAV:  21    -0.513127520892E+03   -0.30038E-04   -0.20017E-04  5247   0.948E-02
   1 F= -.51312752E+03 E0= -.51312752E+03  d E =-.123899E-24  mag=    23.9999
the core state eigenenergies are
   1-  1s    -47.6419

       N       E                     dE             d eps       ncg     rms          rms(c)
DAV:  14    -0.506183433477E+03   -0.40837E-04   -0.25106E-04  6354   0.866E-02    0.219E-02
DAV:  15    -0.506183458117E+03   -0.24640E-04   -0.27980E-04  6552   0.734E-02
   1 F= -.50618346E+03 E0= -.50618346E+03  d E =-.154785E-28  mag=    24.0000
```

VASP's list of core levels for the supercell without the hole has it at -47.6419 eV. So the hole adds (-506.183) − (-513.128) + (-47.642) + 0.374 = -40.324 eV to the level's depth.

A hole in Cr4's 2p shell, on a 3×3×2 mesh, with a net moment of 24 μB before it. The atom's own moment goes from 3.12 to 4.07 μB. The net moment is held, since making a hole flips no spin. The hole pulls an empty level down to the valence top or below it, and the gap, which is negative if an empty level of one spin lies under a filled one of the other, goes from 1.13 to 0.09 eV. Electrons flow into that level, and the charge may spread. The settings with the hole are below, and then the last cycles without it and with it.

```
ENCUT = 450
LREAL = Auto
NBANDS = 160
ISMEAR = 0
SIGMA = 0.1
ISPIN = 2
LDAU = True
LDAUL = -1 2 2 -1 -1
LDAUU = 0.0 2.1 2.1 0.0 0.0
METAGGA = R2SCAN
ICORELEVEL = 2
CLNT = 2
CLN = 2
CLL = 1
CLZ = 1
NELECT = 280.0
NUPDOWN = 24

       N       E                     dE             d eps       ncg     rms          rms(c)
DAV:  21    -0.513134211680E+03   -0.72081E-04   -0.50797E-04  5672   0.113E-01    0.141E-02
DAV:  22    -0.513134233891E+03   -0.22210E-04   -0.24534E-04  5056   0.962E-02
   1 F= -.51313423E+03 E0= -.51313423E+03  d E =-.962420E-15  mag=    24.0000
the core state eigenenergies are
   9-  1s  -5925.7056  2s   -678.2950  2p   -572.5952

       N       E                     dE             d eps       ncg     rms          rms(c)
DAV:  63    -0.852471169178E+03   -0.94582E-04   -0.14639E-04  5648   0.104E-01    0.509E-02
DAV:  64    -0.852471205156E+03   -0.35978E-04   -0.99308E-05  5240   0.829E-02
   1 F= -.85247121E+03 E0= -.85246021E+03  d E =-.219914E-01  mag=    24.0000
```

VASP's list of core levels for the supercell without the hole has it at -572.5952 eV. So the hole adds (-852.460) − (-513.134) + (-572.595) + 0.374 = -911.548 eV to the level's depth.

A hole in As1's 3d shell, on a 3×3×2 mesh, with a net moment of 24 μB before it. The net moment is held, since making a hole flips no spin. The settings with the hole are below, and then the last cycles without it and with it.

```
ENCUT = 450
LREAL = Auto
NBANDS = 160
ISMEAR = 0
SIGMA = 0.03
ISPIN = 2
LDAU = True
LDAUL = -1 2 -1 -1 -1
LDAUU = 0.0 2.1 0.0 0.0 0.0
METAGGA = R2SCAN
ICORELEVEL = 2
CLNT = 3
CLN = 3
CLL = 2
CLZ = 1
NELECT = 280.0
NUPDOWN = 24

       N       E                     dE             d eps       ncg     rms          rms(c)
DAV:  21    -0.513140245399E+03   -0.69307E-04   -0.49753E-04  5600   0.113E-01    0.139E-02
DAV:  22    -0.513140268841E+03   -0.23443E-04   -0.24899E-04  5112   0.966E-02
   1 F= -.51314027E+03 E0= -.51314027E+03  d E =-.250651E-59  mag=    24.0000
the core state eigenenergies are
  17-  1s -11781.1295  2s  -1501.7884  2p  -1320.0924  3s   -191.6263  3p   -134.2162
       3d    -39.2167

       N       E                     dE             d eps       ncg     rms          rms(c)
DAV:  13    -0.544816094275E+03   -0.71176E-04   -0.42640E-04  6416   0.121E-01    0.298E-02
DAV:  14    -0.544816117524E+03   -0.23249E-04   -0.12261E-04  4864   0.101E-01
   1 F= -.54481612E+03 E0= -.54481612E+03  d E =-.749741E-44  mag=    24.0000
```

VASP's list of core levels for the supercell without the hole has it at -39.2167 eV. So the hole adds (-544.816) − (-513.140) + (-39.217) + 0.374 = -70.519 eV to the level's depth.

A hole in Br2's 3d shell, on a 3×3×2 mesh, with a net moment of 24 μB before it. The net moment is held, since making a hole flips no spin. The settings with the hole are below, and then the last cycles without it and with it.

```
ENCUT = 450
LREAL = Auto
NBANDS = 160
ISMEAR = 0
SIGMA = 0.03
ISPIN = 2
LDAU = True
LDAUL = -1 2 -1 -1 -1
LDAUU = 0.0 2.1 0.0 0.0 0.0
METAGGA = R2SCAN
ICORELEVEL = 2
CLNT = 4
CLN = 3
CLL = 2
CLZ = 1
NELECT = 280.0
NUPDOWN = 24

       N       E                     dE             d eps       ncg     rms          rms(c)
DAV:  21    -0.513140386794E+03   -0.73782E-04   -0.52520E-04  5792   0.113E-01    0.139E-02
DAV:  22    -0.513140409439E+03   -0.22645E-04   -0.25084E-04  5072   0.960E-02
   1 F= -.51314041E+03 E0= -.51314041E+03  d E =-.110145E-57  mag=    24.0000
the core state eigenenergies are
  21-  1s -13385.6270  2s  -1751.1389  2p  -1548.1464  3s   -241.2815  3p   -175.9309
       3d    -67.3475

       N       E                     dE             d eps       ncg     rms          rms(c)
DAV:  13    -0.580427485110E+03   -0.98122E-04   -0.36624E-04  6128   0.125E-01    0.250E-02
DAV:  14    -0.580427517693E+03   -0.32583E-04   -0.11776E-04  4832   0.936E-02
   1 F= -.58042752E+03 E0= -.58042752E+03  d E =-.169415E-16  mag=    24.0000
```

VASP's list of core levels for the supercell without the hole has it at -67.3475 eV. So the hole adds (-580.428) − (-513.140) + (-67.347) + 0.374 = -134.261 eV to the level's depth.

A hole in Br3's 3d shell, on a 3×3×2 mesh, with a net moment of 24 μB before it. The net moment is held, since making a hole flips no spin. The settings with the hole are below, and then the last cycles without it and with it.

```
ENCUT = 450
LREAL = Auto
NBANDS = 160
ISMEAR = 0
SIGMA = 0.03
ISPIN = 2
LDAU = True
LDAUL = -1 2 -1 -1 -1
LDAUU = 0.0 2.1 0.0 0.0 0.0
METAGGA = R2SCAN
ICORELEVEL = 2
CLNT = 4
CLN = 3
CLL = 2
CLZ = 1
NELECT = 280.0
NUPDOWN = 24

       N       E                     dE             d eps       ncg     rms          rms(c)
DAV:  21    -0.513140234710E+03   -0.74027E-04   -0.53151E-04  5856   0.112E-01    0.144E-02
DAV:  22    -0.513140257051E+03   -0.22341E-04   -0.24847E-04  5080   0.961E-02
   1 F= -.51314026E+03 E0= -.51314026E+03  d E =-.448703E-57  mag=    24.0000
the core state eigenenergies are
  21-  1s -13384.8926  2s  -1750.4164  2p  -1547.4224  3s   -240.5715  3p   -175.2213
       3d    -66.6398

       N       E                     dE             d eps       ncg     rms          rms(c)
DAV:  13    -0.580918938072E+03   -0.11486E-03   -0.47128E-04  6872   0.116E-01    0.341E-02
DAV:  14    -0.580918971209E+03   -0.33137E-04   -0.14540E-04  5056   0.799E-02
   1 F= -.58091897E+03 E0= -.58091897E+03  d E =-.235622E-12  mag=    24.0000
```

VASP's list of core levels for the supercell without the hole has it at -66.6398 eV. So the hole adds (-580.919) − (-513.140) + (-66.640) + 0.374 = -134.045 eV to the level's depth.

| Site | Depth (eV) | Hole taken from | What it adds (eV) | Sum (eV) |
| --- | --- | --- | --- | --- |
| Li1 | 49.472 | Li1 | -40.447 | 9.025 |
| Li2 | 49.861 | Li3 | -40.324 | 9.536 |
| Li3 | 49.748 | Li3 | -40.324 | 9.424 |
| Li4 | 49.392 | Li1 | -40.447 | 8.945 |
| Cr1 | 574.829 | Cr4 | -911.548 | -336.719 |
| Cr2 | 574.966 | Cr4 | -911.548 | -336.582 |
| Cr3 | 574.782 | Cr4 | -911.548 | -336.765 |
| Cr4 | 574.785 | Cr4 | -911.548 | -336.762 |
| As1 | 41.367 | As1 | -70.519 | -29.152 |
| As2 | 41.374 | As1 | -70.519 | -29.145 |
| Br1 | 69.674 | Br2 | -134.261 | -64.587 |
| Br2 | 69.496 | Br2 | -134.261 | -64.765 |
| Br3 | 68.790 | Br3 | -134.045 | -65.255 |
| Br4 | 68.820 | Br3 | -134.045 | -65.224 |
| Br5 | 69.281 | Br3 | -134.045 | -64.764 |
| Br6 | 69.248 | Br3 | -134.045 | -64.796 |
| Br7 | 69.804 | Br2 | -134.261 | -64.457 |
| Br8 | 69.344 | Br2 | -134.261 | -64.917 |
| Br9 | 69.684 | Br2 | -134.261 | -64.577 |
| Br10 | 69.837 | Br2 | -134.261 | -64.425 |

### CrBr2, a competing phase

Within 0.02 Å its space group is Cmc21, and its cell of 6 atoms has these vectors in Å, which fix x, y and z: a₁ = (-3.6423, 0.0000, 0.0000); a₂ = (-1.8212, 3.5558, 0.0000); a₃ = (0.0000, 0.0000, -12.3567). Each atom's number in VASP's tables for this cell (a supercell has its own), its site and its fractional coordinates are:

```
  1 Cr1   0.83922 0.32157 0.87365
  2 Cr1   0.16078 0.67844 0.37365
  3 Br1   0.20763 0.58473 0.75226
  4 Br1   0.79237 0.41527 0.25226
  5 Br2   0.52862 0.94276 0.49509
  6 Br2   0.47138 0.05724 0.99509
```

(This table is printed above, under “Field gradients and hyperfine fields at the nuclei of Li2Cr2AsBr5, polymorph S634”.)

The ground state in r²SCAN+U, on a 7×7×2 mesh, where the highest filled level is at 2.1841 and the lowest empty one at 4.0617 eV. Its core levels, by atom, are:

```
       N       E                     dE             d eps       ncg     rms          rms(c)
DAV:  18    -0.910358552056E+02   -0.11048E-05   -0.64360E-06  5864   0.280E-02
   1 F= -.91035855E+02 E0= -.91035855E+02  d E =-.240029E-14  mag=     8.0000

the core state eigenenergies are
   1-  1s  -5924.7813  2s   -677.1352  2p   -571.4532
   2-  1s  -5924.7813  2s   -677.1352  2p   -571.4532
   3-  1s -13385.5603  2s  -1751.0754  2p  -1548.0824  3s   -241.2249  3p   -175.8745
       3d    -67.2918
   4-  1s -13385.5604  2s  -1751.0754  2p  -1548.0824  3s   -241.2249  3p   -175.8745
       3d    -67.2919
   5-  1s -13385.5588  2s  -1751.0737  2p  -1548.0808  3s   -241.2228  3p   -175.8725
       3d    -67.2898
   6-  1s -13385.5588  2s  -1751.0738  2p  -1548.0808  3s   -241.2228  3p   -175.8725
       3d    -67.2898
```

The ground state in LAK+U, on a 7×7×2 mesh, where the highest filled level is at 2.2437 and the lowest empty one at 4.4877 eV. Its core levels, by atom, are:

```
       N       E                     dE             d eps       ncg     rms          rms(c)
DAV:  19     0.604866296347E+02    0.45137E-06   -0.20924E-06  4248   0.253E-02
   1 F= 0.60486630E+02 E0= 0.60486630E+02  d E =-.657927E-12  mag=     7.9998

the core state eigenenergies are
   1-  1s  -5933.8113  2s   -681.2655  2p   -576.0445
   2-  1s  -5933.8113  2s   -681.2655  2p   -576.0445
   3-  1s -13400.5051  2s  -1758.7673  2p  -1556.6115  3s   -244.8842  3p   -179.2500
       3d    -69.9697
   4-  1s -13400.5051  2s  -1758.7673  2p  -1556.6115  3s   -244.8842  3p   -179.2501
       3d    -69.9697
   5-  1s -13400.5031  2s  -1758.7651  2p  -1556.6094  3s   -244.8817  3p   -179.2475
       3d    -69.9672
   6-  1s -13400.5031  2s  -1758.7652  2p  -1556.6094  3s   -244.8817  3p   -179.2475
       3d    -69.9672
```

A level's depth is the highest filled level less its own energy:

| Site | Shell | Depth in r²SCAN (eV) | Depth in LAK (eV) |
| --- | --- | --- | --- |
| Cr1 | 2p | 573.637 | 578.288 |
| Br1 | 3d | 69.476 | 72.213 |
| Br2 | 3d | 69.474 | 72.211 |

Its holes are made in a supercell of 42 atoms, in which a hole's images lie at least 9.8 Å away. The electron leaves the cell, whose charge a uniform background cancels.

The charge's images are screened by the electrons' permittivity, which r²SCAN gives, for independent particles and at zero frequency, as:

```
  frequency dependent      REAL DIELECTRIC FUNCTION (independent particle, no local field effects) density-density
     E(ev)        X           Y           Z
  ------------------------------------------------
    0.000000    4.438368    3.951486    4.032315
```

Only the diagonal is shown and used.

With it, Ewald's sum for a point charge in this supercell gives 0.465 eV, which the images have taken off the hole's energy and is added back.

A hole in Cr1's 2p shell, on a 3×3×2 mesh, with a net moment of 56 μB before it. The atom's own moment goes from 3.60 to 4.50 μB. The net moment is held, since making a hole flips no spin. The hole pulls an empty level down to the valence top or below it, and the gap, which is negative if an empty level of one spin lies under a filled one of the other, goes from 1.92 to 0.01 eV. Electrons flow into that level, and the charge may spread. The settings with the hole are below, and then the last cycles without it and with it.

```
ENCUT = 450
LREAL = Auto
NBANDS = 225
ISMEAR = 0
SIGMA = 0.1
ISPIN = 2
LDAU = True
LDAUL = 2 2 -1
LDAUU = 2.1 2.1 0.0
METAGGA = R2SCAN
ICORELEVEL = 2
CLNT = 1
CLN = 2
CLL = 1
CLZ = 1
NELECT = 392.0
NUPDOWN = 56

       N       E                     dE             d eps       ncg     rms          rms(c)
DAV:  31    -0.637029388448E+03   -0.56949E-04   -0.67410E-04  8352   0.110E-01    0.209E-02
DAV:  32    -0.637029427503E+03   -0.39055E-04   -0.38290E-04  7800   0.916E-02
   1 F= -.63702943E+03 E0= -.63702943E+03  d E =-.499161E-12  mag=    55.9995
the core state eigenenergies are
   1-  1s  -5924.7167  2s   -677.0971  2p   -571.4115

       N       E                     dE             d eps       ncg     rms          rms(c)
DAV:  43    -0.977020436989E+03   -0.58065E-04   -0.22149E-04  6912   0.931E-02    0.135E-01
DAV:  44    -0.977020476164E+03   -0.39175E-04   -0.15601E-04  6688   0.810E-02
   1 F= -.97702048E+03 E0= -.97697553E+03  d E =-.898864E-01  mag=    56.0000
```

VASP's list of core levels for the supercell without the hole has it at -571.4115 eV. So the hole adds (-976.976) − (-637.029) + (-571.412) + 0.465 = -910.892 eV to the level's depth.

A hole in Br2's 3d shell, on a 3×3×2 mesh, with a net moment of 56 μB before it. The net moment is held, since making a hole flips no spin. The settings with the hole are below, and then the last cycles without it and with it.

```
ENCUT = 450
LREAL = Auto
NBANDS = 225
ISMEAR = 0
SIGMA = 0.03
ISPIN = 2
LDAU = True
LDAUL = 2 -1 -1
LDAUU = 2.1 0.0 0.0
METAGGA = R2SCAN
ICORELEVEL = 2
CLNT = 2
CLN = 3
CLL = 2
CLZ = 1
NELECT = 392.0
NUPDOWN = 56

       N       E                     dE             d eps       ncg     rms          rms(c)
DAV:  31    -0.637035718191E+03   -0.67790E-04   -0.39271E-04  7632   0.928E-02    0.328E-02
DAV:  32    -0.637035753173E+03   -0.34982E-04   -0.28741E-04  7688   0.870E-02
   1 F= -.63703575E+03 E0= -.63703575E+03  d E =-.402304E-26  mag=    55.9992
the core state eigenenergies are
  15-  1s -13385.5596  2s  -1751.0739  2p  -1548.0810  3s   -241.2217  3p   -175.8713
       3d    -67.2885

       N       E                     dE             d eps       ncg     rms          rms(c)
DAV:  15    -0.704213679492E+03   -0.71259E-04   -0.11678E-03 12568   0.145E-01    0.572E-02
DAV:  16    -0.704213669942E+03    0.95503E-05   -0.25582E-04  7392   0.756E-02
   1 F= -.70421367E+03 E0= -.70421367E+03  d E =-.532160E-34  mag=    56.0000
```

VASP's list of core levels for the supercell without the hole has it at -67.2885 eV. So the hole adds (-704.214) − (-637.036) + (-67.288) + 0.465 = -134.001 eV to the level's depth.

| Site | Depth (eV) | Hole taken from | What it adds (eV) | Sum (eV) |
| --- | --- | --- | --- | --- |
| Cr1 | 573.637 | Cr1 | -910.892 | -337.255 |
| Br1 | 69.476 | Br2 | -134.001 | -64.525 |
| Br2 | 69.474 | Br2 | -134.001 | -64.527 |

### LiBr, a competing phase

Within 0.02 Å its space group is Fm-3m, and its cell of 2 atoms has these vectors in Å, which fix x, y and z: a₁ = (0.0000, 2.7228, 2.7228); a₂ = (2.7228, 0.0000, 2.7228); a₃ = (2.7228, 2.7228, 0.0000). Each atom's number in VASP's tables for this cell (a supercell has its own), its site and its fractional coordinates are:

```
  1 Li1   0.50000 0.50000 0.50000
  2 Br1   0.00000 0.00000 0.00000
```

| Site | Atoms in the cell | Neighbours (within 1.2 times either atom's nearest, as they are or scaled by covalent radii, with no atom but hydrogen between; a cation among anions lists only those) |
| --- | --- | --- |
| Li1 | 1 | 6 Br at 2.72 Å |
| Br1 | 1 | 6 Li at 2.72 Å |

The ground state in r²SCAN, on a 7×7×7 mesh, where the highest filled level is at -0.9427 and the lowest empty one at 4.9979 eV. Its core levels, by atom, are:

```
       N       E                     dE             d eps       ncg     rms          rms(c)
DAV:   7    -0.190750889509E+02    0.11716E-06   -0.90045E-09   560   0.359E-04
   1 F= -.19075089E+02 E0= -.19075089E+02  d E =-.336417E-37

the core state eigenenergies are
   1-  1s    -49.0654
   2-  1s -13386.6509  2s  -1752.1740  2p  -1549.1803  3s   -242.3231  3p   -176.9728
       3d    -68.3914
```

The ground state in LAK, on a 7×7×7 mesh, where the highest filled level is at -0.8993 and the lowest empty one at 5.4921 eV. Its core levels, by atom, are:

```
       N       E                     dE             d eps       ncg     rms          rms(c)
DAV:   8     0.117539425448E+02   -0.22973E-06   -0.29778E-08   576   0.122E-03
   1 F= 0.11753943E+02 E0= 0.11753943E+02  d E =-.342755E-24

the core state eigenenergies are
   1-  1s    -48.8975
   2-  1s -13401.6343  2s  -1759.8995  2p  -1557.7438  3s   -246.0078  3p   -180.3732
       3d    -71.0927
```

A level's depth is the highest filled level less its own energy:

| Site | Shell | Depth in r²SCAN (eV) | Depth in LAK (eV) |
| --- | --- | --- | --- |
| Li1 | 1s | 48.123 | 47.998 |
| Br1 | 3d | 67.449 | 70.193 |

Its holes are made in a supercell of 26 atoms, in which a hole's images lie at least 8.6 Å away. The electron leaves the cell, whose charge a uniform background cancels.

The charge's images are screened by the electrons' permittivity, which r²SCAN gives, for independent particles and at zero frequency, as:

```
  frequency dependent      REAL DIELECTRIC FUNCTION (independent particle, no local field effects) density-density
     E(ev)        X           Y           Z          XY          YZ          ZX
  --------------------------------------------------------------------------------------------------------------
    0.000000    3.415111    3.415111    3.415111    0.000000    0.000000   -0.000000
```

With it, Ewald's sum for a point charge in this supercell gives 0.754 eV, which the images have taken off the hole's energy and is added back.

A hole in Li1's 1s shell, on a 3×3×3 mesh. The settings with the hole are below, and then the last cycles without it and with it.

```
ENCUT = 450
LREAL = Auto
NBANDS = 60
ISMEAR = 0
SIGMA = 0.03
METAGGA = R2SCAN
ICORELEVEL = 2
CLNT = 1
CLN = 1
CLL = 0
CLZ = 1
NELECT = 104.0

       N       E                     dE             d eps       ncg     rms          rms(c)
DAV:   5    -0.248020960539E+03   -0.30393E-03   -0.36017E-04   852   0.110E-01    0.188E-02
DAV:   6    -0.248020959605E+03    0.93472E-06   -0.11000E-05   576   0.102E-02
   1 F= -.24802096E+03 E0= -.24802096E+03  d E =-.258778E-17
the core state eigenenergies are
   1-  1s    -48.1578

       N       E                     dE             d eps       ncg     rms          rms(c)
DAV:  11    -0.240548024226E+03    0.49664E-05   -0.50629E-04   800   0.709E-02    0.223E-02
DAV:  12    -0.240548027090E+03   -0.28640E-05   -0.24679E-05   560   0.239E-02
   1 F= -.24054803E+03 E0= -.24054803E+03  d E =-.235156E-13
```

VASP's list of core levels for the supercell without the hole has it at -48.1578 eV. So the hole adds (-240.548) − (-248.021) + (-48.158) + 0.754 = -39.931 eV to the level's depth.

A hole in Br1's 3d shell, on a 3×3×3 mesh. The settings with the hole are below, and then the last cycles without it and with it.

```
ENCUT = 450
LREAL = Auto
NBANDS = 60
ISMEAR = 0
SIGMA = 0.03
METAGGA = R2SCAN
ICORELEVEL = 2
CLNT = 2
CLN = 3
CLL = 2
CLZ = 1
NELECT = 104.0

       N       E                     dE             d eps       ncg     rms          rms(c)
DAV:   5    -0.248033069346E+03   -0.31212E-03   -0.35339E-04   844   0.110E-01    0.188E-02
DAV:   6    -0.248033068026E+03    0.13202E-05   -0.10915E-05   576   0.100E-02
   1 F= -.24803307E+03 E0= -.24803307E+03  d E =-.275081E-17
the core state eigenenergies are
  14-  1s -13385.6694  2s  -1751.1920  2p  -1548.1984  3s   -241.3403  3p   -175.9900
       3d    -67.4085

       N       E                     dE             d eps       ncg     rms          rms(c)
DAV:  10    -0.315015571343E+03   -0.84914E-04   -0.10491E-04   640   0.408E-02    0.228E-02
DAV:  11    -0.315015586884E+03   -0.15540E-04   -0.24353E-05   568   0.189E-02
   1 F= -.31501559E+03 E0= -.31501559E+03  d E =-.992067E-15
```

VASP's list of core levels for the supercell without the hole has it at -67.4085 eV. So the hole adds (-315.016) − (-248.033) + (-67.409) + 0.754 = -133.637 eV to the level's depth.

| Site | Depth (eV) | Hole taken from | What it adds (eV) | Sum (eV) |
| --- | --- | --- | --- | --- |
| Li1 | 48.123 | Li1 | -39.931 | 8.192 |
| Br1 | 67.449 | Br1 | -133.637 | -66.188 |

### CrAs2, a competing phase

Within 0.02 Å its space group is Pnnm, and its cell of 6 atoms has these vectors in Å, which fix x, y and z: a₁ = (0.0000, 0.0000, 3.0832); a₂ = (5.3417, 0.0000, 0.0000); a₃ = (0.0000, 6.2732, 0.0000). Each atom's number in VASP's tables for this cell (a supercell has its own), its site and its fractional coordinates are:

```
  1 Cr1   0.50000 0.50000 0.00000
  2 Cr1   0.00000 0.00000 0.50000
  3 As1   0.50000 0.32744 0.62695
  4 As1   0.00000 0.17256 0.12695
  5 As1   0.50000 0.67256 0.37305
  6 As1   0.00000 0.82744 0.87305
```

(This table is printed above, under “Field gradients and hyperfine fields at the nuclei of Li2Cr2AsBr5, polymorph S634”.)

The ground state in r²SCAN, on a 11×6×6 mesh, where the Fermi level is at 6.8863 eV. Its core levels, by atom, are:

```
       N       E                     dE             d eps       ncg     rms          rms(c)
DAV:  19    -0.936957960176E+02   -0.99054E-07   -0.64427E-07  8018   0.226E-02
   1 F= -.93695796E+02 E0= -.93694270E+02  d E =-.305292E-02  mag=     4.0428

the core state eigenenergies are
   1-  1s  -5921.6860  2s   -674.4626  2p   -568.7535
   2-  1s  -5921.6860  2s   -674.4626  2p   -568.7535
   3-  1s -11778.2631  2s  -1498.8723  2p  -1317.1811  3s   -188.6873  3p   -131.2755
       3d    -36.2630
   4-  1s -11778.2631  2s  -1498.8723  2p  -1317.1811  3s   -188.6873  3p   -131.2755
       3d    -36.2630
   5-  1s -11778.2631  2s  -1498.8723  2p  -1317.1811  3s   -188.6873  3p   -131.2755
       3d    -36.2630
   6-  1s -11778.2631  2s  -1498.8723  2p  -1317.1811  3s   -188.6873  3p   -131.2755
       3d    -36.2630
```

The ground state in LAK, on a 11×6×6 mesh, where the Fermi level is at 7.2742 eV. Its core levels, by atom, are:

```
       N       E                     dE             d eps       ncg     rms          rms(c)
DAV:  21     0.472940495322E+02   -0.30280E-06   -0.84031E-07  8034   0.201E-02
   1 F= 0.47294050E+02 E0= 0.47295378E+02  d E =-.265739E-02  mag=     4.0362

the core state eigenenergies are
   1-  1s  -5930.6743  2s   -678.5349  2p   -573.3067
   2-  1s  -5930.6743  2s   -678.5349  2p   -573.3067
   3-  1s -11791.6846  2s  -1505.4993  2p  -1324.6151  3s   -191.7788  3p   -134.0524
       3d    -38.2101
   4-  1s -11791.6846  2s  -1505.4993  2p  -1324.6151  3s   -191.7788  3p   -134.0524
       3d    -38.2101
   5-  1s -11791.6846  2s  -1505.4993  2p  -1324.6151  3s   -191.7788  3p   -134.0524
       3d    -38.2101
   6-  1s -11791.6846  2s  -1505.4993  2p  -1324.6151  3s   -191.7788  3p   -134.0524
       3d    -38.2101
```

A level's depth is the Fermi level less its own energy:

| Site | Shell | Depth in r²SCAN (eV) | Depth in LAK (eV) |
| --- | --- | --- | --- |
| Cr1 | 2p | 575.640 | 580.581 |
| As1 | 3d | 43.149 | 45.484 |

Its holes are made in a supercell of 36 atoms, in which a hole's images lie at least 8.8 Å away. It has no gap, so the electron stays in the cell, at the Fermi level.

A hole in Cr1's 2p shell, on a 4×4×4 mesh, with a net moment of 24 μB before it. The atom's own moment goes from 2.01 to 3.04 μB. The settings with the hole are below, and then the last cycles without it and with it.

```
ENCUT = 450
LREAL = Auto
NBANDS = 168
ISMEAR = 0
SIGMA = 0.1
ISPIN = 2
NELECT = 267.0
METAGGA = R2SCAN
ICORELEVEL = 2
CLNT = 1
CLN = 2
CLL = 1
CLZ = 1

       N       E                     dE             d eps       ncg     rms          rms(c)
DAV:  24    -0.542875237763E+03   -0.18623E-03   -0.45583E-04 34608   0.760E-02    0.128E-01
DAV:  25    -0.542875213018E+03    0.24745E-04   -0.30560E-04 31712   0.767E-02
   1 F= -.54287521E+03 E0= -.54286234E+03  d E =-.257417E-01  mag=    24.3798
the core state eigenenergies are
   1-  1s  -5921.6436  2s   -674.4450  2p   -568.7324

       N       E                     dE             d eps       ncg     rms          rms(c)
DAV:   4    -0.879705545621E+03    0.16496E-05   -0.13589E-05 16944   0.256E-02    0.189E-01
DAV:   5    -0.879705540371E+03    0.52504E-05   -0.13679E-05 16520   0.214E-02
   1 F= -.87970554E+03 E0= -.87967446E+03  d E =-.621509E-01  mag=    29.0604
```

VASP's list of core levels for the supercell without the hole has it at -568.7324 eV, and that run has its Fermi level at 6.8684 eV. So the hole adds (-879.674) − (-542.862) + (-568.732) − (6.868) = -912.413 eV to the level's depth.

A hole in As1's 3d shell, on a 4×4×4 mesh, with a net moment of 24 μB before it. The settings with the hole are below, and then the last cycles without it and with it.

```
ENCUT = 450
LREAL = Auto
NBANDS = 167
ISMEAR = 0
SIGMA = 0.1
ISPIN = 2
METAGGA = R2SCAN
ICORELEVEL = 2
CLNT = 2
CLN = 3
CLL = 2
CLZ = 1
NELECT = 265.0

       N       E                     dE             d eps       ncg     rms          rms(c)
DAV:  20    -0.541152183636E+03   -0.27011E-03   -0.92279E-04 30400   0.109E-01    0.991E-02
DAV:  21    -0.541152209261E+03   -0.25625E-04   -0.19446E-04 29168   0.506E-02
   1 F= -.54115221E+03 E0= -.54113901E+03  d E =-.263949E-01  mag=    24.4178
the core state eigenenergies are
  13-  1s -11778.2906  2s  -1498.8993  2p  -1317.2081  3s   -188.7130  3p   -131.3012
       3d    -36.2886

       N       E                     dE             d eps       ncg     rms          rms(c)
DAV:  19    -0.569150160829E+03   -0.41223E-04   -0.26635E-04 28216   0.678E-02    0.753E-02
DAV:  20    -0.569150157905E+03    0.29244E-05   -0.72209E-05 20416   0.432E-02
   1 F= -.56915016E+03 E0= -.56913910E+03  d E =-.221098E-01  mag=    26.6195
```

VASP's list of core levels for the supercell without the hole has it at -36.2886 eV, and that run has its Fermi level at 6.8674 eV. So the hole adds (-569.139) − (-541.139) + (-36.289) − (6.867) = -71.156 eV to the level's depth.

| Site | Depth (eV) | Hole taken from | What it adds (eV) | Sum (eV) |
| --- | --- | --- | --- | --- |
| Cr1 | 575.640 | Cr1 | -912.413 | -336.773 |
| As1 | 43.149 | As1 | -71.156 | -28.007 |

### Shifts

The mean of Li's sums in LiBr, weighted by atoms, is 8.192 eV. So Li1's line lies at 9.025 − (8.192) = +0.83 eV from it. The column without the hole is the same difference of the depths alone, and the error bar is how much that changes in LAK.

| Element | Reference | Mean of its sums (eV) |
| --- | --- | --- |
| Li | LiBr | 8.192 |
| Cr | CrBr2 | -337.255 |
| As | CrAs2 | -28.007 |
| Br | CrBr2 | -64.526 |

| Line | Phase | Site | Atoms | Reference | Shift (eV) | That shell's level, without the hole (eV) | Own hole |
| --- | --- | --- | --- | --- | --- | --- | --- |
| Li 1s | S634 | Li1 | 1 | LiBr | +0.83 ± <0.01 | +1.35 | yes |
| Li 1s | S634 | Li2 | 1 | LiBr | +1.34 ± 0.08 | +1.74 | no |
| Li 1s | S634 | Li3 | 1 | LiBr | +1.23 ± 0.07 | +1.63 | yes |
| Li 1s | S634 | Li4 | 1 | LiBr | +0.75 ± 0.01 | +1.27 | no |
| Cr 2p | S634 | Cr1 | 1 | CrBr2 | +0.54 ± 0.25 | +1.19 | no |
| Cr 2p | S634 | Cr2 | 1 | CrBr2 | +0.67 ± 0.27 | +1.33 | no |
| Cr 2p | S634 | Cr3 | 1 | CrBr2 | +0.49 ± 0.24 | +1.14 | no |
| Cr 2p | S634 | Cr4 | 1 | CrBr2 | +0.49 ± 0.25 | +1.15 | yes |
| Cr 2p | CrAs2 | Cr1 | 2 | CrBr2 | +0.48 ± 0.76 | +2.00 | yes |
| As 3d | S634 | As1 | 1 | CrAs2 | -1.15 ± 0.12 | -1.78 | yes |
| As 3d | S634 | As2 | 1 | CrAs2 | -1.14 ± 0.14 | -1.78 | no |
| Br 3d | S634 | Br1 | 1 | CrBr2 | -0.06 ± 0.09 | +0.20 | no |
| Br 3d | S634 | Br2 | 1 | CrBr2 | -0.24 ± 0.09 | +0.02 | yes |
| Br 3d | S634 | Br3 | 1 | CrBr2 | -0.73 ± 0.11 | -0.69 | yes |
| Br 3d | S634 | Br4 | 1 | CrBr2 | -0.70 ± 0.11 | -0.65 | no |
| Br 3d | S634 | Br5 | 1 | CrBr2 | -0.24 ± 0.11 | -0.19 | no |
| Br 3d | S634 | Br6 | 1 | CrBr2 | -0.27 ± 0.11 | -0.23 | no |
| Br 3d | S634 | Br7 | 1 | CrBr2 | +0.07 ± 0.10 | +0.33 | no |
| Br 3d | S634 | Br8 | 1 | CrBr2 | -0.39 ± 0.09 | -0.13 | no |
| Br 3d | S634 | Br9 | 1 | CrBr2 | -0.05 ± 0.09 | +0.21 | no |
| Br 3d | S634 | Br10 | 1 | CrBr2 | +0.10 ± 0.10 | +0.36 | no |
| Br 3d | CrBr2 | Br1 | 2 | CrBr2 | +0.00 ± <0.01 | +0.00 | no |
| Br 3d | CrBr2 | Br2 | 2 | CrBr2 | +0.00 ± <0.01 | +0.00 | yes |
| Br 3d | LiBr | Br1 | 1 | CrBr2 | -1.66 ± 0.01 | -2.03 | yes |

Where a hole closes the gap in one of two crystals that are compared, that crystal's correction for images is added to the ± of that line's shifts and spacings, and where it does in both, the difference between their corrections is.

The spacing of two elements' lines needs no valence top, and no correction for images while both holes stay compact, so its change from a competing phase is the surer mark. Its error bar is how much the same change, taken from the depths alone, differs in LAK.

| Lines | Phase | Competing phase | Difference of the mean sums (eV) | The same in the competing phase (eV) | Change (eV) |
| --- | --- | --- | --- | --- | --- |
| Br 3d − Li 1s | S634 | LiBr | -74.009 | -74.380 | +0.37 ± 0.06 |
| As 3d − Cr 2p | S634 | CrAs2 | 307.558 | 308.766 | -1.21 ± 0.37 |
| Br 3d − Cr 2p | S634 | CrBr2 | 271.930 | 272.729 | -0.80 ± 0.15 |

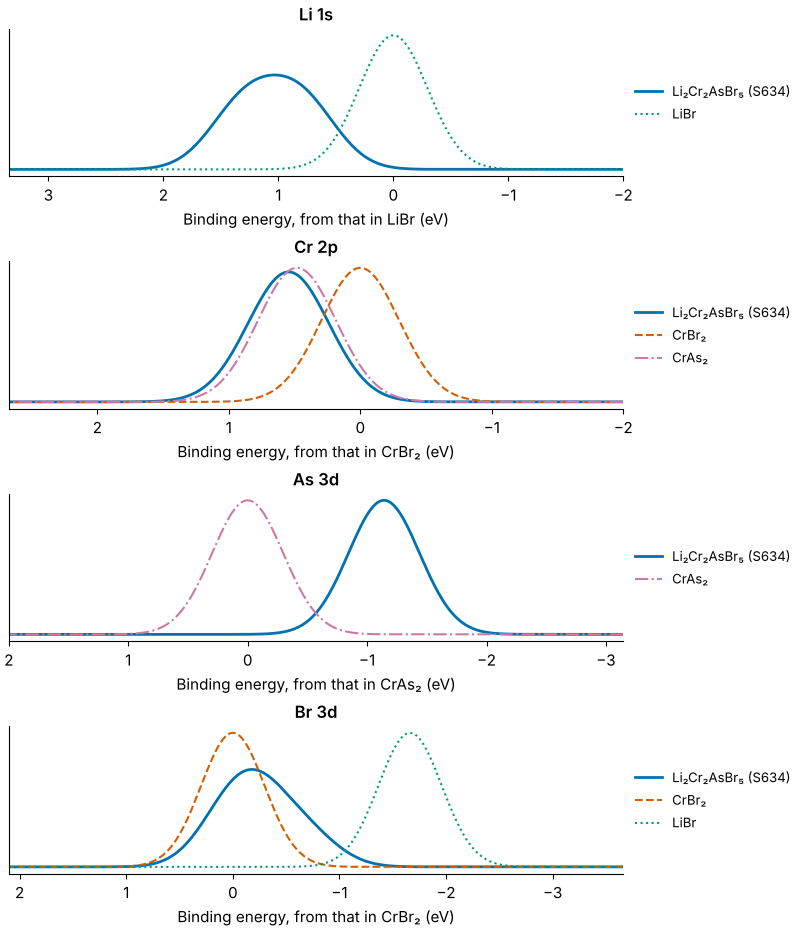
The core-level photoemission lines of Li2Cr2AsBr5 (S634) and of its competing phases, with a core hole, in r²SCAN+U (with no U in CrAs2). Each crystal's energies are counted from its own valence top, or Fermi level if it has no gap, so unless both are metals, an offset between two crystals' lines includes the difference between those zeros. Each panel's zero is the mean line of the phase that its axis names. Lines are drawn 0.7 eV wide, without spin–orbit partners or satellites.


Each is the whole time from the start to the converged result. Like runs can differ several times over from one machine to another.

```
```

## Valence photoemission of Li2Cr2AsBr5, polymorph S634

An X-ray ejects a valence electron from close to a nucleus, where its orbital is much as in the free atom. So the spectrum is the density of filled states, with each element's s, p, d and f parts weighted by that atomic shell's cross-section: I(E) = Σ (σ/s) × D(E), with s the share that is explained below. The weights fall at different rates as the photons harden, so two photon energies tell the orbitals apart.

The states are from r²SCAN+U, at a cutoff of 500 eV, on the structure that r²SCAN+rVV10 relaxed, and are repeated in LAK, a meta-GGA of another design, for an error bar. Their energies are Kohn–Sham levels, which put localised bands at too small a binding energy. Spin–orbit splitting, satellites, lifetimes and the angle of emission are left out. Spectra are broadened to 0.6 eV at half height.

A cross-section is for a whole electron, while D(E) counts only the part of each state that lies inside the atoms' spheres. So each cross-section is divided by the share of the free atom's orbital that lies inside the same sphere. That is rough where the share is small, as for a cation's empty outer shells.

Nothing bound by more than 34 eV is shown.

Polymorph S634 has the space group P1 and 20 atoms in its cell. Taken as metals: CrAs2.

Spins in S634 are parallel (ferromagnetic), the lowest order found in this cell; in CrBr2 are parallel (ferromagnetic), as relaxed, which need not be the lowest order; in CrAs2 are parallel (ferromagnetic), as relaxed, which need not be the lowest order. U − J is 2.1 eV on Cr (set by HSE06's moment), in r²SCAN and LAK alike. The orbitals' filling isn't controlled, so a shell that can be filled in several ways need not be in the lowest, or in the same one in every run. There is no Hubbard U in CrAs2, since metals and phases without spin get none, so a comparison between a phase with it and one without mixes two methods, which ± leaves out.

For reference, CrBr2, LiBr and CrAs2 are relaxed in the same way and put through the same calculation, but for the U. They made up the lowest mixture of competing phases at 0 K in the learned potential of the structure search. DFT may favour another mixture, so a sample that split could hold other phases, with other spectra.

The cross-sections are calculated for free atoms in their ground configurations, in the Hartree–Fock–Slater model, without relativity. For each electron of a shell l they are σ = (4π²αω/3)[l R(l − 1)² + (l + 1) R(l + 1)²]/(2l + 1), with R the radial dipole integral to the continuum. Each orbital is given the cross-section of the element's outermost shell of that kind. Where the filled s or p shell beneath is in the valence too, states within 6 eV of that deep band's peak are given the deep shell's cross-section instead. A d or f part with no such shell in the valence is mostly the neighbours' tails, and gets no weight.

| Shell | Level in the free atom (eV) | Barns per electron at 1.5 keV | Barns per electron at 6 keV | Radius set for the sphere (Å) | Share inside it |
| --- | --- | --- | --- | --- | --- |
| Li 2s | -5.5 | 10.7 | 0.123 | 1.28 | 0.203 |
| Li 2p | -3.5 | 0.0302 | 0.0000921 | 1.28 | 0.132 |
| Cr 4s | -5.9 | 211 | 9.93 | 1.39 | 0.279 |
| Cr 4p | -3.2 | 46.3 | 0.737 | 1.39 | 0.0743 |
| Cr 3d | -6.5 | 173 | 0.605 | 1.39 | 0.927 |
| As 4s | -17.4 | 904 | 52.7 | 1.19 | 0.734 |
| As 4p | -7.9 | 534 | 13.2 | 1.19 | 0.496 |
| Br 4s | -23.4 | 1240 | 75.1 | 1.2 | 0.854 |
| Br 4p | -11.2 | 868 | 23.5 | 1.2 | 0.684 |

### Li2Cr2AsBr5, polymorph S634

In r²SCAN+U, on a 5×4×3 mesh, the highest filled level is at 1.9546 eV. The settings and the last cycles are below, and then, as a sample of VASP's projections, those of the highest filled band of spin up at the first k-point. The atoms are 4 Li, 4 Cr, 2 As, 10 Br, in that order.

```
ENCUT = 500
ISMEAR = 0
SIGMA = 0.03
ISPIN = 2
LDAU = True
LDAUL = -1 2 -1 -1
LDAUU = 0.0 2.1 0.0 0.0
METAGGA = R2SCAN
LORBIT = 1
RWIGS = 1.28 1.39 1.19 1.2

       N       E                     dE             d eps       ncg     rms          rms(c)
DAV:  18    -0.263938891694E+03   -0.46072E-04   -0.19716E-04 14760   0.115E-01    0.160E-02
DAV:  19    -0.263938897163E+03   -0.54683E-05   -0.15949E-05 10416   0.726E-02
   1 F= -.26393890E+03 E0= -.26393890E+03  d E =-.482629E-14  mag=    12.0000

band    90 # energy    1.70932827 # occ.  1.00000000
ion      s     py     pz     px    dxy    dyz    dz2    dxz  x2-y2  fy3x2   fxyz   fyz2    fz3   fxz2   fzx2    fx3    tot
    1  0.000  0.000  0.001  0.000  0.000  0.000  0.000  0.000  0.000  0.000  0.000  0.000  0.000  0.000  0.000  0.000  0.002
    2  0.000  0.000  0.000  0.000  0.000  0.000  0.000  0.000  0.000  0.000  0.000  0.000  0.000  0.000  0.000  0.000  0.001
    3  0.000  0.000  0.000  0.000  0.000  0.000  0.000  0.000  0.000  0.000  0.000  0.000  0.000  0.000  0.000  0.000  0.000
    4  0.000  0.000  0.000  0.000  0.001  0.000  0.000  0.000  0.000  0.000  0.000  0.000  0.000  0.000  0.000  0.000  0.002
    5  0.009  0.005  0.005  0.000  0.009  0.090  0.000  0.000  0.012  0.000  0.002  0.000  0.000  0.000  0.000  0.000  0.133
    6  0.005  0.002  0.002  0.000  0.004  0.044  0.006  0.003  0.001  0.000  0.001  0.000  0.000  0.000  0.000  0.000  0.068
    7  0.004  0.001  0.002  0.000  0.008  0.066  0.006  0.001  0.008  0.000  0.001  0.000  0.000  0.000  0.000  0.000  0.097
    8  0.009  0.002  0.004  0.000  0.008  0.094  0.000  0.003  0.005  0.000  0.001  0.000  0.000  0.000  0.000  0.000  0.126
    9  0.002  0.074  0.005  0.000  0.000  0.000  0.000  0.002  0.000  0.000  0.000  0.000  0.000  0.000  0.000  0.000  0.084
   10  0.001  0.063  0.001  0.000  0.000  0.000  0.000  0.001  0.000  0.000  0.000  0.000  0.000  0.000  0.000  0.000  0.066
   11  0.000  0.005  0.000  0.000  0.000  0.000  0.000  0.000  0.000  0.000  0.000  0.000  0.000  0.000  0.000  0.000  0.005
   12  0.000  0.005  0.000  0.000  0.000  0.000  0.000  0.000  0.000  0.000  0.000  0.000  0.000  0.000  0.000  0.000  0.005
   13  0.000  0.009  0.006  0.000  0.000  0.000  0.000  0.000  0.000  0.000  0.000  0.000  0.000  0.000  0.000  0.000  0.016
   14  0.000  0.033  0.014  0.001  0.000  0.000  0.000  0.000  0.000  0.000  0.000  0.000  0.000  0.000  0.000  0.000  0.048
   15  0.001  0.018  0.013  0.000  0.000  0.000  0.000  0.000  0.000  0.000  0.000  0.000  0.000  0.000  0.000  0.000  0.032
   16  0.000  0.008  0.008  0.001  0.000  0.000  0.000  0.000  0.000  0.000  0.000  0.000  0.000  0.000  0.000  0.000  0.018
   17  0.000  0.007  0.004  0.000  0.000  0.000  0.000  0.000  0.000  0.000  0.000  0.000  0.000  0.000  0.000  0.000  0.012
   18  0.000  0.007  0.002  0.000  0.000  0.000  0.000  0.000  0.000  0.000  0.000  0.000  0.000  0.000  0.000  0.000  0.010
   19  0.000  0.003  0.003  0.001  0.000  0.000  0.000  0.000  0.000  0.000  0.000  0.000  0.000  0.000  0.000  0.000  0.007
   20  0.001  0.006  0.006  0.000  0.000  0.000  0.000  0.000  0.000  0.000  0.000  0.000  0.000  0.000  0.000  0.000  0.012
tot    0.033  0.247  0.078  0.005  0.030  0.295  0.013  0.011  0.027  0.000  0.006  0.001  0.000  0.000  0.000  0.000  0.746
```

In LAK+U, on a 5×4×3 mesh, the highest filled level is at 2.1045 eV. The settings and the last cycles are below, and then, as a sample of VASP's projections, those of the highest filled band of spin up at the first k-point. The atoms are 4 Li, 4 Cr, 2 As, 10 Br, in that order.

```
ENCUT = 500
ISMEAR = 0
SIGMA = 0.03
ISPIN = 2
LDAU = True
LDAUL = -1 2 -1 -1
LDAUU = 0.0 2.1 0.0 0.0
METAGGA = LAK
LORBIT = 1
RWIGS = 1.28 1.39 1.19 1.2

       N       E                     dE             d eps       ncg     rms          rms(c)
DAV:  18     0.157064552990E+03    0.11358E-04   -0.25316E-04 17472   0.118E-01    0.196E-02
DAV:  19     0.157064547199E+03   -0.57908E-05   -0.26939E-05 10800   0.913E-02
   1 F= 0.15706455E+03 E0= 0.15706455E+03  d E =-.223983E-37  mag=    11.9999

band    90 # energy    1.83628167 # occ.  1.00000000
ion      s     py     pz     px    dxy    dyz    dz2    dxz  x2-y2  fy3x2   fxyz   fyz2    fz3   fxz2   fzx2    fx3    tot
    1  0.000  0.000  0.000  0.000  0.000  0.000  0.000  0.000  0.000  0.000  0.000  0.000  0.000  0.000  0.000  0.000  0.002
    2  0.000  0.000  0.000  0.000  0.000  0.000  0.000  0.000  0.000  0.000  0.000  0.000  0.000  0.000  0.000  0.000  0.001
    3  0.000  0.000  0.000  0.000  0.000  0.000  0.000  0.000  0.000  0.000  0.000  0.000  0.000  0.000  0.000  0.000  0.000
    4  0.000  0.000  0.000  0.000  0.001  0.000  0.000  0.000  0.000  0.000  0.000  0.000  0.000  0.000  0.000  0.000  0.002
    5  0.009  0.005  0.005  0.000  0.009  0.086  0.000  0.000  0.011  0.000  0.002  0.000  0.000  0.000  0.000  0.000  0.128
    6  0.006  0.002  0.003  0.000  0.005  0.047  0.004  0.002  0.002  0.000  0.001  0.000  0.000  0.000  0.000  0.000  0.072
    7  0.005  0.001  0.002  0.000  0.010  0.072  0.004  0.001  0.008  0.000  0.001  0.000  0.000  0.000  0.000  0.000  0.104
    8  0.009  0.002  0.004  0.000  0.009  0.088  0.000  0.002  0.005  0.000  0.001  0.000  0.000  0.000  0.000  0.000  0.119
    9  0.002  0.074  0.004  0.000  0.000  0.000  0.000  0.002  0.001  0.000  0.000  0.000  0.000  0.000  0.000  0.000  0.083
   10  0.002  0.065  0.000  0.000  0.000  0.000  0.000  0.001  0.000  0.000  0.000  0.000  0.000  0.000  0.000  0.000  0.069
   11  0.000  0.006  0.000  0.000  0.000  0.000  0.000  0.000  0.000  0.000  0.000  0.000  0.000  0.000  0.000  0.000  0.006
   12  0.000  0.006  0.000  0.000  0.000  0.000  0.000  0.000  0.000  0.000  0.000  0.000  0.000  0.000  0.000  0.000  0.006
   13  0.000  0.010  0.007  0.000  0.000  0.000  0.000  0.000  0.000  0.000  0.000  0.000  0.000  0.000  0.000  0.000  0.018
   14  0.000  0.031  0.012  0.001  0.000  0.000  0.000  0.000  0.000  0.000  0.000  0.000  0.000  0.000  0.000  0.000  0.045
   15  0.001  0.017  0.012  0.000  0.000  0.000  0.000  0.000  0.000  0.000  0.000  0.000  0.000  0.000  0.000  0.000  0.029
   16  0.000  0.009  0.009  0.001  0.000  0.000  0.000  0.000  0.000  0.000  0.000  0.000  0.000  0.000  0.000  0.000  0.020
   17  0.000  0.007  0.003  0.000  0.000  0.000  0.000  0.000  0.000  0.000  0.000  0.000  0.000  0.000  0.000  0.000  0.010
   18  0.000  0.007  0.002  0.000  0.000  0.000  0.000  0.000  0.000  0.000  0.000  0.000  0.000  0.000  0.000  0.000  0.010
   19  0.000  0.003  0.003  0.001  0.000  0.000  0.000  0.000  0.000  0.000  0.000  0.000  0.000  0.000  0.000  0.000  0.007
   20  0.000  0.005  0.005  0.000  0.000  0.000  0.000  0.000  0.000  0.000  0.000  0.000  0.000  0.000  0.000  0.000  0.010
tot    0.036  0.250  0.071  0.005  0.034  0.294  0.008  0.008  0.028  0.000  0.006  0.001  0.000  0.000  0.000  0.000  0.741
```

The filled states of r²SCAN+U, per eV and atom, summed from VASP's projections with a Gaussian of standard deviation 0.15 eV, and the two spectra in barns per eV and atom, are below. Rows with next to no filled states are left out.

| Binding energy (eV) | Li s | Li p | Li d | Cr s | Cr p | Cr d | As s | As p | Br s | Br p | At 1.5 keV | At 6 keV |
| --- | --- | --- | --- | --- | --- | --- | --- | --- | --- | --- | --- | --- |
| -0.2 | 0.000 | 0.000 | 0.000 | 0.000 | 0.000 | 0.002 | 0.000 | 0.003 | 0.000 | 0.001 | 17.5 | 0.416 |
| 0.0 | 0.000 | 0.000 | 0.000 | 0.001 | 0.002 | 0.017 | 0.000 | 0.014 | 0.000 | 0.007 | 55.6 | 1.33 |
| 0.2 | 0.000 | 0.001 | 0.000 | 0.006 | 0.007 | 0.083 | 0.001 | 0.052 | 0.001 | 0.034 | 114 | 2.76 |
| 0.4 | 0.000 | 0.001 | 0.000 | 0.010 | 0.010 | 0.117 | 0.001 | 0.088 | 0.001 | 0.057 | 156 | 3.78 |
| 0.6 | 0.000 | 0.001 | 0.000 | 0.005 | 0.006 | 0.052 | 0.000 | 0.060 | 0.001 | 0.041 | 170 | 4.14 |
| 0.8 | 0.000 | 0.001 | 0.000 | 0.003 | 0.009 | 0.073 | 0.000 | 0.063 | 0.001 | 0.062 | 202 | 4.87 |
| 1.0 | 0.001 | 0.002 | 0.001 | 0.005 | 0.018 | 0.174 | 0.001 | 0.109 | 0.001 | 0.108 | 249 | 5.92 |
| 1.2 | 0.001 | 0.002 | 0.001 | 0.005 | 0.016 | 0.182 | 0.001 | 0.086 | 0.001 | 0.101 | 266 | 6.33 |
| 1.4 | 0.000 | 0.002 | 0.001 | 0.004 | 0.008 | 0.145 | 0.001 | 0.037 | 0.001 | 0.116 | 284 | 6.83 |
| 1.6 | 0.001 | 0.004 | 0.001 | 0.002 | 0.005 | 0.197 | 0.001 | 0.019 | 0.001 | 0.219 | 353 | 8.56 |
| 1.8 | 0.002 | 0.006 | 0.002 | 0.002 | 0.005 | 0.312 | 0.001 | 0.017 | 0.001 | 0.297 | 456 | 11.1 |
| 2.0 | 0.003 | 0.008 | 0.003 | 0.002 | 0.007 | 0.389 | 0.001 | 0.023 | 0.001 | 0.367 | 551 | 13.5 |
| 2.2 | 0.003 | 0.010 | 0.004 | 0.003 | 0.008 | 0.312 | 0.001 | 0.025 | 0.001 | 0.424 | 622 | 15.5 |
| 2.4 | 0.003 | 0.012 | 0.004 | 0.003 | 0.009 | 0.248 | 0.001 | 0.023 | 0.001 | 0.462 | 678 | 17.1 |
| 2.6 | 0.004 | 0.014 | 0.004 | 0.003 | 0.011 | 0.282 | 0.001 | 0.020 | 0.002 | 0.518 | 729 | 18.6 |
| 2.8 | 0.005 | 0.014 | 0.004 | 0.004 | 0.012 | 0.270 | 0.001 | 0.018 | 0.002 | 0.554 | 756 | 19.4 |
| 3.0 | 0.005 | 0.014 | 0.003 | 0.005 | 0.012 | 0.199 | 0.001 | 0.015 | 0.002 | 0.539 | 747 | 19.4 |
| 3.2 | 0.006 | 0.013 | 0.003 | 0.005 | 0.012 | 0.168 | 0.001 | 0.012 | 0.003 | 0.521 | 712 | 18.6 |
| 3.4 | 0.007 | 0.012 | 0.002 | 0.006 | 0.013 | 0.152 | 0.002 | 0.011 | 0.003 | 0.486 | 656 | 17.3 |
| 3.6 | 0.007 | 0.009 | 0.002 | 0.006 | 0.013 | 0.120 | 0.002 | 0.009 | 0.003 | 0.414 | 582 | 15.4 |
| 3.8 | 0.005 | 0.007 | 0.001 | 0.006 | 0.013 | 0.093 | 0.002 | 0.010 | 0.003 | 0.342 | 522 | 13.9 |
| 4.0 | 0.005 | 0.006 | 0.001 | 0.006 | 0.015 | 0.083 | 0.003 | 0.012 | 0.003 | 0.336 | 512 | 13.7 |
| 4.2 | 0.006 | 0.008 | 0.001 | 0.008 | 0.020 | 0.080 | 0.004 | 0.016 | 0.004 | 0.391 | 540 | 14.5 |
| 4.4 | 0.008 | 0.009 | 0.001 | 0.009 | 0.022 | 0.076 | 0.004 | 0.017 | 0.004 | 0.421 | 543 | 14.7 |
| 4.6 | 0.008 | 0.008 | 0.001 | 0.013 | 0.017 | 0.064 | 0.003 | 0.013 | 0.003 | 0.349 | 490 | 13.4 |
| 4.8 | 0.006 | 0.005 | 0.001 | 0.022 | 0.009 | 0.043 | 0.002 | 0.010 | 0.003 | 0.268 | 413 | 11.5 |
| 5.0 | 0.004 | 0.004 | 0.001 | 0.034 | 0.005 | 0.030 | 0.002 | 0.011 | 0.004 | 0.238 | 340 | 9.66 |
| 5.2 | 0.003 | 0.003 | 0.001 | 0.033 | 0.003 | 0.026 | 0.002 | 0.010 | 0.003 | 0.179 | 251 | 7.25 |
| 5.4 | 0.001 | 0.001 | 0.000 | 0.017 | 0.001 | 0.014 | 0.001 | 0.005 | 0.001 | 0.079 | 145 | 4.2 |
| 5.6 | 0.000 | 0.000 | 0.000 | 0.004 | 0.000 | 0.003 | 0.000 | 0.001 | 0.000 | 0.015 | 58.5 | 1.71 |
| 5.8 | 0.000 | 0.000 | 0.000 | 0.000 | 0.000 | 0.000 | 0.000 | 0.000 | 0.000 | 0.001 | 15.6 | 0.455 |
| 9.0 | 0.000 | 0.000 | 0.000 | 0.000 | 0.000 | 0.001 | 0.005 | 0.000 | 0.000 | 0.000 | 15.6 | 0.874 |
| 9.2 | 0.000 | 0.000 | 0.000 | 0.000 | 0.002 | 0.003 | 0.029 | 0.000 | 0.000 | 0.000 | 33.7 | 1.88 |
| 9.4 | 0.000 | 0.000 | 0.000 | 0.001 | 0.003 | 0.004 | 0.043 | 0.000 | 0.000 | 0.000 | 49.3 | 2.75 |
| 9.6 | 0.000 | 0.000 | 0.000 | 0.002 | 0.002 | 0.003 | 0.039 | 0.000 | 0.000 | 0.000 | 62.4 | 3.49 |
| 9.8 | 0.000 | 0.000 | 0.000 | 0.002 | 0.003 | 0.004 | 0.057 | 0.000 | 0.000 | 0.001 | 82.6 | 4.62 |
| 10.0 | 0.000 | 0.000 | 0.000 | 0.004 | 0.005 | 0.005 | 0.088 | 0.000 | 0.001 | 0.001 | 104 | 5.81 |
| 10.2 | 0.000 | 0.000 | 0.000 | 0.006 | 0.005 | 0.004 | 0.091 | 0.000 | 0.002 | 0.001 | 107 | 6 |
| 10.4 | 0.000 | 0.000 | 0.000 | 0.004 | 0.003 | 0.003 | 0.062 | 0.000 | 0.001 | 0.001 | 91.8 | 5.14 |
| 10.6 | 0.000 | 0.000 | 0.000 | 0.003 | 0.003 | 0.002 | 0.050 | 0.000 | 0.001 | 0.001 | 74.4 | 4.18 |
| 10.8 | 0.000 | 0.000 | 0.000 | 0.004 | 0.003 | 0.001 | 0.052 | 0.000 | 0.001 | 0.001 | 57.7 | 3.24 |
| 11.0 | 0.000 | 0.000 | 0.000 | 0.002 | 0.001 | 0.001 | 0.022 | 0.000 | 0.001 | 0.000 | 34.4 | 1.93 |
| 11.2 | 0.000 | 0.000 | 0.000 | 0.000 | 0.000 | 0.000 | 0.002 | 0.000 | 0.000 | 0.000 | 13 | 0.732 |
| 14.4 | 0.000 | 0.000 | 0.000 | 0.000 | 0.000 | 0.000 | 0.000 | 0.000 | 0.015 | 0.000 | 104 | 6.24 |
| 14.6 | 0.001 | 0.001 | 0.001 | 0.000 | 0.001 | 0.001 | 0.000 | 0.000 | 0.168 | 0.000 | 268 | 16.1 |
| 14.8 | 0.001 | 0.003 | 0.001 | 0.001 | 0.001 | 0.002 | 0.000 | 0.000 | 0.383 | 0.000 | 442 | 26.6 |
| 15.0 | 0.001 | 0.002 | 0.001 | 0.000 | 0.001 | 0.001 | 0.000 | 0.000 | 0.312 | 0.000 | 589 | 35.5 |
| 15.2 | 0.001 | 0.003 | 0.001 | 0.001 | 0.003 | 0.003 | 0.000 | 0.000 | 0.561 | 0.000 | 759 | 45.6 |
| 15.4 | 0.001 | 0.002 | 0.001 | 0.002 | 0.005 | 0.004 | 0.000 | 0.000 | 0.682 | 0.001 | 867 | 52.1 |
| 15.6 | 0.001 | 0.001 | 0.000 | 0.003 | 0.005 | 0.004 | 0.000 | 0.000 | 0.579 | 0.001 | 825 | 49.6 |
| 15.8 | 0.001 | 0.001 | 0.000 | 0.004 | 0.003 | 0.002 | 0.000 | 0.000 | 0.472 | 0.001 | 687 | 41.3 |
| 16.0 | 0.001 | 0.001 | 0.000 | 0.005 | 0.002 | 0.001 | 0.001 | 0.000 | 0.384 | 0.001 | 493 | 29.6 |
| 16.2 | 0.000 | 0.000 | 0.000 | 0.002 | 0.001 | 0.000 | 0.000 | 0.000 | 0.136 | 0.000 | 265 | 15.9 |
| 16.4 | 0.000 | 0.000 | 0.000 | 0.000 | 0.000 | 0.000 | 0.000 | 0.000 | 0.013 | 0.000 | 93.5 | 5.62 |

The peaks at 1.5 keV are below. A peak's place in LAK is the energy that has the same share of the electrons above it.

| Phase | Binding energy (eV) | In LAK (eV) | Height (b/eV per atom) | Made of |
| --- | --- | --- | --- | --- |
| S634 | 2.8 ± 0.1 | 2.9 | 756 | Br p 89% |
| S634 | 10.1 ± 0.1 | 10.0 | 108 | As s 90% |
| S634 | 15.4 ± 0.1 | 15.5 | 867 | Br s 99% |

### CrBr2, a competing phase

In r²SCAN+U, on a 8×8×3 mesh, the highest filled level is at 2.1875 eV. The settings and the last cycles are below, and then, as a sample of VASP's projections, those of the highest filled band of spin up at the first k-point. The atoms are 2 Cr, 4 Br, in that order.

```
ENCUT = 500
ISMEAR = 0
SIGMA = 0.03
ISPIN = 2
LDAU = True
LDAUL = 2 -1
LDAUU = 2.1 0.0
METAGGA = R2SCAN
LORBIT = 1
RWIGS = 1.39 1.2

       N       E                     dE             d eps       ncg     rms          rms(c)
DAV:  14    -0.910359904779E+02   -0.25828E-05   -0.42033E-04 11984   0.484E-01    0.397E-02
DAV:  15    -0.910359922424E+02   -0.17646E-05   -0.40766E-05  8360   0.161E-01
   1 F= -.91035992E+02 E0= -.91035992E+02  d E =-.131375E-14  mag=     7.9998

band    32 # energy    2.18190422 # occ.  1.00000000
ion      s     py     pz     px    dxy    dyz    dz2    dxz  x2-y2  fy3x2   fxyz   fyz2    fz3   fxz2   fzx2    fx3    tot
    1  0.006  0.000  0.000  0.000  0.000  0.037  0.030  0.000  0.206  0.000  0.000  0.000  0.000  0.000  0.000  0.000  0.279
    2  0.006  0.000  0.000  0.000  0.000  0.037  0.030  0.000  0.206  0.000  0.000  0.000  0.000  0.000  0.000  0.000  0.279
    3  0.001  0.070  0.001  0.000  0.000  0.000  0.000  0.000  0.000  0.000  0.000  0.000  0.000  0.000  0.000  0.000  0.072
    4  0.001  0.070  0.001  0.000  0.000  0.000  0.000  0.000  0.000  0.000  0.000  0.000  0.000  0.000  0.000  0.000  0.072
    5  0.000  0.071  0.002  0.000  0.000  0.000  0.000  0.000  0.000  0.000  0.000  0.000  0.000  0.000  0.000  0.000  0.074
    6  0.000  0.071  0.002  0.000  0.000  0.000  0.000  0.000  0.000  0.000  0.000  0.000  0.000  0.000  0.000  0.000  0.074
tot    0.014  0.282  0.005  0.000  0.000  0.075  0.061  0.000  0.412  0.000  0.000  0.000  0.000  0.000  0.000  0.000  0.849
```

In LAK+U, on a 8×8×3 mesh, the highest filled level is at 2.2458 eV. The settings and the last cycles are below, and then, as a sample of VASP's projections, those of the highest filled band of spin up at the first k-point. The atoms are 2 Cr, 4 Br, in that order.

```
ENCUT = 500
ISMEAR = 0
SIGMA = 0.03
ISPIN = 2
LDAU = True
LDAUL = 2 -1
LDAUU = 2.1 0.0
METAGGA = LAK
LORBIT = 1
RWIGS = 1.39 1.2

       N       E                     dE             d eps       ncg     rms          rms(c)
DAV:  15     0.604864429339E+02    0.11432E-04   -0.27482E-04 10792   0.449E-01    0.262E-02
DAV:  16     0.604864423044E+02   -0.62950E-06   -0.42224E-05  8400   0.116E-01
   1 F= 0.60486442E+02 E0= 0.60486442E+02  d E =-.215050E-12  mag=     8.0006

band    32 # energy    2.24038091 # occ.  1.00000000
ion      s     py     pz     px    dxy    dyz    dz2    dxz  x2-y2  fy3x2   fxyz   fyz2    fz3   fxz2   fzx2    fx3    tot
    1  0.007  0.000  0.000  0.000  0.000  0.042  0.030  0.000  0.204  0.000  0.000  0.000  0.000  0.000  0.000  0.000  0.283
    2  0.007  0.000  0.000  0.000  0.000  0.042  0.030  0.000  0.204  0.000  0.000  0.000  0.000  0.000  0.000  0.000  0.283
    3  0.001  0.068  0.001  0.000  0.000  0.000  0.000  0.000  0.000  0.000  0.000  0.000  0.000  0.000  0.000  0.000  0.070
    4  0.001  0.068  0.001  0.000  0.000  0.000  0.000  0.000  0.000  0.000  0.000  0.000  0.000  0.000  0.000  0.000  0.070
    5  0.000  0.070  0.002  0.000  0.000  0.000  0.000  0.000  0.000  0.000  0.000  0.000  0.000  0.000  0.000  0.000  0.072
    6  0.000  0.070  0.002  0.000  0.000  0.000  0.000  0.000  0.000  0.000  0.000  0.000  0.000  0.000  0.000  0.000  0.072
tot    0.015  0.276  0.005  0.000  0.000  0.085  0.060  0.000  0.409  0.000  0.000  0.000  0.000  0.000  0.000  0.000  0.850
```

The filled states of r²SCAN+U, per eV and atom, summed from VASP's projections with a Gaussian of standard deviation 0.15 eV, and the two spectra in barns per eV and atom, are below. Rows with next to no filled states are left out.

| Binding energy (eV) | Cr s | Cr p | Cr d | Cr f | Br s | Br p | Br d | At 1.5 keV | At 6 keV |
| --- | --- | --- | --- | --- | --- | --- | --- | --- | --- |
| -0.4 | 0.000 | 0.000 | 0.001 | 0.000 | 0.000 | 0.000 | 0.000 | 14.3 | 0.297 |
| -0.2 | 0.000 | 0.000 | 0.028 | 0.000 | 0.000 | 0.010 | 0.000 | 58.5 | 1.21 |
| 0.0 | 0.004 | 0.000 | 0.223 | 0.000 | 0.001 | 0.073 | 0.001 | 138 | 2.84 |
| 0.2 | 0.007 | 0.001 | 0.478 | 0.000 | 0.002 | 0.149 | 0.002 | 189 | 3.87 |
| 0.4 | 0.004 | 0.001 | 0.291 | 0.000 | 0.002 | 0.085 | 0.001 | 156 | 3.16 |
| 0.6 | 0.001 | 0.000 | 0.065 | 0.000 | 0.000 | 0.017 | 0.000 | 97.8 | 1.91 |
| 0.8 | 0.000 | 0.001 | 0.122 | 0.000 | 0.000 | 0.028 | 0.000 | 101 | 1.75 |
| 1.0 | 0.002 | 0.002 | 0.423 | 0.000 | 0.000 | 0.076 | 0.001 | 158 | 2.48 |
| 1.2 | 0.004 | 0.002 | 0.701 | 0.000 | 0.001 | 0.075 | 0.002 | 213 | 3.08 |
| 1.4 | 0.004 | 0.003 | 0.814 | 0.001 | 0.001 | 0.064 | 0.002 | 249 | 3.61 |
| 1.6 | 0.003 | 0.006 | 0.738 | 0.001 | 0.001 | 0.100 | 0.003 | 293 | 4.91 |
| 1.8 | 0.003 | 0.009 | 0.608 | 0.002 | 0.001 | 0.182 | 0.002 | 363 | 7.41 |
| 2.0 | 0.003 | 0.010 | 0.342 | 0.003 | 0.001 | 0.284 | 0.001 | 476 | 11.3 |
| 2.2 | 0.002 | 0.013 | 0.154 | 0.005 | 0.002 | 0.434 | 0.002 | 661 | 17 |
| 2.4 | 0.002 | 0.021 | 0.104 | 0.006 | 0.003 | 0.705 | 0.002 | 905 | 23.9 |
| 2.6 | 0.002 | 0.026 | 0.113 | 0.007 | 0.004 | 0.918 | 0.002 | 1110 | 29.5 |
| 2.8 | 0.004 | 0.025 | 0.172 | 0.006 | 0.004 | 0.953 | 0.003 | 1170 | 31 |
| 3.0 | 0.005 | 0.021 | 0.201 | 0.004 | 0.004 | 0.820 | 0.003 | 1100 | 29.1 |
| 3.2 | 0.006 | 0.019 | 0.214 | 0.003 | 0.004 | 0.709 | 0.004 | 1000 | 26.4 |
| 3.4 | 0.005 | 0.024 | 0.223 | 0.003 | 0.003 | 0.686 | 0.004 | 933 | 24.4 |
| 3.6 | 0.005 | 0.031 | 0.203 | 0.002 | 0.004 | 0.662 | 0.004 | 857 | 22.4 |
| 3.8 | 0.007 | 0.029 | 0.148 | 0.002 | 0.004 | 0.541 | 0.003 | 743 | 19.6 |
| 4.0 | 0.010 | 0.023 | 0.090 | 0.001 | 0.004 | 0.409 | 0.002 | 647 | 17.3 |
| 4.2 | 0.015 | 0.026 | 0.060 | 0.001 | 0.006 | 0.420 | 0.002 | 646 | 17.6 |
| 4.4 | 0.025 | 0.038 | 0.058 | 0.001 | 0.010 | 0.558 | 0.002 | 698 | 19.3 |
| 4.6 | 0.039 | 0.032 | 0.053 | 0.001 | 0.012 | 0.539 | 0.002 | 682 | 19.1 |
| 4.8 | 0.050 | 0.012 | 0.045 | 0.001 | 0.011 | 0.390 | 0.002 | 571 | 16.3 |
| 5.0 | 0.047 | 0.004 | 0.045 | 0.000 | 0.008 | 0.280 | 0.002 | 432 | 12.5 |
| 5.2 | 0.040 | 0.002 | 0.046 | 0.000 | 0.005 | 0.206 | 0.001 | 307 | 8.93 |
| 5.4 | 0.027 | 0.001 | 0.031 | 0.000 | 0.003 | 0.126 | 0.001 | 193 | 5.61 |
| 5.6 | 0.010 | 0.000 | 0.010 | 0.000 | 0.001 | 0.044 | 0.000 | 94.8 | 2.76 |
| 5.8 | 0.002 | 0.000 | 0.001 | 0.000 | 0.000 | 0.007 | 0.000 | 33 | 0.958 |
| 14.8 | 0.000 | 0.000 | 0.000 | 0.000 | 0.004 | 0.000 | 0.000 | 144 | 8.67 |
| 15.0 | 0.000 | 0.001 | 0.002 | 0.000 | 0.129 | 0.000 | 0.000 | 573 | 34.4 |
| 15.2 | 0.001 | 0.008 | 0.013 | 0.001 | 0.947 | 0.002 | 0.000 | 1320 | 79.3 |
| 15.4 | 0.004 | 0.020 | 0.016 | 0.004 | 1.766 | 0.004 | 0.000 | 1830 | 110 |
| 15.6 | 0.010 | 0.013 | 0.007 | 0.002 | 1.179 | 0.003 | 0.000 | 1610 | 96.8 |
| 15.8 | 0.011 | 0.004 | 0.003 | 0.001 | 0.570 | 0.002 | 0.000 | 1010 | 60.7 |
| 16.0 | 0.008 | 0.001 | 0.001 | 0.000 | 0.269 | 0.001 | 0.000 | 501 | 30 |
| 16.2 | 0.002 | 0.000 | 0.000 | 0.000 | 0.066 | 0.000 | 0.000 | 197 | 11.8 |
| 16.4 | 0.000 | 0.000 | 0.000 | 0.000 | 0.005 | 0.000 | 0.000 | 55.2 | 3.31 |

The peaks at 1.5 keV are below. A peak's place in LAK is the energy that has the same share of the electrons above it.

| Phase | Binding energy (eV) | In LAK (eV) | Height (b/eV per atom) | Made of |
| --- | --- | --- | --- | --- |
| CrBr2 | 0.2 ± <0.1 | 0.2 | 189 | Br p 65%, Cr d 31% |
| CrBr2 | 2.8 ± <0.1 | 2.8 | 1170 | Br p 95% |
| CrBr2 | 4.5 ± 0.1 | 4.4 | 704 | Br p 90% |
| CrBr2 | 15.4 ± <0.1 | 15.4 | 1830 | Br s 99% |

### LiBr, a competing phase

In r²SCAN, on a 9×9×9 mesh, the highest filled level is at -0.0656 eV. The settings and the last cycles are below, and then, as a sample of VASP's projections, those of the highest filled band at the first k-point. The atoms are 1 Li, 1 Br, in that order.

```
ENCUT = 500
ISMEAR = 0
SIGMA = 0.03
METAGGA = R2SCAN
LORBIT = 1
RWIGS = 1.28 1.2

       N       E                     dE             d eps       ncg     rms          rms(c)
DAV:   6    -0.208882380965E+02    0.20026E-05   -0.45920E-07  1232   0.387E-03    0.302E-04
DAV:   7    -0.208882377248E+02    0.37165E-06   -0.18387E-08   656   0.960E-04
   1 F= -.20888238E+02 E0= -.20888238E+02  d E =-.172213E-21

band     5 # energy   -0.06555970 # occ.  2.00000000
ion      s     py     pz     px    dxy    dyz    dz2    dxz  x2-y2    tot
    1  0.000  0.012  0.000  0.012  0.000  0.000  0.000  0.000  0.000  0.023
    2  0.000  0.322  0.000  0.322  0.000  0.000  0.000  0.000  0.000  0.644
tot    0.000  0.334  0.000  0.334  0.000  0.000  0.000  0.000  0.000  0.667
```

In LAK, on a 9×9×9 mesh, the highest filled level is at -0.0171 eV. The settings and the last cycles are below, and then, as a sample of VASP's projections, those of the highest filled band at the first k-point. The atoms are 1 Li, 1 Br, in that order.

```
ENCUT = 500
ISMEAR = 0
SIGMA = 0.03
METAGGA = LAK
LORBIT = 1
RWIGS = 1.28 1.2

       N       E                     dE             d eps       ncg     rms          rms(c)
DAV:   7     0.993083963321E+01   -0.22480E-05   -0.26033E-07   720   0.371E-03    0.304E-04
DAV:   8     0.993083893200E+01   -0.70120E-06   -0.30817E-08   608   0.112E-03
   1 F= 0.99308389E+01 E0= 0.99308389E+01  d E =-.548813E-42

band     5 # energy   -0.01710108 # occ.  2.00000000
ion      s     py     pz     px    dxy    dyz    dz2    dxz  x2-y2    tot
    1  0.000  0.011  0.000  0.011  0.000  0.000  0.000  0.000  0.000  0.023
    2  0.000  0.320  0.000  0.320  0.000  0.000  0.000  0.000  0.000  0.641
tot    0.000  0.332  0.000  0.332  0.000  0.000  0.000  0.000  0.000  0.663
```

The filled states of r²SCAN, per eV and atom, summed from VASP's projections with a Gaussian of standard deviation 0.15 eV, and the two spectra in barns per eV and atom, are below. Rows with next to no filled states are left out.

| Binding energy (eV) | Li s | Li p | Li d | Br s | Br p | At 1.5 keV | At 6 keV |
| --- | --- | --- | --- | --- | --- | --- | --- |
| -0.4 | 0.000 | 0.000 | 0.000 | 0.000 | 0.002 | 36.2 | 0.98 |
| -0.2 | 0.000 | 0.001 | 0.000 | 0.000 | 0.042 | 146 | 3.94 |
| 0.0 | 0.000 | 0.004 | 0.003 | 0.000 | 0.243 | 381 | 10.3 |
| 0.2 | 0.000 | 0.011 | 0.010 | 0.000 | 0.589 | 691 | 18.7 |
| 0.4 | 0.002 | 0.018 | 0.015 | 0.001 | 0.829 | 932 | 25.3 |
| 0.6 | 0.003 | 0.026 | 0.015 | 0.001 | 0.847 | 1020 | 27.6 |
| 0.8 | 0.005 | 0.032 | 0.011 | 0.001 | 0.792 | 989 | 26.8 |
| 1.0 | 0.009 | 0.035 | 0.008 | 0.002 | 0.715 | 904 | 24.5 |
| 1.2 | 0.009 | 0.037 | 0.006 | 0.003 | 0.665 | 767 | 20.9 |
| 1.4 | 0.006 | 0.025 | 0.004 | 0.003 | 0.404 | 599 | 16.3 |
| 1.6 | 0.007 | 0.023 | 0.003 | 0.003 | 0.340 | 484 | 13.2 |
| 1.8 | 0.012 | 0.022 | 0.003 | 0.004 | 0.353 | 439 | 12 |
| 2.0 | 0.013 | 0.018 | 0.003 | 0.004 | 0.309 | 426 | 11.7 |
| 2.2 | 0.019 | 0.014 | 0.003 | 0.005 | 0.300 | 466 | 12.8 |
| 2.4 | 0.030 | 0.024 | 0.004 | 0.005 | 0.464 | 555 | 15.2 |
| 2.6 | 0.035 | 0.034 | 0.004 | 0.004 | 0.558 | 581 | 15.9 |
| 2.8 | 0.026 | 0.025 | 0.003 | 0.002 | 0.398 | 456 | 12.4 |
| 3.0 | 0.011 | 0.009 | 0.001 | 0.000 | 0.150 | 250 | 6.8 |
| 3.2 | 0.002 | 0.001 | 0.000 | 0.000 | 0.024 | 92.4 | 2.51 |
| 3.4 | 0.000 | 0.000 | 0.000 | 0.000 | 0.001 | 22.1 | 0.599 |
| 12.8 | 0.000 | 0.000 | 0.000 | 0.003 | 0.000 | 109 | 6.57 |
| 13.0 | 0.000 | 0.000 | 0.000 | 0.095 | 0.000 | 439 | 26.5 |
| 13.2 | 0.001 | 0.004 | 0.003 | 0.730 | 0.000 | 1020 | 61.7 |
| 13.4 | 0.003 | 0.010 | 0.004 | 1.395 | 0.000 | 1420 | 85.9 |
| 13.6 | 0.005 | 0.007 | 0.002 | 0.951 | 0.000 | 1250 | 75.1 |
| 13.8 | 0.004 | 0.003 | 0.000 | 0.402 | 0.000 | 733 | 44.3 |
| 14.0 | 0.002 | 0.000 | 0.000 | 0.124 | 0.000 | 311 | 18.8 |
| 14.2 | 0.000 | 0.000 | 0.000 | 0.016 | 0.000 | 95.8 | 5.78 |
| 14.4 | 0.000 | 0.000 | 0.000 | 0.001 | 0.000 | 20.3 | 1.22 |

The peaks at 1.5 keV are below. A peak's place in LAK is the energy that has the same share of the electrons above it.

| Phase | Binding energy (eV) | In LAK (eV) | Height (b/eV per atom) | Made of |
| --- | --- | --- | --- | --- |
| LiBr | 0.6 ± <0.1 | 0.6 | 1020 | Br p 100% |
| LiBr | 2.5 ± 0.1 | 2.4 | 585 | Br p 99% |
| LiBr | 13.4 ± <0.1 | 13.4 | 1420 | Br s 100% |

### CrAs2, a competing phase

In r²SCAN, on a 12×7×6 mesh, the Fermi level is at 5.4924 eV. The settings and the last cycles are below, and then, as a sample of VASP's projections, those of the highest filled band of spin up at the first k-point. The atoms are 2 Cr, 4 As, in that order.

```
ENCUT = 500
ISMEAR = 0
SIGMA = 0.1
ISPIN = 2
METAGGA = R2SCAN
LORBIT = 1
RWIGS = 1.39 1.19

       N       E                     dE             d eps       ncg     rms          rms(c)
DAV:  16    -0.937974861932E+02   -0.14334E-04   -0.42758E-05 27416   0.740E-02    0.979E-03
DAV:  17    -0.937974880927E+02   -0.18995E-05   -0.56985E-06 16014   0.422E-02
   1 F= -.93797488E+02 E0= -.93795929E+02  d E =-.311760E-02  mag=     4.0408

band    46 # energy    4.32801662 # occ.  1.00000000
ion      s     py     pz     px    dxy    dyz    dz2    dxz  x2-y2  fy3x2   fxyz   fyz2    fz3   fxz2   fzx2    fx3    tot
    1  0.002  0.000  0.000  0.000  0.012  0.000  0.025  0.000  0.384  0.000  0.000  0.000  0.000  0.000  0.000  0.000  0.422
    2  0.002  0.000  0.000  0.000  0.012  0.000  0.025  0.000  0.384  0.000  0.000  0.000  0.000  0.000  0.000  0.000  0.422
    3  0.001  0.003  0.000  0.009  0.003  0.000  0.001  0.000  0.000  0.000  0.000  0.000  0.000  0.000  0.000  0.000  0.016
    4  0.001  0.003  0.000  0.009  0.003  0.000  0.001  0.000  0.000  0.000  0.000  0.000  0.000  0.000  0.000  0.000  0.016
    5  0.001  0.003  0.000  0.009  0.003  0.000  0.001  0.000  0.000  0.000  0.000  0.000  0.000  0.000  0.000  0.000  0.016
    6  0.001  0.003  0.000  0.009  0.003  0.000  0.001  0.000  0.000  0.000  0.000  0.000  0.000  0.000  0.000  0.000  0.016
tot    0.006  0.010  0.000  0.036  0.034  0.000  0.053  0.000  0.768  0.000  0.000  0.001  0.000  0.001  0.000  0.000  0.909
```

In LAK, on a 12×7×6 mesh, the Fermi level is at 5.8846 eV. The settings and the last cycles are below, and then, as a sample of VASP's projections, those of the highest filled band of spin up at the first k-point. The atoms are 2 Cr, 4 As, in that order.

```
ENCUT = 500
ISMEAR = 0
SIGMA = 0.1
ISPIN = 2
METAGGA = LAK
LORBIT = 1
RWIGS = 1.39 1.19

       N       E                     dE             d eps       ncg     rms          rms(c)
DAV:  18     0.471536515379E+02   -0.12991E-04   -0.17787E-05 22288   0.540E-02    0.491E-03
DAV:  19     0.471536494686E+02   -0.20693E-05   -0.32689E-06 14448   0.380E-02
   1 F= 0.47153649E+02 E0= 0.47155023E+02  d E =-.274740E-02  mag=     4.0358

band    46 # energy    4.54124209 # occ.  1.00000000
ion      s     py     pz     px    dxy    dyz    dz2    dxz  x2-y2  fy3x2   fxyz   fyz2    fz3   fxz2   fzx2    fx3    tot
    1  0.002  0.000  0.000  0.000  0.013  0.000  0.036  0.000  0.366  0.000  0.000  0.000  0.000  0.000  0.000  0.000  0.416
    2  0.002  0.000  0.000  0.000  0.013  0.000  0.036  0.000  0.366  0.000  0.000  0.000  0.000  0.000  0.000  0.000  0.416
    3  0.000  0.003  0.000  0.010  0.003  0.000  0.001  0.000  0.000  0.000  0.000  0.000  0.000  0.000  0.000  0.000  0.017
    4  0.000  0.003  0.000  0.010  0.003  0.000  0.001  0.000  0.000  0.000  0.000  0.000  0.000  0.000  0.000  0.000  0.017
    5  0.000  0.003  0.000  0.010  0.003  0.000  0.001  0.000  0.000  0.000  0.000  0.000  0.000  0.000  0.000  0.000  0.017
    6  0.000  0.003  0.000  0.010  0.003  0.000  0.001  0.000  0.000  0.000  0.000  0.000  0.000  0.000  0.000  0.000  0.017
tot    0.005  0.012  0.000  0.038  0.035  0.000  0.077  0.000  0.733  0.000  0.000  0.001  0.000  0.001  0.000  0.000  0.903
```

The filled states of r²SCAN, per eV and atom, summed from VASP's projections with a Gaussian of standard deviation 0.15 eV, and the two spectra in barns per eV and atom, are below. Rows with next to no filled states are left out.

| Binding energy (eV) | Cr s | Cr p | Cr d | As s | As p | As d | At 1.5 keV | At 6 keV |
| --- | --- | --- | --- | --- | --- | --- | --- | --- |
| -0.4 | 0.000 | 0.000 | 0.001 | 0.000 | 0.000 | 0.000 | 2.05 | 0.0295 |
| -0.2 | 0.000 | 0.000 | 0.009 | 0.000 | 0.001 | 0.000 | 8.06 | 0.118 |
| 0.0 | 0.000 | 0.001 | 0.047 | 0.000 | 0.006 | 0.001 | 21.3 | 0.325 |
| 0.2 | 0.000 | 0.002 | 0.102 | 0.001 | 0.018 | 0.003 | 40.9 | 0.666 |
| 0.4 | 0.000 | 0.003 | 0.126 | 0.001 | 0.033 | 0.004 | 63.3 | 1.11 |
| 0.6 | 0.001 | 0.005 | 0.145 | 0.001 | 0.054 | 0.005 | 85.1 | 1.61 |
| 0.8 | 0.001 | 0.008 | 0.128 | 0.001 | 0.063 | 0.005 | 110 | 2.23 |
| 1.0 | 0.001 | 0.017 | 0.100 | 0.002 | 0.083 | 0.004 | 161 | 3.36 |
| 1.2 | 0.003 | 0.038 | 0.230 | 0.005 | 0.165 | 0.008 | 242 | 4.99 |
| 1.4 | 0.004 | 0.048 | 0.436 | 0.007 | 0.215 | 0.013 | 315 | 6.23 |
| 1.6 | 0.005 | 0.041 | 0.577 | 0.006 | 0.188 | 0.014 | 355 | 6.65 |
| 1.8 | 0.006 | 0.038 | 0.732 | 0.007 | 0.192 | 0.014 | 384 | 6.93 |
| 2.0 | 0.007 | 0.038 | 0.830 | 0.008 | 0.219 | 0.015 | 408 | 7.44 |
| 2.2 | 0.008 | 0.040 | 0.675 | 0.009 | 0.232 | 0.013 | 413 | 7.98 |
| 2.4 | 0.010 | 0.042 | 0.434 | 0.010 | 0.254 | 0.011 | 408 | 8.47 |
| 2.6 | 0.012 | 0.040 | 0.362 | 0.010 | 0.276 | 0.010 | 398 | 8.72 |
| 2.8 | 0.013 | 0.036 | 0.305 | 0.009 | 0.265 | 0.010 | 378 | 8.53 |
| 3.0 | 0.013 | 0.030 | 0.258 | 0.009 | 0.235 | 0.008 | 351 | 8.06 |
| 3.2 | 0.015 | 0.026 | 0.252 | 0.010 | 0.231 | 0.008 | 321 | 7.53 |
| 3.4 | 0.015 | 0.020 | 0.191 | 0.010 | 0.198 | 0.007 | 285 | 6.84 |
| 3.6 | 0.015 | 0.015 | 0.138 | 0.010 | 0.160 | 0.005 | 249 | 6.17 |
| 3.8 | 0.016 | 0.015 | 0.118 | 0.012 | 0.157 | 0.005 | 226 | 5.79 |
| 4.0 | 0.016 | 0.014 | 0.093 | 0.013 | 0.139 | 0.004 | 213 | 5.62 |
| 4.2 | 0.018 | 0.014 | 0.081 | 0.014 | 0.139 | 0.003 | 208 | 5.64 |
| 4.4 | 0.021 | 0.014 | 0.077 | 0.015 | 0.142 | 0.003 | 209 | 5.76 |
| 4.6 | 0.023 | 0.014 | 0.073 | 0.015 | 0.145 | 0.003 | 209 | 5.8 |
| 4.8 | 0.024 | 0.013 | 0.060 | 0.014 | 0.134 | 0.003 | 207 | 5.8 |
| 5.0 | 0.025 | 0.013 | 0.054 | 0.013 | 0.139 | 0.003 | 215 | 6.03 |
| 5.2 | 0.031 | 0.016 | 0.055 | 0.014 | 0.172 | 0.003 | 227 | 6.35 |
| 5.4 | 0.030 | 0.016 | 0.048 | 0.013 | 0.165 | 0.003 | 222 | 6.19 |
| 5.6 | 0.024 | 0.013 | 0.036 | 0.009 | 0.138 | 0.002 | 202 | 5.6 |
| 5.8 | 0.023 | 0.012 | 0.032 | 0.007 | 0.134 | 0.002 | 178 | 4.92 |
| 6.0 | 0.022 | 0.010 | 0.028 | 0.006 | 0.119 | 0.001 | 145 | 3.98 |
| 6.2 | 0.014 | 0.006 | 0.016 | 0.003 | 0.066 | 0.001 | 95.3 | 2.62 |
| 6.4 | 0.006 | 0.002 | 0.005 | 0.001 | 0.023 | 0.000 | 46.9 | 1.29 |
| 6.6 | 0.001 | 0.000 | 0.001 | 0.000 | 0.004 | 0.000 | 16.6 | 0.457 |
| 9.0 | 0.000 | 0.000 | 0.000 | 0.003 | 0.000 | 0.000 | 27.6 | 1.52 |
| 9.2 | 0.000 | 0.002 | 0.003 | 0.039 | 0.002 | 0.000 | 87.2 | 4.81 |
| 9.4 | 0.002 | 0.008 | 0.013 | 0.144 | 0.007 | 0.001 | 176 | 9.69 |
| 9.6 | 0.005 | 0.011 | 0.020 | 0.220 | 0.010 | 0.001 | 239 | 13.2 |
| 9.8 | 0.005 | 0.009 | 0.016 | 0.184 | 0.009 | 0.001 | 246 | 13.6 |
| 10.0 | 0.005 | 0.008 | 0.012 | 0.159 | 0.008 | 0.001 | 230 | 12.7 |
| 10.2 | 0.006 | 0.009 | 0.010 | 0.160 | 0.008 | 0.001 | 225 | 12.4 |
| 10.4 | 0.007 | 0.010 | 0.009 | 0.170 | 0.008 | 0.001 | 232 | 12.8 |
| 10.6 | 0.008 | 0.011 | 0.008 | 0.184 | 0.008 | 0.001 | 240 | 13.3 |
| 10.8 | 0.010 | 0.010 | 0.008 | 0.180 | 0.008 | 0.001 | 233 | 12.9 |
| 11.0 | 0.011 | 0.008 | 0.006 | 0.156 | 0.007 | 0.001 | 205 | 11.3 |
| 11.2 | 0.011 | 0.005 | 0.005 | 0.118 | 0.006 | 0.001 | 164 | 9.09 |
| 11.4 | 0.009 | 0.002 | 0.003 | 0.076 | 0.004 | 0.000 | 133 | 7.39 |
| 11.6 | 0.005 | 0.002 | 0.003 | 0.075 | 0.003 | 0.001 | 142 | 7.92 |
| 11.8 | 0.003 | 0.004 | 0.007 | 0.155 | 0.006 | 0.001 | 186 | 10.5 |
| 12.0 | 0.002 | 0.005 | 0.009 | 0.197 | 0.007 | 0.001 | 218 | 12.3 |
| 12.2 | 0.002 | 0.004 | 0.006 | 0.161 | 0.007 | 0.001 | 215 | 12.1 |
| 12.4 | 0.003 | 0.004 | 0.005 | 0.145 | 0.006 | 0.001 | 199 | 11.2 |
| 12.6 | 0.003 | 0.004 | 0.004 | 0.141 | 0.007 | 0.001 | 192 | 10.8 |
| 12.8 | 0.004 | 0.005 | 0.004 | 0.145 | 0.007 | 0.001 | 194 | 10.9 |
| 13.0 | 0.005 | 0.006 | 0.003 | 0.153 | 0.007 | 0.000 | 197 | 11 |
| 13.2 | 0.005 | 0.006 | 0.002 | 0.150 | 0.006 | 0.000 | 191 | 10.7 |
| 13.4 | 0.006 | 0.005 | 0.001 | 0.133 | 0.005 | 0.000 | 174 | 9.74 |
| 13.6 | 0.006 | 0.004 | 0.001 | 0.110 | 0.004 | 0.000 | 149 | 8.34 |
| 13.8 | 0.007 | 0.003 | 0.000 | 0.090 | 0.003 | 0.000 | 122 | 6.86 |
| 14.0 | 0.006 | 0.002 | 0.000 | 0.070 | 0.002 | 0.000 | 97.2 | 5.48 |
| 14.2 | 0.006 | 0.001 | 0.000 | 0.056 | 0.001 | 0.000 | 75.2 | 4.26 |
| 14.4 | 0.005 | 0.000 | 0.000 | 0.041 | 0.001 | 0.000 | 53.7 | 3.05 |
| 14.6 | 0.003 | 0.000 | 0.000 | 0.022 | 0.000 | 0.000 | 32.1 | 1.82 |
| 14.8 | 0.001 | 0.000 | 0.000 | 0.006 | 0.000 | 0.000 | 14.5 | 0.823 |
| 15.0 | 0.000 | 0.000 | 0.000 | 0.001 | 0.000 | 0.000 | 4.48 | 0.256 |

The peaks at 1.5 keV are below. A peak's place in LAK is the energy that has the same share of the electrons above it.

| Phase | Binding energy (eV) | In LAK (eV) | Height (b/eV per atom) | Made of |
| --- | --- | --- | --- | --- |
| CrAs2 | 2.2 ± 0.2 | 2.4 | 413 | As p 61%, Cr d 29% |
| CrAs2 | 9.7 ± <0.1 | 9.7 | 248 | As s 91% |
| CrAs2 | 12.1 ± 0.1 | 12.2 | 220 | As s 94% |

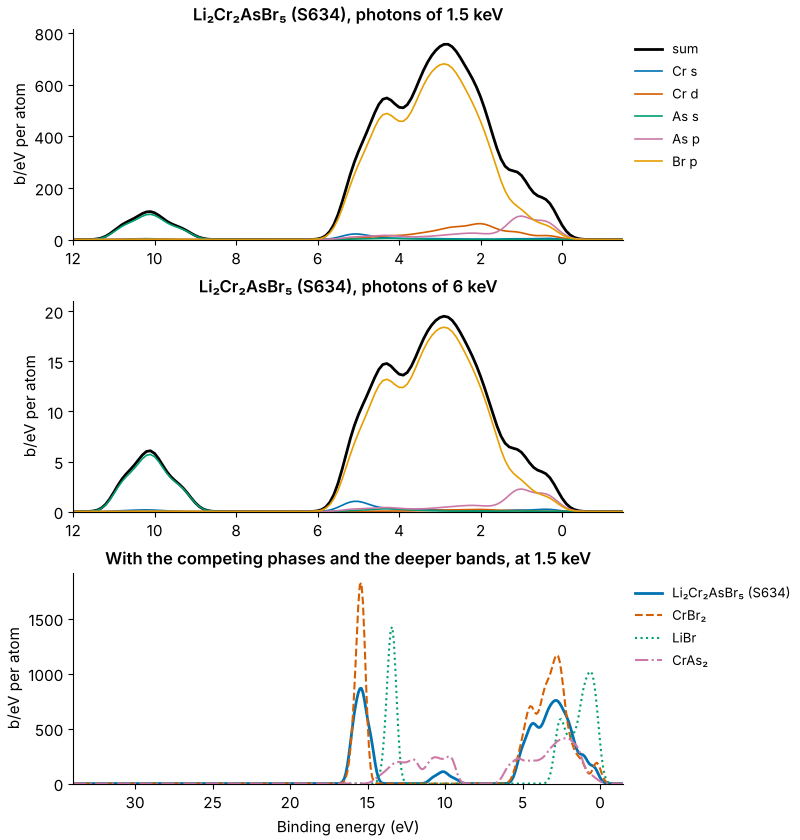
The valence photoemission of Li2Cr2AsBr5 (S634) in r²SCAN+U (with no U in CrAs2) without spin–orbit coupling, by orbital at two photon energies, and beside its competing phases. Each crystal's energies are counted from its own valence top, or Fermi level if it has no gap, and lines are drawn 0.6 eV wide. The first two panels are scaled to the upper band, so a deeper peak may run off them.


Each is the whole time from the start to the converged result. Like runs can differ several times over from one machine to another.

```
```

## X-ray absorption at the K edges of Li2Cr2AsBr5, polymorph S634

At a K edge an X-ray lifts a 1s electron into the empty states that have p character at the same atom. The edge's place follows the atom's charge, and its shape the neighbours' arrangement, so it is a fingerprint of the site that needs no long-range order. An electron-loss spectrum at small angles has the same shape.

The hole pulls those states down, so it is put in. For each absorbing site a supercell is converged in r²SCAN+U at a cutoff of 450 eV, with the atoms held and one electron taken from that atom's 1s shell. With that density held, many more bands are found on a mesh at least as fine, and VASP sums the dipole transitions into the imaginary permittivity ε₂. It prints that multiplied by the factor CH_AMPLIFICATION, and the cross-section is σ = ωε₂V/c, with V the supercell's volume.

A transition's energy is the cost of making the hole, plus the empty level's own energy, which in a metal is counted from the Fermi level. That holds a constant of the absorber's PAW file, so only differences between crystals have meaning. The absorbing atom can have a fuller PAW file than the others, with its hole or without, so one supercell's energy and count of electrons can differ from one absorbing element to the next. The holes are made on sites that are picked to differ in the ground state's core levels and in neighbours, and each stands for the sites that are most like it in both. Quadrupole transitions, spin–orbit coupling, vibrations, multiplets and the hole's lifetime are left out.

Polymorph S634 has the space group P1 and 20 atoms in its cell. Taken as metals: CrAs2.

Spins in S634 are parallel (ferromagnetic), the lowest order found in this cell; in CrBr2 are parallel (ferromagnetic), as relaxed, which need not be the lowest order; in CrAs2 are parallel (ferromagnetic), as relaxed, which need not be the lowest order. U − J is 2.1 eV on Cr (set by HSE06's moment), in r²SCAN and LAK alike. The orbitals' filling isn't controlled, so a shell that can be filled in several ways need not be in the lowest, or in the same one in every run. There is no Hubbard U in CrAs2, since metals and phases without spin get none, so a comparison between a phase with it and one without mixes two methods, which ± leaves out.

For reference, CrBr2, LiBr and CrAs2 are relaxed in the same way and put through the same calculation, but for the U. They made up the lowest mixture of competing phases at 0 K in the learned potential of the structure search. DFT may favour another mixture, so a sample that split could hold other phases, with other spectra.

### Li2Cr2AsBr5, polymorph S634

Within 0.02 Å its space group is P1, and its cell of 20 atoms has these vectors in Å, which fix x, y and z: a₁ = (6.3409, -0.0091, 0.0149); a₂ = (0.0511, 7.9922, -0.0207); a₃ = (3.1086, 2.3489, 9.2405). Each atom's number in VASP's tables for this cell (a supercell has its own), its site and its fractional coordinates are:

(This output is printed above, under “Field gradients and hyperfine fields at the nuclei of Li2Cr2AsBr5, polymorph S634”.)

(This table is printed above, under “Field gradients and hyperfine fields at the nuclei of Li2Cr2AsBr5, polymorph S634”.)

Its holes are made in a supercell of 40 atoms, in which a hole's images lie at least 10.1 Å away. The electron leaves the cell, whose charge a uniform background cancels.

With this electronic permittivity, from r²SCAN for independent particles, the images' energy is 0.374 eV.

```
  frequency dependent      REAL DIELECTRIC FUNCTION (independent particle, no local field effects) density-density
     E(ev)        X           Y           Z
  ------------------------------------------------
    0.000000    6.082794    5.196989    5.706256
```

Only the diagonal is shown and used.

A hole in Li1's 1s shell, on a 3×3×2 mesh, with a net moment of 24 μB before it. The net moment is held, since making a hole flips no spin. The settings with the hole are below, and then the last cycles without it and with it.

(This output is printed above, under “Core-level photoemission of Li2Cr2AsBr5, polymorph S634”.)

The transitions use 720 bands on a 3×3×3 mesh, and are amplified 90 times. These are VASP's rows round the strongest, with the energy in eV on its own scale and ε₂ along xx, yy and zz, cut of the off-diagonal columns, which aren't used:

```
     58.644012934008      0.324592410122      0.963284234935      2.087547844818
     58.678486900159      0.297932209245      0.567832079417      1.309816655106
     58.712960866310      0.270342170647      0.392745149234      0.815595582200
     58.747434832461      0.268782578355      0.505691423655      0.690336466626
     58.781908798612      0.346595992255      1.069047565692      0.921244594069
     58.816382764762      0.374885288534      2.027778669504      1.254084393288
     58.850856730913      0.350648846279      2.805344685977      1.379882704647
     58.885330697064      0.320024359286      2.537146089850      1.064670262915
     58.919804663215      0.273596503635      1.606455521535      0.601961401990
     58.954278629366      0.245922761120      0.847546349821      0.330972425897
     58.988752595517      0.243791779570      0.449963618419      0.238018283458
     59.023226561668      0.270707324070      0.255067155646      0.259260280152
     59.057700527818      0.312018683606      0.174049692584      0.296526894627
```

In the strongest row the mean of xx, yy and zz is 1.51, so before any further broadening σ = 58.9 eV × (1.51/90) × 936 Å³/(ħc = 1973.3 eV Å) = 46.9 Mb, as 1 Å² is 100 Mb. The table's scale differs from the bands' by a constant, and on theirs that row is at 6.64 eV.

With the PAW file's arbitrary constant, the hole changes the energy by (-506.583) − (-513.129) = 6.546 eV, and the lowest empty level is at 3.324 eV. So on the scale with that constant, which isn't the photon's energy, the transitions begin at 9.870 eV. This site stands for Li1, Li4.

A hole in Li3's 1s shell, on a 3×3×2 mesh, with a net moment of 24 μB before it. The net moment is held, since making a hole flips no spin. The settings with the hole are below, and then the last cycles without it and with it.

(This output is printed above, under “Core-level photoemission of Li2Cr2AsBr5, polymorph S634”.)

The transitions use 720 bands on a 3×3×3 mesh, and are amplified 90 times. These are VASP's rows round the strongest, with the energy in eV on its own scale and ε₂ along xx, yy and zz, cut of the off-diagonal columns, which aren't used:

```
     58.473056100562      2.056506454472      0.642458788444      0.218893094925
     58.507534309948      4.422192348170      1.078832338429      0.262785307347
     58.542012519334      5.200013652407      1.233954048537      0.349385276029
     58.576490728720      3.222243061062      1.063626693885      0.733594428962
     58.610968938106      1.273026837018      1.334670265296      1.932532145348
     58.645447147492      0.657929544349      2.293736276415      3.555529448498
     58.679925356878      0.618784606131      2.832861198727      4.009412470293
     58.714403566264      0.575568296718      2.177814116278      2.734041694787
     58.748881775650      0.340059675722      1.043809435941      1.179091064334
     58.783359985036      0.152665110473      0.318534064270      0.392071132196
     58.817838194422      0.121216618405      0.124189045019      0.250048720891
     58.852316403808      0.129028650477      0.147628937111      0.264155274078
     58.886794613194      0.144251592135      0.218126967887      0.246937880047
```

In the strongest row the mean of xx, yy and zz is 2.49, so before any further broadening σ = 58.7 eV × (2.49/90) × 936 Å³/(ħc = 1973.3 eV Å) = 77 Mb, as 1 Å² is 100 Mb. The table's scale differs from the bands' by a constant, and on theirs that row is at 6.47 eV.

With the PAW file's arbitrary constant, the hole changes the energy by (-506.183) − (-513.128) = 6.944 eV, and the lowest empty level is at 3.236 eV. So on the scale with that constant, which isn't the photon's energy, the transitions begin at 10.180 eV. This site stands for Li2, Li3.

A hole in Cr4's 1s shell, on a 3×3×2 mesh, with a net moment of 24 μB before it. The atom's own moment goes from 3.12 to 4.04 μB. The net moment is held, since making a hole flips no spin. The hole pulls an empty level down to the valence top or below it, and the gap, which is negative if an empty level of one spin lies under a filled one of the other, goes from 1.13 to 0.10 eV. Electrons flow into that level, and the charge may spread. The settings with the hole are below, and then the last cycles without it and with it.

```
ENCUT = 450
LREAL = Auto
NBANDS = 160
ISMEAR = 0
SIGMA = 0.1
ISPIN = 2
LDAU = True
LDAUL = -1 2 2 -1 -1
LDAUU = 0.0 2.1 2.1 0.0 0.0
METAGGA = R2SCAN
ICORELEVEL = 2
CLNT = 2
CLN = 1
CLL = 0
CLZ = 1
NELECT = 280.0
NUPDOWN = 24

       N       E                     dE             d eps       ncg     rms          rms(c)
DAV:  20    -0.513134224318E+03   -0.69856E-04   -0.39865E-04  5355   0.113E-01    0.176E-02
DAV:  21    -0.513134253372E+03   -0.29054E-04   -0.19689E-04  5220   0.930E-02
   1 F= -.51313425E+03 E0= -.51313425E+03  d E =-.543867E-12  mag=    23.9999
the core state eigenenergies are
   9-  1s  -5925.7058  2s   -678.2952  2p   -572.5954

       N       E                     dE             d eps       ncg     rms          rms(c)
DAV:  26    -0.706718270366E+03   -0.15862E-03   -0.80360E-04  9027   0.309E-01    0.843E-02
DAV:  27    -0.706718293694E+03   -0.23329E-04   -0.21624E-04  6129   0.162E-01
   1 F= -.70671829E+03 E0= -.70670873E+03  d E =-.191327E-01  mag=    24.0000
```

The transitions use 720 bands on a 3×3×3 mesh, and are amplified 1e+06 times. These are VASP's rows round the strongest, with the energy in eV on its own scale and ε₂ along xx, yy and zz, cut of the off-diagonal columns, which aren't used:

```
   5889.379040039838      0.169340166791      0.296817933238      0.268082236306
   5889.405621159312      0.200568658614      0.303305910742      0.270957706419
   5889.432202278786      0.233846509689      0.323860636332      0.269843830501
   5889.458783398260      0.239270619166      0.324781492012      0.293868771062
   5889.485364517735      0.227758690299      0.316205195180      0.351183467908
   5889.511945637209      0.226543385901      0.323617680427      0.399560495185
   5889.538526756683      0.228421982048      0.352727628038      0.392286485905
   5889.565107876158      0.207370254235      0.374700281622      0.334020553400
   5889.591688995632      0.186495831378      0.374695976212      0.273644137529
   5889.618270115106      0.208695554573      0.366832455755      0.252881055314
   5889.644851234580      0.257081346556      0.351614563690      0.277168429850
   5889.671432354054      0.281507197910      0.321175280863      0.322062085066
   5889.698013473528      0.270875719913      0.278099023208      0.350531296591
```

In the strongest row the mean of xx, yy and zz is 0.324, so before any further broadening σ = 5889.5 eV × (0.324/1e+06) × 936 Å³/(ħc = 1973.3 eV Å) = 0.0907 Mb, as 1 Å² is 100 Mb. The table's scale differs from the bands' by a constant, and on theirs that row is at 10.76 eV.

With the PAW file's arbitrary constant, the hole changes the energy by (-706.709) − (-513.134) = -193.574 eV, and the lowest empty level is at 2.011 eV. So on the scale with that constant, which isn't the photon's energy, the transitions begin at -191.563 eV. This site stands for Cr1, Cr2, Cr3, Cr4.

A hole in As1's 1s shell, on a 3×3×2 mesh, with a net moment of 24 μB before it. The net moment is held, since making a hole flips no spin. The settings with the hole are below, and then the last cycles without it and with it.

```
ENCUT = 450
LREAL = Auto
NBANDS = 160
ISMEAR = 0
SIGMA = 0.03
ISPIN = 2
LDAU = True
LDAUL = -1 2 -1 -1 -1
LDAUU = 0.0 2.1 0.0 0.0 0.0
METAGGA = R2SCAN
ICORELEVEL = 2
CLNT = 3
CLN = 1
CLL = 0
CLZ = 1
NELECT = 280.0
NUPDOWN = 24

       N       E                     dE             d eps       ncg     rms          rms(c)
DAV:  20    -0.513140257866E+03   -0.68284E-04   -0.39786E-04  5337   0.112E-01    0.175E-02
DAV:  21    -0.513140288153E+03   -0.30287E-04   -0.19767E-04  5202   0.927E-02
   1 F= -.51314029E+03 E0= -.51314029E+03  d E =-.585913E-24  mag=    23.9999
the core state eigenenergies are
  17-  1s -11781.1285  2s  -1501.7875  2p  -1320.0915  3s   -191.6256  3p   -134.2156
       3d    -39.2161

       N       E                     dE             d eps       ncg     rms          rms(c)
DAV:  13    -0.199376206283E+03   -0.54880E-04   -0.57220E-04  7371   0.129E-01    0.369E-02
DAV:  14    -0.199376237700E+03   -0.31417E-04   -0.21472E-04  6012   0.102E-01
   1 F= -.19937624E+03 E0= -.19937624E+03  d E =-.297221E-68  mag=    24.0000
```

The transitions use 720 bands on a 3×3×3 mesh, and are amplified 5e+06 times. These are VASP's rows round the strongest, with the energy in eV on its own scale and ε₂ along xx, yy and zz, cut of the off-diagonal columns, which aren't used:

```
  11721.232915384164      0.102841923163      0.390011924879      0.116010127374
  11721.258577181721      0.085357662859      0.340403642726      0.094177123400
  11721.284238979279      0.073277165475      0.264804854623      0.102134753424
  11721.309900776836      0.141935973083      0.383813293717      0.282328862887
  11721.335562574393      0.376158479345      0.943521868340      0.805122583400
  11721.361224371953      0.707946243653      1.806085008080      1.532183112929
  11721.386886169510      0.853659229508      2.258246695013      1.870708815970
  11721.412547967067      0.679228160721      1.945576875507      1.553752679257
  11721.438209764625      0.431773886393      1.507069039124      1.126255036697
  11721.463871562182      0.350798717902      1.545676632401      1.085303284236
  11721.489533359740      0.409988323971      1.946625794414      1.330461559587
  11721.515195157299      0.462236691946      2.216882933902      1.479387114531
  11721.540856954856      0.390961953539      1.873829676896      1.227314246884
```

In the strongest row the mean of xx, yy and zz is 1.66, so before any further broadening σ = 11721.4 eV × (1.66/5e+06) × 936 Å³/(ħc = 1973.3 eV Å) = 0.185 Mb, as 1 Å² is 100 Mb. The table's scale differs from the bands' by a constant, and on theirs that row is at 3.30 eV.

With the PAW file's arbitrary constant, the hole changes the energy by (-199.376) − (-513.140) = 313.764 eV, and the lowest empty level is at 2.935 eV. So on the scale with that constant, which isn't the photon's energy, the transitions begin at 316.699 eV. This site stands for As1, As2.

A hole in Br2's 1s shell, on a 3×3×2 mesh, with a net moment of 24 μB before it. The net moment is held, since making a hole flips no spin. The settings with the hole are below, and then the last cycles without it and with it.

```
ENCUT = 450
LREAL = Auto
NBANDS = 160
ISMEAR = 0
SIGMA = 0.03
ISPIN = 2
LDAU = True
LDAUL = -1 2 -1 -1 -1
LDAUU = 0.0 2.1 0.0 0.0 0.0
METAGGA = R2SCAN
ICORELEVEL = 2
CLNT = 4
CLN = 1
CLL = 0
CLZ = 1
NELECT = 280.0
NUPDOWN = 24

       N       E                     dE             d eps       ncg     rms          rms(c)
DAV:  20    -0.513140396379E+03   -0.68508E-04   -0.39896E-04  5247   0.112E-01    0.181E-02
DAV:  21    -0.513140426956E+03   -0.30577E-04   -0.19812E-04  5184   0.933E-02
   1 F= -.51314043E+03 E0= -.51314043E+03  d E =-.179172E-24  mag=    23.9999
the core state eigenenergies are
  21-  1s -13385.6273  2s  -1751.1392  2p  -1548.1466  3s   -241.2818  3p   -175.9312
       3d    -67.3477

       N       E                     dE             d eps       ncg     rms          rms(c)
DAV:  14    -0.221019331769E+03   -0.61992E-04   -0.16139E-04  5652   0.840E-02    0.192E-02
DAV:  15    -0.221019349430E+03   -0.17661E-04   -0.74238E-05  4896   0.805E-02
   1 F= -.22101935E+03 E0= -.22101935E+03  d E =-.202177E-46  mag=    24.0000
```

The transitions use 720 bands on a 3×3×3 mesh, and are amplified 7e+06 times. These are VASP's rows round the strongest, with the energy in eV on its own scale and ε₂ along xx, yy and zz, cut of the off-diagonal columns, which aren't used:

```
  13319.152148871823      0.000058677897      0.000669698634      0.000084785806
  13319.177719513238      0.000769674646      0.008727118980      0.001096741262
  13319.203290154654      0.006152063172      0.069237783181      0.008644258161
  13319.228860796069      0.030001584532      0.334451824658      0.041569775322
  13319.254431437485      0.089360878600      0.983390902764      0.122107140396
  13319.280002078900      0.163161727308      1.759423394927      0.219705553404
  13319.305572720315      0.188701657612      1.918235861857      0.247983445247
  13319.331143361731      0.178505631808      1.301632971288      0.214131786721
  13319.356714003146      0.279514214187      0.663105910351      0.282461877591
  13319.382284644562      0.578888400191      0.511560278352      0.550803280397
  13319.407855285977      0.855609783917      0.606320232175      0.806779157529
  13319.433425927391      0.787162440106      0.547327145519      0.741476634975
  13319.458996568806      0.444588189289      0.310928881027      0.419419912854
```

In the strongest row the mean of xx, yy and zz is 0.785, so before any further broadening σ = 13319.3 eV × (0.785/7e+06) × 936 Å³/(ħc = 1973.3 eV Å) = 0.0709 Mb, as 1 Å² is 100 Mb. The table's scale differs from the bands' by a constant, and on theirs that row is at 2.95 eV.

With the PAW file's arbitrary constant, the hole changes the energy by (-221.019) − (-513.140) = 292.121 eV, and the lowest empty level is at 2.920 eV. So on the scale with that constant, which isn't the photon's energy, the transitions begin at 295.041 eV. This site stands for Br1, Br2, Br7, Br8, Br9, Br10.

A hole in Br3's 1s shell, on a 3×3×2 mesh, with a net moment of 24 μB before it. The net moment is held, since making a hole flips no spin. The settings with the hole are below, and then the last cycles without it and with it.

```
ENCUT = 450
LREAL = Auto
NBANDS = 160
ISMEAR = 0
SIGMA = 0.03
ISPIN = 2
LDAU = True
LDAUL = -1 2 -1 -1 -1
LDAUU = 0.0 2.1 0.0 0.0 0.0
METAGGA = R2SCAN
ICORELEVEL = 2
CLNT = 4
CLN = 1
CLL = 0
CLZ = 1
NELECT = 280.0
NUPDOWN = 24

       N       E                     dE             d eps       ncg     rms          rms(c)
DAV:  20    -0.513140242159E+03   -0.65921E-04   -0.39251E-04  5229   0.116E-01    0.175E-02
DAV:  21    -0.513140272853E+03   -0.30694E-04   -0.20085E-04  5247   0.905E-02
   1 F= -.51314027E+03 E0= -.51314027E+03  d E =-.332322E-24  mag=    24.0000
the core state eigenenergies are
  21-  1s -13384.8901  2s  -1750.4141  2p  -1547.4201  3s   -240.5697  3p   -175.2195
       3d    -66.6381

       N       E                     dE             d eps       ncg     rms          rms(c)
DAV:  14    -0.221538011961E+03   -0.41779E-04   -0.88609E-05  5049   0.844E-02    0.259E-02
DAV:  15    -0.221538042280E+03   -0.30319E-04   -0.82274E-05  5238   0.704E-02
   1 F= -.22153804E+03 E0= -.22153804E+03  d E =-.779279E-15  mag=    24.0000
```

The transitions use 720 bands on a 3×3×3 mesh, and are amplified 7e+06 times. These are VASP's rows round the strongest, with the energy in eV on its own scale and ε₂ along xx, yy and zz, cut of the off-diagonal columns, which aren't used:

```
  13327.045123288886      0.422037642980      0.311608616121      0.400821136090
  13327.070688414155      0.423093552202      0.303082062668      0.422540210702
  13327.096253539423      0.421785588342      0.305653515164      0.472380421745
  13327.121818664689      0.429578165454      0.315790480272      0.503177017111
  13327.147383789958      0.469738954824      0.329512365693      0.499949870252
  13327.172948915226      0.550955852804      0.351490615870      0.489444517928
  13327.198514040494      0.615235316218      0.369731672003      0.469806642993
  13327.224079165762      0.589914144008      0.364928403468      0.432234145930
  13327.249644291029      0.500830384487      0.349996096152      0.400507863066
  13327.275209416297      0.445257905245      0.353120246841      0.393601217819
  13327.300774541565      0.441418208478      0.361859779969      0.393675454928
  13327.326339666834      0.426068731289      0.331762662853      0.377496829879
  13327.351904792102      0.390827389440      0.265986463455      0.352871191817
```

In the strongest row the mean of xx, yy and zz is 0.485, so before any further broadening σ = 13327.2 eV × (0.485/7e+06) × 936 Å³/(ħc = 1973.3 eV Å) = 0.0438 Mb, as 1 Å² is 100 Mb. The table's scale differs from the bands' by a constant, and on theirs that row is at 10.84 eV.

With the PAW file's arbitrary constant, the hole changes the energy by (-221.538) − (-513.140) = 291.602 eV, and the lowest empty level is at 3.321 eV. So on the scale with that constant, which isn't the photon's energy, the transitions begin at 294.924 eV. This site stands for Br3, Br4, Br5, Br6.

### CrBr2, a competing phase

Within 0.02 Å its space group is Cmc21, and its cell of 6 atoms has these vectors in Å, which fix x, y and z: a₁ = (-3.6423, 0.0000, 0.0000); a₂ = (-1.8212, 3.5558, 0.0000); a₃ = (0.0000, 0.0000, -12.3567). Each atom's number in VASP's tables for this cell (a supercell has its own), its site and its fractional coordinates are:

```
  1 Cr1   0.83922 0.32157 0.87365
  2 Cr1   0.16078 0.67844 0.37365
  3 Br1   0.20763 0.58473 0.75226
  4 Br1   0.79237 0.41527 0.25226
  5 Br2   0.52862 0.94276 0.49509
  6 Br2   0.47138 0.05724 0.99509
```

(This table is printed above, under “Field gradients and hyperfine fields at the nuclei of Li2Cr2AsBr5, polymorph S634”.)

Its holes are made in a supercell of 42 atoms, in which a hole's images lie at least 9.8 Å away. The electron leaves the cell, whose charge a uniform background cancels.

With this electronic permittivity, from r²SCAN for independent particles, the images' energy is 0.465 eV.

```
  frequency dependent      REAL DIELECTRIC FUNCTION (independent particle, no local field effects) density-density
     E(ev)        X           Y           Z
  ------------------------------------------------
    0.000000    4.438368    3.951486    4.032315
```

Only the diagonal is shown and used.

A hole in Cr1's 1s shell, on a 3×3×2 mesh, with a net moment of 56 μB before it. The atom's own moment goes from 3.60 to 4.50 μB. The net moment is held, since making a hole flips no spin. The hole pulls an empty level down to the valence top or below it, and the gap, which is negative if an empty level of one spin lies under a filled one of the other, goes from 1.95 to 0.01 eV. Electrons flow into that level, and the charge may spread. The settings with the hole are below, and then the last cycles without it and with it.

```
ENCUT = 450
LREAL = Auto
NBANDS = 259
ISMEAR = 0
SIGMA = 0.1
ISPIN = 2
LDAU = True
LDAUL = 2 2 -1
LDAUU = 2.1 2.1 0.0
METAGGA = R2SCAN
ICORELEVEL = 2
CLNT = 1
CLN = 1
CLL = 0
CLZ = 1
NELECT = 392.0
NUPDOWN = 56

       N       E                     dE             d eps       ncg     rms          rms(c)
DAV:  31    -0.637029305206E+03   -0.46090E-04   -0.33404E-04  7479   0.724E-02    0.338E-02
DAV:  32    -0.637029334305E+03   -0.29098E-04   -0.19493E-04  7092   0.734E-02
   1 F= -.63702933E+03 E0= -.63702933E+03  d E =-.112466E-10  mag=    55.9993
the core state eigenenergies are
   1-  1s  -5924.7172  2s   -677.0977  2p   -571.4120

       N       E                     dE             d eps       ncg     rms          rms(c)
DAV:   4    -0.831150525412E+03   -0.13866E-04   -0.18846E-04 10647   0.139E-01    0.490E-02
DAV:   5    -0.831150532748E+03   -0.73364E-05   -0.12109E-04  9594   0.104E-01
   1 F= -.83115053E+03 E0= -.83110559E+03  d E =-.898755E-01  mag=    56.0000
```

The transitions use 900 bands on a 3×3×2 mesh, and are amplified 1e+06 times. These are VASP's rows round the strongest, with the energy in eV on its own scale and ε₂ along xx, yy and zz, cut of the off-diagonal columns, which aren't used:

```
   5889.955742056197      0.191462045046      0.143392105784      0.188508792809
   5889.982321637659      0.193626313928      0.153432837677      0.198739050973
   5890.008901219120      0.204572225978      0.148300615102      0.204097012987
   5890.035480800581      0.240919611535      0.149154088275      0.237681746621
   5890.062060382043      0.301731274788      0.183638566461      0.297438290930
   5890.088639963504      0.354900685204      0.241876286230      0.346832725280
   5890.115219544966      0.366171015492      0.274665632426      0.355954087132
   5890.141799126427      0.327684442313      0.258608987965      0.322142986649
   5890.168378707888      0.278266187791      0.225907108033      0.279374874883
   5890.194958289349      0.261976864005      0.207122096734      0.252193573768
   5890.221537870812      0.260942332451      0.197394109811      0.231416115070
   5890.248117452273      0.245764044111      0.189915154023      0.210655079354
   5890.274697033734      0.227298443095      0.175717518450      0.193919860533
```

In the strongest row the mean of xx, yy and zz is 0.332, so before any further broadening σ = 5890.1 eV × (0.332/1e+06) × 1120 Å³/(ħc = 1973.3 eV Å) = 0.111 Mb, as 1 Å² is 100 Mb. The table's scale differs from the bands' by a constant, and on theirs that row is at 11.33 eV.

With the PAW file's arbitrary constant, the hole changes the energy by (-831.106) − (-637.029) = -194.076 eV, and the lowest empty level is at 2.088 eV. So on the scale with that constant, which isn't the photon's energy, the transitions begin at -191.988 eV. This site stands for Cr1.

A hole in Br2's 1s shell, on a 3×3×2 mesh, with a net moment of 56 μB before it. The net moment is held, since making a hole flips no spin. The settings with the hole are below, and then the last cycles without it and with it.

```
ENCUT = 450
LREAL = Auto
NBANDS = 225
ISMEAR = 0
SIGMA = 0.03
ISPIN = 2
LDAU = True
LDAUL = 2 -1 -1
LDAUU = 2.1 0.0 0.0
METAGGA = R2SCAN
ICORELEVEL = 2
CLNT = 2
CLN = 1
CLL = 0
CLZ = 1
NELECT = 392.0
NUPDOWN = 56

       N       E                     dE             d eps       ncg     rms          rms(c)
DAV:  32    -0.637035879584E+03   -0.39985E-04   -0.43563E-04  7218   0.104E-01    0.139E-02
DAV:  33    -0.637035862716E+03    0.16867E-04   -0.13557E-04  6831   0.111E-01
   1 F= -.63703586E+03 E0= -.63703586E+03  d E =-.746610E-13  mag=    56.0004
the core state eigenenergies are
  15-  1s -13385.5602  2s  -1751.0747  2p  -1548.0818  3s   -241.2229  3p   -175.8725
       3d    -67.2898

       N       E                     dE             d eps       ncg     rms          rms(c)
DAV:  20    -0.344811395313E+03   -0.47453E-04   -0.47157E-04  8469   0.817E-02    0.143E-02
DAV:  21    -0.344811426977E+03   -0.31665E-04   -0.32105E-04  7902   0.683E-02
   1 F= -.34481143E+03 E0= -.34481143E+03  d E =-.108017E-23  mag=    56.0000
```

The transitions use 900 bands on a 3×3×2 mesh, and are amplified 7e+06 times. These are VASP's rows round the strongest, with the energy in eV on its own scale and ε₂ along xx, yy and zz, cut of the off-diagonal columns, which aren't used:

```
  13319.598512321774      0.000160145549      0.000271046102      0.000618079797
  13319.624093477274      0.002529962751      0.003322227189      0.007602505205
  13319.649674632776      0.024503077669      0.024259187371      0.055719885652
  13319.675255788277      0.144827713444      0.105641803672      0.243598980152
  13319.700836943777      0.519753513119      0.274766115712      0.636253534020
  13319.726418099279      1.127050870625      0.427756640845      0.995032417261
  13319.751999254779      1.470491029398      0.399807710644      0.934613222759
  13319.777580410280      1.150490098861      0.225270500975      0.529418569543
  13319.803161565782      0.538368092294      0.076919519930      0.181801199768
  13319.828742721282      0.150390707524      0.016015906992      0.038076609431
  13319.854323876783      0.025044416285      0.002046919740      0.004894489613
  13319.879905032283      0.002483865004      0.000161505670      0.000388216296
  13319.905486187785      0.000146615268      0.000007895204      0.000019060350
```

In the strongest row the mean of xx, yy and zz is 0.935, so before any further broadening σ = 13319.8 eV × (0.935/7e+06) × 1120 Å³/(ħc = 1973.3 eV Å) = 0.101 Mb, as 1 Å² is 100 Mb. The table's scale differs from the bands' by a constant, and on theirs that row is at 3.39 eV.

With the PAW file's arbitrary constant, the hole changes the energy by (-344.811) − (-637.036) = 292.224 eV, and the lowest empty level is at 3.371 eV. So on the scale with that constant, which isn't the photon's energy, the transitions begin at 295.595 eV. This site stands for Br1, Br2.

### LiBr, a competing phase

Within 0.02 Å its space group is Fm-3m, and its cell of 2 atoms has these vectors in Å, which fix x, y and z: a₁ = (0.0000, 2.7228, 2.7228); a₂ = (2.7228, 0.0000, 2.7228); a₃ = (2.7228, 2.7228, 0.0000). Each atom's number in VASP's tables for this cell (a supercell has its own), its site and its fractional coordinates are:

```
  1 Li1   0.50000 0.50000 0.50000
  2 Br1   0.00000 0.00000 0.00000
```

| Site | Atoms in the cell | Neighbours (within 1.2 times either atom's nearest, as they are or scaled by covalent radii, with no atom but hydrogen between; a cation among anions lists only those) |
| --- | --- | --- |
| Li1 | 1 | 6 Br at 2.72 Å |
| Br1 | 1 | 6 Li at 2.72 Å |

Its holes are made in a supercell of 26 atoms, in which a hole's images lie at least 8.6 Å away. The electron leaves the cell, whose charge a uniform background cancels.

With this electronic permittivity, from r²SCAN for independent particles, the images' energy is 0.754 eV.

(This output is printed above, under “Core-level photoemission of Li2Cr2AsBr5, polymorph S634”.)

A hole in Li1's 1s shell, on a 3×3×3 mesh. The settings with the hole are below, and then the last cycles without it and with it.

(This output is printed above, under “Core-level photoemission of Li2Cr2AsBr5, polymorph S634”.)

The transitions use 352 bands on a 4×4×4 mesh, and are amplified 90 times. These are VASP's rows round the strongest, with the energy in eV on its own scale and ε₂ along xx, yy and zz, cut of the off-diagonal columns, which aren't used:

```
     58.089101436858      4.967772411793      4.967772411793      4.967772411793
     58.105590722240      5.782881938992      5.782881938992      5.782881938992
     58.122080007621      6.608796784270      6.608796784270      6.608796784270
     58.138569293003      7.451956165526      7.451956165526      7.451956165526
     58.155058578385      8.299206334485      8.299206334485      8.299206334485
     58.171547863766      9.056258819504      9.056258819504      9.056258819504
     58.188037149148      9.488309473618      9.488309473618      9.488309473618
     58.204526434529      9.264288083987      9.264288083987      9.264288083987
     58.221015719911      8.192716444419      8.192716444419      8.192716444419
     58.237505005293      6.484680172343      6.484680172343      6.484680172343
     58.253994290674      4.738834759637      4.738834759637      4.738834759637
     58.270483576056      3.595167588214      3.595167588214      3.595167588214
     58.286972861438      3.338869975035      3.338869975035      3.338869975035
```

In the strongest row the mean of xx, yy and zz is 9.49, so before any further broadening σ = 58.2 eV × (9.49/90) × 525 Å³/(ħc = 1973.3 eV Å) = 163 Mb, as 1 Å² is 100 Mb. The table's scale differs from the bands' by a constant, and on theirs that row is at 5.97 eV.

With the PAW file's arbitrary constant, the hole changes the energy by (-240.548) − (-248.021) = 7.473 eV, and the lowest empty level is at 4.445 eV. So on the scale with that constant, which isn't the photon's energy, the transitions begin at 11.918 eV. This site stands for Li1.

A hole in Br1's 1s shell, on a 3×3×3 mesh. The settings with the hole are below, and then the last cycles without it and with it.

```
ENCUT = 450
LREAL = Auto
NBANDS = 60
ISMEAR = 0
SIGMA = 0.03
METAGGA = R2SCAN
ICORELEVEL = 2
CLNT = 2
CLN = 1
CLL = 0
CLZ = 1
NELECT = 104.0

       N       E                     dE             d eps       ncg     rms          rms(c)
DAV:   5    -0.248033069346E+03   -0.31212E-03   -0.35339E-04   844   0.110E-01    0.188E-02
DAV:   6    -0.248033068026E+03    0.13202E-05   -0.10915E-05   576   0.100E-02
   1 F= -.24803307E+03 E0= -.24803307E+03  d E =-.275081E-17
the core state eigenenergies are
  14-  1s -13385.6694  2s  -1751.1920  2p  -1548.1984  3s   -241.3403  3p   -175.9900
       3d    -67.4085

       N       E                     dE             d eps       ncg     rms          rms(c)
DAV:  12     0.443882886186E+02    0.73969E-04   -0.63389E-04   824   0.671E-02    0.144E-02
DAV:  13     0.443882892010E+02    0.58230E-06   -0.43318E-05   672   0.206E-02
   1 F= 0.44388289E+02 E0= 0.44388289E+02  d E =-.368170E-23
```

The transitions use 352 bands on a 4×4×4 mesh, and are amplified 7e+06 times. These are VASP's rows round the strongest, with the energy in eV on its own scale and ε₂ along xx, yy and zz, cut of the off-diagonal columns, which aren't used:

```
  13325.069106624407      0.556217734855      0.556217734855      0.556217734855
  13325.093484538100      0.703290264657      0.703290264657      0.703290264657
  13325.117862451792      0.835440178014      0.835440178014      0.835440178014
  13325.142240365485      1.096591912029      1.096591912029      1.096591912029
  13325.166618279178      1.547986575315      1.547986575315      1.547986575315
  13325.190996192870      2.015117699559      2.015117699559      2.015117699559
  13325.215374106563      2.266830732885      2.266830732885      2.266830732885
  13325.239752020256      2.202783425295      2.202783425295      2.202783425295
  13325.264129933948      1.933105973388      1.933105973388      1.933105973388
  13325.288507847641      1.672212924132      1.672212924132      1.672212924132
  13325.312885761334      1.480437705183      1.480437705183      1.480437705183
  13325.337263675026      1.287004514629      1.287004514629      1.287004514629
  13325.361641588719      1.119965537212      1.119965537212      1.119965537212
```

In the strongest row the mean of xx, yy and zz is 2.27, so before any further broadening σ = 13325.2 eV × (2.27/7e+06) × 525 Å³/(ħc = 1973.3 eV Å) = 0.115 Mb, as 1 Å² is 100 Mb. The table's scale differs from the bands' by a constant, and on theirs that row is at 8.86 eV.

With the PAW file's arbitrary constant, the hole changes the energy by (44.388) − (-248.033) = 292.421 eV, and the lowest empty level is at 5.708 eV. So on the scale with that constant, which isn't the photon's energy, the transitions begin at 298.129 eV. This site stands for Br1.

### CrAs2, a competing phase

Within 0.02 Å its space group is Pnnm, and its cell of 6 atoms has these vectors in Å, which fix x, y and z: a₁ = (0.0000, 0.0000, 3.0832); a₂ = (5.3417, 0.0000, 0.0000); a₃ = (0.0000, 6.2732, 0.0000). Each atom's number in VASP's tables for this cell (a supercell has its own), its site and its fractional coordinates are:

```
  1 Cr1   0.50000 0.50000 0.00000
  2 Cr1   0.00000 0.00000 0.50000
  3 As1   0.50000 0.32744 0.62695
  4 As1   0.00000 0.17256 0.12695
  5 As1   0.50000 0.67256 0.37305
  6 As1   0.00000 0.82744 0.87305
```

(This table is printed above, under “Field gradients and hyperfine fields at the nuclei of Li2Cr2AsBr5, polymorph S634”.)

Its holes are made in a supercell of 36 atoms, in which a hole's images lie at least 8.8 Å away. It has no gap, so the electron stays in the cell, at the Fermi level.

A hole in Cr1's 1s shell, on a 4×4×4 mesh, with a net moment of 24 μB before it. The atom's own moment goes from 2.01 to 3.04 μB. The settings with the hole are below, and then the last cycles without it and with it.

```
ENCUT = 450
LREAL = Auto
NBANDS = 168
ISMEAR = 0
SIGMA = 0.1
ISPIN = 2
NELECT = 267.0
METAGGA = R2SCAN
ICORELEVEL = 2
CLNT = 1
CLN = 1
CLL = 0
CLZ = 1

       N       E                     dE             d eps       ncg     rms          rms(c)
DAV:  27    -0.542875401303E+03   -0.47103E-04   -0.76321E-05 21858   0.479E-02    0.294E-02
DAV:  28    -0.542875376048E+03    0.25255E-04   -0.40965E-05 17481   0.487E-02
   1 F= -.54287538E+03 E0= -.54286280E+03  d E =-.251580E-01  mag=    24.3784
the core state eigenenergies are
   1-  1s  -5921.6437  2s   -674.4451  2p   -568.7324

       N       E                     dE             d eps       ncg     rms          rms(c)
DAV:   4    -0.734143768338E+03    0.14695E-05   -0.23424E-05 17091   0.260E-02    0.167E-01
DAV:   5    -0.734143766333E+03    0.20049E-05   -0.17312E-05 15789   0.239E-02
   1 F= -.73414377E+03 E0= -.73411299E+03  d E =-.615598E-01  mag=    29.0838
```

The transitions use 540 bands on a 5×5×5 mesh, and are amplified 1e+06 times. These are VASP's rows round the strongest, with the energy in eV on its own scale and ε₂ along xx, yy and zz, cut of the off-diagonal columns, which aren't used:

```
   5895.236358403166      0.253821322585      0.320740116163      0.271897907701
   5895.262754176188      0.237499666900      0.312782236947      0.284188455768
   5895.289149949210      0.239678851724      0.294097215389      0.273099526453
   5895.315545722231      0.261218369820      0.301187713444      0.257902455219
   5895.341941495252      0.297852492844      0.327320518380      0.255495844511
   5895.368337268274      0.345645092002      0.342317079333      0.265024446705
   5895.394733041295      0.377130995138      0.333491482775      0.262926595795
   5895.421128814316      0.371510721246      0.302575445992      0.240182374587
   5895.447524587337      0.347809604327      0.261852317219      0.217629120004
   5895.473920360359      0.316506007229      0.225820887743      0.206022884533
   5895.500316133380      0.274576337193      0.207557671689      0.209257565182
   5895.526711906402      0.232256206864      0.212286784202      0.232078123929
   5895.553107679423      0.194300693589      0.224381775224      0.260196413955
```

In the strongest row the mean of xx, yy and zz is 0.325, so before any further broadening σ = 5895.4 eV × (0.325/1e+06) × 620 Å³/(ħc = 1973.3 eV Å) = 0.0601 Mb, as 1 Å² is 100 Mb. The table's scale differs from the bands' by a constant, and on theirs that row is at 16.61 eV.

With the PAW file's arbitrary constant, the hole changes the energy by (-734.113) − (-542.863) = -191.250 eV, and the lowest empty level is at 6.786 eV, with the Fermi level at 6.787. So on the scale with that constant, which isn't the photon's energy, the transitions begin at -191.251 eV. This site stands for Cr1.

A hole in As1's 1s shell, on a 4×4×4 mesh, with a net moment of 24 μB before it. The settings with the hole are below, and then the last cycles without it and with it.

```
ENCUT = 450
LREAL = Auto
NBANDS = 167
ISMEAR = 0
SIGMA = 0.1
ISPIN = 2
METAGGA = R2SCAN
ICORELEVEL = 2
CLNT = 2
CLN = 1
CLL = 0
CLZ = 1
NELECT = 265.0

       N       E                     dE             d eps       ncg     rms          rms(c)
DAV:  20    -0.541152203825E+03   -0.25431E-03   -0.99954E-04 30636   0.119E-01    0.988E-02
DAV:  21    -0.541152215940E+03   -0.12115E-04   -0.17856E-04 28881   0.538E-02
   1 F= -.54115222E+03 E0= -.54113903E+03  d E =-.263710E-01  mag=    24.4124
the core state eigenenergies are
  13-  1s -11778.2909  2s  -1498.8995  2p  -1317.2084  3s   -188.7132  3p   -131.3013
       3d    -36.2887

       N       E                     dE             d eps       ncg     rms          rms(c)
DAV:  17    -0.223694018473E+03   -0.76562E-04   -0.36520E-04 30492   0.725E-02    0.126E-01
DAV:  18    -0.223693988965E+03    0.29509E-04   -0.17467E-04 26163   0.582E-02
   1 F= -.22369399E+03 E0= -.22368272E+03  d E =-.225358E-01  mag=    26.6396
```

The transitions use 540 bands on a 5×5×5 mesh, and are amplified 5e+06 times. These are VASP's rows round the strongest, with the energy in eV on its own scale and ε₂ along xx, yy and zz, cut of the off-diagonal columns, which aren't used:

```
  11727.776302885866      1.120098495485      0.975060984131      0.672227401495
  11727.801165461371      1.175763492389      0.983478292257      0.703696344298
  11727.826028036874      1.228426169129      1.007749606954      0.747171473190
  11727.850890612377      1.345730498050      1.091352515767      0.771310370661
  11727.875753187880      1.489758220966      1.232095335051      0.759042012086
  11727.900615763383      1.562395764788      1.374475703111      0.711559021718
  11727.925478338886      1.554524853407      1.452160767556      0.655090775628
  11727.950340914389      1.490220089100      1.445321895009      0.618002874441
  11727.975203489892      1.373961815748      1.407275478673      0.627373230464
  11728.000066065395      1.246980622220      1.371703645437      0.677913540483
  11728.024928640898      1.135029054176      1.274255117402      0.709671600000
  11728.049791216401      1.017462861889      1.086579740355      0.695526340946
  11728.074653791904      0.921170322258      0.914339242644      0.676348827548
```

In the strongest row the mean of xx, yy and zz is 1.22, so before any further broadening σ = 11727.9 eV × (1.22/5e+06) × 620 Å³/(ħc = 1973.3 eV Å) = 0.0899 Mb, as 1 Å² is 100 Mb. The table's scale differs from the bands' by a constant, and on theirs that row is at 9.83 eV.

With the PAW file's arbitrary constant, the hole changes the energy by (-223.683) − (-541.139) = 317.456 eV, and the lowest empty level is at 6.836 eV, with the Fermi level at 6.853. So on the scale with that constant, which isn't the photon's energy, the transitions begin at 317.439 eV. This site stands for As1.

### The spectra

Each is the mean over directions and sites, broadened by a Gaussian of 0.7 eV and a Lorentzian of 0.4 eV. Energies are counted from where the reference's curve first reaches half its greatest height. Two crystals' maxima need not be the same features. So the reference's whole curve is moved, in steps of 0.01 eV up to 4 either way, and scaled, until it fits the other best by least squares, leaving out the last 4 eV. The misfit is the root mean square of what is left, as a share of the curve's own, and the shift is given only where that is under 15%. Transitions are kept up to 20 eV above the lowest empty level, or until bands run out, so an edge with weak low states ends soon after its main peak. A charged cell's images would raise a tightly bound final state by their energy and lower a free one by as much, so they aren't corrected for. The error bar is the largest of the difference between two crystals' image energies, the fit's own uncertainty, taken as half the range of shifts whose misfit is within a tenth of the best, and the spectra's step of 0.05 eV. In S634 these sites' edges stand in for their element's other sites: Li1 and Li3 (of 4 sites); Cr4 (of 4 sites); As1 (of 2 sites); Br2 and Br3 (of 10 sites). A hole on Cr closes or all but closes the gap in Li2Cr2AsBr5, CrBr2, so its charge may spread there.

#### Li

The curves' zero, the half height of LiBr's, lies at 12.97 eV on the scale with the file's constant. The cross-sections are in Mb per atom.

| Energy (eV) | Li2Cr2AsBr5 (S634) | LiBr |
| --- | --- | --- |
| -6.10 | 0.0239 | 0 |
| -5.85 | 0.0342 | 0 |
| -5.60 | 0.0528 | 0 |
| -5.35 | 0.0697 | 0.0597 |
| -5.10 | 0.0876 | 0.083 |
| -4.85 | 0.107 | 0.0963 |
| -4.60 | 0.125 | 0.107 |
| -4.35 | 0.145 | 0.12 |
| -4.10 | 0.17 | 0.136 |
| -3.85 | 0.205 | 0.154 |
| -3.60 | 0.258 | 0.176 |
| -3.35 | 0.348 | 0.202 |
| -3.10 | 0.488 | 0.234 |
| -2.85 | 0.663 | 0.274 |
| -2.60 | 0.831 | 0.323 |
| -2.35 | 0.997 | 0.385 |
| -2.10 | 1.26 | 0.467 |
| -1.85 | 1.77 | 0.579 |
| -1.60 | 2.58 | 0.74 |
| -1.35 | 3.72 | 0.985 |
| -1.10 | 5.11 | 1.38 |
| -0.85 | 6.8 | 2.07 |
| -0.60 | 9.07 | 3.52 |
| -0.35 | 12.2 | 6.98 |
| -0.10 | 15.8 | 14.5 |
| +0.15 | 18.5 | 25.6 |
| +0.40 | 19 | 33.7 |
| +0.65 | 17.4 | 31.1 |
| +0.90 | 14.7 | 20.7 |
| +1.15 | 11.5 | 11.4 |
| +1.40 | 8.37 | 6.73 |
| +1.65 | 6.22 | 5.31 |
| +1.90 | 5.21 | 5 |
| +2.15 | 4.88 | 4.95 |
| +2.40 | 4.8 | 5.01 |
| +2.65 | 4.8 | 5.11 |
| +2.90 | 4.77 | 5.02 |
| +3.15 | 4.7 | 4.53 |
| +3.40 | 4.57 | 3.79 |
| +3.65 | 4.38 | 3.24 |
| +3.90 | 4.18 | 2.99 |
| +4.15 | 4.06 | 2.87 |
| +4.40 | 3.98 | 2.81 |
| +4.65 | 3.93 | 2.86 |
| +4.90 | 3.88 | 2.92 |
| +5.15 | 3.8 | 2.9 |
| +5.40 | 3.68 | 2.84 |
| +5.65 | 3.54 | 2.81 |
| +5.90 | 3.41 | 2.81 |
| +6.15 | 3.3 | 2.85 |
| +6.40 | 3.21 | 2.93 |
| +6.65 | 3.14 | 3.12 |
| +6.90 | 3.1 | 3.54 |
| +7.15 | 3.09 | 4.15 |
| +7.40 | 3.12 | 4.8 |
| +7.65 | 3.16 | 5.22 |
| +7.90 | 3.21 | 5.03 |
| +8.15 | 3.27 | 4.36 |
| +8.40 | 3.34 | 3.67 |
| +8.65 | 3.42 | 3.21 |
| +8.90 | 3.49 | 2.94 |
| +9.15 | 3.52 | 2.85 |
| +9.40 | 3.5 | 2.95 |
| +9.65 | 3.43 | 3.15 |
| +9.90 | 3.34 | 3.25 |
| +10.15 | 3.27 | 3.17 |
| +10.40 | 3.22 | 3.07 |
| +10.65 | 3.18 | 3.05 |
| +10.90 | 3.13 | 3.04 |
| +11.15 | 3.08 | 2.94 |
| +11.40 | 3.05 | 2.82 |
| +11.65 | 3.06 | 2.78 |
| +11.90 | 3.09 | 2.8 |
| +12.15 | 3.09 | 2.79 |
| +12.40 | 3.05 | 2.69 |
| +12.65 | 3.01 | 2.55 |
| +12.90 | 3.01 | 2.4 |
| +13.15 | 3.04 | 2.29 |
| +13.40 | 3.05 | 2.29 |
| +13.65 | 3.06 | 2.43 |
| +13.90 | 3.08 | 2.65 |
| +14.15 | 3.1 | 2.87 |
| +14.40 | 3.1 | 3.05 |
| +14.65 | 3.08 | 3.17 |
| +14.90 | 3.08 | 3.27 |
| +15.15 | 3.1 | 3.39 |
| +15.40 | 3.1 | 3.55 |
| +15.65 | 3.04 | 3.76 |
| +15.90 |  | 3.88 |
| +16.15 |  | 3.87 |
| +16.40 |  | 3.77 |
| +16.65 |  | 3.66 |
| +16.90 |  | 3.61 |
| +17.15 |  | 3.65 |
| +17.40 |  | 3.74 |
| +17.65 |  | 3.82 |

#### Cr

The curves' zero, the half height of CrBr2's, lies at -186.45 eV on the scale with the file's constant. The cross-sections are in Mb per atom.

| Energy (eV) | Li2Cr2AsBr5 (S634) | CrBr2 | CrAs2 |
| --- | --- | --- | --- |
| -8.55 | 0 | 0 | 0.0000468 |
| -8.30 | 0 | 0 | 0.0000564 |
| -8.05 | 0.0000773 | 0 | 0.0000675 |
| -7.80 | 0.0000909 | 0 | 0.0000812 |
| -7.55 | 0.000108 | 0 | 0.0000982 |
| -7.30 | 0.000129 | 0 | 0.000118 |
| -7.05 | 0.000159 | 0 | 0.000143 |
| -6.80 | 0.000202 | 0 | 0.000174 |
| -6.55 | 0.000265 | 0 | 0.000215 |
| -6.30 | 0.00037 | 0 | 0.000268 |
| -6.05 | 0.000582 | 0 | 0.000344 |
| -5.80 | 0.00106 | 0 | 0.000467 |
| -5.55 | 0.00201 | 0.000092 | 0.000704 |
| -5.30 | 0.00328 | 0.000123 | 0.00119 |
| -5.05 | 0.00423 | 0.000154 | 0.00208 |
| -4.80 | 0.00481 | 0.000193 | 0.00335 |
| -4.55 | 0.00575 | 0.000242 | 0.00477 |
| -4.30 | 0.00667 | 0.000302 | 0.00605 |
| -4.05 | 0.00659 | 0.0004 | 0.00689 |
| -3.80 | 0.00587 | 0.00054 | 0.00722 |
| -3.55 | 0.0053 | 0.000669 | 0.00738 |
| -3.30 | 0.0051 | 0.000742 | 0.00767 |
| -3.05 | 0.00516 | 0.000783 | 0.00793 |
| -2.80 | 0.0051 | 0.000864 | 0.00807 |
| -2.55 | 0.00467 | 0.00101 | 0.00833 |
| -2.30 | 0.00417 | 0.00125 | 0.00892 |
| -2.05 | 0.00391 | 0.0016 | 0.00969 |
| -1.80 | 0.0039 | 0.00211 | 0.0104 |
| -1.55 | 0.00424 | 0.00282 | 0.0111 |
| -1.30 | 0.00501 | 0.00387 | 0.0117 |
| -1.05 | 0.00589 | 0.00566 | 0.0121 |
| -0.80 | 0.0064 | 0.00893 | 0.0121 |
| -0.55 | 0.00668 | 0.0147 | 0.0114 |
| -0.30 | 0.00762 | 0.0231 | 0.0102 |
| -0.05 | 0.01 | 0.0326 | 0.00888 |
| +0.20 | 0.014 | 0.0403 | 0.00775 |
| +0.45 | 0.0192 | 0.045 | 0.00699 |
| +0.70 | 0.0249 | 0.0468 | 0.00681 |
| +0.95 | 0.0299 | 0.0462 | 0.00754 |
| +1.20 | 0.0336 | 0.0443 | 0.00945 |
| +1.45 | 0.0356 | 0.0428 | 0.0127 |
| +1.70 | 0.0367 | 0.0437 | 0.0168 |
| +1.95 | 0.0377 | 0.0467 | 0.0211 |
| +2.20 | 0.0398 | 0.0501 | 0.0251 |
| +2.45 | 0.0436 | 0.0538 | 0.0289 |
| +2.70 | 0.049 | 0.0586 | 0.0325 |
| +2.95 | 0.0552 | 0.0624 | 0.0356 |
| +3.20 | 0.0613 | 0.0636 | 0.0381 |
| +3.45 | 0.0661 | 0.0641 | 0.04 |
| +3.70 | 0.0688 | 0.0653 | 0.0417 |
| +3.95 | 0.0692 | 0.0652 | 0.0432 |
| +4.20 | 0.0683 | 0.0628 | 0.0446 |
| +4.45 | 0.066 | 0.0592 | 0.0457 |
| +4.70 | 0.062 | 0.0552 | 0.0464 |
| +4.95 | 0.0571 | 0.0506 | 0.0463 |
| +5.20 | 0.0523 | 0.0453 | 0.0453 |
| +5.45 | 0.0477 | 0.0404 | 0.0441 |
| +5.70 | 0.0426 | 0.0368 | 0.0434 |
| +5.95 | 0.0375 | 0.0346 | 0.0434 |
| +6.20 | 0.0336 | 0.0329 | 0.0433 |
| +6.45 | 0.0313 | 0.0315 | 0.0433 |
| +6.70 | 0.0302 | 0.0306 | 0.0436 |
| +6.95 | 0.0294 | 0.0303 | 0.0443 |
| +7.20 | 0.0288 | 0.0305 | 0.0445 |
| +7.45 | 0.0286 | 0.0311 | 0.0437 |
| +7.70 | 0.0292 | 0.0322 | 0.0423 |
| +7.95 | 0.0309 | 0.0337 | 0.0408 |
| +8.20 | 0.0332 | 0.035 | 0.0396 |
| +8.45 | 0.0351 | 0.0361 | 0.0385 |
| +8.70 | 0.0361 | 0.0369 | 0.0374 |
| +8.95 | 0.0363 | 0.0372 | 0.0364 |
| +9.20 | 0.0361 | 0.0369 | 0.036 |
| +9.45 | 0.0361 | 0.0359 | 0.0362 |
| +9.70 | 0.0363 | 0.0347 | 0.0368 |
| +9.95 | 0.0366 | 0.0338 | 0.0371 |
| +10.20 | 0.0368 | 0.0333 | 0.0371 |
| +10.45 | 0.0368 | 0.0333 | 0.0371 |
| +10.70 | 0.037 | 0.0335 | 0.0373 |
| +10.95 | 0.0373 | 0.0337 | 0.0378 |
| +11.20 | 0.0377 | 0.034 | 0.0385 |
| +11.45 | 0.038 | 0.0345 | 0.0393 |
| +11.70 | 0.0383 | 0.0354 | 0.0403 |
| +11.95 | 0.0382 | 0.0366 | 0.0415 |
| +12.20 | 0.038 | 0.0379 | 0.0428 |
| +12.45 | 0.038 | 0.0389 | 0.0438 |
| +12.70 | 0.0383 | 0.0391 | 0.0443 |
| +12.95 | 0.0385 | 0.0387 | 0.0436 |
| +13.20 | 0.0386 | 0.0382 | 0.0418 |
| +13.45 | 0.0387 |  | 0.0395 |
| +13.70 | 0.0384 |  | 0.0374 |
| +13.95 |  |  | 0.0355 |

#### As

The curves' zero, the half height of CrAs2's, lies at 318.29 eV on the scale with the file's constant. The cross-sections are in Mb per atom.

| Energy (eV) | Li2Cr2AsBr5 (S634) | CrAs2 |
| --- | --- | --- |
| -4.60 | 0.000394 | 0.000234 |
| -4.35 | 0.000465 | 0.000285 |
| -4.10 | 0.000552 | 0.000351 |
| -3.85 | 0.000657 | 0.000431 |
| -3.60 | 0.000788 | 0.000526 |
| -3.35 | 0.000966 | 0.000637 |
| -3.10 | 0.00122 | 0.000766 |
| -2.85 | 0.00161 | 0.000923 |
| -2.60 | 0.00222 | 0.00112 |
| -2.35 | 0.00336 | 0.00139 |
| -2.10 | 0.00591 | 0.00179 |
| -1.85 | 0.0118 | 0.00246 |
| -1.60 | 0.0225 | 0.00378 |
| -1.35 | 0.0345 | 0.00654 |
| -1.10 | 0.0391 | 0.0117 |
| -0.85 | 0.0347 | 0.0187 |
| -0.60 | 0.029 | 0.0249 |
| -0.35 | 0.0265 | 0.0281 |
| -0.10 | 0.0257 | 0.03 |
| +0.15 | 0.0249 | 0.0332 |
| +0.40 | 0.0241 | 0.037 |
| +0.65 | 0.0243 | 0.0396 |
| +0.90 | 0.026 | 0.041 |
| +1.15 | 0.0278 | 0.0432 |
| +1.40 | 0.0268 | 0.0477 |
| +1.65 | 0.0227 | 0.0537 |
| +1.90 | 0.0175 | 0.0591 |
| +2.15 | 0.0128 | 0.0614 |
| +2.40 | 0.00972 | 0.0598 |
| +2.65 | 0.00879 | 0.0549 |
| +2.90 | 0.00956 | 0.0485 |
| +3.15 | 0.0112 | 0.0421 |
| +3.40 | 0.013 | 0.0363 |
| +3.65 | 0.0146 | 0.0313 |
| +3.90 | 0.0161 | 0.0264 |
| +4.15 | 0.0174 | 0.0211 |
| +4.40 | 0.0183 | 0.016 |
| +4.65 | 0.019 | 0.0122 |
| +4.90 | 0.0198 | 0.0101 |
| +5.15 | 0.021 | 0.00962 |
| +5.40 | 0.0222 | 0.0105 |
| +5.65 | 0.0237 | 0.0122 |
| +5.90 | 0.0255 | 0.0142 |
| +6.15 | 0.0275 | 0.0159 |
| +6.40 | 0.0294 | 0.0174 |
| +6.65 | 0.0316 | 0.0189 |
| +6.90 | 0.034 | 0.0203 |
| +7.15 | 0.0364 | 0.0216 |
| +7.40 | 0.039 | 0.0224 |
| +7.65 | 0.0419 | 0.0231 |
| +7.90 | 0.0442 | 0.0238 |
| +8.15 | 0.0452 | 0.0246 |
| +8.40 | 0.0449 | 0.0254 |
| +8.65 | 0.0443 | 0.0254 |
| +8.90 | 0.0439 | 0.0245 |
| +9.15 | 0.043 | 0.0237 |
| +9.40 | 0.0412 | 0.0235 |
| +9.65 | 0.0388 | 0.0242 |
| +9.90 | 0.0362 | 0.0253 |
| +10.15 | 0.0337 | 0.0266 |
| +10.40 | 0.0315 | 0.0277 |
| +10.65 | 0.0297 | 0.0282 |
| +10.90 | 0.0285 | 0.028 |
| +11.15 | 0.0274 | 0.0273 |
| +11.40 | 0.0262 | 0.0268 |
| +11.65 | 0.0249 | 0.0271 |
| +11.90 | 0.0235 | 0.0279 |
| +12.15 | 0.022 | 0.0285 |
| +12.40 | 0.0206 | 0.0286 |
| +12.65 | 0.0197 | 0.0284 |
| +12.90 | 0.0195 | 0.0284 |
| +13.15 | 0.0196 | 0.0285 |
| +13.40 | 0.0197 | 0.0287 |
| +13.65 | 0.0199 | 0.0287 |
| +13.90 | 0.0201 | 0.0284 |
| +14.15 | 0.0201 | 0.0281 |
| +14.40 | 0.0199 | 0.0279 |
| +14.65 | 0.0199 | 0.0277 |
| +14.90 | 0.0203 | 0.0277 |
| +15.15 | 0.0208 | 0.0278 |
| +15.40 | 0.0212 | 0.0279 |
| +15.65 | 0.0215 | 0.0278 |
| +15.90 | 0.0216 | 0.0273 |
| +16.15 | 0.0217 | 0.0264 |
| +16.40 | 0.0217 | 0.0255 |
| +16.65 | 0.0219 | 0.0247 |
| +16.90 | 0.0221 | 0.024 |
| +17.15 | 0.0219 | 0.0235 |
| +17.40 |  | 0.0228 |
| +17.65 |  | 0.022 |
| +17.90 |  | 0.0211 |

#### Br

The curves' zero, the half height of CrBr2's, lies at 298.13 eV on the scale with the file's constant. The cross-sections are in Mb per atom.

| Energy (eV) | Li2Cr2AsBr5 (S634) | CrBr2 | LiBr |
| --- | --- | --- | --- |
| -6.20 | 0.0000918 | 0.0000673 | 0 |
| -5.95 | 0.00011 | 0.0000823 | 0 |
| -5.70 | 0.000132 | 0.000101 | 0 |
| -5.45 | 0.000158 | 0.000125 | 0 |
| -5.20 | 0.000195 | 0.000156 | 0 |
| -4.95 | 0.000247 | 0.000196 | 0 |
| -4.70 | 0.00033 | 0.000244 | 0 |
| -4.45 | 0.000467 | 0.000309 | 0 |
| -4.20 | 0.000707 | 0.000396 | 0 |
| -3.95 | 0.00118 | 0.000532 | 0 |
| -3.70 | 0.00227 | 0.000773 | 0.0000636 |
| -3.45 | 0.0044 | 0.00129 | 0.0000904 |
| -3.20 | 0.00702 | 0.00254 | 0.000115 |
| -2.95 | 0.00818 | 0.00499 | 0.000143 |
| -2.70 | 0.00709 | 0.00786 | 0.000191 |
| -2.45 | 0.00525 | 0.00871 | 0.000246 |
| -2.20 | 0.004 | 0.00684 | 0.000298 |
| -1.95 | 0.0035 | 0.00451 | 0.000358 |
| -1.70 | 0.00366 | 0.0033 | 0.000425 |
| -1.45 | 0.00455 | 0.00316 | 0.000504 |
| -1.20 | 0.00609 | 0.00397 | 0.000597 |
| -0.95 | 0.00774 | 0.00605 | 0.000712 |
| -0.70 | 0.00871 | 0.00941 | 0.00085 |
| -0.45 | 0.00863 | 0.0129 | 0.00104 |
| -0.20 | 0.00774 | 0.0148 | 0.0013 |
| +0.05 | 0.00665 | 0.0157 | 0.0017 |
| +0.30 | 0.00603 | 0.0171 | 0.00232 |
| +0.55 | 0.00631 | 0.0191 | 0.00336 |
| +0.80 | 0.00755 | 0.0204 | 0.00532 |
| +1.05 | 0.00959 | 0.0205 | 0.00896 |
| +1.30 | 0.0121 | 0.0195 | 0.0146 |
| +1.55 | 0.0149 | 0.0182 | 0.0215 |
| +1.80 | 0.0177 | 0.0177 | 0.0284 |
| +2.05 | 0.0202 | 0.0182 | 0.0337 |
| +2.30 | 0.0222 | 0.0196 | 0.0367 |
| +2.55 | 0.0238 | 0.0208 | 0.0383 |
| +2.80 | 0.0253 | 0.0212 | 0.0418 |
| +3.05 | 0.0267 | 0.0212 | 0.0474 |
| +3.30 | 0.028 | 0.0214 | 0.051 |
| +3.55 | 0.0288 | 0.0223 | 0.0499 |
| +3.80 | 0.0293 | 0.0238 | 0.0463 |
| +4.05 | 0.0293 | 0.0255 | 0.0432 |
| +4.30 | 0.0287 | 0.0276 | 0.041 |
| +4.55 | 0.0277 | 0.0296 | 0.0388 |
| +4.80 | 0.0267 | 0.0307 | 0.0359 |
| +5.05 | 0.0262 | 0.0306 | 0.0325 |
| +5.30 | 0.0262 | 0.0296 | 0.0293 |
| +5.55 | 0.0265 | 0.0281 | 0.0263 |
| +5.80 | 0.0265 | 0.0264 | 0.0229 |
| +6.05 | 0.0262 | 0.0244 | 0.0199 |
| +6.30 | 0.0251 | 0.0219 | 0.0175 |
| +6.55 | 0.0232 | 0.0192 | 0.0158 |
| +6.80 | 0.0209 | 0.0169 | 0.0148 |
| +7.05 | 0.0188 | 0.015 | 0.0141 |
| +7.30 | 0.0172 | 0.0135 | 0.0136 |
| +7.55 | 0.0161 | 0.0123 | 0.0138 |
| +7.80 | 0.015 | 0.0115 | 0.0145 |
| +8.05 | 0.0142 | 0.0108 | 0.0146 |
| +8.30 | 0.0136 | 0.0103 | 0.0134 |
| +8.55 | 0.0134 | 0.01 | 0.0112 |
| +8.80 | 0.0135 | 0.00991 | 0.0088 |
| +9.05 | 0.0137 | 0.0102 | 0.00714 |
| +9.30 | 0.014 | 0.011 | 0.00637 |
| +9.55 | 0.0143 | 0.012 | 0.00622 |
| +9.80 | 0.0146 | 0.013 | 0.00613 |
| +10.05 | 0.0147 | 0.014 | 0.00588 |
| +10.30 | 0.0146 | 0.0148 | 0.00574 |
| +10.55 | 0.0147 | 0.0152 | 0.00589 |
| +10.80 | 0.0149 | 0.0152 | 0.00626 |
| +11.05 | 0.0152 | 0.015 | 0.00669 |
| +11.30 | 0.0153 | 0.0149 | 0.00722 |
| +11.55 | 0.0156 | 0.015 | 0.00791 |
| +11.80 | 0.0159 | 0.0152 | 0.00895 |
| +12.05 | 0.0162 | 0.0155 | 0.0105 |
| +12.30 | 0.0165 | 0.0158 | 0.0124 |
| +12.55 | 0.0167 | 0.016 | 0.0143 |
| +12.80 | 0.0171 | 0.016 | 0.0161 |
| +13.05 | 0.0176 | 0.016 | 0.0178 |
| +13.30 | 0.0181 | 0.0164 | 0.0193 |
| +13.55 | 0.0185 | 0.0173 | 0.0204 |
| +13.80 | 0.0188 | 0.0182 | 0.021 |
| +14.05 | 0.0191 | 0.019 | 0.0211 |
| +14.30 | 0.0194 | 0.0196 | 0.0211 |
| +14.55 | 0.0195 | 0.0205 | 0.0209 |
| +14.80 | 0.0195 | 0.0216 | 0.0207 |
| +15.05 | 0.0195 | 0.0227 | 0.0204 |
| +15.30 | 0.0196 | 0.0237 | 0.0202 |
| +15.55 | 0.0196 | 0.0245 | 0.0206 |
| +15.80 |  | 0.0247 | 0.0224 |
| +16.05 |  | 0.0242 | 0.0244 |
| +16.30 |  | 0.0232 | 0.025 |
| +16.55 |  |  | 0.0243 |
| +16.80 |  |  | 0.0236 |
| +17.05 |  |  | 0.0236 |
| +17.30 |  |  | 0.0237 |
| +17.55 |  |  | 0.0231 |
| +17.80 |  |  | 0.0213 |
| +18.05 |  |  | 0.0184 |
| +18.30 |  |  | 0.0151 |
| +18.55 |  |  | 0.0127 |
| +18.80 |  |  | 0.0114 |

| Element | Phase | Fitted shift (eV) | The fit's uncertainty (eV) | Difference of image energies (eV) |
| --- | --- | --- | --- | --- |
| Cr | Li2Cr2AsBr5 (S634) | +0.62 | 0.21 | 0.09 |

| Element | Phase | Reference | Up to five most prominent maxima, in eV (height in Mb) | Misfit to the reference (%) | Shift that aligns them (eV) |
| --- | --- | --- | --- | --- | --- |
| Li | Li2Cr2AsBr5 (S634) | LiBr | +0.3 (19.1) | 33.5 | shapes differ |
| Li | LiBr | LiBr | +0.4 (34.1), +7.7 (5.23) | the reference |  |
| Cr | Li2Cr2AsBr5 (S634) | CrBr2 | -4.2 (0.00677), +3.9 (0.0693) | 13.8 | +0.62 ± 0.21 |
| Cr | CrBr2 | CrBr2 | +0.8 (0.0468), +3.8 (0.0655), +8.9 (0.0372) | the reference |  |
| Cr | CrAs2 | CrBr2 | -0.9 (0.0122), +4.8 (0.0465), +12.7 (0.0443) | 25.3 | shapes differ |
| As | Li2Cr2AsBr5 (S634) | CrAs2 | -1.1 (0.0391), +1.2 (0.0279), +8.2 (0.0452) | 45.2 | shapes differ |
| As | CrAs2 | CrAs2 | +2.2 (0.0614), +8.5 (0.0255), +13.5 (0.0287) | the reference |  |
| Br | Li2Cr2AsBr5 (S634) | CrBr2 | -2.9 (0.00818), -0.6 (0.0088), +3.9 (0.0293) | 25.0 | shapes differ |
| Br | CrBr2 | CrBr2 | -2.5 (0.00879), +0.9 (0.0206), +4.9 (0.0308), +15.7 (0.0248) | the reference |  |
| Br | LiBr | CrBr2 | +3.3 (0.0511), +16.2 (0.025) | 49.1 | shapes differ |

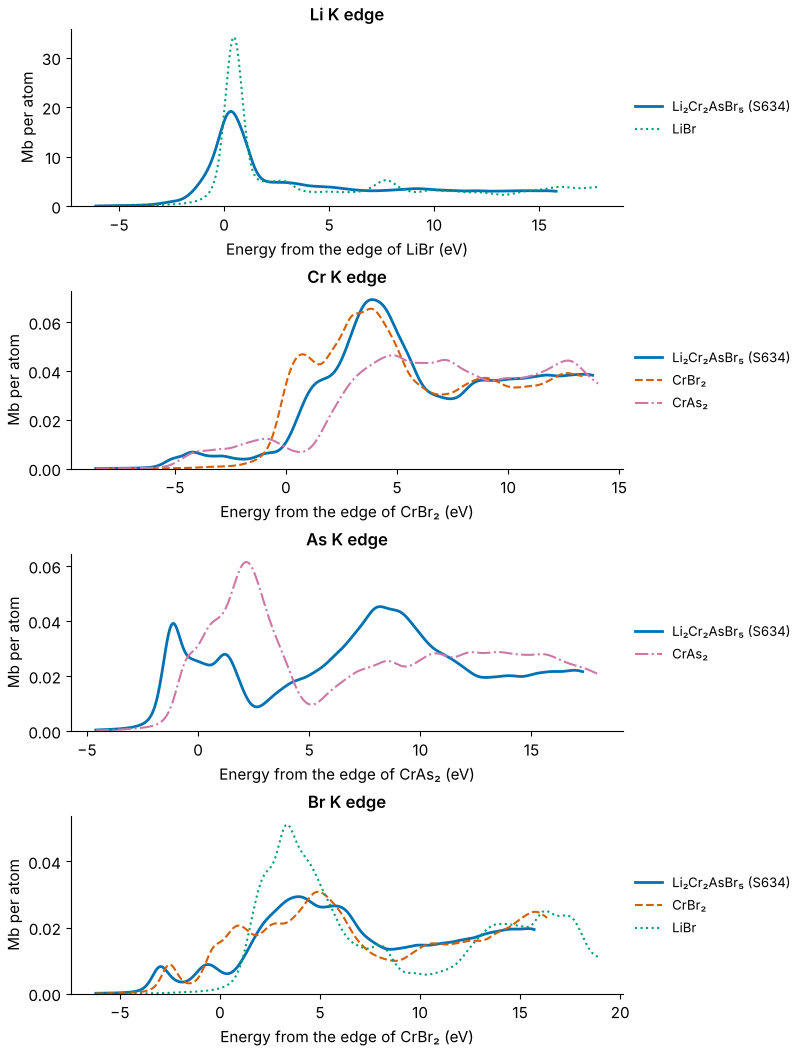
The K edges of a powder of Li2Cr2AsBr5 (S634) and of its competing phases, with a whole core hole, in r²SCAN+U (with no U in CrAs2). Lines are broadened by a Gaussian of 0.7 eV and a Lorentzian of 0.4 eV. The hole's lifetime isn't included, and would blur a heavy element's edge much more.

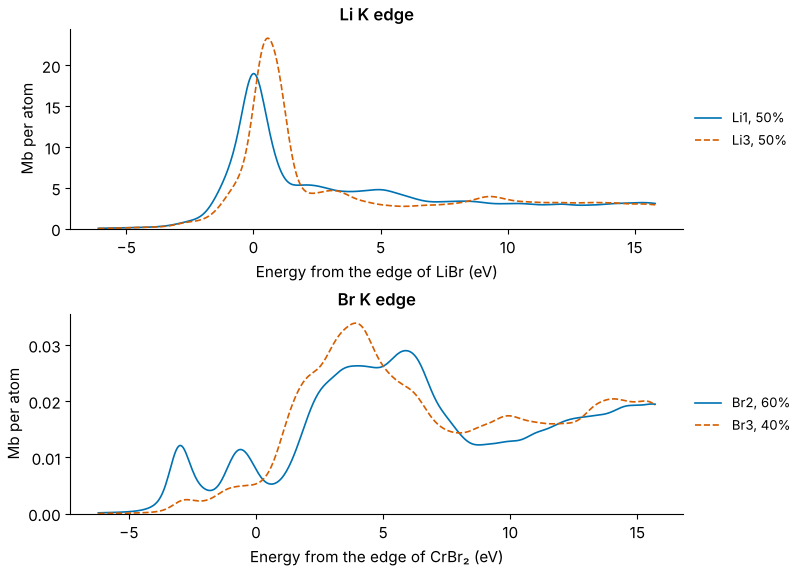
The K edges of single sites of Li2Cr2AsBr5 (S634), each with the share of the element's atoms that it stands for.


Each is the whole time from the start to the converged result. Like runs can differ several times over from one machine to another.

```
```
